# Simulated properties of Bi3SbW3I32, polymorph S8 (part 1 of 2)

The nominal charges in Bi3SbW3I32 are Bi +3, Sb +5, W +6 and I -1. A structure search gave the polymorphs and their orderings their names. “The learned potential” is the interatomic potential of that search. PET-MAD and PET-OMat are open learned potentials, and are named wherever they're used. Our DFT code, like VASP, is a plane-wave DFT code. These logs supplement a report on the compound, whose other calculations supply the inputs that aren't derived here.

S8, an ordered state, as relaxed in r²SCAN+rVV10 with no U, in fractional coordinates:
P1; a 11.763, b 11.776, c 14.564, α 67.0, β 81.0, γ 60.3
Bi 0.180 0.428 0.986
Bi 0.479 0.561 0.984
Bi 0.750 0.746 0.965
Sb 0.294 0.013 0.980
W 0.351 0.982 0.479
W 0.023 0.662 0.452
W 0.673 0.308 0.488
I 0.819 0.131 0.838
I 0.563 0.944 0.362
I 0.546 0.024 0.838
I 0.893 0.264 0.388
I 0.091 0.000 0.103
I 0.232 0.256 0.356
I 0.259 0.895 0.852
I 0.131 0.304 0.845
I 0.475 0.366 0.608
I 0.521 0.702 0.117
I 0.666 0.282 0.107
I 0.371 0.136 0.110
I 0.554 0.290 0.365
I 0.973 0.721 0.829
I 0.823 0.915 0.040
I 0.690 0.604 0.846
I 0.230 0.562 0.105
I 0.406 0.464 0.849
I 0.949 0.431 0.112
I 0.236 0.626 0.343
I 0.918 0.626 0.321
I 0.141 0.027 0.589
I 0.471 0.713 0.601
I 0.806 0.335 0.641
I 0.817 0.697 0.570
I 0.788 0.040 0.602
I 0.458 0.042 0.590
I 0.134 0.704 0.577
I 0.604 0.580 0.402
I 0.903 0.941 0.345
I 0.256 0.923 0.359
I 0.136 0.387 0.559
Bi has 6 I at 2.89–3.38 Å; Sb has 5 I at 2.78–3.29 Å (uncounted ones from 3.35); W has 5 or 6 I at 2.56–2.74 Å; I–I contacts of 2.90–3.03 Å.
By those neighbours, the Bi polyhedra share edges with one another and form chains; no two Sb share an anion; no two W share an anion. All the bonds between cations and anions together form isolated groups and sheets.

A calculation below may use another cell or other axes, or relax the structure again.

## Elastic constants of Bi3SbW3I32, polymorph S8

The elastic tensor says how hard the crystal is to deform in each way, and so whether it is mechanically stable, how stiff a polycrystal or a film of it would be, and how fast sound travels in it. It is found here by straining the cell a little, relaxing the atoms and reading the stress.

### The set-up

The calculations are in VASP, with the projector augmented-wave method, plane waves up to 600 eV and r²SCAN+rVV10. The cell has 39 atoms, and its k-mesh is 2×2×2, centred on Γ. There is no spin polarisation or spin–orbit coupling. Every distorted cell keeps that mesh and the same Fourier grids, of which the finer is 180×180×216, so that the errors of the grids cancel between cells. VASP calculates one fixed geometry at a time, which is called a point, and a quasi-Newton optimiser outside it moves the atoms between points, with a first guess at the curvatures that it corrects as it goes. The first point of a run starts from rough orbitals in PBE.

These settings move the minimum a little, so the cell was relaxed again, from where an earlier relaxation had ended, and then the atoms alone. The points' volumes were 1611.14, 1643.57, 1610.31, 1612.77, 1611.46, 1611.46, 1611.46, 1611.46, 1611.46, 1611.46, 1611.46, 1611.46, 1611.46, 1611.46 and 1611.46 Å³. The second is a deliberate change, which tests the stress against the energy. A soft crystal's stress depends strongly on where its atoms sit, so the limit on forces is 3 meV/Å, or 6 after eight points. VASP's input for the last of these points was:

```
ENCUT = 600
PREC = Normal
LASPH = True
GGA_COMPAT = False
LMAXMIX = 6
LREAL = False
ISIF = 2
ALGO = Normal
EDIFF = 1.95e-06
NELM = 100
NELMIN = 14
NBANDS = 202
ISMEAR = 0
SIGMA = 0.03
NGXF = 180
NGYF = 180
NGZF = 216
NGX = 80
NGY = 80
NGZ = 90
AMIX = 0.4
AMIX_MAG = 0.6
BMIX_MAG = 0.3
AMIN = 0.1
METAGGA = R2SCAN
LUSE_VDW = True
IVDW_NL = 2
BPARAM = 11.95
CPARAM = 0.0093
```

At the first point the electrons settled in these cycles, whose columns are the step, the energy in eV, its change, the change of the band energy, the number of evaluations, and the residuals of the orbitals and of the density:

```
DAV:   1    -0.114947721468E+04   -0.11495E+04   -0.11797E+01  4316   0.134E+01    0.626E+01
DAV:   2    -0.115186777996E+04   -0.23906E+01   -0.21210E+01  4336   0.121E+01    0.419E+01
DAV:   3    -0.115269579277E+04   -0.82801E+00   -0.28209E+01  4892   0.152E+01    0.365E+01
DAV:   4    -0.114598638527E+04    0.67094E+01   -0.93575E+00  4284   0.780E+00    0.979E+00
DAV:   5    -0.114564768367E+04    0.33870E+00   -0.25688E+00  5328   0.550E+00    0.583E+00
DAV:   6    -0.114556458115E+04    0.83103E-01   -0.73613E-01  4400   0.181E+00    0.283E+00
DAV:   7    -0.114554002970E+04    0.24551E-01   -0.19595E-01  5584   0.121E+00    0.194E+00
DAV:   8    -0.114552380235E+04    0.16227E-01   -0.61647E-02  4724   0.514E-01    0.151E+00
DAV:   9    -0.114552642934E+04   -0.26270E-02   -0.17878E-02  5384   0.429E-01    0.108E+00
DAV:  10    -0.114551138479E+04    0.15045E-01   -0.19707E-02  4768   0.407E-01    0.551E-01
DAV:  11    -0.114551314107E+04   -0.17563E-02   -0.20674E-02  4380   0.285E-01    0.271E-01
DAV:  12    -0.114551342013E+04   -0.27906E-03   -0.34146E-03  4984   0.190E-01    0.301E-01
DAV:  13    -0.114551342129E+04   -0.11548E-05   -0.19116E-04  4588   0.594E-02    0.302E-01
DAV:  14    -0.114551331803E+04    0.10326E-03   -0.15313E-04  4180   0.310E-02    0.181E-01
DAV:  15    -0.114551327757E+04    0.40461E-04   -0.10051E-04  4244   0.258E-02    0.695E-02
DAV:  16    -0.114551328394E+04   -0.63782E-05   -0.32550E-05  4548   0.174E-02    0.575E-02
DAV:  17    -0.114551328105E+04    0.28951E-05   -0.49699E-06  2912   0.935E-03    0.521E-02
DAV:  18    -0.114551328143E+04   -0.38200E-06   -0.46387E-06  2520   0.124E-02
```

For each point the next listing has VASP's last cycle, its energy in eV and its stress, and then the largest force. The stress is in kbar, in the order xx, yy, zz, xy, yz, zx, and is positive in compression. Below, stresses are multiplied by −0.1, to be in GPa and positive in tension, and are put in the order xx, yy, zz, yz, xz, xy.

```
point 1
DAV:  18    -0.114551328143E+04   -0.38200E-06   -0.46387E-06  2520   0.124E-02
   1 F= -.11455133E+04 E0= -.11455133E+04  d E =-.360337E-12
  in kB      -0.39438    -0.61030    -0.36990     0.10290     0.22186    -0.01235
  largest force 44.0 meV/Å
point 2
DAV:  16    -0.114549252519E+04   -0.14094E-05   -0.33013E-07  1860   0.722E-03
   1 F= -.11454925E+04 E0= -.11454925E+04  d E =-.380336E-13
  in kB      -2.27895    -2.57478    -2.31338     0.10245     0.25225     0.01760
  largest force 44.4 meV/Å
point 3
DAV:  14    -0.114551484419E+04   -0.42961E-06   -0.14723E-06  2312   0.117E-02
   1 F= -.11455148E+04 E0= -.11455148E+04  d E =-.340349E-12
  in kB      -0.21938    -0.22536    -0.58428    -0.00871    -0.00095    -0.01137
  largest force 70.7 meV/Å
point 4
DAV:  12    -0.114551707029E+04   -0.67571E-06   -0.29402E-06  2148   0.107E-02
   1 F= -.11455171E+04 E0= -.11455171E+04  d E =-.412516E-12
  in kB      -0.63115    -0.47256    -0.39397    -0.07000    -0.08124     0.00480
  largest force 59.0 meV/Å
point 5
DAV:  11    -0.114551906197E+04   -0.11114E-05   -0.82589E-06  2984   0.989E-03
   1 F= -.11455191E+04 E0= -.11455191E+04  d E =-.105693E-12
  in kB      -0.39000    -0.39281    -0.38160     0.03794     0.01580     0.02338
  largest force 12.7 meV/Å
point 6
DAV:   5    -0.114551906279E+04   -0.18011E-06   -0.46595E-07  1800   0.911E-03
   1 F= -.11455191E+04 E0= -.11455191E+04  d E =-.148989E-12
  in kB      -0.39672    -0.40028    -0.38754     0.03746     0.01594     0.02091
  largest force 12.0 meV/Å
point 7
DAV:   8    -0.114551946009E+04   -0.10587E-05   -0.14669E-05  4328   0.207E-02
   1 F= -.11455195E+04 E0= -.11455195E+04  d E =-.293862E-12
  in kB      -0.51702    -0.38358    -0.52635     0.01618     0.05093     0.01068
  largest force 10.2 meV/Å
point 8
DAV:  11    -0.114551972724E+04    0.51056E-06   -0.51585E-06  2444   0.155E-02
   1 F= -.11455197E+04 E0= -.11455197E+04  d E =-.537980E-11
  in kB      -0.47286    -0.31504    -0.53463     0.02905     0.03321     0.00246
  largest force 15.3 meV/Å
point 9
DAV:   8    -0.114551989026E+04    0.32745E-06   -0.12471E-05  4104   0.136E-02
   1 F= -.11455199E+04 E0= -.11455199E+04  d E =-.693514E-11
  in kB      -0.46128    -0.36552    -0.49060     0.05628     0.02716     0.00693
  largest force 13.4 meV/Å
point 10
DAV:  14    -0.114551973809E+04   -0.42292E-07   -0.67946E-07  1732   0.124E-02
   1 F= -.11455197E+04 E0= -.11455197E+04  d E =-.706836E-11
  in kB      -0.42896    -0.36221    -0.47007     0.07663     0.03947     0.01493
  largest force 13.9 meV/Å
point 11
DAV:  14    -0.114551994847E+04   -0.12042E-07   -0.46872E-07  1728   0.995E-03
   1 F= -.11455199E+04 E0= -.11455199E+04  d E =-.611774E-11
  in kB      -0.44423    -0.34592    -0.47952     0.06080     0.03449     0.00635
  largest force 11.6 meV/Å
point 12
DAV:  14    -0.114551996725E+04   -0.23880E-07   -0.12257E-07  1716   0.490E-03
   1 F= -.11455200E+04 E0= -.11455200E+04  d E =-.510095E-11
  in kB      -0.43925    -0.34372    -0.48512     0.06760     0.04313     0.00893
  largest force 7.7 meV/Å
point 13
DAV:  14    -0.114552003993E+04   -0.43226E-07   -0.20527E-07  1700   0.559E-03
   1 F= -.11455200E+04 E0= -.11455200E+04  d E =-.374077E-11
  in kB      -0.43937    -0.34949    -0.49550     0.07279     0.04646     0.00862
  largest force 9.2 meV/Å
point 14
DAV:  14    -0.114552004784E+04    0.62537E-08   -0.12543E-07  1708   0.431E-03
   1 F= -.11455200E+04 E0= -.11455200E+04  d E =-.372753E-11
  in kB      -0.42747    -0.33985    -0.48952     0.06272     0.03558     0.00764
  largest force 5.8 meV/Å
point 15
DAV:  14    -0.114552004793E+04    0.78580E-09   -0.20905E-08  1668   0.239E-03
   1 F= -.11455200E+04 E0= -.11455200E+04  d E =-.373882E-11
  in kB      -0.42743    -0.33983    -0.48938     0.06267     0.03562     0.00764
  largest force 3.4 meV/Å
```

The last point's cell, and its atoms' positions in Å and forces in eV/Å, follow. The atoms are in the order 1 Sb, 32 I, 3 W and 3 Bi.

```
  volume of cell :     1611.46
      direct lattice vectors                 reciprocal lattice vectors
    11.754981475  0.010963283  0.016359667     0.085109271 -0.048513297  0.004520640
     5.836325570 10.241214676  0.024259271    -0.000037521  0.097757370 -0.038551181
     2.301676271  5.287022234 13.404492710    -0.000103805 -0.000117711  0.074666106

 POSITION                                       TOTAL-FORCE (eV/Angst)
 -----------------------------------------------------------------------------------
      5.79877      5.35444     13.14950        -0.000621      0.002913      0.000880
     12.32413      5.76808     11.23443        -0.000138      0.000063     -0.000068
     12.99533     11.59716      4.90212         0.000475     -0.000558      0.000113
      8.47727      4.72532     11.24680         0.000225      0.000587     -0.000441
     12.89180      4.69996      5.21107        -0.000138     -0.000390     -0.000186
      1.30881      0.58646      1.38439         0.000869      0.000672     -0.000565
      5.02482      4.48555      4.80719         0.000222     -0.000017      0.000567
     10.21767     13.71547     11.46386        -0.000554      0.000407      0.000196
      5.27786      7.61555     11.33438        -0.000640      0.001110     -0.000185
      9.11939      6.97428      8.16131         0.000105     -0.000005     -0.000089
     10.50792      7.85578      1.60000         0.000048      0.000500     -0.000264
      9.72158      3.49194      1.46398         0.000149      0.000367      0.000127
      5.43227      2.00724      1.46962        -0.000122      0.000320     -0.000183
      9.00899      4.92801      4.91329        -0.000134      0.000082     -0.000789
     17.58469     11.81951     11.14476         0.000168      0.000544      0.000207
     15.10702      9.61334      0.57793        -0.000331      0.000526      0.000023
     13.58543     10.71782     11.37578        -0.000293      0.000730     -0.000132
      6.21225      6.33455      1.43952         0.000016      0.000454      0.000177
      9.45386      9.29038     11.39284         0.000084      0.000693      0.000005
     13.92645      5.05023      1.51760        -0.000114      0.000488     -0.000077
      7.23057      8.23507      4.59522         0.000645     -0.000067     -0.000137
     15.18909      8.05879      4.34133         0.000155     -0.000263     -0.000294
      3.13647      3.31962      7.90125        -0.000004     -0.000640      0.000467
     11.08695     10.42991      8.06747        -0.000082     -0.000742      0.000654
     12.92207      6.76740      8.58499         0.000019     -0.000101     -0.000281
     14.96816     10.09443      7.66096         0.000114     -0.000286     -0.000232
     10.82411      3.57826      8.06994        -0.000320      0.000093     -0.000005
      6.95950      3.52273      7.96359        -0.000334     -0.000316      0.000950
      6.99140     10.24954      7.74498         0.000020     -0.000055     -0.000248
     11.44000      8.04149      5.39887         0.000115     -0.000319     -0.000063
     16.86457     11.43619      4.64674        -0.000666     -0.000498      0.000127
      9.26008     11.31093      4.82885         0.000186     -0.000132      0.000607
      5.18430      6.88459      7.50156         0.000371     -0.000541     -0.000407
     10.96089     12.56885      6.46590         0.001278     -0.001313      0.002485
      5.16822      9.14079      6.06409         0.002041     -0.001074     -0.001325
     10.81384      5.72896      6.54214        -0.000403     -0.002912     -0.001709
      6.89010      9.62854     13.22516        -0.001575      0.000142      0.000846
     11.16841     10.99776     13.22551        -0.000139      0.000049     -0.001154
     15.39865     12.78596     12.95358        -0.000698     -0.000510      0.000403
 -----------------------------------------------------------------------------------
    total drift:                                0.000001     -0.001864     -0.000770
```

This is the unstrained structure of polymorph S8. Reduced by its symmetry, with the conventional cell in Å and degrees and one atom of each site, it is:

```
P1; a 11.755, b 11.788, c 14.592, α 66.7, β 80.8, γ 60.3
Bi 0.179 0.431 0.986
Bi 0.477 0.565 0.985
Bi 0.749 0.750 0.964
Sb 0.293 0.016 0.981
W 0.352 0.979 0.480
W 0.024 0.660 0.451
W 0.672 0.307 0.487
I 0.820 0.130 0.837
I 0.566 0.944 0.363
I 0.543 0.028 0.838
I 0.893 0.258 0.387
I 0.089 0.004 0.103
I 0.232 0.253 0.358
I 0.256 0.898 0.853
I 0.131 0.307 0.845
I 0.475 0.367 0.608
I 0.520 0.706 0.117
I 0.665 0.285 0.108
I 0.372 0.139 0.109
I 0.550 0.292 0.365
I 0.974 0.725 0.829
I 0.822 0.917 0.040
I 0.688 0.609 0.847
I 0.228 0.564 0.106
I 0.405 0.469 0.849
I 0.947 0.435 0.111
I 0.237 0.628 0.341
I 0.921 0.620 0.322
I 0.142 0.020 0.589
I 0.474 0.708 0.600
I 0.810 0.330 0.639
I 0.819 0.691 0.569
I 0.784 0.038 0.601
I 0.457 0.037 0.593
I 0.133 0.703 0.576
I 0.608 0.578 0.401
I 0.902 0.938 0.344
I 0.261 0.919 0.358
I 0.141 0.384 0.559
Bi has 6 I at 2.89–3.38 Å; Sb has 5 I at 2.78–3.28 Å; W has 5 or 6 I at 2.56–2.74 Å; I–I contacts of 2.89–3.04 Å.
```

Tensors and directions refer to the frame that has x along a. In it the conventional cell's vectors, in Å, are:

```
a = 11.7550 0.0110 0.0164
b = 5.8363 10.2412 0.0243
c = 2.3017 5.2870 13.4045
```

### The strained cells

Hooke's law in Voigt's notation is σ = C ε, where the indices 1 to 6 stand for xx, yy, zz, yz, xz and xy, and a shear is the engineering strain, twice the tensor's entry. The symmetry of this cell leaves 21 independent constants. Each strain gives six stresses, and 6 strains fix them all. Each is taken with both signs, and half the difference of the two stresses is used, which cancels the stress at rest and the term of second order. In each run the first point has the atoms carried along by the strain, and the later ones relax them at a fixed cell. The last geometry is calculated again, from its own orbitals, since the stress settles later than the energy. The forces' change between such repeats is their noise, and can take them a little over the limit.

Strain 1 is ε₁ = 1%.

```
point 1
DAV:  18    -0.114549139928E+04   -0.56926E-06   -0.10779E-05  3872   0.138E-02
   1 F= -.11454914E+04 E0= -.11454914E+04  d E =-.613411E-11
  in kB      -6.17047    -2.29796    -2.91952     0.11483    -0.50004     0.56693
  largest force 186.3 meV/Å
point 2
DAV:   9    -0.114551029139E+04   -0.51599E-06   -0.50234E-06  2832   0.988E-03
   1 F= -.11455103E+04 E0= -.11455103E+04  d E =-.371018E-13
  in kB      -2.08591    -1.19302    -0.88956     0.06591     0.08740     0.02129
  largest force 20.3 meV/Å
point 3
DAV:  10    -0.114551077693E+04    0.17970E-05   -0.53217E-06  2332   0.130E-02
   1 F= -.11455108E+04 E0= -.11455108E+04  d E =-.201778E-13
  in kB      -2.36073    -1.15113    -0.95645     0.05743     0.12665     0.09577
  largest force 15.2 meV/Å
point 4
DAV:   8    -0.114551089448E+04   -0.44607E-06   -0.13048E-06  1864   0.125E-02
   1 F= -.11455109E+04 E0= -.11455109E+04  d E =-.212242E-13
  in kB      -2.50125    -1.22739    -1.03699     0.07335     0.06992     0.09398
  largest force 10.3 meV/Å
point 5
DAV:  14    -0.114551090150E+04   -0.23349E-07   -0.33147E-07  1720   0.957E-03
   1 F= -.11455109E+04 E0= -.11455109E+04  d E =-.971631E-14
  in kB      -2.53798    -1.22310    -1.05371     0.08755     0.06187     0.09193
  largest force 16.9 meV/Å
point 6
DAV:  14    -0.114551099624E+04   -0.16567E-07   -0.16881E-07  1712   0.541E-03
   1 F= -.11455110E+04 E0= -.11455110E+04  d E =-.893325E-14
  in kB      -2.43072    -1.19577    -1.00880     0.08201     0.08565     0.08638
  largest force 5.3 meV/Å
point 7
DAV:  14    -0.114551106296E+04   -0.15258E-07   -0.16945E-07  1712   0.475E-03
   1 F= -.11455111E+04 E0= -.11455111E+04  d E =-.625750E-14
  in kB      -2.40291    -1.18301    -1.00227     0.08630     0.09453     0.09093
  largest force 3.4 meV/Å
point 8
DAV:  14    -0.114551108108E+04    0.27194E-07   -0.12654E-07  1700   0.424E-03
   1 F= -.11455111E+04 E0= -.11455111E+04  d E =-.551617E-14
  in kB      -2.43297    -1.19162    -1.02119     0.08214     0.09392     0.09142
  largest force 4.9 meV/Å
point 9
DAV:  14    -0.114551110515E+04   -0.20071E-07   -0.12178E-07  1688   0.440E-03
   1 F= -.11455111E+04 E0= -.11455111E+04  d E =-.403529E-14
  in kB      -2.43963    -1.19087    -1.03104     0.08693     0.09373     0.09602
  largest force 3.6 meV/Å
point 10
DAV:  14    -0.114551110523E+04   -0.80436E-08   -0.23784E-08  1672   0.256E-03
   1 F= -.11455111E+04 E0= -.11455111E+04  d E =-.400106E-14
  in kB      -2.44021    -1.19136    -1.03177     0.08681     0.09369     0.09635
  largest force 2.4 meV/Å
```

The last point's cell, positions and forces are:

```
  volume of cell :     1627.57
      direct lattice vectors                 reciprocal lattice vectors
    11.872531300  0.010963300  0.016359700     0.084266605 -0.048513297  0.004520640
     5.894688900 10.241214700  0.024259300    -0.000037149  0.097757369 -0.038551181
     2.324693100  5.287022200 13.404492700    -0.000102777 -0.000117711  0.074666106

 POSITION                                       TOTAL-FORCE (eV/Angst)
 -----------------------------------------------------------------------------------
      5.86041      5.36996     13.15783        -0.001221      0.001727      0.000925
     12.42856      5.75434     11.22660        -0.000112     -0.000070     -0.000148
     13.12182     11.59304      4.90273        -0.000249     -0.000295      0.000222
      8.55592      4.73817     11.25403        -0.000031     -0.000125     -0.000111
     13.00435      4.65896      5.21813        -0.000242     -0.000093      0.000148
      1.33950      0.59161      1.38711         0.000538     -0.000127      0.000006
      5.07666      4.47582      4.81794        -0.000069     -0.000073      0.000156
     10.33886     13.74476     11.46059        -0.000669      0.000122      0.000410
      5.34565      7.63276     11.34811        -0.000524      0.000571      0.000532
      9.23479      6.98312      8.14111         0.000619     -0.000159     -0.000316
     10.60006      7.85329      1.59656        -0.000157      0.000084     -0.000112
      9.78950      3.49362      1.44304        -0.000261      0.000151     -0.000105
      5.47527      2.03411      1.47377        -0.000594      0.000108     -0.000238
      9.11529      4.92857      4.90038         0.000795      0.000229      0.000245
     17.70915     11.81529     11.14078        -0.000190      0.000381      0.000240
     15.24427      9.60653      0.57310        -0.000618      0.000366     -0.000078
     13.70034     10.73256     11.38662        -0.000489      0.000570     -0.000150
      6.27952      6.35263      1.43460         0.000007      0.000179      0.000390
      9.52046      9.33311     11.38305        -0.000358      0.000461      0.000348
     14.08575      5.07288      1.52436         0.000025     -0.000233     -0.000202
      7.29436      8.23138      4.60882        -0.000365     -0.000164     -0.000099
     15.36353      8.03733      4.35579         0.000618     -0.000083      0.000208
      3.19316      3.29790      7.90632         0.000472     -0.000611      0.000068
     11.22317     10.41324      8.06652         0.000060     -0.000103      0.000183
     13.04193      6.74022      8.57601        -0.000041     -0.000195     -0.000020
     15.13747     10.08833      7.66353         0.000870     -0.000508     -0.000128
     10.91140      3.57161      8.06733        -0.000409      0.000096     -0.000122
      7.02545      3.51445      7.96524        -0.000085     -0.000151      0.000281
      7.04745     10.26635      7.74074        -0.000065     -0.000125     -0.000481
     11.58537      8.01726      5.38708        -0.000060     -0.000227      0.000017
     17.02153     11.42158      4.63383        -0.000207     -0.000436     -0.000301
      9.38393     11.28604      4.83664         0.000660      0.000100      0.000549
      5.25132      6.88644      7.51594         0.000268      0.000360     -0.000411
     11.08035     12.55852      6.47202         0.000562     -0.001152      0.000143
      5.22493      9.13944      6.06625         0.001845     -0.000760      0.001419
     10.92346      5.71610      6.53367         0.001313     -0.000481     -0.001064
      6.95951      9.65426     13.23085         0.000415      0.001206     -0.001093
     11.26778     11.01283     13.22029        -0.001263     -0.000241     -0.000774
     15.53577     12.79248     12.95521        -0.000785     -0.000300     -0.000535
 -----------------------------------------------------------------------------------
    total drift:                               -0.001460     -0.001025      0.000132
```

Strain 1 reversed is ε₁ = −1%.

```
point 1
DAV:  28    -0.114548818093E+04    0.30232E-06   -0.29480E-06  2020   0.947E-03
   1 F= -.11454882E+04 E0= -.11454882E+04  d E =-.483524E-11
  in kB       5.78913     1.79062     2.19757     0.00374     0.65769    -0.63055
  largest force 198.5 meV/Å
point 2
DAV:  11    -0.114550681301E+04    0.13927E-06   -0.48171E-06  2308   0.912E-03
   1 F= -.11455068E+04 E0= -.11455068E+04  d E =-.802185E-11
  in kB       1.60803     0.60931    -0.05838     0.07821     0.06766    -0.08103
  largest force 13.5 meV/Å
point 3
DAV:   8    -0.114550711731E+04    0.52356E-06   -0.18475E-05  4916   0.295E-02
   1 F= -.11455071E+04 E0= -.11455071E+04  d E =-.512693E-11
  in kB       1.86920     0.52923    -0.00713     0.10115    -0.05777    -0.06528
  largest force 14.2 meV/Å
point 4
DAV:   8    -0.114550727112E+04    0.11296E-05   -0.35256E-06  2496   0.144E-02
   1 F= -.11455073E+04 E0= -.11455073E+04  d E =-.101828E-10
  in kB       1.96795     0.61705     0.02142     0.08061    -0.01207    -0.07385
  largest force 6.6 meV/Å
point 5
DAV:  14    -0.114550722503E+04   -0.41255E-07   -0.44655E-07  1704   0.838E-03
   1 F= -.11455072E+04 E0= -.11455072E+04  d E =-.791132E-11
  in kB       1.95500     0.68990     0.03942     0.08202     0.01080    -0.08376
  largest force 21.1 meV/Å
point 6
DAV:  14    -0.114550737546E+04   -0.27194E-07   -0.21923E-07  1704   0.598E-03
   1 F= -.11455074E+04 E0= -.11455074E+04  d E =-.758995E-11
  in kB       1.91679     0.64952     0.03352     0.08961     0.00095    -0.07652
  largest force 6.1 meV/Å
point 7
DAV:  14    -0.114550739732E+04   -0.20587E-07   -0.97466E-08  1712   0.522E-03
   1 F= -.11455074E+04 E0= -.11455074E+04  d E =-.640977E-11
  in kB       1.90783     0.63784     0.01795     0.09961    -0.00264    -0.07677
  largest force 4.9 meV/Å
point 8
DAV:  14    -0.114550740493E+04   -0.10470E-07   -0.14552E-07  1692   0.489E-03
   1 F= -.11455074E+04 E0= -.11455074E+04  d E =-.674327E-11
  in kB       1.91173     0.64919     0.03102     0.10045    -0.00609    -0.07663
  largest force 2.7 meV/Å
point 9
DAV:  14    -0.114550740500E+04   -0.36162E-08   -0.22153E-08  1668   0.222E-03
   1 F= -.11455074E+04 E0= -.11455074E+04  d E =-.674485E-11
  in kB       1.91139     0.64887     0.03080     0.10059    -0.00607    -0.07669
  largest force 2.5 meV/Å
```

The last point's cell, positions and forces are:

```
  volume of cell :     1595.34
      direct lattice vectors                 reciprocal lattice vectors
    11.637431700  0.010963300  0.016359700     0.085968961 -0.048513296  0.004520640
     5.777962300 10.241214700  0.024259300    -0.000037900  0.097757369 -0.038551181
     2.278659500  5.287022200 13.404492700    -0.000104853 -0.000117711  0.074666106

 POSITION                                       TOTAL-FORCE (eV/Angst)
 -----------------------------------------------------------------------------------
      5.73872      5.36303     13.14100        -0.002418     -0.000191      0.000523
     12.21653      5.78523     11.24349         0.000148      0.000066     -0.000023
     12.87409     11.58801      4.89995         0.000187      0.000279     -0.000146
      8.39516      4.72880     11.23705         0.000013      0.000194      0.000256
     12.77563      4.71110      5.20645        -0.000012     -0.000378     -0.000114
      1.28121      0.60395      1.38386        -0.000237      0.000094     -0.000240
      4.97725      4.47835      4.80212         0.000133     -0.000110     -0.000063
     10.09445     13.71011     11.46822        -0.000095      0.000356      0.000191
      5.20896      7.62012     11.31858        -0.000140      0.000016      0.000139
      9.01592      6.96468      8.17913        -0.000420     -0.000162     -0.000311
     10.40940      7.87867      1.60225        -0.000066     -0.000041     -0.000042
      9.64230      3.50683      1.47807         0.000157     -0.000120     -0.000259
      5.39133      1.99885      1.46513        -0.000315      0.000340      0.000442
      8.89912      4.92026      4.92619        -0.000016      0.000240      0.000234
     17.45589     11.83872     11.15411         0.000166      0.000184     -0.000092
     14.95829      9.63702      0.58959         0.000117      0.000182      0.000012
     13.46274     10.72353     11.36232         0.000395     -0.000197     -0.000342
      6.13986      6.33492      1.44828         0.000366      0.000022     -0.000111
      9.37563      9.27631     11.39751         0.000124     -0.000150     -0.000131
     13.76059      5.04755      1.51414         0.000333      0.000176      0.000202
      7.17699      8.23568      4.58154        -0.000041     -0.000255      0.000056
     15.02408      8.05479      4.32541        -0.000127      0.000272      0.000088
      3.08477      3.31754      7.90157         0.000163      0.000107     -0.000255
     10.96168     10.42327      8.06484         0.000310     -0.000052     -0.000007
     12.81162      6.77259      8.59088         0.000126      0.000048      0.000068
     14.79931     10.07522      7.65623         0.000054      0.000359     -0.000036
     10.72616      3.57312      8.07398         0.000012      0.000174     -0.000092
      6.89720      3.51147      7.96777         0.000151     -0.000348      0.000101
      6.93003     10.22842      7.75004         0.000308      0.000039     -0.000099
     11.30976      8.04435      5.40405         0.000219      0.000042     -0.000089
     16.69857     11.43369      4.65559         0.000283     -0.000063     -0.000178
      9.14430     11.31972      4.82130         0.000497     -0.000287     -0.000061
      5.13483      6.86744      7.48521         0.000724      0.000123      0.000012
     10.84623     12.56043      6.46542        -0.000145     -0.000683     -0.000081
      5.11466      9.12671      6.05745         0.000329      0.000615      0.001168
     10.70466      5.72675      6.54872        -0.001028     -0.000437     -0.000725
      6.81458      9.62237     13.22276         0.000394     -0.000301      0.000202
     11.06172     11.00480     13.22859        -0.000656     -0.000158     -0.000057
     15.25510     12.79652     12.95378         0.000007      0.000009     -0.000140
 -----------------------------------------------------------------------------------
    total drift:                               -0.000361     -0.001852     -0.002669
```

Strain 2 is ε₂ = 1%.

```
point 1
DAV:  22    -0.114549127679E+04    0.21717E-06   -0.25390E-06  2096   0.111E-02
   1 F= -.11454913E+04 E0= -.11454913E+04  d E =-.789988E-13
  in kB      -2.40665    -6.34276    -2.96524     0.07300     0.69623    -0.42438
  largest force 193.6 meV/Å
point 2
DAV:  11    -0.114551120776E+04    0.33175E-06   -0.56789E-06  2712   0.731E-03
   1 F= -.11455112E+04 E0= -.11455112E+04  d E =-.104107E-11
  in kB      -1.25606    -2.01398    -1.03004     0.10737     0.03725    -0.01567
  largest force 26.0 meV/Å
point 3
DAV:   8    -0.114551170256E+04    0.23872E-06   -0.11297E-05  3984   0.127E-02
   1 F= -.11455117E+04 E0= -.11455117E+04  d E =-.603185E-12
  in kB      -1.25887    -2.42182    -1.07076     0.14601     0.06259    -0.04912
  largest force 5.2 meV/Å
point 4
DAV:   8    -0.114551187812E+04   -0.66033E-06   -0.67493E-06  3176   0.169E-02
   1 F= -.11455119E+04 E0= -.11455119E+04  d E =-.266778E-12
  in kB      -1.31224    -2.51240    -1.16702     0.16470     0.09803    -0.05887
  largest force 9.7 meV/Å
point 5
DAV:  14    -0.114550433446E+04   -0.80763E-08   -0.23344E-06  2028   0.704E-03
   1 F= -.11455043E+04 E0= -.11455043E+04  d E =-.147545E-16
  in kB      -1.67465    -2.98542    -1.96795     0.37584     0.32183    -0.12716
  largest force 70.7 meV/Å
point 6
DAV:  14    -0.114551199647E+04    0.18856E-07   -0.18561E-06  1824   0.133E-02
   1 F= -.11455120E+04 E0= -.11455120E+04  d E =-.330309E-13
  in kB      -1.32625    -2.45705    -1.25632     0.21337     0.12868    -0.06610
  largest force 10.2 meV/Å
point 7
DAV:  14    -0.114551119691E+04   -0.11986E-06   -0.44718E-07  1788   0.763E-03
   1 F= -.11455112E+04 E0= -.11455112E+04  d E =-.306039E-15
  in kB      -1.31770    -2.29323    -1.38496     0.31658     0.16723    -0.05793
  largest force 15.3 meV/Å
point 8
DAV:  14    -0.114551201387E+04   -0.63934E-07   -0.34648E-07  1832   0.806E-03
   1 F= -.11455120E+04 E0= -.11455120E+04  d E =-.797096E-14
  in kB      -1.29339    -2.35445    -1.24958     0.23996     0.12860    -0.05990
  largest force 6.1 meV/Å
point 9
DAV:  14    -0.114551206847E+04   -0.38897E-07   -0.15379E-07  1692   0.500E-03
   1 F= -.11455121E+04 E0= -.11455121E+04  d E =-.670743E-14
  in kB      -1.27624    -2.32855    -1.23365     0.23012     0.11668    -0.05465
  largest force 4.0 meV/Å
point 10
DAV:  14    -0.114551206854E+04   -0.27612E-08   -0.26647E-08  1684   0.271E-03
   1 F= -.11455121E+04 E0= -.11455121E+04  d E =-.669018E-14
  in kB      -1.27411    -2.32623    -1.23146     0.23016     0.11674    -0.05461
  largest force 5.8 meV/Å
```

The last point's cell, positions and forces are:

```
  volume of cell :     1627.57
      direct lattice vectors                 reciprocal lattice vectors
    11.754981500  0.011072900  0.016359700     0.085109271 -0.048032967  0.004520640
     5.836325600 10.343626800  0.024259300    -0.000037521  0.096789475 -0.038551181
     2.301676300  5.339892400 13.404492700    -0.000103805 -0.000116546  0.074666106

 POSITION                                       TOTAL-FORCE (eV/Angst)
 -----------------------------------------------------------------------------------
      5.80085      5.44452     13.14616        -0.001490      0.005629     -0.000079
     12.32606      5.81293     11.22731         0.001301      0.000240      0.000013
     13.00889     11.70922      4.91344        -0.000348      0.000809      0.000050
      8.47925      4.77848     11.24618        -0.000295     -0.001114      0.000819
     12.87086      4.73449      5.20522        -0.001140      0.000182      0.000851
      1.31242      0.62893      1.38087        -0.000047     -0.000352     -0.000302
      5.00929      4.48218      4.82141         0.000977     -0.001474      0.000365
     10.21393     13.89993     11.47799         0.000619     -0.000820      0.000553
      5.29500      7.71047     11.32806        -0.001024     -0.001359      0.001646
      9.14357      7.03119      8.19173         0.000295     -0.001042     -0.001712
     10.50391      7.97617      1.59188        -0.000280     -0.000786     -0.000560
      9.72270      3.59381      1.46115        -0.000675      0.000265     -0.001061
      5.42876      2.07240      1.46409        -0.000918     -0.000377     -0.000461
      8.97737      4.98934      4.93462         0.000912     -0.001837      0.001691
     17.58157     11.95428     11.14806         0.000143     -0.000588      0.000891
     15.10658      9.72120      0.57645        -0.001201     -0.000745     -0.000319
     13.57390     10.88637     11.37160         0.000011     -0.000492      0.000552
      6.19579      6.40305      1.44899         0.000435     -0.001016     -0.000474
      9.45318      9.44680     11.39308        -0.000060     -0.000228      0.000435
     13.91359      5.13039      1.50764         0.000100      0.000242     -0.000509
      7.24741      8.32774      4.57157         0.000075      0.000960      0.000799
     15.20231      8.11141      4.33234         0.000660      0.000650      0.000848
      3.11982      3.28704      7.90503         0.001075     -0.000521      0.000019
     11.10432     10.51100      8.06074         0.000509      0.002039      0.000035
     12.94178      6.78365      8.57246        -0.000101     -0.001500      0.001253
     14.97149     10.12473      7.65645         0.000860     -0.000093     -0.001183
     10.80682      3.60939      8.06425        -0.000125      0.002605     -0.001188
      6.94404      3.52653      7.98213         0.001149     -0.000640     -0.002319
      6.99072     10.31535      7.74571        -0.000068     -0.000084     -0.000970
     11.43413      8.08629      5.40270         0.000314     -0.003189      0.000458
     16.85841     11.51065      4.65447         0.000417     -0.002248      0.000423
      9.27931     11.39183      4.82616         0.000590      0.001607      0.001152
      5.23082      6.93150      7.47560        -0.000891      0.001769      0.001148
     10.96028     12.66315      6.47741        -0.001090      0.002106     -0.001164
      5.17917      9.20143      6.04915        -0.000944      0.002621      0.001710
     10.80318      5.77195      6.54966         0.001006      0.002893     -0.001507
      6.88095      9.74885     13.22592        -0.000800     -0.004267     -0.001711
     11.16203     11.15633     13.23183         0.000237     -0.000178     -0.000803
     15.39917     12.94002     12.95303        -0.000189      0.000335      0.000613
 -----------------------------------------------------------------------------------
    total drift:                               -0.002905     -0.000896     -0.004382
```

Strain 2 reversed is ε₂ = −1%.

```
point 1
DAV:  20    -0.114548615465E+04   -0.75168E-07   -0.70095E-07  1944   0.841E-03
   1 F= -.11454862E+04 E0= -.11454862E+04  d E =-.136870E-10
  in kB       1.68406     6.07925     2.17346     0.05879    -0.73385     0.48765
  largest force 208.1 meV/Å
point 2
DAV:  11    -0.114550566001E+04   -0.16923E-06   -0.39302E-06  2252   0.871E-03
   1 F= -.11455057E+04 E0= -.11455057E+04  d E =-.819325E-11
  in kB       0.53949     1.80707     0.15612     0.03689    -0.02827     0.07424
  largest force 23.1 meV/Å
point 3
DAV:  11    -0.114550570186E+04    0.53159E-06   -0.81129E-06  2848   0.157E-02
   1 F= -.11455057E+04 E0= -.11455057E+04  d E =-.408629E-11
  in kB       0.43758     2.03740     0.05867     0.00348     0.02366     0.08085
  largest force 25.5 meV/Å
point 4
DAV:  10    -0.114550596797E+04    0.16539E-05   -0.37570E-06  2208   0.137E-02
   1 F= -.11455060E+04 E0= -.11455060E+04  d E =-.272371E-11
  in kB       0.50939     2.14514     0.17833     0.02465     0.03071     0.08697
  largest force 24.3 meV/Å
point 5
DAV:  14    -0.114550599183E+04   -0.82233E-07   -0.65929E-07  1712   0.106E-02
   1 F= -.11455060E+04 E0= -.11455060E+04  d E =-.333571E-11
  in kB       0.60761     2.04824     0.22682     0.01180    -0.00973     0.08372
  largest force 14.5 meV/Å
point 6
DAV:  14    -0.114550626558E+04   -0.10316E-06   -0.86738E-07  1724   0.126E-02
   1 F= -.11455063E+04 E0= -.11455063E+04  d E =-.328543E-11
  in kB       0.52433     2.04300     0.16437     0.00936    -0.00108     0.09493
  largest force 10.3 meV/Å
point 7
DAV:  14    -0.114550625822E+04   -0.31909E-07   -0.35821E-07  1708   0.639E-03
   1 F= -.11455063E+04 E0= -.11455063E+04  d E =-.296997E-11
  in kB       0.54798     2.06255     0.16985     0.01506     0.01501     0.07820
  largest force 8.3 meV/Å
point 8
DAV:  14    -0.114550628781E+04   -0.27532E-07   -0.20280E-07  1692   0.534E-03
   1 F= -.11455063E+04 E0= -.11455063E+04  d E =-.306700E-11
  in kB       0.55518     2.05306     0.18998     0.01090     0.00342     0.09343
  largest force 5.4 meV/Å
point 9
DAV:  14    -0.114550630059E+04   -0.19834E-07   -0.12759E-07  1680   0.424E-03
   1 F= -.11455063E+04 E0= -.11455063E+04  d E =-.307037E-11
  in kB       0.53884     2.05092     0.17240     0.00859     0.00494     0.08569
  largest force 4.8 meV/Å
point 10
DAV:  14    -0.114550630067E+04   -0.26266E-08   -0.16650E-08  1656   0.228E-03
   1 F= -.11455063E+04 E0= -.11455063E+04  d E =-.307339E-11
  in kB       0.53951     2.05131     0.17282     0.00862     0.00501     0.08562
  largest force 1.9 meV/Å
```

The last point's cell, positions and forces are:

```
  volume of cell :     1595.34
      direct lattice vectors                 reciprocal lattice vectors
    11.754981500  0.010853700  0.016359700     0.085109271 -0.049003330  0.004520640
     5.836325600 10.138802600  0.024259300    -0.000037521  0.098744817 -0.038551181
     2.301676300  5.234152000 13.404492700    -0.000103805 -0.000118900  0.074666106

 POSITION                                       TOTAL-FORCE (eV/Angst)
 -----------------------------------------------------------------------------------
      5.79348      5.30197     13.14885         0.000131      0.000267     -0.000792
     12.32154      5.72902     11.23787         0.000205      0.000134      0.000149
     12.99481     11.46901      4.89342         0.000114      0.000236      0.000106
      8.46947      4.70408     11.24382        -0.000175      0.000128     -0.000101
     12.89906      4.61589      5.21430         0.000351      0.000345      0.000473
      1.30421      0.57702      1.38911         0.000001      0.000147      0.000201
      5.03901      4.45876      4.80471         0.000017      0.000274      0.000440
     10.21163     13.56993     11.44798         0.000096      0.000394      0.000052
      5.25560      7.55834     11.33810        -0.000433      0.000137      0.000164
      9.11476      6.91603      8.13063         0.000774     -0.000615      0.000488
     10.50524      7.77184      1.60361         0.000105      0.000189     -0.000085
      9.72087      3.42833      1.45893        -0.000432     -0.000062      0.000013
      5.43338      1.97078      1.47628        -0.000268      0.000268      0.000016
      9.02496      4.85762      4.89682         0.000043     -0.000200      0.000008
     17.58691     11.71290     11.15019        -0.000223      0.000265      0.000081
     15.09475      9.53457      0.58683        -0.000429      0.000099      0.000272
     13.58453     10.58977     11.37152        -0.000075      0.000099      0.000151
      6.22250      6.29293      1.43902        -0.000142      0.000223      0.000115
      9.43920      9.17685     11.38946        -0.000256      0.000327     -0.000107
     13.92642      5.00380      1.52953        -0.000199      0.000252      0.000184
      7.22997      8.13741      4.61571         0.000117      0.000037     -0.000301
     15.19006      7.96509      4.35263         0.000270     -0.000059     -0.000092
      3.15157      3.30611      7.90185         0.000181     -0.000406      0.000227
     11.08549     10.30862      8.06950         0.000607      0.000174     -0.000161
     12.92014      6.71294      8.58521         0.000255     -0.000392      0.000112
     14.96839     10.01882      7.66566         0.000309      0.000252     -0.000190
     10.82356      3.52793      8.07835         0.000379     -0.000283      0.000103
      6.97356      3.48660      7.96058        -0.000028      0.000087      0.000066
      6.98913     10.17196      7.74690         0.000063      0.000333     -0.000558
     11.46539      7.96216      5.38320        -0.000124     -0.000013      0.000450
     16.85931     11.33340      4.63574        -0.000429     -0.000273     -0.000601
      9.25977     11.19401      4.82932        -0.000037      0.000441      0.000736
      5.17466      6.81111      7.52441        -0.000647      0.000201      0.000002
     10.96669     12.44257      6.46557         0.000130     -0.001142      0.000571
      5.16589      9.05511      6.07337        -0.000320      0.000379     -0.001721
     10.82093      5.66150      6.53155         0.000724     -0.001202      0.001292
      6.89023      9.54077     13.23113        -0.000136     -0.001333     -0.001357
     11.16608     10.87757     13.21582        -0.000037      0.000397     -0.000127
     15.39050     12.66368     12.95503        -0.000481     -0.000105     -0.000277
 -----------------------------------------------------------------------------------
    total drift:                                0.000129     -0.002263     -0.004139
```

Strain 3 is ε₃ = 1%.

```
point 1
DAV:  30    -0.114549000802E+04   -0.14743E-06   -0.44800E-06  2144   0.136E-02
   1 F= -.11454900E+04 E0= -.11454900E+04  d E =-.745302E-12
  in kB      -2.92315    -2.84311    -6.46527     0.03279     0.27294     0.21103
  largest force 149.4 meV/Å
point 2
DAV:  12    -0.114550919122E+04    0.81764E-06   -0.16843E-06  1784   0.151E-02
   1 F= -.11455092E+04 E0= -.11455092E+04  d E =-.118502E-12
  in kB      -0.78288    -0.83641    -2.17460     0.03511     0.01513     0.12149
  largest force 18.7 meV/Å
point 3
DAV:   9    -0.114550949637E+04    0.15524E-05   -0.35515E-06  2196   0.840E-03
   1 F= -.11455095E+04 E0= -.11455095E+04  d E =-.613555E-13
  in kB      -0.84032    -0.87307    -2.61330     0.05172     0.07246     0.05385
  largest force 14.5 meV/Å
point 4
DAV:   8    -0.114550967630E+04    0.17403E-06   -0.16447E-06  1960   0.888E-03
   1 F= -.11455097E+04 E0= -.11455097E+04  d E =-.864303E-13
  in kB      -0.93485    -0.96894    -2.67349     0.04113     0.07039     0.10814
  largest force 5.1 meV/Å
point 5
DAV:  14    -0.114550970661E+04   -0.16113E-07   -0.96303E-08  1720   0.448E-03
   1 F= -.11455097E+04 E0= -.11455097E+04  d E =-.826553E-13
  in kB      -0.90479    -0.95057    -2.57730     0.04735     0.05922     0.09459
  largest force 4.5 meV/Å
point 6
DAV:  14    -0.114550971366E+04    0.21326E-07   -0.11649E-07  1700   0.526E-03
   1 F= -.11455097E+04 E0= -.11455097E+04  d E =-.885856E-13
  in kB      -0.88932    -0.92580    -2.56616     0.04010     0.06488     0.09351
  largest force 4.0 meV/Å
point 7
DAV:  14    -0.114550971867E+04   -0.11489E-07   -0.14733E-07  1704   0.434E-03
   1 F= -.11455097E+04 E0= -.11455097E+04  d E =-.831466E-13
  in kB      -0.89386    -0.93297    -2.58537     0.04512     0.06412     0.09462
  largest force 3.6 meV/Å
point 8
DAV:  14    -0.114550971772E+04    0.12667E-07   -0.31097E-07  1668   0.610E-03
   1 F= -.11455097E+04 E0= -.11455097E+04  d E =-.856338E-13
  in kB      -0.89740    -0.94244    -2.58761     0.04117     0.06073     0.09412
  largest force 5.8 meV/Å
point 9
DAV:  14    -0.114550443308E+04   -0.46770E-07   -0.60833E-07  1848   0.844E-03
   1 F= -.11455044E+04 E0= -.11455044E+04  d E =-.197532E-12
  in kB      -0.87516    -1.15700    -2.51984    -0.10540    -0.05645     0.07445
  largest force 60.8 meV/Å
point 10
DAV:  14    -0.114550969697E+04    0.98735E-08   -0.24792E-07  1840   0.586E-03
   1 F= -.11455097E+04 E0= -.11455097E+04  d E =-.962558E-13
  in kB      -0.88756    -0.93929    -2.56356     0.03187     0.05848     0.09485
  largest force 4.1 meV/Å
point 11
DAV:  14    -0.114550969721E+04    0.26484E-08   -0.30428E-08  1696   0.304E-03
   1 F= -.11455097E+04 E0= -.11455097E+04  d E =-.960600E-13
  in kB      -0.88990    -0.94151    -2.56585     0.03202     0.05880     0.09494
  largest force 6.9 meV/Å
```

The last point's cell, positions and forces are:

```
  volume of cell :     1627.57
      direct lattice vectors                 reciprocal lattice vectors
    11.754981500  0.010963300  0.016523300     0.085109271 -0.048513297  0.004475881
     5.836325600 10.241214700  0.024501900    -0.000037521  0.097757369 -0.038169486
     2.301676300  5.287022200 13.538537600    -0.000103805 -0.000117711  0.073926837

 POSITION                                       TOTAL-FORCE (eV/Angst)
 -----------------------------------------------------------------------------------
      5.79765      5.35258     13.28224        -0.005235      0.003386      0.003042
     12.31976      5.76814     11.30735         0.000601      0.000107      0.000208
     12.98549     11.58600      4.96047        -0.000014      0.000614     -0.000286
      8.46222      4.71580     11.34087         0.000322     -0.000204      0.000418
     12.90428      4.70402      5.27871         0.000369      0.000252      0.000314
      1.32071      0.56698      1.40554         0.000238      0.000670     -0.000105
      5.03779      4.48986      4.87424        -0.000204     -0.000047     -0.000191
     10.21252     13.71867     11.59479        -0.000012      0.000223     -0.000103
      5.26945      7.61916     11.47647        -0.000750     -0.000217      0.000115
      9.12365      6.96371      8.23004        -0.000099     -0.000370     -0.000182
     10.52253      7.85665      1.59264         0.000123     -0.000132      0.000199
      9.71294      3.50386      1.48368        -0.000039     -0.000272     -0.000178
      5.41782      2.01743      1.48505        -0.000204     -0.000091      0.000086
      9.02116      4.90781      4.97947         0.000722      0.000205     -0.000401
     17.57707     11.80318     11.24893        -0.000157      0.000158      0.000351
     15.10934      9.61660      0.52109         0.000296     -0.000057      0.000302
     13.57198     10.70612     11.49707         0.000350      0.000435      0.000115
      6.21452      6.33317      1.45434         0.000154     -0.000005     -0.000582
      9.44901      9.29857     11.52028         0.000352      0.000402     -0.000319
     13.92883      5.08000      1.52538         0.000306     -0.000067     -0.000217
      7.22779      8.22337      4.66595         0.000375      0.000496     -0.000468
     15.19036      8.06343      4.41201        -0.000038     -0.000009     -0.000471
      3.15199      3.33041      7.97896        -0.000078     -0.000128     -0.000212
     11.07844     10.42810      8.13450         0.000145      0.000113     -0.000128
     12.92221      6.76989      8.65747         0.000116      0.000232     -0.000043
     14.96810     10.10457      7.72876         0.000231     -0.000105      0.000308
     10.83976      3.57546      8.14488         0.000116      0.000177     -0.000112
      6.97209      3.51313      8.02623        -0.000084     -0.000098      0.000173
      6.99367     10.25438      7.81251        -0.000035     -0.000059     -0.000202
     11.42798      8.03572      5.45619        -0.000219      0.000078     -0.000194
     16.87521     11.43451      4.71075        -0.000371      0.000362     -0.000488
      9.24833     11.32730      4.89566         0.000443      0.000123     -0.000478
      5.18280      6.89248      7.58623         0.000039      0.000227     -0.000319
     10.96311     12.56704      6.53112         0.000966     -0.000377     -0.000162
      5.16825      9.14144      6.13768         0.001407     -0.000960     -0.000436
     10.82051      5.72072      6.60925        -0.001292     -0.002327     -0.002320
      6.88675      9.63645     13.36573        -0.000049     -0.001930      0.002415
     11.16486     10.99855     13.36215         0.001352     -0.000976      0.000602
     15.39271     12.78563     13.05358        -0.000145      0.000170     -0.000051
 -----------------------------------------------------------------------------------
    total drift:                                0.001305      0.000990      0.003233
```

Strain 3 reversed is ε₃ = −1%.

```
point 1
DAV:  17    -0.114548829128E+04   -0.16818E-05   -0.47329E-06  2816   0.141E-02
   1 F= -.11454883E+04 E0= -.11454883E+04  d E =-.114428E-11
  in kB       2.15562     2.25156     5.70252     0.10112    -0.22328    -0.20461
  largest force 160.6 meV/Å
point 2
DAV:  11    -0.114550710139E+04    0.81520E-06   -0.11304E-05  3680   0.105E-02
   1 F= -.11455071E+04 E0= -.11455071E+04  d E =-.209003E-12
  in kB       0.01533     0.32061     1.51346     0.06935     0.02741    -0.12813
  largest force 24.8 meV/Å
point 3
DAV:  10    -0.114550758032E+04    0.18485E-05   -0.10811E-05  2884   0.155E-02
   1 F= -.11455076E+04 E0= -.11455076E+04  d E =-.122322E-12
  in kB       0.04239     0.20154     1.79767     0.12902     0.01290    -0.05509
  largest force 15.3 meV/Å
point 4
DAV:   8    -0.114550808782E+04   -0.11776E-05   -0.10379E-05  3844   0.235E-02
   1 F= -.11455081E+04 E0= -.11455081E+04  d E =-.736804E-13
  in kB       0.15727     0.37528     1.93009     0.10669     0.01066    -0.08768
  largest force 12.8 meV/Å
point 5
DAV:  14    -0.114550806587E+04   -0.69849E-08   -0.10261E-06  1720   0.138E-02
   1 F= -.11455081E+04 E0= -.11455081E+04  d E =-.242400E-13
  in kB       0.20143     0.48521     1.90387     0.12676     0.03488    -0.11040
  largest force 15.7 meV/Å
point 6
DAV:  14    -0.114550837991E+04   -0.55879E-07   -0.55033E-07  1708   0.820E-03
   1 F= -.11455084E+04 E0= -.11455084E+04  d E =-.183192E-13
  in kB       0.18152     0.41153     1.84219     0.14269     0.02755    -0.09213
  largest force 19.2 meV/Å
point 7
DAV:  14    -0.114550841685E+04   -0.34077E-07   -0.38140E-07  1712   0.905E-03
   1 F= -.11455084E+04 E0= -.11455084E+04  d E =-.194236E-13
  in kB       0.14801     0.37510     1.83808     0.13946     0.03659    -0.08855
  largest force 10.3 meV/Å
point 8
DAV:  14    -0.114550852802E+04   -0.15134E-07   -0.31766E-07  1720   0.811E-03
   1 F= -.11455085E+04 E0= -.11455085E+04  d E =-.130261E-13
  in kB       0.18110     0.40687     1.84362     0.15149     0.03390    -0.09237
  largest force 9.7 meV/Å
point 9
DAV:  14    -0.114550854251E+04   -0.46202E-09   -0.12496E-07  1692   0.524E-03
   1 F= -.11455085E+04 E0= -.11455085E+04  d E =-.106484E-13
  in kB       0.17762     0.41285     1.84269     0.15466     0.03078    -0.08905
  largest force 10.0 meV/Å
point 10
DAV:  14    -0.114550856791E+04    0.34961E-08   -0.12425E-07  1676   0.543E-03
   1 F= -.11455086E+04 E0= -.11455086E+04  d E =-.861994E-14
  in kB       0.17354     0.41100     1.84046     0.15877     0.03676    -0.08722
  largest force 4.1 meV/Å
point 11
DAV:  14    -0.114550856798E+04   -0.10874E-07   -0.27084E-08  1648   0.282E-03
   1 F= -.11455086E+04 E0= -.11455086E+04  d E =-.859342E-14
  in kB       0.17244     0.40946     1.83887     0.15874     0.03664    -0.08702
  largest force 7.0 meV/Å
```

The last point's cell, positions and forces are:

```
  volume of cell :     1595.34
      direct lattice vectors                 reciprocal lattice vectors
    11.754981500  0.010963300  0.016196100     0.085109271 -0.048513297  0.004566303
     5.836325600 10.241214700  0.024016700    -0.000037521  0.097757369 -0.038940587
     2.301676300  5.287022200 13.270447800    -0.000103805 -0.000117711  0.075420309

 POSITION                                       TOTAL-FORCE (eV/Angst)
 -----------------------------------------------------------------------------------
      5.79720      5.38400     13.01381        -0.000286      0.006942      0.001021
     12.32497      5.77678     11.15800        -0.000052      0.000152     -0.000354
     13.01202     11.59080      4.84234         0.000505     -0.000443     -0.000244
      8.48530      4.75962     11.14561        -0.000063      0.000141      0.000159
     12.87705      4.65931      5.14303        -0.000043     -0.000564      0.000177
      1.29692      0.62267      1.36732         0.000294      0.000470     -0.000072
      5.01822      4.46140      4.74987         0.000077     -0.000378     -0.000462
     10.21329     13.73961     11.33429        -0.000185     -0.000007     -0.000611
      5.27288      7.64279     11.19502        -0.000291      0.000183      0.000510
      9.13048      6.98248      8.08595         0.000163     -0.000413     -0.000176
     10.48619      7.88294      1.59936        -0.000340     -0.000081      0.000088
      9.72969      3.50445      1.43440        -0.000178      0.000110     -0.000090
      5.44167      2.01929      1.45354        -0.000156      0.000167     -0.000550
      8.99395      4.93482      4.84763        -0.000067     -0.000272      0.000477
     17.59180     11.85934     11.04721        -0.000227      0.000086     -0.000007
     15.08984      9.63880      0.63711        -0.000396      0.000147      0.000067
     13.58896     10.75996     11.24875        -0.000000     -0.000072     -0.000041
      6.20409      6.35559      1.43075        -0.000265      0.000250     -0.000310
      9.44550      9.31001     11.26403        -0.000112      0.000283     -0.000442
     13.91118      5.04812      1.50740         0.000105      0.000329      0.000239
      7.24625      8.23862      4.53173         0.000217     -0.000253      0.000162
     15.19960      8.02166      4.27824         0.000103     -0.000292      0.000268
      3.12507      3.27892      7.82818         0.000372     -0.000322     -0.000420
     11.10747     10.40164      7.99510         0.000449     -0.000279     -0.000157
     12.93544      6.73945      8.50199         0.000092     -0.000193      0.000334
     14.97156     10.05659      7.59643        -0.000051     -0.000680      0.000119
     10.80096      3.56688      7.99624        -0.000474     -0.000315     -0.000129
      6.95264      3.50479      7.90824         0.000196      0.000160     -0.000604
      6.98735     10.23588      7.68363        -0.000073     -0.000085      0.000312
     11.46988      8.02102      5.32980         0.000083     -0.000458      0.000204
     16.84685     11.41437      4.58249        -0.000621     -0.000294      0.000284
      9.28207     11.27390      4.76203         0.000199     -0.000190     -0.000080
      5.20738      6.85704      7.42219         0.000490     -0.000542      0.000111
     10.96374     12.54747      6.40790         0.000181     -0.000986     -0.002344
      5.17343      9.12053      5.99273         0.000903     -0.000400      0.001641
     10.81025      5.71815      6.47041         0.000469     -0.000318      0.001219
      6.88339      9.64551     13.08746         0.000918     -0.001001      0.000209
     11.16269     11.02355     13.08564        -0.000881     -0.000870     -0.000680
     15.39646     12.81214     12.85097        -0.001052      0.000288      0.000172
 -----------------------------------------------------------------------------------
    total drift:                                0.001733      0.000717     -0.005218
```

Strain 4 is ε₄ = 1.5%.

```
point 1
DAV:  18    -0.114549035603E+04    0.63625E-06   -0.21724E-06  2276   0.142E-02
   1 F= -.11454904E+04 E0= -.11454904E+04  d E =-.284277E-11
  in kB      -1.23686     0.84648     0.00608    -0.50207    -3.96346     0.02712
  largest force 170.7 meV/Å
point 2
DAV:   9    -0.114551734453E+04    0.19373E-05   -0.68044E-06  2916   0.947E-03
   1 F= -.11455173E+04 E0= -.11455173E+04  d E =-.131675E-11
  in kB      -0.44756    -0.21974    -0.42550     0.08123    -0.07396    -0.03754
  largest force 24.8 meV/Å
point 3
DAV:  10    -0.114551782018E+04    0.10543E-05   -0.48640E-06  2260   0.148E-02
   1 F= -.11455178E+04 E0= -.11455178E+04  d E =-.655895E-11
  in kB      -0.24772    -0.34328    -0.40466     0.08658    -0.19823    -0.08410
  largest force 28.6 meV/Å
point 4
DAV:   8    -0.114551839458E+04    0.10792E-05   -0.35330E-06  2332   0.148E-02
   1 F= -.11455184E+04 E0= -.11455184E+04  d E =-.429337E-13
  in kB      -0.37154    -0.29527    -0.46970     0.04212    -0.28677    -0.06544
  largest force 4.8 meV/Å
point 5
DAV:  14    -0.114551844910E+04   -0.30734E-07   -0.23995E-07  1692   0.522E-03
   1 F= -.11455184E+04 E0= -.11455184E+04  d E =-.433358E-13
  in kB      -0.33635    -0.26565    -0.45218     0.03920    -0.27388    -0.06606
  largest force 8.2 meV/Å
point 6
DAV:  14    -0.114551850786E+04   -0.17171E-07   -0.11604E-07  1720   0.529E-03
   1 F= -.11455185E+04 E0= -.11455185E+04  d E =-.408421E-13
  in kB      -0.33578    -0.26121    -0.45627     0.05583    -0.25893    -0.06284
  largest force 2.7 meV/Å
point 7
DAV:  14    -0.114551856473E+04   -0.35376E-07   -0.28152E-07  1700   0.746E-03
   1 F= -.11455186E+04 E0= -.11455186E+04  d E =-.949651E-11
  in kB      -0.32891    -0.25943    -0.47909     0.06616    -0.23451    -0.05807
  largest force 6.3 meV/Å
point 8
DAV:  14    -0.114551854803E+04   -0.29893E-07   -0.15572E-07  1708   0.540E-03
   1 F= -.11455185E+04 E0= -.11455185E+04  d E =-.114391E-10
  in kB      -0.32519    -0.26352    -0.46136     0.05492    -0.25611    -0.06254
  largest force 3.1 meV/Å
point 9
DAV:  14    -0.114551857993E+04   -0.64720E-08   -0.96976E-08  1684   0.506E-03
   1 F= -.11455186E+04 E0= -.11455186E+04  d E =-.104158E-10
  in kB      -0.32322    -0.25966    -0.46810     0.06147    -0.25611    -0.06192
  largest force 3.2 meV/Å
point 10
DAV:  14    -0.114551858000E+04    0.51929E-07   -0.32383E-08  1660   0.260E-03
   1 F= -.11455186E+04 E0= -.11455186E+04  d E =-.104121E-10
  in kB      -0.32298    -0.25954    -0.46788     0.06155    -0.25607    -0.06187
  largest force 4.8 meV/Å
```

The last point's cell, positions and forces are:

```
  volume of cell :     1611.37
      direct lattice vectors                 reciprocal lattice vectors
    11.754981500  0.011086000  0.016441900     0.085109271 -0.048549933  0.004884764
     5.836325600 10.241396600  0.101068400    -0.000037521  0.098052019 -0.039286571
     2.301676300  5.387555900 13.444145400    -0.000103805 -0.000677745  0.074671189

 POSITION                                       TOTAL-FORCE (eV/Angst)
 -----------------------------------------------------------------------------------
      5.79813      5.47078     13.18684        -0.003624      0.002385     -0.001957
     12.31360      5.85013     11.26603         0.000699      0.000151      0.000012
     13.00843     11.66162      5.00069         0.000151     -0.000420     -0.000024
      8.46742      4.82938     11.27407         0.000028      0.000211     -0.000014
     12.88897      4.74277      5.24680         0.000498     -0.000317      0.000195
      1.30835      0.59963      1.38311        -0.000151      0.000114      0.000223
      5.01941      4.53192      4.85541         0.000281     -0.000061      0.000058
     10.21172     13.85364     11.56147         0.000424      0.000597      0.000300
      5.28965      7.75073     11.39295        -0.000222      0.000016      0.000249
      9.13131      7.02796      8.19588         0.000498     -0.000129      0.000049
     10.50154      7.84355      1.64656        -0.000046      0.000016     -0.000077
      9.71114      3.49669      1.48485        -0.000091      0.000255      0.000115
      5.44304      1.99507      1.48768         0.000060      0.000441     -0.000005
      9.00374      4.98616      4.93240         0.000193     -0.000118     -0.000147
     17.59992     11.93262     11.24815         0.000065     -0.000191      0.000257
     15.08855      9.61875      0.65197        -0.000091      0.000052      0.000150
     13.58833     10.83016     11.44779         0.000253      0.000156     -0.000198
      6.22573      6.34332      1.48818         0.000149      0.000242      0.000043
      9.43887      9.41133     11.45388         0.000054      0.000285      0.000060
     13.93074      5.05149      1.56815        -0.000178      0.000091     -0.000079
      7.22863      8.28041      4.66864         0.000028     -0.000466      0.000132
     15.18781      8.10045      4.42222         0.000444     -0.000405      0.000177
      3.13233      3.32302      7.94102         0.000496     -0.000348     -0.000122
     11.11160     10.44125      8.13789         0.000526     -0.000428     -0.000090
     12.93262      6.79405      8.60321         0.000451     -0.000536      0.000007
     14.97303     10.13069      7.74470        -0.000066     -0.000062     -0.000010
     10.80227      3.61930      8.08859         0.000541     -0.000237      0.000015
      6.94846      3.55720      8.00973         0.000294     -0.000859      0.000382
      6.98963     10.27893      7.83426         0.000032     -0.000322      0.000150
     11.43761      8.08912      5.42555         0.000629     -0.000205     -0.000204
     16.86907     11.47839      4.73415         0.000682     -0.000257     -0.000010
      9.26578     11.35629      4.92153         0.000169     -0.000524     -0.000145
      5.18789      6.91535      7.57551        -0.000003     -0.000409      0.000184
     10.96503     12.60192      6.57303        -0.000385      0.000057      0.001432
      5.16898      9.17776      6.14465        -0.001358      0.000074     -0.000263
     10.80801      5.77566      6.56738         0.000784      0.000223     -0.000154
      6.89656      9.73668     13.31175        -0.000590      0.000642     -0.001030
     11.16399     11.10823     13.29386        -0.001206      0.000231      0.000174
     15.39579     12.88530     13.04758        -0.000417      0.000054      0.000162
 -----------------------------------------------------------------------------------
    total drift:                               -0.004477      0.001648     -0.003956
```

Strain 4 reversed is ε₄ = −1.5%.

```
point 1
DAV:  19    -0.114548965012E+04    0.14791E-06   -0.39680E-06  2560   0.944E-03
   1 F= -.11454897E+04 E0= -.11454897E+04  d E =-.689483E-13
  in kB       0.44777    -1.34563    -0.79228     0.63593     3.97517     0.02623
  largest force 158.8 meV/Å
point 2
DAV:   9    -0.114551561510E+04    0.11326E-05   -0.58937E-06  2580   0.913E-03
   1 F= -.11455156E+04 E0= -.11455156E+04  d E =-.946533E-14
  in kB      -0.49001    -0.36574    -0.37268     0.10581     0.10289     0.11551
  largest force 32.6 meV/Å
point 3
DAV:  11    -0.114551449283E+04   -0.49497E-06   -0.17597E-05  3868   0.129E-02
   1 F= -.11455145E+04 E0= -.11455145E+04  d E =-.307758E-11
  in kB      -0.52087    -0.24761    -0.58537     0.07234     0.25967     0.08554
  largest force 77.6 meV/Å
point 4
DAV:  11    -0.114551672222E+04    0.14400E-05   -0.13287E-05  3736   0.126E-02
   1 F= -.11455167E+04 E0= -.11455167E+04  d E =-.346405E-11
  in kB      -0.45256    -0.41692    -0.50181     0.12456     0.38829     0.09770
  largest force 14.7 meV/Å
point 5
DAV:  14    -0.114551678756E+04   -0.96617E-07   -0.86939E-07  1736   0.120E-02
   1 F= -.11455168E+04 E0= -.11455168E+04  d E =-.337105E-11
  in kB      -0.50106    -0.41122    -0.55565     0.12598     0.42000     0.08159
  largest force 19.6 meV/Å
point 6
DAV:  14    -0.114551688224E+04   -0.46555E-07   -0.41063E-07  1708   0.931E-03
   1 F= -.11455169E+04 E0= -.11455169E+04  d E =-.211862E-11
  in kB      -0.48837    -0.38088    -0.52408     0.10999     0.37456     0.08843
  largest force 6.3 meV/Å
point 7
DAV:  14    -0.114551690116E+04   -0.10554E-07   -0.18225E-07  1720   0.521E-03
   1 F= -.11455169E+04 E0= -.11455169E+04  d E =-.209895E-11
  in kB      -0.48069    -0.40164    -0.52603     0.12511     0.38012     0.09139
  largest force 5.6 meV/Å
point 8
DAV:  15    -0.114551681692E+04    0.49261E-06   -0.75525E-06  3376   0.945E-03
   1 F= -.11455168E+04 E0= -.11455168E+04  d E =-.482990E-12
  in kB      -0.63977    -0.58063    -0.71521     0.14217     0.37925     0.08680
  largest force 10.5 meV/Å
point 9
DAV:  14    -0.114551641834E+04   -0.30203E-07   -0.34993E-07  1832   0.921E-03
   1 F= -.11455164E+04 E0= -.11455164E+04  d E =-.540342E-13
  in kB      -0.48066    -0.40393    -0.49616     0.11357     0.40330     0.05201
  largest force 11.6 meV/Å
point 10
DAV:  14    -0.114551684927E+04   -0.12422E-06   -0.69593E-07  1724   0.111E-02
   1 F= -.11455168E+04 E0= -.11455168E+04  d E =-.590603E-11
  in kB      -0.47608    -0.40383    -0.50298     0.12057     0.38374     0.07326
  largest force 6.4 meV/Å
point 11
DAV:  14    -0.114551679383E+04   -0.38435E-07   -0.35250E-07  1692   0.642E-03
   1 F= -.11455168E+04 E0= -.11455168E+04  d E =-.429314E-11
  in kB      -0.49270    -0.40054    -0.53205     0.11515     0.39900     0.07290
  largest force 10.1 meV/Å
point 12
DAV:  14    -0.114551687550E+04   -0.12875E-07   -0.18463E-07  1704   0.487E-03
   1 F= -.11455169E+04 E0= -.11455169E+04  d E =-.356974E-11
  in kB      -0.49267    -0.40132    -0.52567     0.11740     0.38957     0.08132
  largest force 5.9 meV/Å
point 13
DAV:  14    -0.114551687559E+04   -0.91131E-08   -0.23898E-08  1692   0.233E-03
   1 F= -.11455169E+04 E0= -.11455169E+04  d E =-.327264E-11
  in kB      -0.49196    -0.40038    -0.52483     0.11739     0.38957     0.08134
  largest force 3.1 meV/Å
```

The last point's cell, positions and forces are:

```
  volume of cell :     1611.37
      direct lattice vectors                 reciprocal lattice vectors
    11.754981500  0.010840600  0.016277500     0.085109271 -0.048482119  0.004157024
     5.836325600 10.241032800 -0.052549800    -0.000037521  0.097473718 -0.037820128
     2.301676300  5.186488500 13.364840000    -0.000103805  0.000442309  0.074669423

 POSITION                                       TOTAL-FORCE (eV/Angst)
 -----------------------------------------------------------------------------------
      5.79543      5.25859     13.10743        -0.000771      0.000836      0.002832
     12.33146      5.69369     11.19973         0.000179     -0.000189     -0.000813
     12.98497     11.51808      4.80244        -0.001007      0.001012      0.000200
      8.48288      4.63647     11.21511        -0.000693     -0.000337     -0.001548
     12.89676      4.63607      5.17451         0.001412     -0.000876     -0.000557
      1.30686      0.58858      1.38434         0.000565     -0.000153      0.002050
      5.03909      4.42801      4.76698        -0.000138     -0.001366      0.000562
     10.21676     13.59521     11.36499        -0.000417     -0.000061     -0.001106
      5.25811      7.50073     11.27366        -0.000106      0.000099      0.000241
      9.11519      6.91454      8.11843        -0.000080     -0.000191      0.000357
     10.50941      7.88731      1.54762        -0.000524      0.000415      0.001203
      9.73042      3.50281      1.43438        -0.000087     -0.000315      0.001058
      5.41926      2.03042      1.44812        -0.000094      0.000027      0.001015
      9.01537      4.85531      4.89070        -0.001496     -0.000387     -0.000626
     17.56921     11.72177     11.04697         0.000380      0.000275     -0.000112
     15.11495      9.62698      0.50582        -0.000351     -0.000457      0.001504
     13.57640     10.62409     11.30060        -0.000503      0.000339     -0.001224
      6.19357      6.33963      1.39265         0.000032      0.000141      0.001779
      9.46020      9.18974     11.32887         0.000051      0.001085     -0.001359
     13.91320      5.06388      1.46541         0.000824      0.001192      0.001472
      7.24129      8.18236      4.53102        -0.000160      0.000350     -0.001055
     15.19758      8.00202      4.26899         0.001447     -0.000394     -0.000392
      3.14503      3.29793      7.86543         0.001663     -0.000265     -0.000647
     11.06734     10.39765      7.99180         0.000764      0.001371     -0.000095
     12.91793      6.72528      8.55978         0.000334     -0.000478      0.000404
     14.96879     10.04385      7.58642        -0.000725     -0.000380     -0.001401
     10.84337      3.52598      8.05015        -0.000943     -0.000178      0.000012
      6.97470      3.46731      7.92381        -0.000241      0.000701     -0.001005
      6.99548     10.21185      7.66453         0.000711      0.000287     -0.000877
     11.44977      7.97575      5.36164         0.000465      0.001031     -0.000713
     16.85950     11.38041      4.56582        -0.000184     -0.001008     -0.000951
      9.25672     11.25823      4.73506         0.001470      0.000622      0.001001
      5.19091      6.84092      7.43467         0.000501     -0.000250     -0.001068
     10.96070     12.51908      6.36307        -0.000694     -0.000804     -0.001583
      5.17243      9.09123      5.99103         0.000149     -0.001435      0.000954
     10.82182      5.66680      6.51128        -0.001245     -0.000482     -0.000820
      6.87747      9.53569     13.14070        -0.000108     -0.000214     -0.000177
     11.16712     10.90595     13.15366        -0.000179      0.001038      0.001184
     15.39618     12.70390     12.85932        -0.000202     -0.000601      0.000302
 -----------------------------------------------------------------------------------
    total drift:                                0.001245     -0.002402     -0.000149
```

Strain 5 is ε₅ = 1.5%.

```
point 1
DAV:  22    -0.114549079486E+04    0.14915E-05   -0.27109E-06  2212   0.723E-03
   1 F= -.11454908E+04 E0= -.11454908E+04  d E =-.269963E-11
  in kB       0.60043    -0.95462    -0.05269    -0.77306     0.05906    -3.89835
  largest force 214.0 meV/Å
point 2
DAV:   9    -0.114551701273E+04    0.92347E-06   -0.36145E-06  2300   0.795E-03
   1 F= -.11455170E+04 E0= -.11455170E+04  d E =-.131455E-13
  in kB      -0.23765    -0.38839    -0.20139     0.21972     0.04117    -0.17956
  largest force 18.9 meV/Å
point 3
DAV:  10    -0.114551745201E+04    0.33696E-06   -0.25242E-06  1976   0.124E-02
   1 F= -.11455175E+04 E0= -.11455175E+04  d E =-.273940E-13
  in kB      -0.33699    -0.41746    -0.37614     0.18421    -0.04558    -0.35263
  largest force 21.0 meV/Å
point 4
DAV:   8    -0.114551753249E+04    0.14424E-06   -0.72191E-06  3152   0.133E-02
   1 F= -.11455175E+04 E0= -.11455175E+04  d E =-.135573E-13
  in kB      -0.32443    -0.47022    -0.34903     0.20266    -0.04401    -0.39131
  largest force 6.4 meV/Å
point 5
DAV:  14    -0.114551761347E+04   -0.46781E-07   -0.19205E-07  1708   0.541E-03
   1 F= -.11455176E+04 E0= -.11455176E+04  d E =-.176195E-13
  in kB      -0.29022    -0.45020    -0.33474     0.19754    -0.02132    -0.36035
  largest force 8.6 meV/Å
point 6
DAV:  14    -0.114551767752E+04   -0.30195E-08   -0.15410E-07  1724   0.555E-03
   1 F= -.11455177E+04 E0= -.11455177E+04  d E =-.272631E-13
  in kB      -0.26676    -0.43005    -0.32217     0.18935    -0.01496    -0.33864
  largest force 3.3 meV/Å
point 7
DAV:  14    -0.114551771402E+04   -0.21173E-08   -0.10419E-07  1708   0.529E-03
   1 F= -.11455177E+04 E0= -.11455177E+04  d E =-.236695E-13
  in kB      -0.27896    -0.42215    -0.33604     0.20076    -0.02779    -0.35175
  largest force 3.9 meV/Å
point 8
DAV:  14    -0.114551776686E+04    0.26077E-07   -0.14382E-07  1712   0.574E-03
   1 F= -.11455178E+04 E0= -.11455178E+04  d E =-.313436E-13
  in kB      -0.28349    -0.42173    -0.35358     0.20485    -0.03079    -0.36016
  largest force 4.3 meV/Å
point 9
DAV:  14    -0.114551776543E+04   -0.38024E-07   -0.33604E-07  1692   0.708E-03
   1 F= -.11455178E+04 E0= -.11455178E+04  d E =-.320981E-13
  in kB      -0.27748    -0.42620    -0.34948     0.19784    -0.02263    -0.35706
  largest force 8.5 meV/Å
point 10
DAV:  14    -0.114551774079E+04    0.32906E-07   -0.11352E-07  1704   0.598E-03
   1 F= -.11455177E+04 E0= -.11455177E+04  d E =-.125078E-10
  in kB      -0.26008    -0.42665    -0.34256     0.18443    -0.00848    -0.34441
  largest force 5.5 meV/Å
point 11
DAV:  14    -0.114551774082E+04   -0.28449E-08   -0.23165E-08  1644   0.230E-03
   1 F= -.11455177E+04 E0= -.11455177E+04  d E =-.125025E-10
  in kB      -0.26013    -0.42672    -0.34275     0.18443    -0.00851    -0.34440
  largest force 5.5 meV/Å
```

The last point's cell, positions and forces are:

```
  volume of cell :     1611.37
      direct lattice vectors                 reciprocal lattice vectors
    11.755104200  0.010963300  0.104522100     0.085080152 -0.048513296  0.003882538
     5.836507500 10.241214700  0.068031700     0.000251627  0.097757369 -0.038553068
     2.402210000  5.287022200 13.421755300    -0.000663838 -0.000117711  0.074671084

 POSITION                                       TOTAL-FORCE (eV/Angst)
 -----------------------------------------------------------------------------------
      5.89374      5.36789     13.18980         0.004085     -0.002283      0.002936
     12.39870      5.77663     11.32178        -0.000317     -0.000231     -0.000439
     13.05038     11.58831      4.98088         0.000409     -0.000987     -0.000545
      8.56713      4.72343     11.29929        -0.000887      0.000047      0.001564
     12.96157      4.67886      5.32882        -0.000603     -0.000040     -0.001637
      1.30264      0.60231      1.40670        -0.002014      0.001113     -0.001887
      5.09085      4.47763      4.85304         0.000401     -0.000145     -0.000265
     10.30953     13.73463     11.54581        -0.000920      0.000883      0.001539
      5.38583      7.62936     11.37434        -0.001271      0.001085     -0.000110
      9.17456      6.97595      8.23425         0.000102      0.000904      0.000436
     10.48582      7.86359      1.67637        -0.000258      0.000907     -0.000142
      9.68408      3.49527      1.52802         0.000879      0.001270     -0.001333
      5.41986      2.01898      1.50808        -0.000388     -0.000103     -0.003082
      9.07270      4.91039      4.99737         0.000011     -0.001437      0.000493
     17.69289     11.83071     11.28008         0.000586     -0.000924     -0.000264
     15.07889      9.62263      0.69444        -0.001104      0.000057      0.000273
     13.68167     10.72292     11.47624        -0.000842      0.000337     -0.000703
      6.18693      6.35626      1.48312        -0.000886     -0.000373     -0.000139
      9.54687      9.30573     11.46290         0.000042     -0.000282      0.000234
     13.89982      5.06799      1.62632        -0.000509      0.001034      0.000591
      7.29257      8.22842      4.62944         0.002613      0.001539      0.000830
     15.25648      8.04254      4.45806        -0.001159      0.000550     -0.000200
      3.19577      3.30582      7.94780        -0.000332     -0.000225     -0.000059
     11.14963     10.41138      8.13889        -0.000563      0.001143     -0.000589
     12.97665      6.76926      8.66921         0.000810     -0.001056      0.001211
     15.01840     10.08262      7.77327         0.001230      0.000676      0.000749
     10.86720      3.57459      8.16901         0.001943     -0.000953     -0.000803
      7.01122      3.50757      8.01684         0.000318     -0.000401     -0.002523
      7.04266     10.24494      7.77953         0.000045      0.001753      0.002217
     11.50063      8.02056      5.46547         0.000720     -0.000080     -0.000285
     16.91528     11.43084      4.77295        -0.000841      0.000015     -0.000791
      9.30799     11.31124      4.91407         0.001237     -0.000909     -0.001982
      5.24580      6.88066      7.54042        -0.000033     -0.000280      0.000443
     11.01947     12.55618      6.54868         0.001584      0.000358     -0.000368
      5.22605      9.13200      6.09282        -0.000210     -0.002290     -0.000630
     10.87120      5.71648      6.63009        -0.000062     -0.000043     -0.000162
      6.97929      9.64368     13.28162        -0.001789     -0.001258      0.003345
     11.25422     11.00961     13.30792        -0.000587      0.000785      0.001806
     15.48548     12.79303     13.06708        -0.001441     -0.000155      0.000272
 -----------------------------------------------------------------------------------
    total drift:                                0.000168     -0.000035     -0.002388
```

Strain 5 reversed is ε₅ = −1.5%.

```
point 1
DAV:  23    -0.114549078543E+04   -0.97316E-06   -0.54541E-07  1832   0.679E-03
   1 F= -.11454908E+04 E0= -.11454908E+04  d E =-.277977E-11
  in kB      -1.23874     0.37252    -0.74594     0.88751     0.06164     3.86093
  largest force 224.3 meV/Å
point 2
DAV:   9    -0.114551641140E+04    0.10927E-05   -0.10683E-05  3472   0.115E-02
   1 F= -.11455164E+04 E0= -.11455164E+04  d E =-.201283E-11
  in kB      -0.26101    -0.14510    -0.43192    -0.10375     0.13627     0.05658
  largest force 27.8 meV/Å
point 3
DAV:  10    -0.114551703686E+04    0.63564E-06   -0.61409E-06  2672   0.149E-02
   1 F= -.11455170E+04 E0= -.11455170E+04  d E =-.128325E-10
  in kB      -0.51753    -0.21536    -0.58678    -0.05176     0.14796     0.33363
  largest force 22.1 meV/Å
point 4
DAV:   8    -0.114551723806E+04    0.12170E-05   -0.28761E-06  2356   0.111E-02
   1 F= -.11455172E+04 E0= -.11455172E+04  d E =-.333871E-11
  in kB      -0.58302    -0.25212    -0.66152    -0.04729     0.10004     0.40541
  largest force 5.4 meV/Å
point 5
DAV:  14    -0.114551730921E+04    0.28158E-08   -0.16725E-07  1700   0.517E-03
   1 F= -.11455173E+04 E0= -.11455173E+04  d E =-.348088E-11
  in kB      -0.52834    -0.21641    -0.60795    -0.04346     0.12110     0.35209
  largest force 7.3 meV/Å
point 6
DAV:  14    -0.114551733882E+04   -0.40080E-07   -0.13508E-07  1700   0.606E-03
   1 F= -.11455173E+04 E0= -.11455173E+04  d E =-.374483E-11
  in kB      -0.51026    -0.21217    -0.59586    -0.03994     0.12306     0.33873
  largest force 4.3 meV/Å
point 7
DAV:  14    -0.114551735593E+04   -0.15007E-07   -0.12889E-07  1684   0.496E-03
   1 F= -.11455174E+04 E0= -.11455174E+04  d E =-.338339E-11
  in kB      -0.52362    -0.21586    -0.61601    -0.03458     0.12042     0.35206
  largest force 2.6 meV/Å
point 8
DAV:  14    -0.114551735593E+04    0.44056E-08   -0.39355E-08  1668   0.274E-03
   1 F= -.11455174E+04 E0= -.11455174E+04  d E =-.326711E-11
  in kB      -0.52408    -0.21625    -0.61640    -0.03459     0.12028     0.35216
  largest force 3.1 meV/Å
```

The last point's cell, positions and forces are:

```
  volume of cell :     1611.37
      direct lattice vectors                 reciprocal lattice vectors
    11.754858800  0.010963300 -0.071802700     0.085147966 -0.048513297  0.005159250
     5.836143700 10.241214700 -0.019513100    -0.000326673  0.097757370 -0.038553631
     2.201142600  5.287022200 13.387230100     0.000456217 -0.000117712  0.074669528

 POSITION                                       TOTAL-FORCE (eV/Angst)
 -----------------------------------------------------------------------------------
      5.70052      5.36547     13.10557        -0.000726      0.000608     -0.000361
     12.24790      5.76628     11.14629         0.000158     -0.000024     -0.000160
     12.94487     11.59230      4.82288        -0.000151     -0.000127     -0.000150
      8.38298      4.74840     11.19119        -0.000042      0.000211     -0.000029
     12.82353      4.69648      5.09380         0.000086     -0.000550     -0.000234
      1.31425      0.58539      1.36395        -0.000263     -0.000258     -0.000144
      4.96671      4.47831      4.77045         0.000086     -0.000079     -0.000108
     10.12188     13.71810     11.37964        -0.000225      0.000030      0.000446
      5.16183      7.62573     11.29316        -0.000576      0.000323      0.000161
      9.07424      6.96720      8.08186        -0.000044      0.000074      0.000143
     10.52600      7.86839      1.51785         0.000333      0.000100     -0.000280
      9.75300      3.50588      1.39269         0.000586     -0.000070     -0.000159
      5.43809      2.01469      1.43316         0.000386     -0.000119      0.000035
      8.94513      4.93388      4.82596        -0.000254     -0.000171      0.000095
     17.47620     11.82798     11.01418         0.000301      0.000084      0.000171
     15.12508      9.62408      0.46681        -0.000508     -0.000290     -0.000007
     13.48469     10.73381     11.27232        -0.000093     -0.000020     -0.000305
      6.23419      6.32989      1.39735         0.000032     -0.000153     -0.000142
      9.35140      9.29726     11.31903        -0.000056     -0.000090     -0.000046
     13.94442      5.05353      1.40717        -0.000099      0.000011      0.000342
      7.17568      8.23324      4.56464         0.000059      0.000218      0.000122
     15.12996      8.05388      4.22695        -0.000436     -0.000120      0.000381
      3.08026      3.31176      7.85916        -0.000626     -0.000305      0.000133
     11.03162     10.42395      7.99258         0.000351     -0.000453     -0.000543
     12.87611      6.74767      8.49552         0.000076     -0.000215     -0.000105
     14.91789     10.08332      7.55045        -0.000067     -0.000296      0.000659
     10.77626      3.56951      7.96938        -0.000215     -0.000478     -0.000313
      6.91210      3.51343      7.92012         0.000078      0.000654     -0.000521
      6.93837     10.24356      7.71615        -0.000452      0.000025      0.000053
     11.39120      8.04217      5.32303         0.000257      0.000035     -0.000221
     16.81036     11.42572      4.52465        -0.000473     -0.000196      0.000135
      9.21876     11.29516      4.74585         0.000338      0.000141     -0.000560
      5.13620      6.87234      7.46546        -0.000061     -0.000306      0.000246
     10.90575     12.56313      6.39032         0.000698     -0.001152     -0.001278
      5.11284      9.13400      6.03748         0.000678     -0.000052     -0.000819
     10.75835      5.72550      6.44906        -0.000360     -0.000315      0.000381
      6.79481      9.63398     13.16926         0.000345      0.001877      0.002402
     11.07727     11.00595     13.13888         0.000117      0.001075      0.001089
     15.30616     12.79959     12.84003         0.000760      0.000373     -0.000507
 -----------------------------------------------------------------------------------
    total drift:                                0.003263      0.002082      0.000388
```

Strain 6 is ε₆ = 1.5%.

```
point 1
DAV:  80    -0.114549853864E+04   -0.53368E-05   -0.54705E-05  3496   0.321E-02
   1 F= -.11454985E+04 E0= -.11454985E+04  d E =-.283565E-11
  in kB      -0.27470    -0.22099    -0.49178    -2.90491    -0.51328    -0.81681
  largest force 109.3 meV/Å
point 2
DAV:  20    -0.114549852797E+04   -0.41943E-06   -0.73521E-07  2010   0.702E-03
   1 F= -.11454985E+04 E0= -.11454985E+04  d E =-.292226E-11
  in kB      -0.31749    -0.27407    -0.52194    -2.90631    -0.52502    -0.81373
  largest force 111.5 meV/Å
point 3
DAV:  11    -0.114551467393E+04   -0.14322E-05   -0.10212E-05  3735   0.738E-03
   1 F= -.11455147E+04 E0= -.11455147E+04  d E =-.364427E-12
  in kB      -0.33209    -0.23200    -0.53546    -0.50923     0.08916     0.13730
  largest force 21.1 meV/Å
point 4
DAV:   8    -0.114551558269E+04    0.11084E-05   -0.54894E-06  3285   0.106E-02
   1 F= -.11455156E+04 E0= -.11455156E+04  d E =-.682585E-12
  in kB      -0.40281    -0.17887    -0.52832    -0.70526     0.02558     0.17702
  largest force 7.9 meV/Å
point 5
DAV:   8    -0.114551607608E+04    0.80843E-07   -0.65668E-06  3345   0.136E-02
   1 F= -.11455161E+04 E0= -.11455161E+04  d E =-.752367E-12
  in kB      -0.42090    -0.18264    -0.58982    -0.75909    -0.02611     0.13354
  largest force 9.2 meV/Å
point 6
DAV:  14    -0.114551655104E+04    0.46930E-08   -0.27244E-07  1965   0.554E-03
   1 F= -.11455166E+04 E0= -.11455166E+04  d E =-.298986E-12
  in kB      -0.42516    -0.11629    -0.66593    -0.66301    -0.03683     0.11560
  largest force 12.7 meV/Å
point 7
DAV:  14    -0.114551680765E+04    0.33215E-07   -0.22942E-07  1995   0.583E-03
   1 F= -.11455168E+04 E0= -.11455168E+04  d E =-.254559E-12
  in kB      -0.37081    -0.09775    -0.65134    -0.57138    -0.00185     0.11432
  largest force 4.5 meV/Å
point 8
DAV:  14    -0.114551683430E+04    0.24698E-07   -0.10743E-07  2040   0.353E-03
   1 F= -.11455168E+04 E0= -.11455168E+04  d E =-.305837E-12
  in kB      -0.36102    -0.07180    -0.64053    -0.53850     0.00639     0.13349
  largest force 6.1 meV/Å
point 9
DAV:  14    -0.114551685615E+04    0.11245E-07   -0.13076E-07  1830   0.386E-03
   1 F= -.11455169E+04 E0= -.11455169E+04  d E =-.282998E-12
  in kB      -0.35845    -0.07647    -0.63735    -0.55156     0.00930     0.13400
  largest force 2.6 meV/Å
point 10
DAV:  14    -0.114551685622E+04   -0.69122E-08   -0.15785E-08  1770   0.147E-03
   1 F= -.11455169E+04 E0= -.11455169E+04  d E =-.284018E-12
  in kB      -0.36171    -0.07961    -0.64060    -0.55151     0.00932     0.13407
  largest force 4.9 meV/Å
```

The last point's cell, positions and forces are:

```
  volume of cell :     1611.37
      direct lattice vectors                 reciprocal lattice vectors
    11.755063700  0.099125700  0.016359700     0.085477929 -0.049154381  0.004520640
     5.913134700 10.284987100  0.024259300    -0.000770745  0.097763151 -0.038551181
     2.341329000  5.304284800 13.404492700    -0.000102928 -0.000116939  0.074666106

 POSITION                                       TOTAL-FORCE (eV/Angst)
 -----------------------------------------------------------------------------------
      5.82084      5.44325     13.14608         0.000986     -0.000334      0.004756
     12.34846      5.86120     11.22359        -0.000133     -0.000061     -0.000407
     13.08318     11.63821      4.89385        -0.000017      0.000274     -0.000277
      8.48672      4.81960     11.23070        -0.000038      0.000185     -0.000132
     12.89936      4.72120      5.20762        -0.000768     -0.000392     -0.001390
      1.29196      0.66517      1.38222         0.000149      0.000057      0.000263
      5.05058      4.48969      4.81991        -0.000281     -0.000037      0.000027
     10.30592     13.84977     11.46988        -0.000076     -0.000262     -0.000261
      5.32376      7.71282     11.33512        -0.000290     -0.000015     -0.000161
      9.19451      7.05843      8.18699        -0.000188     -0.000232     -0.000452
     10.54702      7.96717      1.59391         0.000014     -0.000032     -0.000107
      9.75895      3.60296      1.46977         0.000675      0.000204      0.000224
      5.44925      2.04785      1.46850         0.000096      0.000264      0.000290
      9.00924      4.98502      4.95263        -0.000064     -0.000352     -0.000788
     17.67485     11.97084     11.15349         0.000111      0.000182      0.000077
     15.14477      9.75727      0.57301         0.000009      0.000421      0.000079
     13.66714     10.85883     11.38187        -0.000223      0.000222     -0.000387
      6.24019      6.39585      1.44867         0.000118      0.000085     -0.000304
      9.53443      9.40262     11.39807        -0.000411      0.000297     -0.000657
     13.96583      5.19590      1.52967         0.000214      0.000544      0.000005
      7.32126      8.31351      4.54800         0.000129      0.000163      0.000094
     15.27364      8.14018      4.35556        -0.000162     -0.000732     -0.000333
      3.17195      3.31381      7.91457         0.000166     -0.000778      0.000107
     11.18669     10.46103      8.05583         0.000449      0.000074     -0.000238
     12.98859      6.81370      8.56786         0.000407      0.000108     -0.000435
     15.06431     10.15363      7.67358        -0.000627      0.000033     -0.000145
     10.84848      3.63890      8.08436        -0.000075      0.000496     -0.000098
      6.99720      3.50391      7.97197         0.000189      0.000271      0.000021
      7.07689     10.30824      7.72043         0.000151      0.000208     -0.000001
     11.48723      8.07555      5.37819         0.000196     -0.000007     -0.000516
     16.90118     11.55210      4.64202         0.000235      0.000463     -0.000223
      9.34970     11.36818      4.83077        -0.000289     -0.000378     -0.000016
      5.35201      6.90407      7.48168        -0.000004     -0.000094      0.000700
     11.06537     12.61375      6.47181        -0.000773     -0.000421     -0.000113
      5.26586      9.16724      6.04120        -0.000021     -0.000279      0.000737
     10.84189      5.78490      6.55320         0.000569     -0.000333      0.000028
      6.96482      9.69830     13.23303        -0.000158      0.000036     -0.000038
     11.24301     11.12054     13.22883        -0.000317      0.000249      0.000060
     15.48218     12.93395     12.95408         0.000049     -0.000101      0.000010
 -----------------------------------------------------------------------------------
    total drift:                               -0.000673      0.001154      0.000336
```

Strain 6 reversed is ε₆ = −1.5%.

```
point 1
DAV:  27    -0.114549651607E+04    0.37521E-06   -0.96251E-06  3192   0.123E-02
   1 F= -.11454965E+04 E0= -.11454965E+04  d E =-.428110E-14
  in kB      -0.44778    -0.26430    -0.37702     3.04259     0.61281     0.85015
  largest force 106.5 meV/Å
point 2
DAV:  11    -0.114551235665E+04   -0.50487E-06   -0.78889E-06  2924   0.760E-03
   1 F= -.11455124E+04 E0= -.11455124E+04  d E =-.199121E-11
  in kB      -0.35600    -0.36872    -0.49493     0.63131     0.04505    -0.13604
  largest force 18.5 meV/Å
point 3
DAV:   8    -0.114551288798E+04    0.14610E-05   -0.11176E-05  4120   0.178E-02
   1 F= -.11455129E+04 E0= -.11455129E+04  d E =-.661696E-12
  in kB      -0.35753    -0.38750    -0.43097     0.84636     0.03865    -0.13360
  largest force 10.8 meV/Å
point 4
DAV:   8    -0.114551303237E+04    0.11687E-05   -0.24384E-06  2228   0.138E-02
   1 F= -.11455130E+04 E0= -.11455130E+04  d E =-.469930E-11
  in kB      -0.39718    -0.40570    -0.46832     0.90795     0.08655    -0.10071
  largest force 5.4 meV/Å
point 5
DAV:  14    -0.114551309962E+04   -0.25542E-07   -0.38949E-07  1688   0.818E-03
   1 F= -.11455131E+04 E0= -.11455131E+04  d E =-.747693E-11
  in kB      -0.39137    -0.41588    -0.45093     0.85709     0.07262    -0.09219
  largest force 18.7 meV/Å
point 6
DAV:  14    -0.114551317305E+04   -0.23942E-07   -0.23979E-07  1720   0.621E-03
   1 F= -.11455132E+04 E0= -.11455132E+04  d E =-.774669E-11
  in kB      -0.36747    -0.39002    -0.44768     0.82281     0.06973    -0.09713
  largest force 5.9 meV/Å
point 7
DAV:  14    -0.114551318012E+04   -0.97825E-08   -0.19722E-07  1724   0.480E-03
   1 F= -.11455132E+04 E0= -.11455132E+04  d E =-.852229E-11
  in kB      -0.37049    -0.38801    -0.44296     0.81842     0.07267    -0.10807
  largest force 6.0 meV/Å
point 8
DAV:  14    -0.114551318096E+04   -0.67776E-08   -0.13553E-07  1676   0.584E-03
   1 F= -.11455132E+04 E0= -.11455132E+04  d E =-.756207E-11
  in kB      -0.37251    -0.39116    -0.44111     0.82468     0.06517    -0.10119
  largest force 4.9 meV/Å
point 9
DAV:  14    -0.114551318435E+04    0.31250E-07   -0.21460E-07  1688   0.545E-03
   1 F= -.11455132E+04 E0= -.11455132E+04  d E =-.908434E-11
  in kB      -0.36124    -0.38652    -0.44145     0.81642     0.06458    -0.09648
  largest force 8.0 meV/Å
point 10
DAV:  14    -0.114551318254E+04   -0.24214E-07   -0.24363E-07  1664   0.604E-03
   1 F= -.11455132E+04 E0= -.11455132E+04  d E =-.833000E-11
  in kB      -0.36854    -0.38840    -0.44594     0.82220     0.06616    -0.09877
  largest force 5.9 meV/Å
point 11
DAV:  14    -0.114551318266E+04   -0.57589E-08   -0.42507E-08  1660   0.327E-03
   1 F= -.11455132E+04 E0= -.11455132E+04  d E =-.833370E-11
  in kB      -0.36803    -0.38830    -0.44568     0.82211     0.06615    -0.09863
  largest force 4.3 meV/Å
```

The last point's cell, positions and forces are:

```
  volume of cell :     1611.37
      direct lattice vectors                 reciprocal lattice vectors
    11.754899300 -0.077199100  0.016359700     0.084750188 -0.047877670  0.004520640
     5.759516500 10.197442300  0.024259300     0.000695699  0.097762587 -0.038551180
     2.262023600  5.269759600 13.404492700    -0.000104694 -0.000118497  0.074666106

 POSITION                                       TOTAL-FORCE (eV/Angst)
 -----------------------------------------------------------------------------------
      5.76216      5.30805     13.14769         0.003284     -0.001643     -0.002208
     12.29132      5.68317     11.24868        -0.000044      0.000132     -0.000112
     12.92411     11.53204      4.90710         0.000027     -0.000065     -0.000227
      8.45219      4.66120     11.25739        -0.000399      0.000140      0.000296
     12.88224      4.63106      5.21925         0.000168      0.000095     -0.000070
      1.31505      0.54233      1.38843        -0.000737      0.000085      0.000087
      5.00683      4.44984      4.80218        -0.000262      0.000048     -0.000224
     10.11339     13.61959     11.45560        -0.000197      0.000381      0.000098
      5.21284      7.55797     11.33001        -0.000608      0.000145      0.000028
      9.07593      6.89155      8.13960        -0.000012      0.000234     -0.000130
     10.45374      7.78226      1.60062        -0.000200      0.000065     -0.000048
      9.66590      3.41461      1.45020        -0.000287      0.000047     -0.000132
      5.40303      1.99507      1.46953        -0.000085      0.000103     -0.000942
      9.00238      4.86461      4.88366        -0.000193      0.000036     -0.000015
     17.48561     11.69712     11.14602        -0.000267     -0.000045     -0.000102
     15.04206      9.50246      0.59319        -0.000291      0.000173      0.000072
     13.48518     10.61197     11.36532        -0.000153      0.000128     -0.000029
      6.16815      6.30214      1.43622        -0.000236      0.000155     -0.000172
      9.34929      9.22378     11.38213        -0.000114     -0.000050      0.000116
     13.86663      4.93904      1.50874         0.000000      0.000238     -0.000013
      7.16280      8.15437      4.63461         0.000089     -0.000025      0.000169
     15.12913      7.94029      4.32780         0.000102      0.000237     -0.000411
      3.10911      3.27767      7.88976         0.000310      0.000289     -0.000309
     11.00911     10.35646      8.07095         0.000123     -0.000120     -0.000226
     12.87880      6.68300      8.59881         0.000077      0.000061     -0.000163
     14.88552      9.98424      7.65159        -0.000247      0.000241     -0.000057
     10.78968      3.49737      8.05811         0.000287      0.000056     -0.000063
      6.93121      3.50334      7.96366         0.000212     -0.000198     -0.000189
      6.91189     10.17525      7.77369         0.000188     -0.000065      0.000182
     11.42288      7.97311      5.40851        -0.000023     -0.000068     -0.000149
     16.82418     11.29712      4.65584         0.000298      0.000189     -0.000037
      9.19406     11.21752      4.82158        -0.000262      0.000023     -0.000083
      5.06475      6.83523      7.51199        -0.000325      0.000020      0.000044
     10.86831     12.49110      6.46548        -0.000757      0.000538      0.001601
      5.08826      9.09052      6.08113        -0.001707     -0.001096      0.000354
     10.79195      5.65211      6.53226         0.001190      0.000311      0.000934
      6.79667      9.59180     13.22185         0.000212     -0.000919      0.001505
     11.07570     10.91274     13.21953         0.000767     -0.000199      0.000933
     15.29603     12.66953     12.95387         0.000069      0.000325     -0.000309
 -----------------------------------------------------------------------------------
    total drift:                               -0.000099     -0.000229      0.000080
```

### From the stresses to their changes

With a finite basis, VASP's normal stresses carry an offset, which its energies don't, and which falls as one over the volume. It can be read from any strain that changes the volume, provided that both its cells settled and stayed in the same state. Between the two signs, Simpson's rule gives the work per volume as (σ₊ + 4σ₀ + σ₋)·ε/3, and the excess of that over the rise in energy per volume, divided by the change in relative volume, is the offset.

| strain | work (MPa) | rise in energy (MPa) | change in relative volume | offset (GPa) |
| --- | --- | --- | --- | --- |
| 1 | 0.75 | -0.37 | 0.020 | 0.056 |
| 2 | 0.54 | -0.57 | 0.020 | 0.056 |
| 3 | 0.89 | -0.11 | 0.020 | 0.050 |

Their median, 0.056 GPa, times the unstrained volume over the cell's own, is taken off every normal stress from here on. The values span 0.006 GPa. That leaves the unstrained cell with a stress of -0.013 -0.022 -0.007 -0.004 -0.001 -0.006 GPa.

Strain 1. Less the offset, the relaxed stress is 0.189 0.064 0.048 -0.009 -0.010 -0.009 GPa, and the opposite strain's -0.247 -0.121 -0.059 0.001 0.008 -0.010. Half their difference is 0.218 0.093 0.054 -0.005 -0.009 0.001 GPa. From the first points, with the atoms clamped, it is 0.599 0.205 0.256 0.058 -0.060 -0.006 GPa. The atoms relaxed away from where the strain put them. Taking half the difference between the two signs, the root mean square and the largest shift of each element are, in mÅ: Sb 9.5 and 9.5; I 23.8 and 51.0; W 8.7 and 9.3; Bi 13.9 and 16.8.

Strain 2. Less the offset, the relaxed stress is 0.072 0.177 0.068 -0.012 0.005 -0.023 GPa, and the opposite strain's -0.110 -0.261 -0.074 -0.001 -0.009 -0.001. Half their difference is 0.091 0.219 0.071 -0.006 0.007 -0.011 GPa. From the first points, with the atoms clamped, it is 0.205 0.622 0.257 -0.072 0.046 -0.001 GPa. The atoms relaxed away from where the strain put them. Taking half the difference between the two signs, the root mean square and the largest shift of each element are, in mÅ: Sb 18.2 and 18.2; I 28.6 and 48.2; W 18.0 and 22.9; Bi 19.6 and 30.5.

Strain 3. Less the offset, the relaxed stress is 0.034 0.039 0.201 -0.006 -0.009 -0.003 GPa, and the opposite strain's -0.074 -0.097 -0.240 -0.004 0.009 -0.016. Half their difference is 0.054 0.068 0.221 -0.001 -0.009 0.006 GPa. From the first points, with the atoms clamped, it is 0.254 0.255 0.609 -0.025 -0.021 0.003 GPa. The atoms relaxed away from where the strain put them. Taking half the difference between the two signs, the root mean square and the largest shift of each element are, in mÅ: Sb 15.9 and 15.9; I 27.0 and 65.5; W 11.6 and 16.0; Bi 20.3 and 31.2.

Strain 4. Less the offset, the relaxed stress is -0.023 -0.030 -0.009 0.026 0.006 -0.006 GPa, and the opposite strain's -0.007 -0.016 -0.003 -0.039 -0.008 -0.012. Half their difference is -0.008 -0.007 -0.003 0.032 0.007 0.003 GPa. From the first points, with the atoms clamped, it is 0.084 -0.110 -0.040 0.397 0.000 0.057 GPa. The atoms relaxed away from where the strain put them. Taking half the difference between the two signs, the root mean square and the largest shift of each element are, in mÅ: Sb 7.6 and 7.6; I 28.0 and 48.9; W 13.5 and 17.3; Bi 12.6 and 16.4.

Strain 5. Less the offset, the relaxed stress is -0.030 -0.013 -0.021 0.001 0.034 -0.018 GPa, and the opposite strain's -0.003 -0.034 0.006 -0.012 -0.035 0.003. Half their difference is -0.013 0.011 -0.014 0.006 0.035 -0.011 GPa. From the first points, with the atoms clamped, it is -0.092 0.066 -0.035 0.000 0.388 0.083 GPa. The atoms relaxed away from where the strain put them. Taking half the difference between the two signs, the root mean square and the largest shift of each element are, in mÅ: Sb 2.7 and 2.7; I 24.6 and 46.1; W 12.9 and 15.7; Bi 9.7 and 10.9.

Strain 6. Less the offset, the relaxed stress is -0.020 -0.048 0.008 -0.001 -0.013 0.055 GPa, and the opposite strain's -0.019 -0.017 -0.011 -0.007 0.010 -0.082. Half their difference is 0.000 -0.015 0.010 0.003 -0.012 0.069 GPa. From the first points, with the atoms clamped, it is -0.009 -0.002 0.006 0.056 0.083 0.297 GPa. The atoms relaxed away from where the strain put them. Taking half the difference between the two signs, the root mean square and the largest shift of each element are, in mÅ: Sb 26.4 and 26.4; I 37.7 and 93.3; W 25.3 and 28.4; Bi 17.2 and 20.7.

### Checks

The energies give a second estimate of each strain's stiffness, ε·Cε/|ε|², which owes nothing to the stresses. It can be much noisier, since the number of plane waves changes in steps with the cell, and so is only a check against gross errors. The sag is the work done on a cell, by the trapezoid rule, less its rise in energy, as a mean over the two signs. It is near zero if the response is linear, and large if the atoms or electrons fell into another state.

| strain | stiffness from the stresses (GPa) | from the energies (GPa) | mean sag (meV/atom) | largest shift of an atom (mÅ) | largest stress that the fit misses (GPa) |
| --- | --- | --- | --- | --- | --- |
| 1 | 21.8 | 21.5 | 0.005 | 52.0 | 0.001 |
| 2 | 21.9 | 21.6 | 0.004 | 70.9 | 0.001 |
| 3 | 22.1 | 21.7 | 0.005 | 71.9 | 0.001 |
| 4 | 2.2 | 2.1 | 0.003 | 58.0 | 0.000 |
| 5 | 2.3 | 2.2 | 0.003 | 49.4 | 0.000 |
| 6 | 4.6 | 4.4 | 0.004 | 119.4 | 0.000 |

To test the k-mesh, strain 1's relaxed cells were calculated again on a 3×3×2 mesh, without relaxing further. Less the offset, the stress came out, in GPa, as:

```
strain 1          0.1964 0.0782 0.0561 -0.0085 -0.0108 -0.0185
strain 1 reversed -0.2396 -0.1013 -0.0490 -0.0014 0.0062 -0.0210
```

Divided by the strain's smallest component, 1%, the change in half their difference moves a constant by at most 0.28 GPa.

To test the strain's size, strain 6 was repeated at half of it.

For ε₆ = 0.75%, the points were:

```
point 1
DAV:  18    -0.114551496850E+04    0.19707E-06   -0.16609E-05  3852   0.224E-02
   1 F= -.11455150E+04 E0= -.11455150E+04  d E =-.494321E-11
  in kB      -0.37960    -0.32300    -0.54788    -1.42790    -0.24498    -0.40008
  largest force 66.2 meV/Å
point 2
DAV:  11    -0.114551871166E+04    0.34165E-06   -0.34175E-06  2016   0.126E-02
   1 F= -.11455187E+04 E0= -.11455187E+04  d E =-.273726E-11
  in kB      -0.19072    -0.07483    -0.32356    -0.20535     0.05852     0.06034
  largest force 31.1 meV/Å
point 3
DAV:  10    -0.114551925323E+04    0.12775E-05   -0.43751E-06  2256   0.136E-02
   1 F= -.11455193E+04 E0= -.11455193E+04  d E =-.160808E-11
  in kB      -0.36091    -0.20829    -0.47653    -0.27219     0.04553     0.10835
  largest force 14.1 meV/Å
point 4
DAV:   8    -0.114551940971E+04    0.35270E-07   -0.29526E-06  2444   0.863E-03
   1 F= -.11455194E+04 E0= -.11455194E+04  d E =-.179266E-11
  in kB      -0.47404    -0.32202    -0.58355    -0.31120     0.01382     0.05942
  largest force 6.4 meV/Å
point 5
DAV:  14    -0.114551952748E+04   -0.51219E-07   -0.54761E-07  1700   0.992E-03
   1 F= -.11455195E+04 E0= -.11455195E+04  d E =-.963695E-12
  in kB      -0.45850    -0.30005    -0.59303    -0.29103     0.01434     0.05348
  largest force 10.3 meV/Å
point 6
DAV:  14    -0.114551956169E+04   -0.15149E-07   -0.23985E-07  1712   0.649E-03
   1 F= -.11455196E+04 E0= -.11455196E+04  d E =-.103376E-11
  in kB      -0.40825    -0.24734    -0.53904    -0.27112     0.02275     0.05508
  largest force 4.7 meV/Å
point 7
DAV:  14    -0.114551962858E+04   -0.15993E-06   -0.26121E-07  1712   0.785E-03
   1 F= -.11455196E+04 E0= -.11455196E+04  d E =-.635935E-12
  in kB      -0.40342    -0.22623    -0.54540    -0.24505     0.02691     0.06361
  largest force 3.5 meV/Å
point 8
DAV:  14    -0.114551966916E+04   -0.36434E-07   -0.11513E-07  1700   0.596E-03
   1 F= -.11455197E+04 E0= -.11455197E+04  d E =-.511472E-12
  in kB      -0.40333    -0.22803    -0.54812    -0.25310     0.01905     0.06260
  largest force 4.6 meV/Å
point 9
DAV:  14    -0.114551968129E+04   -0.37191E-07   -0.10578E-07  1664   0.401E-03
   1 F= -.11455197E+04 E0= -.11455197E+04  d E =-.407790E-12
  in kB      -0.41720    -0.23705    -0.56281    -0.26760     0.02169     0.06489
  largest force 4.8 meV/Å
point 10
DAV:  14    -0.114551968137E+04   -0.75961E-08   -0.27167E-08  1660   0.286E-03
   1 F= -.11455197E+04 E0= -.11455197E+04  d E =-.405947E-12
  in kB      -0.41769    -0.23730    -0.56342    -0.26755     0.02163     0.06502
  largest force 3.4 meV/Å
```

For ε₆ = −0.75%, the points were:

```
point 1
DAV:  27    -0.114551389234E+04    0.50128E-06   -0.12894E-05  3732   0.114E-02
   1 F= -.11455139E+04 E0= -.11455139E+04  d E =-.153801E-12
  in kB      -0.44030    -0.30897    -0.43551     1.54992     0.32193     0.42579
  largest force 53.4 meV/Å
point 2
DAV:  11    -0.114551779752E+04   -0.19006E-06   -0.25297E-06  1984   0.110E-02
   1 F= -.11455178E+04 E0= -.11455178E+04  d E =-.108493E-13
  in kB      -0.42009    -0.36702    -0.50547     0.34788     0.03794    -0.06304
  largest force 12.9 meV/Å
point 3
DAV:   8    -0.114551790742E+04    0.50190E-06   -0.30055E-06  2344   0.143E-02
   1 F= -.11455179E+04 E0= -.11455179E+04  d E =-.110816E-10
  in kB      -0.41196    -0.38142    -0.47319     0.47180     0.03879    -0.06837
  largest force 6.9 meV/Å
point 4
DAV:   7    -0.114551792578E+04   -0.18315E-05   -0.13893E-05  3840   0.947E-03
   1 F= -.11455179E+04 E0= -.11455179E+04  d E =-.689211E-14
  in kB      -0.43210    -0.38635    -0.49118     0.50100     0.06603    -0.04544
  largest force 9.0 meV/Å
point 5
DAV:  14    -0.114551791829E+04   -0.79566E-07   -0.49760E-07  1712   0.100E-02
   1 F= -.11455179E+04 E0= -.11455179E+04  d E =-.107730E-10
  in kB      -0.43326    -0.39252    -0.50845     0.48704     0.08655    -0.02372
  largest force 13.9 meV/Å
point 6
DAV:  14    -0.114551801713E+04   -0.24764E-07   -0.34297E-07  1716   0.687E-03
   1 F= -.11455180E+04 E0= -.11455180E+04  d E =-.962980E-11
  in kB      -0.42092    -0.38102    -0.49020     0.46384     0.06520    -0.03599
  largest force 8.0 meV/Å
point 7
DAV:  14    -0.114551803478E+04    0.68940E-08   -0.17356E-07  1688   0.552E-03
   1 F= -.11455180E+04 E0= -.11455180E+04  d E =-.982950E-11
  in kB      -0.40623    -0.37420    -0.48067     0.44276     0.06467    -0.04364
  largest force 5.1 meV/Å
point 8
DAV:  14    -0.114551803782E+04   -0.38162E-08   -0.12297E-07  1684   0.534E-03
   1 F= -.11455180E+04 E0= -.11455180E+04  d E =-.860275E-11
  in kB      -0.40913    -0.37377    -0.48131     0.44414     0.05737    -0.04147
  largest force 4.6 meV/Å
point 9
DAV:  14    -0.114551804390E+04    0.14035E-06   -0.21893E-07  1676   0.478E-03
   1 F= -.11455180E+04 E0= -.11455180E+04  d E =-.836696E-11
  in kB      -0.40016    -0.36642    -0.47580     0.44740     0.06153    -0.03959
  largest force 3.2 meV/Å
point 10
DAV:  14    -0.114551804405E+04   -0.23465E-08   -0.25329E-08  1664   0.237E-03
   1 F= -.11455180E+04 E0= -.11455180E+04  d E =-.837563E-11
  in kB      -0.40805    -0.37486    -0.48457     0.44732     0.06144    -0.03957
  largest force 3.7 meV/Å
```

Less the offset, the relaxed stress is -0.014 -0.032 0.001 -0.002 -0.007 0.027 GPa, and the opposite strain's -0.015 -0.018 -0.007 -0.006 0.004 -0.045. Half their difference is 0.000 -0.007 0.004 0.002 -0.005 0.036 GPa. Doubled, that is 0.001 -0.014 0.008 0.004 -0.010 0.071 GPa, against the whole strain's 0.000 -0.015 0.010 0.003 -0.012 0.069. The difference has a part of 0.0004 GPa that is common to the three normal stresses, and at most 0.0028 GPa besides. The first is read as noise in the pressure, which any strain would have, and over a normal strain of 1% it is 0.04 GPa in a constant. The second holds noise as well as any curvature, and over the whole strain's smallest component, 1.5%, it is 0.19 GPa.

### The tensor

A least-squares fit of a tensor with the crystal's symmetry to all these stresses has 15 to spare. It leaves at most 0.13 GPa unexplained in a constant, and a standard deviation of 0.07 GPa. With the atoms relaxed it is, in GPa:

```
    21.8      9.2      5.4     -0.5     -0.9      0.0
     9.2     21.9      6.9     -0.5      0.7     -1.1
     5.4      6.9     22.1     -0.2     -0.9      0.6
    -0.5     -0.5     -0.2      2.2      0.5      0.2
    -0.9      0.7     -0.9      0.5      2.3     -0.8
     0.0     -1.1      0.6      0.2     -0.8      4.6
```

With the atoms clamped it is:

```
    59.9     20.5     25.5      5.7     -6.1     -0.6
    20.5     62.2     25.6     -7.3      4.5     -0.1
    25.5     25.6     60.9     -2.6     -2.2      0.4
     5.7     -7.3     -2.6     26.5      0.0      3.8
    -6.1      4.5     -2.2      0.0     25.9      5.5
    -0.6     -0.1      0.4      3.8      5.5     19.8
```

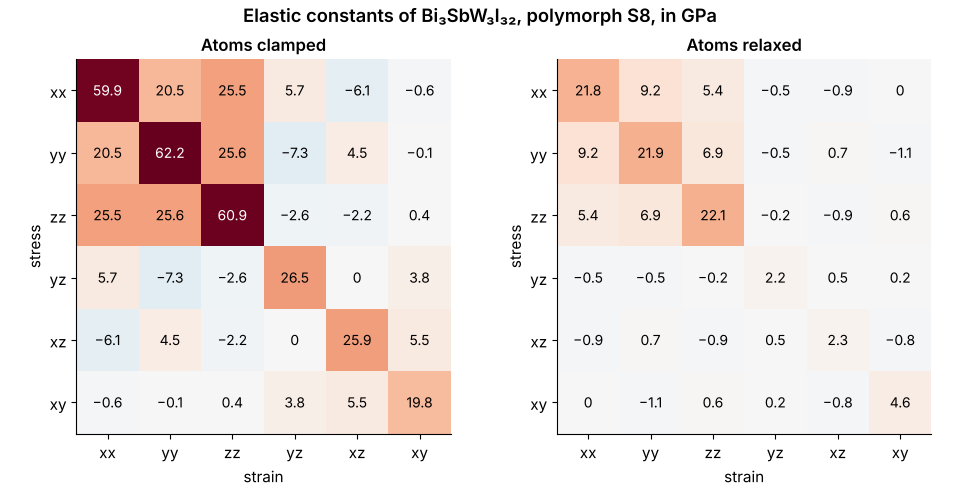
The elastic constants of polymorph S8 in GPa, with the atoms carried along by the strain (left) and after they relax (right). The atoms' own relaxation lowers the six diagonal constants by 64 to 92%.

The error bar of a constant is taken as the root of the summed squares of the fit's scatter, the change with the mesh and the change with the size of the strain, which is √(0.07² + 0.28² + 0.19²) = 0.35 GPa. A constant with an index of 1, 2 or 3 also has the noise in the pressure, which makes √(0.35² + 0.04²) = 0.35 GPa. It covers those alone, as far as the runs here test them. It leaves out the cutoff, the Fourier grids, the limit on forces, the stress left in the unstrained cell, the functional's error and the effect of temperature.

A crystal is mechanically stable if every strain costs energy, which needs all six eigenvalues to be positive in Kelvin's form, where each shear's row and column is multiplied by √2. They are 3.1, 5.0, 8.7, 13.4, 17.2 and 36.4 GPa. It is mechanically stable, since the tensor's least eigenvalue is 3.1 GPa, for a strain in the proportions ε₁ = 0.05, ε₂ = −0.09, ε₄ = −0.88, ε₅ = 1, ε₆ = 0.26. This tests uniform strains only. The atoms relax within each strained cell's own size and symmetry, so an unstable vibration need not show.

### A polycrystal's moduli

The compliance is the tensor's inverse. In 1/TPa it is:

```
   58.21   -23.35    -5.70     3.46    25.92    -0.53
  -23.35    62.08   -15.41    13.23   -32.77    10.55
   -5.70   -15.41    52.59    -4.92    21.79    -7.16
    3.46    13.23    -4.92   495.00  -112.65   -35.09
   25.92   -32.77    21.79  -112.65   505.93    77.16
   -0.53    10.55    -7.16   -35.09    77.16   235.96
```

Voigt's bound gives every grain the same strain. With A = C₁₁ + C₂₂ + C₃₃ = 65.8, B = C₁₂ + C₁₃ + C₂₃ = 21.5 and D = C₄₄ + C₅₅ + C₆₆ = 9.1 GPa, the bulk modulus is (A + 2B)/9 = 12.1 GPa and the shear modulus (A − B + 3D)/15 = 4.8 GPa. Reuss's bound gives every grain the same stress. The same sums of the compliance are A′ = 172.89, B′ = -44.46 and D′ = 1236.89 per TPa, so the bulk modulus is 1/(A′ + 2B′) = 11.9 GPa and the shear modulus 15/(4A′ − 4B′ + 3D′) = 3.3 GPa.

Hill's means of the two bounds are K = 12.0 GPa and G = 4.0 GPa. Young's modulus is then 9KG/(3K + G) = 10.9 GPa, and Poisson's ratio (3K − 2G)/(6K + 2G) = 0.349. The universal index of anisotropy comes from the ratios of the bounds, as 5 × 4.766/3.275 + 12.093/11.909 − 6 = 2.29, where an isotropic solid has 0. The bounds are so far apart that the means are only a rough guide.

Pugh's ratio K/G is 2.98. The larger it is, the more easily the crystal shears for its resistance to compression.

### How it depends on direction

Written with four indices, C_ijkl is the entry of Voigt's matrix, and S_ijkl is that of the compliance above, halved for each of its two pairs of indices that is a shear. Along a unit vector n, Young's modulus is 1/(S_ijkl n_i n_j n_k n_l), and the linear compressibility, by which a pressure shortens that direction, is S_ijkk n_i n_j. The shear modulus and Poisson's ratio also depend on a second direction at right angles, so the table has their ranges. The squares of the three sound speeds are the eigenvalues of C_ijkl n_j n_l over the density. The directions are those of the conventional cell.

| direction | Young's modulus (GPa) | linear compressibility (1/TPa) | shear modulus (GPa) | Poisson's ratio | sound speeds (km/s) |
| --- | --- | --- | --- | --- | --- |
| [1 0 0] | 17.2 | 29.18 | 1.9 to 4.6 | 0.10 to 0.40 | 0.61, 0.93, 1.99 |
| [0 1 0] | 12.4 | 26.02 | 2.5 to 5.8 | 0.17 to 0.51 | 0.67, 1.07, 1.87 |
| [0 0 1] | 10.8 | 36.61 | 1.7 to 3.7 | 0.05 to 0.55 | 0.57, 0.88, 1.87 |
| [1 1 0] | 13.4 | 28.96 | 2.5 to 5.2 | 0.05 to 0.56 | 0.68, 0.99, 1.91 |
| [1 −1 0] | 14.8 | 23.55 | 1.7 to 5.2 | 0.03 to 0.62 | 0.56, 0.99, 2.00 |
| [1 0 1] | 6.2 | 39.32 | 2.8 to 7.4 | 0.17 to 0.59 | 0.79, 1.20, 1.60 |
| [1 0 −1] | 5.9 | 25.97 | 3.3 to 6.1 | 0.18 to 0.66 | 0.88, 1.15, 1.74 |
| [0 1 1] | 7.7 | 36.26 | 2.4 to 5.5 | 0.14 to 0.57 | 0.81, 1.08, 1.68 |
| [0 1 −1] | 12.0 | 23.78 | 2.1 to 3.8 | 0.14 to 0.58 | 0.76, 0.92, 1.93 |
| [1 1 1] | 7.5 | 36.92 | 3.3 to 4.9 | 0.21 to 0.51 | 0.86, 1.05, 1.69 |
| [1 1 −1] | 9.7 | 21.51 | 2.5 to 6.9 | -0.01 to 0.80 | 0.76, 1.18, 1.84 |
| [1 −1 1] | 6.0 | 32.93 | 2.9 to 6.7 | 0.07 to 0.73 | 0.78, 1.17, 1.70 |
| [1 −1 −1] | 5.9 | 30.49 | 2.8 to 7.3 | 0.12 to 0.70 | 0.78, 1.18, 1.69 |

Over all directions, given as Cartesian unit vectors, Young's modulus runs from 5.0 GPa along (-0.51, 0.57, 0.65) to 19.5 GPa along (-0.06, -0.01, 1.00), and the linear compressibility runs from 19.46 per TPa along (0.33, 0.75, -0.57) to 39.71 per TPa along (0.58, 0.32, 0.75). The shear modulus runs from 1.6 to 8.2 GPa, and Poisson's ratio from -0.04 to 0.82.

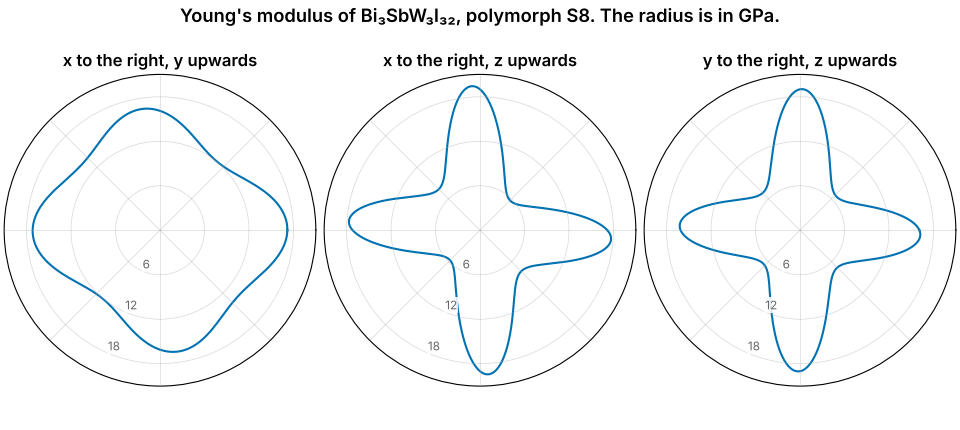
Young's modulus of polymorph S8 along each direction in the three Cartesian planes. An isotropic solid would give three equal circles. Over all directions, in these planes or not, it runs from 5.0 to 19.5 GPa.

### Sound and the Debye temperature

With the standard atomic masses, the cell's 5361.16 u in 1611.46 Å³ make a density ρ of 5.524 g/cm³. In a polycrystal the longitudinal speed is √((K + 4G/3)/ρ) = 1.773 km/s and the transverse √(G/ρ) = 0.853 km/s. With these as v_l and v_t, Debye's mean speed is v = [(2/v_t³ + 1/v_l³)/3]^(−1/3) = 0.959 km/s. Averaging the single crystal's own 1/v³ over directions gives 0.931 km/s instead. With 39 atoms in the cell, Debye's wave number is k_D = (6π² N/V)^(1/3) = 1.1275 per Å, and the Debye temperature is ħ k_D v/k_B = 83 K. It governs the lattice's heat capacity at low temperatures, and ignores the optical branches.

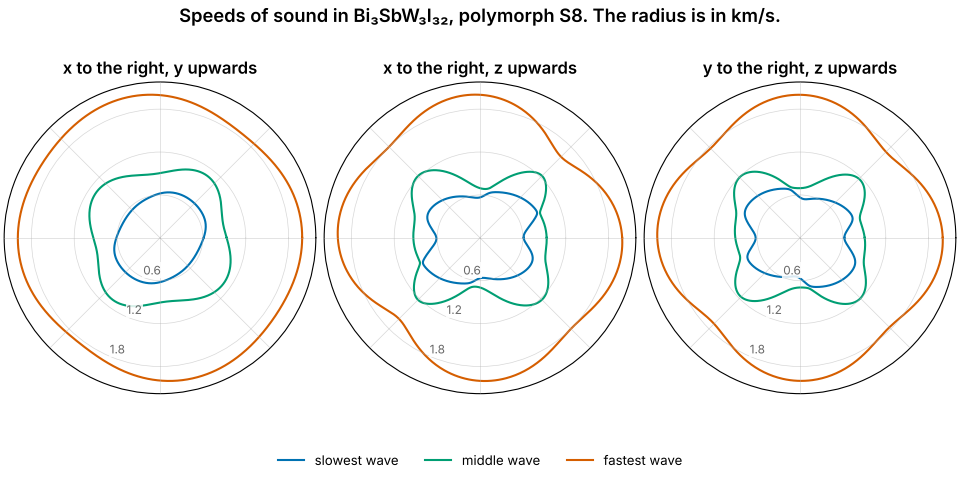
The phase speeds of the three sound waves of polymorph S8 along each direction in the three Cartesian planes. In these planes the slowest falls to 0.54 km/s, and the fastest reaches 2.02 km/s.

For error bars, the working above was repeated on 1,000 tensors. In each, every independent constant was shifted by a Gaussian draw with a standard deviation of 0.35 GPa. The noise in the pressure, 0.04 GPa, was drawn once for all the constants whose indices are both at most 3, and separately for each that has one such index. Half the range that holds the middle 68% of the results gives K = 12.0 ± 0.2 GPa, G = 4.0 ± 0.2 GPa, a Young's modulus of 10.9 ± 0.6 GPa, a Poisson's ratio of 0.349 ± 0.008, a longitudinal speed of 1.77 ± 0.02 km/s, a transverse speed of 0.85 ± 0.03 km/s and a Debye temperature of 83 ± 2 K. These leave out the uncertainty of Hill's mean itself, which the bounds put within ±0.1 GPa for K and ±0.7 GPa for G.

### Films

A film that is held to a substrate has an equal strain e in its plane and no stress on its faces. Its energy per volume is M e², where M is the plane's biaxial modulus, and its strain along the normal is proportional to e. The tensor gives these for the low-index planes:

| plane | biaxial modulus (GPa) | normal strain over e | energy at a misfit of 2% (meV/atom) |
| --- | --- | --- | --- |
| (1 0 0) | 21.5 | -0.77 | 2.2 |
| (0 1 0) | 15.4 | -1.04 | 1.6 |
| (0 0 1) | 27.4 | -0.56 | 2.8 |
| (1 1 0) | 18.1 | -0.94 | 1.9 |
| (1 0 1) | 12.7 | -1.35 | 1.3 |
| (1 0 −1) | 10.7 | -1.40 | 1.1 |
| (1 −1 0) | 19.0 | -0.88 | 2.0 |
| (0 1 1) | 17.3 | -1.06 | 1.8 |
| (0 1 −1) | 13.9 | -1.15 | 1.4 |
| (1 1 1) | 15.3 | -1.27 | 1.6 |
| (1 1 −1) | 16.9 | -1.02 | 1.7 |
| (1 −1 1) | 14.1 | -1.19 | 1.5 |
| (1 −1 −1) | 15.9 | -1.09 | 1.6 |

### How far to trust it

These are the constants of a perfect crystal at 0 K without vibrations. Warming usually softens a crystal, and pores soften a polycrystal much more. No error bar here covers the functional's own error. The cell has no centre of inversion, so a strain may polarise it. These constants are at zero electric field, and the sound speeds leave out the stiffening that such a polarisation would bring.

## Vibrations at the zone centre, in DFT: polymorph S8 of Bi3SbW3I32

### The relaxed cell

Frequencies are curvatures of the energy at its minimum, and a low one moves a lot with a small error in the structure. So the cell and the atoms were relaxed again with the settings that give the forces: r²SCAN+rVV10 in our DFT code, with projector-augmented waves up to 500 eV and a mesh of 4×4×3 k-points through Γ. All the runs here are without spin polarisation or spin–orbit coupling. Our DFT code's steps follow, between which the energy can also shift slightly as the basis follows the cell. The aim was forces under 0.004 eV/Å and stresses under 0.01 GPa.

| Step | Energy above the lowest (meV/atom) | Largest force component (eV/Å) | Pressure (GPa) |
| --- | --- | --- | --- |
| 1 | 0.271 | 0.0440 | -0.107 |
| 2 | 0.234 | 0.0927 | 0.040 |
| 3 | 0.027 | 0.0284 | 0.009 |
| 4 | 0.010 | 0.0255 | -0.004 |
| 5 | 0.000 | 0.0040 | 0.000 |
| 6 | 0.000 | 0.0030 | 0.001 |

The volume went from 41.311 to 41.006 Å³ per atom. The total energy at rest is -8095.9480 eV per atom, which compares only with runs of the same build and settings. The space group is P1 and the point group 1. The gap on this mesh is 0.27 eV. The primitive cell that it returned, averaged over that symmetry, has these vectors, as rows in Å. They fix the Cartesian axes x, y and z of every tensor below:

```
11.7158   0.0261   0.0288
 5.8301  10.2233   0.0231
 2.3150   5.2674  13.3792
```

| Atom | Fractional coordinates in the primitive cell |
| --- | --- |
| Sb1 | 0.29301 0.01608 0.98024 |
| I1 | 0.81850 0.13106 0.83764 |
| I2 | 0.56715 0.94076 0.36219 |
| I3 | 0.54362 0.02715 0.83791 |
| I4 | 0.89477 0.26092 0.38795 |
| I5 | 0.08796 0.00431 0.10301 |
| I6 | 0.23446 0.25437 0.35614 |
| I7 | 0.25602 0.89818 0.85275 |
| I8 | 0.13100 0.30760 0.84414 |
| I9 | 0.47388 0.36446 0.60853 |
| I10 | 0.51921 0.70609 0.11772 |
| I11 | 0.66414 0.28396 0.10819 |
| I12 | 0.37278 0.13791 0.10875 |
| I13 | 0.55356 0.28745 0.36665 |
| I14 | 0.97487 0.72475 0.82946 |
| I15 | 0.82107 0.91761 0.04070 |
| I16 | 0.68874 0.60759 0.84693 |
| I17 | 0.22601 0.56476 0.10578 |
| I18 | 0.40635 0.46777 0.84834 |
| I19 | 0.94670 0.43348 0.11182 |
| I20 | 0.23801 0.62605 0.34140 |
| I21 | 0.91869 0.62325 0.32144 |
| I22 | 0.14109 0.02208 0.58849 |
| I23 | 0.47378 0.70886 0.59911 |
| I24 | 0.80766 0.33233 0.63902 |
| I25 | 0.81822 0.69412 0.57093 |
| I26 | 0.78786 0.03661 0.60150 |
| I27 | 0.45777 0.03837 0.59238 |
| I28 | 0.13616 0.69998 0.57728 |
| I29 | 0.60376 0.57869 0.40008 |
| I30 | 0.90262 0.93904 0.34524 |
| I31 | 0.25665 0.92271 0.35757 |
| I32 | 0.13717 0.38331 0.55829 |
| W1 | 0.35355 0.97974 0.47816 |
| W2 | 0.02477 0.65917 0.45178 |
| W3 | 0.67360 0.30657 0.48788 |
| Bi1 | 0.17929 0.43034 0.98571 |
| Bi2 | 0.47624 0.56476 0.98500 |
| Bi3 | 0.74875 0.74921 0.96449 |

On the 4×4×3 k-mesh, r²SCAN+rVV10 gives this structure a gap of only 0.27 eV, and the bands may come closer or overlap between the mesh's points. The levels are filled with a Gaussian smearing of 0.05 eV, which can leave those at the gap's edges partly filled, so the frequencies can depend on that width. The response to an electric field wasn't calculated, as that is done here only for gaps above 0.3 eV.

### Displaced cells and force constants

Each atom that symmetry doesn't relate to an earlier one was moved by 0.015 Å, in as many directions as its site's symmetry needs, and in both senses unless symmetry turns one into the other. That takes 234 cells, where there would be 234 without symmetry. Our DFT code returned these energies in eV (at zero smearing) and forces along x, y and z in eV/Å, with the shifts in Å:

```
at rest; energy -315741.971709
Sb1 0.00031 0.00039 -0.00054
I1 -0.00129 -0.00179 -0.00162
I2 0.00024 0.00021 -0.00040
I3 0.00055 -0.00041 -0.00016
I4 -0.00040 -0.00020 0.00061
I5 -0.00043 0.00001 0.00062
I6 0.00035 0.00017 0.00022
I7 -0.00011 -0.00055 0.00015
I8 0.00023 0.00000 0.00025
I9 -0.00072 0.00047 -0.00063
I10 0.00052 -0.00040 -0.00017
I11 0.00033 0.00027 -0.00017
I12 -0.00026 -0.00060 0.00036
I13 -0.00060 0.00037 -0.00023
I14 -0.00015 -0.00029 -0.00009
I15 -0.00054 -0.00016 0.00093
I16 0.00053 -0.00052 -0.00071
I17 0.00077 -0.00002 -0.00069
I18 -0.00012 0.00028 0.00009
I19 -0.00025 0.00008 0.00057
I20 0.00018 0.00028 -0.00017
I21 -0.00026 -0.00056 -0.00053
I22 -0.00040 0.00026 0.00008
I23 0.00001 -0.00042 0.00026
I24 0.00297 0.00200 -0.00136
I25 0.00027 0.00009 0.00010
I26 -0.00070 -0.00177 0.00048
I27 -0.00042 -0.00029 0.00032
I28 -0.00054 -0.00063 -0.00110
I29 -0.00042 0.00033 0.00032
I30 0.00019 0.00084 -0.00045
I31 0.00016 0.00046 0.00045
I32 -0.00004 0.00024 -0.00073
W1 -0.00062 -0.00004 -0.00136
W2 0.00075 -0.00017 0.00249
W3 0.00087 0.00018 0.00219
Bi1 0.00090 0.00020 -0.00119
Bi2 -0.00191 0.00019 0.00086
Bi3 0.00005 0.00147 0.00094

Sb1 moved by 0.01500 0.00003 0.00004; energy -315741.971044
Sb1 -0.08860 0.00300 0.01267
I1 -0.00182 -0.00181 -0.00267
I2 0.00140 -0.00016 -0.00116
I3 0.00183 0.00529 -0.00567
I4 -0.00067 -0.00107 0.00157
I5 0.05287 -0.01136 -0.03032
I6 0.00070 0.00114 -0.00021
I7 0.01866 0.00954 0.01533
I8 0.00978 -0.00684 0.00943
I9 -0.00141 0.00132 -0.00068
I10 0.00384 0.00276 0.00157
I11 0.00129 -0.00112 0.00140
I12 0.00563 -0.00445 0.00540
I13 -0.00074 0.00028 0.00002
I14 -0.00004 -0.00098 0.00177
I15 -0.00106 -0.00110 0.00091
I16 0.00150 -0.00010 -0.00069
I17 0.00052 -0.00064 -0.00076
I18 -0.00021 0.00040 0.00114
I19 -0.00152 0.00260 -0.00097
I20 -0.00124 0.00145 0.00008
I21 -0.00079 -0.00073 -0.00106
I22 0.00156 -0.00013 -0.00045
I23 0.00032 -0.00021 0.00031
I24 0.00263 0.00163 -0.00110
I25 -0.00027 -0.00070 0.00221
I26 -0.00069 -0.00307 0.00096
I27 -0.00089 -0.00067 0.00038
I28 -0.00022 -0.00042 -0.00056
I29 -0.00084 0.00069 0.00127
I30 0.00072 -0.00228 0.00001
I31 -0.00006 -0.00007 0.00059
I32 -0.00075 0.00014 0.00079
W1 -0.00459 0.00027 0.00023
W2 0.00393 0.00313 -0.00242
W3 0.00275 0.00133 -0.00018
Bi1 -0.00349 0.00742 -0.01007
Bi2 -0.00816 0.00428 -0.00642
Bi3 0.00813 -0.00877 0.00734

Sb1 moved by -0.01500 -0.00003 -0.00004; energy -315741.971023
Sb1 0.09157 -0.00245 -0.01544
I1 -0.00075 -0.00176 -0.00059
I2 -0.00094 0.00058 0.00035
I3 -0.00048 -0.00606 0.00507
I4 -0.00013 0.00066 -0.00033
I5 -0.05642 0.01212 0.03387
I6 0.00000 -0.00081 0.00063
I7 -0.01922 -0.01122 -0.01557
I8 -0.00924 0.00689 -0.00894
I9 -0.00004 -0.00038 -0.00058
I10 -0.00270 -0.00359 -0.00190
I11 -0.00063 0.00165 -0.00174
I12 -0.00590 0.00339 -0.00448
I13 -0.00045 0.00046 -0.00048
I14 -0.00026 0.00039 -0.00192
I15 -0.00003 0.00078 0.00098
I16 -0.00044 -0.00092 -0.00074
I17 0.00102 0.00061 -0.00062
I18 -0.00005 0.00016 -0.00095
I19 0.00099 -0.00240 0.00209
I20 0.00161 -0.00086 -0.00047
I21 0.00026 -0.00038 -0.00002
I22 -0.00233 0.00065 0.00060
I23 -0.00030 -0.00063 0.00022
I24 0.00332 0.00237 -0.00162
I25 0.00081 0.00087 -0.00197
I26 -0.00072 -0.00050 0.00002
I27 0.00005 0.00010 0.00028
I28 -0.00086 -0.00085 -0.00163
I29 0.00000 -0.00004 -0.00062
I30 -0.00032 0.00393 -0.00093
I31 0.00037 0.00097 0.00031
I32 0.00068 0.00035 -0.00223
W1 0.00332 -0.00034 -0.00295
W2 -0.00243 -0.00341 0.00738
W3 -0.00099 -0.00094 0.00452
Bi1 0.00525 -0.00702 0.00759
Bi2 0.00431 -0.00385 0.00813
Bi3 -0.00792 0.01149 -0.00532

Sb1 moved by 0.00743 0.01303 0.00003; energy -315741.971140
Sb1 -0.04135 -0.06411 0.00356
I1 -0.00117 -0.00162 -0.00215
I2 0.00190 -0.00058 -0.00246
I3 0.00206 0.00240 -0.00304
I4 0.00019 -0.00090 0.00107
I5 0.01699 0.00286 -0.00924
I6 0.00074 0.00114 -0.00109
I7 0.02090 0.01809 0.01990
I8 -0.00467 0.01472 -0.01268
I9 -0.00086 0.00075 -0.00064
I10 0.00364 0.00267 -0.00554
I11 0.00119 -0.00364 0.00288
I12 0.00525 -0.00198 0.00660
I13 -0.00011 0.00039 -0.00021
I14 0.00362 -0.00409 0.00084
I15 -0.00026 0.00007 0.00126
I16 0.00158 -0.00074 -0.00095
I17 -0.00342 -0.00388 -0.00233
I18 -0.00330 -0.00215 -0.00065
I19 0.00054 -0.00053 -0.00056
I20 0.00002 0.00024 -0.00023
I21 -0.00011 -0.00079 -0.00005
I22 0.00303 -0.00073 -0.00175
I23 0.00029 -0.00022 -0.00050
I24 0.00267 0.00172 -0.00091
I25 0.00022 -0.00030 0.00087
I26 -0.00072 -0.00257 0.00095
I27 -0.00140 -0.00103 -0.00017
I28 -0.00022 -0.00076 -0.00103
I29 -0.00086 -0.00064 0.00092
I30 0.00037 -0.00067 0.00045
I31 -0.00067 -0.00104 -0.00055
I32 -0.00023 -0.00106 0.00045
W1 -0.00519 0.00276 0.00684
W2 0.00070 0.00326 -0.00086
W3 0.00108 0.00233 0.00076
Bi1 0.00438 0.02366 -0.00367
Bi2 -0.00097 0.01706 -0.00361
Bi3 -0.00588 -0.00010 0.00751

Sb1 moved by -0.00743 -0.01303 -0.00003; energy -315741.971122
Sb1 0.04285 0.06520 -0.00312
I1 -0.00139 -0.00195 -0.00109
I2 -0.00143 0.00100 0.00162
I3 -0.00092 -0.00324 0.00272
I4 -0.00099 0.00049 0.00015
I5 -0.01782 -0.00272 0.01051
I6 -0.00004 -0.00081 0.00150
I7 -0.02230 -0.02063 -0.02107
I8 0.00493 -0.01398 0.01256
I9 -0.00058 0.00018 -0.00063
I10 -0.00255 -0.00370 0.00537
I11 -0.00055 0.00418 -0.00324
I12 -0.00535 0.00113 -0.00545
I13 -0.00109 0.00034 -0.00025
I14 -0.00389 0.00348 -0.00098
I15 -0.00082 -0.00039 0.00061
I16 -0.00054 -0.00030 -0.00047
I17 0.00495 0.00385 0.00093
I18 0.00304 0.00270 0.00086
I19 -0.00103 0.00067 0.00170
I20 0.00034 0.00032 -0.00013
I21 -0.00041 -0.00032 -0.00101
I22 -0.00380 0.00126 0.00196
I23 -0.00027 -0.00061 0.00103
I24 0.00328 0.00229 -0.00181
I25 0.00033 0.00048 -0.00065
I26 -0.00069 -0.00098 0.00001
I27 0.00055 0.00045 0.00083
I28 -0.00088 -0.00051 -0.00116
I29 0.00002 0.00130 -0.00030
I30 0.00001 0.00233 -0.00136
I31 0.00099 0.00196 0.00145
I32 0.00015 0.00155 -0.00186
W1 0.00392 -0.00284 -0.00954
W2 0.00081 -0.00354 0.00581
W3 0.00066 -0.00196 0.00363
Bi1 -0.00262 -0.02298 0.00116
Bi2 -0.00283 -0.01678 0.00533
Bi3 0.00596 0.00308 -0.00564

Sb1 moved by 0.00238 0.00543 0.01378; energy -315741.971088
Sb1 0.00104 -0.02993 -0.07796
I1 -0.00075 -0.00110 -0.00237
I2 0.00160 -0.00070 -0.00187
I3 -0.00032 -0.00442 0.00669
I4 0.00041 -0.00034 0.00062
I5 -0.02617 0.00892 0.02488
I6 0.00043 0.00120 -0.00074
I7 0.02111 0.01434 0.02712
I8 0.00804 -0.00553 0.01635
I9 -0.00045 0.00002 -0.00064
I10 0.00152 0.00021 0.00770
I11 0.00183 -0.00461 0.00404
I12 0.00623 -0.00409 0.01143
I13 -0.00077 0.00009 -0.00032
I14 0.00093 -0.00195 0.00343
I15 0.00024 0.00103 0.00166
I16 0.00106 -0.00055 0.00042
I17 0.00102 -0.00011 0.00126
I18 -0.00065 -0.00018 0.00194
I19 0.00046 -0.00233 0.00258
I20 0.00123 -0.00066 -0.00043
I21 -0.00025 -0.00060 -0.00065
I22 0.00268 -0.00075 -0.00066
I23 -0.00007 0.00020 -0.00068
I24 0.00292 0.00164 -0.00080
I25 0.00100 0.00002 -0.00053
I26 -0.00081 -0.00136 0.00032
I27 -0.00187 -0.00105 -0.00065
I28 -0.00088 -0.00082 -0.00124
I29 -0.00008 0.00050 0.00042
I30 -0.00063 0.00188 -0.00012
I31 -0.00154 -0.00118 -0.00096
I32 0.00032 0.00103 -0.00052
W1 -0.00110 0.00351 0.00908
W2 -0.00104 -0.00099 0.00614
W3 0.00007 -0.00001 0.00431
Bi1 -0.00688 0.01040 -0.01761
Bi2 -0.00847 0.01209 -0.01307
Bi3 -0.00141 0.00619 -0.00857

Sb1 moved by -0.00238 -0.00543 -0.01378; energy -315741.971091
Sb1 0.00142 0.03168 0.07754
I1 -0.00183 -0.00247 -0.00088
I2 -0.00113 0.00112 0.00105
I3 0.00155 0.00359 -0.00713
I4 -0.00120 -0.00007 0.00060
I5 0.02432 -0.00875 -0.02314
I6 0.00027 -0.00087 0.00118
I7 -0.02268 -0.01711 -0.02826
I8 -0.00761 0.00579 -0.01595
I9 -0.00099 0.00091 -0.00063
I10 -0.00043 -0.00110 -0.00797
I11 -0.00118 0.00515 -0.00440
I12 -0.00633 0.00325 -0.01023
I13 -0.00042 0.00064 -0.00014
I14 -0.00119 0.00133 -0.00357
I15 -0.00130 -0.00134 0.00022
I16 -0.00001 -0.00048 -0.00184
I17 0.00052 0.00008 -0.00266
I18 0.00040 0.00074 -0.00174
I19 -0.00096 0.00249 -0.00144
I20 -0.00086 0.00123 0.00007
I21 -0.00028 -0.00052 -0.00042
I22 -0.00345 0.00127 0.00081
I23 0.00008 -0.00103 0.00120
I24 0.00303 0.00237 -0.00192
I25 -0.00046 0.00015 0.00076
I26 -0.00060 -0.00219 0.00064
I27 0.00102 0.00047 0.00131
I28 -0.00021 -0.00045 -0.00095
I29 -0.00075 0.00016 0.00022
I30 0.00101 -0.00023 -0.00078
I31 0.00185 0.00209 0.00185
I32 -0.00040 -0.00054 -0.00092
W1 -0.00017 -0.00356 -0.01178
W2 0.00254 0.00071 -0.00119
W3 0.00167 0.00038 0.00007
Bi1 0.00862 -0.00991 0.01511
Bi2 0.00466 -0.01172 0.01481
Bi3 0.00149 -0.00327 0.01049

I1 moved by 0.01500 0.00003 0.00004; energy -315741.971452
Sb1 -0.00021 0.00082 -0.00004
I1 -0.03284 -0.01015 0.00329
I2 0.00020 0.00029 -0.00037
I3 0.00812 0.00236 -0.00168
I4 -0.00068 0.00004 0.00068
I5 0.00008 -0.00018 0.00054
I6 0.00037 0.00013 0.00028
I7 0.00160 -0.00164 0.00049
I8 0.00013 -0.00008 0.00028
I9 -0.00085 0.00049 -0.00113
I10 0.00038 -0.00035 0.00010
I11 0.00039 0.00026 0.00002
I12 -0.00035 -0.00067 0.00041
I13 0.00072 0.00099 0.00014
I14 -0.00029 -0.00024 -0.00018
I15 0.00601 -0.00085 0.00048
I16 0.00021 -0.00086 -0.00095
I17 0.00084 -0.00008 -0.00091
I18 0.00067 -0.00043 -0.00006
I19 -0.00009 -0.00038 0.00059
I20 0.00037 0.00022 -0.00038
I21 0.00066 -0.00018 0.00088
I22 -0.00060 0.00040 0.00044
I23 -0.00014 -0.00016 0.00060
I24 0.01614 0.01030 -0.00999
I25 0.00017 0.00026 0.00043
I26 -0.00038 -0.00144 0.00153
I27 -0.00043 -0.00034 0.00038
I28 -0.00048 -0.00065 -0.00075
I29 0.00096 0.00026 0.00222
I30 0.00038 0.00092 -0.00052
I31 0.00027 0.00051 0.00053
I32 0.00046 0.00023 -0.00025
W1 -0.00038 -0.00016 -0.00212
W2 -0.00084 -0.00112 0.00079
W3 -0.00366 -0.00424 0.00275
Bi1 0.00060 0.00052 -0.00078
Bi2 -0.00199 0.00033 0.00087
Bi3 0.00448 0.00491 0.00143

I1 moved by -0.01500 -0.00003 -0.00004; energy -315741.971488
Sb1 0.00086 -0.00004 -0.00106
I1 0.03077 0.00682 -0.00673
I2 0.00027 0.00013 -0.00043
I3 -0.00735 -0.00329 0.00139
I4 -0.00012 -0.00044 0.00055
I5 -0.00093 0.00022 0.00072
I6 0.00032 0.00020 0.00016
I7 -0.00175 0.00050 -0.00017
I8 0.00033 0.00009 0.00022
I9 -0.00060 0.00045 -0.00016
I10 0.00065 -0.00045 -0.00044
I11 0.00026 0.00028 -0.00036
I12 -0.00017 -0.00053 0.00031
I13 -0.00191 -0.00025 -0.00060
I14 -0.00001 -0.00034 0.00000
I15 -0.00719 0.00046 0.00149
I16 0.00084 -0.00018 -0.00048
I17 0.00069 0.00004 -0.00048
I18 -0.00093 0.00103 0.00025
I19 -0.00042 0.00054 0.00055
I20 0.00000 0.00034 0.00003
I21 -0.00117 -0.00092 -0.00195
I22 -0.00020 0.00013 -0.00029
I23 0.00016 -0.00067 -0.00008
I24 -0.01031 -0.00627 0.00736
I25 0.00038 -0.00008 -0.00022
I26 -0.00103 -0.00212 -0.00059
I27 -0.00042 -0.00023 0.00027
I28 -0.00061 -0.00062 -0.00144
I29 -0.00179 0.00040 -0.00156
I30 0.00000 0.00077 -0.00039
I31 0.00006 0.00042 0.00038
I32 -0.00054 0.00025 -0.00119
W1 -0.00087 0.00008 -0.00060
W2 0.00232 0.00080 0.00416
W3 0.00540 0.00456 0.00159
Bi1 0.00121 -0.00012 -0.00160
Bi2 -0.00184 0.00007 0.00085
Bi3 -0.00437 -0.00200 0.00051

I1 moved by 0.00743 0.01303 0.00003; energy -315741.971395
Sb1 0.00003 0.00078 0.00029
I1 -0.02416 -0.03184 0.01119
I2 0.00009 0.00037 -0.00038
I3 0.00592 0.00125 -0.00164
I4 0.00006 0.00063 0.00168
I5 0.00004 -0.00015 0.00042
I6 0.00043 0.00010 0.00020
I7 -0.00024 -0.00053 0.00005
I8 0.00012 0.00001 0.00021
I9 -0.00032 0.00037 -0.00077
I10 -0.00002 -0.00040 -0.00005
I11 0.00025 0.00041 0.00032
I12 -0.00023 -0.00062 0.00026
I13 0.00121 0.00125 0.00036
I14 0.00030 0.00215 -0.00094
I15 0.00093 0.00475 -0.00143
I16 -0.00046 -0.00152 -0.00134
I17 0.00079 -0.00015 -0.00083
I18 -0.00059 0.00067 0.00017
I19 -0.00016 -0.00037 0.00072
I20 0.00022 0.00017 -0.00032
I21 0.00118 -0.00005 0.00123
I22 -0.00043 0.00015 0.00056
I23 -0.00010 -0.00030 0.00059
I24 0.01579 0.01813 -0.01633
I25 0.00030 0.00048 0.00037
I26 -0.00010 -0.00134 0.00237
I27 -0.00048 -0.00035 0.00049
I28 -0.00049 -0.00084 -0.00073
I29 0.00040 0.00017 0.00113
I30 0.00034 0.00075 -0.00050
I31 0.00024 0.00049 0.00051
I32 0.00051 -0.00048 0.00042
W1 -0.00010 -0.00010 -0.00242
W2 -0.00123 -0.00013 -0.00045
W3 -0.00615 -0.00337 0.00166
Bi1 0.00094 0.00065 -0.00074
Bi2 -0.00171 0.00026 0.00097
Bi3 0.00685 0.00856 0.00269

I1 moved by -0.00743 -0.01303 -0.00003; energy -315741.971457
Sb1 0.00062 0.00000 -0.00138
I1 0.02200 0.02872 -0.01438
I2 0.00038 0.00005 -0.00042
I3 -0.00501 -0.00208 0.00133
I4 -0.00086 -0.00103 -0.00044
I5 -0.00091 0.00018 0.00082
I6 0.00027 0.00024 0.00024
I7 0.00002 -0.00056 0.00025
I8 0.00034 -0.00001 0.00029
I9 -0.00114 0.00057 -0.00050
I10 0.00106 -0.00041 -0.00029
I11 0.00040 0.00013 -0.00066
I12 -0.00029 -0.00059 0.00046
I13 -0.00241 -0.00052 -0.00083
I14 -0.00060 -0.00290 0.00077
I15 -0.00219 -0.00532 0.00370
I16 0.00152 0.00050 -0.00009
I17 0.00074 0.00010 -0.00056
I18 0.00034 -0.00010 0.00002
I19 -0.00034 0.00053 0.00042
I20 0.00015 0.00039 -0.00003
I21 -0.00169 -0.00104 -0.00230
I22 -0.00037 0.00037 -0.00040
I23 0.00012 -0.00054 -0.00007
I24 -0.00976 -0.01410 0.01317
I25 0.00025 -0.00030 -0.00016
I26 -0.00132 -0.00225 -0.00146
I27 -0.00037 -0.00022 0.00016
I28 -0.00060 -0.00043 -0.00145
I29 -0.00123 0.00048 -0.00047
I30 0.00003 0.00094 -0.00042
I31 0.00009 0.00044 0.00040
I32 -0.00059 0.00096 -0.00187
W1 -0.00115 0.00002 -0.00031
W2 0.00270 -0.00020 0.00542
W3 0.00784 0.00374 0.00268
Bi1 0.00086 -0.00025 -0.00164
Bi2 -0.00213 0.00013 0.00075
Bi3 -0.00676 -0.00566 -0.00073

I1 moved by 0.00238 0.00543 0.01378; energy -315741.971358
Sb1 -0.00074 0.00052 -0.00077
I1 -0.00475 -0.00320 -0.04623
I2 0.00075 0.00004 -0.00060
I3 0.00451 -0.00076 0.00032
I4 -0.00056 -0.00032 0.00113
I5 0.00011 0.00010 0.00109
I6 0.00041 0.00046 0.00011
I7 0.00016 -0.00047 0.00028
I8 0.00029 0.00004 0.00036
I9 -0.00203 0.00088 -0.00099
I10 0.00091 -0.00041 -0.00018
I11 0.00043 0.00043 0.00008
I12 -0.00028 -0.00041 0.00040
I13 -0.00150 0.00054 -0.00106
I14 -0.00049 0.00233 0.00038
I15 0.00630 0.00632 0.02006
I16 0.00304 0.00157 0.00079
I17 0.00084 0.00010 -0.00050
I18 -0.00033 0.00081 0.00041
I19 -0.00051 0.00067 0.00066
I20 0.00050 0.00039 -0.00021
I21 -0.00208 -0.00135 -0.00280
I22 -0.00002 0.00041 -0.00077
I23 0.00045 -0.00070 -0.00043
I24 0.00151 -0.00287 0.02223
I25 0.00184 -0.00047 -0.00136
I26 -0.00014 -0.00243 0.00246
I27 -0.00016 -0.00014 0.00019
I28 -0.00005 -0.00047 -0.00128
I29 -0.00173 -0.00017 -0.00039
I30 0.00033 0.00112 -0.00109
I31 0.00022 0.00045 0.00051
I32 -0.00072 0.00141 -0.00215
W1 -0.00221 -0.00037 0.00028
W2 0.00023 0.00025 0.00793
W3 0.00516 0.00327 0.00829
Bi1 0.00169 -0.00080 -0.00178
Bi2 -0.00290 -0.00003 0.00068
Bi3 -0.00851 -0.00676 -0.00604

I1 moved by -0.00238 -0.00543 -0.01378; energy -315741.971425
Sb1 0.00135 0.00027 -0.00027
I1 0.00206 -0.00069 0.04375
I2 -0.00028 0.00037 -0.00020
I3 -0.00335 -0.00005 -0.00064
I4 -0.00025 -0.00009 0.00008
I5 -0.00093 -0.00008 0.00016
I6 0.00029 -0.00013 0.00034
I7 -0.00038 -0.00061 0.00001
I8 0.00015 -0.00004 0.00013
I9 0.00060 0.00006 -0.00027
I10 0.00012 -0.00040 -0.00017
I11 0.00022 0.00014 -0.00039
I12 -0.00024 -0.00079 0.00031
I13 0.00027 0.00016 0.00060
I14 0.00019 -0.00291 -0.00057
I15 -0.00759 -0.00697 -0.01735
I16 -0.00198 -0.00261 -0.00222
I17 0.00069 -0.00015 -0.00089
I18 0.00010 -0.00024 -0.00024
I19 0.00001 -0.00050 0.00048
I20 -0.00013 0.00017 -0.00014
I21 0.00156 0.00024 0.00175
I22 -0.00079 0.00012 0.00092
I23 -0.00043 -0.00015 0.00096
I24 0.00477 0.00750 -0.02634
I25 -0.00131 0.00064 0.00157
I26 -0.00130 -0.00115 -0.00162
I27 -0.00069 -0.00043 0.00046
I28 -0.00103 -0.00080 -0.00091
I29 0.00087 0.00082 0.00101
I30 0.00004 0.00057 0.00018
I31 0.00011 0.00049 0.00041
I32 0.00065 -0.00093 0.00071
W1 0.00097 0.00029 -0.00304
W2 0.00124 -0.00059 -0.00300
W3 -0.00336 -0.00282 -0.00405
Bi1 0.00012 0.00119 -0.00056
Bi2 -0.00094 0.00041 0.00107
Bi3 0.00861 0.00970 0.00796

I2 moved by 0.01500 0.00003 0.00004; energy -315741.971126
Sb1 0.00146 0.00162 0.00025
I1 -0.00133 -0.00194 -0.00099
I2 -0.07768 0.02522 0.02664
I3 0.00041 -0.00037 -0.00052
I4 0.00155 -0.00107 -0.00045
I5 -0.00065 0.00002 0.00049
I6 0.00624 -0.01443 0.00172
I7 -0.00051 -0.00109 -0.00023
I8 0.00022 0.00001 0.00030
I9 -0.00041 -0.00009 -0.00068
I10 0.00042 -0.00057 -0.00034
I11 0.00021 0.00054 -0.00034
I12 -0.00006 -0.00074 0.00095
I13 0.00142 0.00234 0.00119
I14 -0.00046 0.00003 -0.00030
I15 -0.00069 -0.00004 0.00068
I16 0.00060 -0.00063 -0.00092
I17 0.00090 -0.00002 -0.00060
I18 0.00029 0.00024 -0.00072
I19 -0.00020 0.00011 0.00044
I20 0.00114 -0.00196 -0.00039
I21 0.00079 0.00025 0.00034
I22 0.00861 -0.00246 -0.00409
I23 0.00403 0.00267 -0.01023
I24 0.00334 0.00196 -0.00147
I25 0.00569 -0.00328 -0.00131
I26 -0.00012 -0.00273 0.00112
I27 -0.00337 -0.00180 -0.00191
I28 0.00030 -0.00015 0.00023
I29 0.00045 -0.00015 0.00057
I30 0.00383 -0.00162 0.00001
I31 0.02771 0.00270 0.00221
I32 0.00120 -0.00176 0.00056
W1 0.02224 -0.00701 -0.01801
W2 -0.00301 0.00316 0.00329
W3 -0.00409 0.00242 -0.00006
Bi1 0.00078 -0.00129 -0.00020
Bi2 -0.00167 0.00025 0.00154
Bi3 0.00042 0.00164 0.00117

I2 moved by -0.01500 -0.00003 -0.00004; energy -315741.971107
Sb1 -0.00087 -0.00085 -0.00133
I1 -0.00126 -0.00164 -0.00224
I2 0.08060 -0.02601 -0.02950
I3 0.00070 -0.00045 0.00020
I4 -0.00237 0.00068 0.00167
I5 -0.00018 0.00001 0.00074
I6 -0.00552 0.01491 -0.00127
I7 0.00030 0.00001 0.00051
I8 0.00024 -0.00001 0.00020
I9 -0.00103 0.00102 -0.00060
I10 0.00062 -0.00024 -0.00001
I11 0.00044 0.00001 -0.00002
I12 -0.00043 -0.00048 -0.00023
I13 -0.00259 -0.00155 -0.00165
I14 0.00016 -0.00063 0.00014
I15 -0.00039 -0.00028 0.00118
I16 0.00046 -0.00040 -0.00051
I17 0.00063 -0.00003 -0.00080
I18 -0.00053 0.00033 0.00090
I19 -0.00030 0.00005 0.00070
I20 -0.00073 0.00250 0.00003
I21 -0.00129 -0.00137 -0.00139
I22 -0.00953 0.00291 0.00417
I23 -0.00400 -0.00352 0.01087
I24 0.00262 0.00204 -0.00126
I25 -0.00512 0.00344 0.00146
I26 -0.00129 -0.00082 -0.00015
I27 0.00253 0.00113 0.00244
I28 -0.00140 -0.00112 -0.00243
I29 -0.00127 0.00086 0.00003
I30 -0.00331 0.00320 -0.00088
I31 -0.02822 -0.00190 -0.00138
I32 -0.00126 0.00220 -0.00198
W1 -0.02535 0.00839 0.01749
W2 0.00457 -0.00343 0.00173
W3 0.00581 -0.00214 0.00446
Bi1 0.00102 0.00175 -0.00220
Bi2 -0.00215 0.00012 0.00018
Bi3 -0.00031 0.00130 0.00072

I2 moved by 0.00743 0.01303 0.00003; energy -315741.971482
Sb1 0.00058 0.00041 -0.00070
I1 -0.00123 -0.00174 -0.00152
I2 -0.01663 -0.02559 0.00041
I3 0.00065 -0.00059 -0.00003
I4 -0.00042 -0.00049 0.00038
I5 -0.00062 0.00006 0.00062
I6 -0.00697 0.00843 -0.00024
I7 -0.00018 -0.00083 0.00052
I8 0.00024 0.00000 0.00024
I9 -0.00126 0.00016 -0.00050
I10 0.00041 -0.00060 -0.00032
I11 0.00041 0.00010 -0.00017
I12 -0.00042 -0.00107 0.00020
I13 0.00052 0.00334 0.00099
I14 -0.00007 -0.00037 -0.00003
I15 -0.00054 -0.00017 0.00087
I16 0.00051 -0.00058 -0.00072
I17 0.00082 -0.00003 -0.00075
I18 0.00024 0.00023 -0.00060
I19 -0.00002 -0.00006 0.00050
I20 0.00021 -0.00065 -0.00027
I21 -0.00001 0.00061 0.00000
I22 0.00198 0.00361 -0.00054
I23 0.00492 0.00128 -0.01020
I24 0.00295 0.00251 -0.00130
I25 0.00008 -0.00009 -0.00053
I26 -0.00045 -0.00146 0.00020
I27 -0.00344 0.00560 0.01073
I28 -0.00042 0.00014 -0.00038
I29 0.00116 0.00390 -0.00104
I30 0.00269 0.00096 -0.00088
I31 0.01512 -0.00085 0.00172
I32 0.00079 -0.00018 -0.00132
W1 0.00003 0.00285 0.00061
W2 -0.00089 -0.00167 0.00164
W3 0.00077 -0.00021 0.00131
Bi1 0.00033 0.00037 -0.00086
Bi2 -0.00186 0.00079 0.00103
Bi3 0.00002 0.00190 0.00092

I2 moved by -0.00743 -0.01303 -0.00003; energy -315741.971473
Sb1 0.00007 0.00040 -0.00036
I1 -0.00135 -0.00183 -0.00170
I2 0.01708 0.02618 -0.00126
I3 0.00046 -0.00023 -0.00029
I4 -0.00038 0.00010 0.00083
I5 -0.00023 -0.00003 0.00062
I6 0.00762 -0.00810 0.00067
I7 -0.00005 -0.00027 -0.00024
I8 0.00021 0.00001 0.00025
I9 -0.00016 0.00077 -0.00078
I10 0.00063 -0.00021 -0.00002
I11 0.00025 0.00044 -0.00017
I12 -0.00012 -0.00012 0.00049
I13 -0.00161 -0.00241 -0.00142
I14 -0.00024 -0.00021 -0.00014
I15 -0.00054 -0.00013 0.00099
I16 0.00055 -0.00046 -0.00070
I17 0.00072 -0.00002 -0.00064
I18 -0.00048 0.00034 0.00077
I19 -0.00048 0.00023 0.00064
I20 0.00017 0.00121 -0.00009
I21 -0.00050 -0.00173 -0.00106
I22 -0.00266 -0.00313 0.00058
I23 -0.00492 -0.00209 0.01081
I24 0.00301 0.00150 -0.00143
I25 0.00051 0.00027 0.00069
I26 -0.00094 -0.00213 0.00080
I27 0.00255 -0.00619 -0.01001
I28 -0.00065 -0.00140 -0.00181
I29 -0.00205 -0.00344 0.00171
I30 -0.00230 0.00069 -0.00004
I31 -0.01490 0.00185 -0.00084
I32 -0.00085 0.00064 -0.00012
W1 -0.00115 -0.00300 -0.00332
W2 0.00230 0.00138 0.00337
W3 0.00085 0.00050 0.00305
Bi1 0.00148 0.00000 -0.00151
Bi2 -0.00197 -0.00041 0.00070
Bi3 0.00009 0.00104 0.00096

I2 moved by 0.00238 0.00543 0.01378; energy -315741.971281
Sb1 -0.00032 -0.00143 -0.00130
I1 -0.00123 -0.00176 -0.00181
I2 0.02360 -0.02593 -0.05579
I3 0.00079 -0.00086 0.00016
I4 -0.00065 -0.00031 0.00115
I5 -0.00065 0.00010 0.00064
I6 -0.00361 0.00526 -0.00303
I7 0.00056 -0.00025 0.00161
I8 0.00036 0.00009 0.00033
I9 -0.00096 0.00030 -0.00075
I10 0.00053 -0.00042 -0.00016
I11 0.00050 -0.00019 0.00015
I12 0.00250 -0.00225 0.00426
I13 -0.00130 0.00137 -0.00021
I14 0.00032 -0.00078 0.00024
I15 -0.00036 -0.00026 0.00080
I16 0.00049 -0.00054 -0.00079
I17 0.00068 -0.00002 -0.00078
I18 -0.00048 0.00036 0.00078
I19 -0.00035 0.00012 0.00070
I20 -0.00078 0.00071 0.00014
I21 -0.00124 -0.00025 -0.00073
I22 -0.00444 0.00414 0.00575
I23 -0.00720 -0.00554 0.00998
I24 0.00259 0.00197 -0.00130
I25 0.00038 -0.00099 0.00482
I26 -0.00068 -0.00057 -0.00039
I27 -0.00285 0.01544 0.01970
I28 -0.00171 -0.00035 -0.00157
I29 -0.00063 0.00217 -0.00067
I30 0.00062 0.00275 -0.00136
I31 0.00427 -0.00015 -0.00195
I32 -0.00041 0.00106 -0.00160
W1 -0.01528 0.00762 0.01675
W2 0.00497 -0.00410 0.00251
W3 0.00338 -0.00037 0.00407
Bi1 0.00152 0.00112 -0.00124
Bi2 -0.00259 0.00069 0.00010
Bi3 -0.00036 0.00202 0.00078

I2 moved by -0.00238 -0.00543 -0.01378; energy -315741.971294
Sb1 0.00094 0.00221 0.00021
I1 -0.00134 -0.00181 -0.00142
I2 -0.02170 0.02561 0.05402
I3 0.00032 0.00004 -0.00048
I4 -0.00014 -0.00010 0.00006
I5 -0.00021 -0.00007 0.00060
I6 0.00433 -0.00498 0.00343
I7 -0.00077 -0.00085 -0.00129
I8 0.00009 -0.00009 0.00016
I9 -0.00048 0.00062 -0.00053
I10 0.00050 -0.00038 -0.00017
I11 0.00015 0.00073 -0.00049
I12 -0.00311 0.00112 -0.00368
I13 0.00009 -0.00062 -0.00027
I14 -0.00063 0.00022 -0.00042
I15 -0.00071 -0.00004 0.00107
I16 0.00056 -0.00049 -0.00064
I17 0.00086 -0.00003 -0.00060
I18 0.00024 0.00021 -0.00060
I19 -0.00016 0.00004 0.00045
I20 0.00113 -0.00014 -0.00049
I21 0.00072 -0.00084 -0.00030
I22 0.00378 -0.00360 -0.00554
I23 0.00707 0.00458 -0.00936
I24 0.00335 0.00203 -0.00143
I25 0.00013 0.00115 -0.00450
I26 -0.00073 -0.00298 0.00135
I27 0.00197 -0.01553 -0.01851
I28 0.00062 -0.00092 -0.00060
I29 -0.00020 -0.00154 0.00132
I30 -0.00027 -0.00108 0.00046
I31 -0.00385 0.00110 0.00290
I32 0.00033 -0.00056 0.00016
W1 0.01263 -0.00736 -0.01909
W2 -0.00339 0.00373 0.00231
W3 -0.00163 0.00077 0.00033
Bi1 0.00028 -0.00076 -0.00113
Bi2 -0.00124 -0.00030 0.00162
Bi3 0.00047 0.00091 0.00110

I3 moved by 0.01500 0.00003 0.00004; energy -315741.971436
Sb1 0.00134 0.00149 -0.00206
I1 0.00660 0.00015 0.00058
I2 0.00009 0.00040 -0.00020
I3 -0.03696 0.01060 -0.00845
I4 -0.00017 0.00027 0.00007
I5 0.00834 -0.00192 -0.00528
I6 0.00032 -0.00003 0.00027
I7 0.00329 0.00075 -0.00006
I8 0.00085 -0.00120 0.00043
I9 -0.00159 0.00094 -0.00016
I10 -0.00095 0.00018 0.00001
I11 0.00018 0.00027 -0.00018
I12 -0.00020 -0.00209 0.00068
I13 -0.00076 0.00040 -0.00023
I14 0.00111 -0.00190 0.00049
I15 0.00441 0.00048 0.00370
I16 -0.00017 0.00020 -0.00114
I17 0.00093 -0.00004 -0.00078
I18 0.00061 0.00027 -0.00030
I19 0.00333 -0.00581 0.00350
I20 0.00028 0.00010 -0.00011
I21 0.00001 -0.00043 -0.00037
I22 -0.00043 0.00032 0.00000
I23 -0.00002 -0.00035 0.00018
I24 0.00305 0.00203 -0.00187
I25 0.00048 0.00026 -0.00032
I26 0.00020 -0.00099 -0.00147
I27 0.00066 0.00116 0.00417
I28 -0.00064 -0.00050 -0.00119
I29 -0.00047 0.00017 0.00017
I30 0.00033 0.00182 -0.00120
I31 0.00005 0.00066 0.00081
I32 0.00007 0.00029 -0.00098
W1 -0.00012 -0.00026 -0.00210
W2 0.00009 -0.00162 0.00330
W3 0.00194 -0.00180 0.00267
Bi1 -0.00216 0.00241 -0.00012
Bi2 -0.00140 -0.00044 0.00111
Bi3 0.00749 -0.00622 0.00641

I3 moved by -0.01500 -0.00003 -0.00004; energy -315741.971418
Sb1 -0.00097 -0.00063 0.00120
I1 -0.00885 -0.00362 -0.00382
I2 0.00039 0.00001 -0.00061
I3 0.03818 -0.01130 0.00754
I4 -0.00062 -0.00068 0.00115
I5 -0.00937 0.00199 0.00666
I6 0.00038 0.00036 0.00018
I7 -0.00365 -0.00188 0.00038
I8 -0.00044 0.00124 0.00007
I9 0.00014 -0.00002 -0.00108
I10 0.00199 -0.00099 -0.00035
I11 0.00047 0.00027 -0.00016
I12 -0.00031 0.00089 0.00002
I13 -0.00044 0.00034 -0.00022
I14 -0.00139 0.00127 -0.00062
I15 -0.00538 -0.00080 -0.00172
I16 0.00124 -0.00121 -0.00030
I17 0.00061 0.00000 -0.00061
I18 -0.00085 0.00029 0.00048
I19 -0.00388 0.00605 -0.00239
I20 0.00008 0.00046 -0.00024
I21 -0.00053 -0.00068 -0.00070
I22 -0.00037 0.00020 0.00016
I23 0.00004 -0.00048 0.00034
I24 0.00291 0.00198 -0.00084
I25 0.00005 -0.00008 0.00054
I26 -0.00158 -0.00256 0.00238
I27 -0.00148 -0.00175 -0.00357
I28 -0.00045 -0.00076 -0.00100
I29 -0.00037 0.00049 0.00047
I30 0.00005 -0.00016 0.00030
I31 0.00029 0.00026 0.00010
I32 -0.00014 0.00019 -0.00047
W1 -0.00115 0.00017 -0.00061
W2 0.00141 0.00131 0.00165
W3 -0.00020 0.00215 0.00170
Bi1 0.00401 -0.00202 -0.00229
Bi2 -0.00244 0.00084 0.00062
Bi3 -0.00737 0.00886 -0.00434

I3 moved by 0.00743 0.01303 0.00003; energy -315741.971452
Sb1 0.00581 0.00097 -0.00597
I1 0.00508 -0.00058 -0.00139
I2 0.00020 0.00011 -0.00065
I3 -0.00877 -0.03437 0.01904
I4 -0.00006 0.00010 0.00018
I5 -0.00020 0.00006 0.00055
I6 0.00044 0.00023 0.00014
I7 0.00257 -0.00032 -0.00008
I8 -0.00047 0.00073 0.00111
I9 0.00045 0.00148 -0.00407
I10 0.00177 -0.00034 -0.00124
I11 0.00037 0.00027 -0.00045
I12 -0.00099 0.00067 0.00100
I13 -0.00065 0.00038 -0.00003
I14 -0.00150 0.00025 0.00113
I15 0.00095 -0.00183 0.00276
I16 0.00174 0.00411 -0.00138
I17 0.00100 0.00011 -0.00074
I18 -0.00034 0.00066 0.00047
I19 -0.00312 0.00513 -0.00203
I20 0.00033 0.00021 -0.00003
I21 -0.00012 -0.00043 -0.00040
I22 -0.00040 0.00025 0.00001
I23 -0.00005 -0.00044 0.00032
I24 0.00302 0.00194 -0.00120
I25 0.00028 0.00009 0.00011
I26 -0.00104 -0.00104 0.00036
I27 0.00067 0.00061 0.00421
I28 -0.00035 -0.00057 -0.00102
I29 0.00030 0.00072 -0.00050
I30 0.00018 0.00089 -0.00048
I31 0.00017 0.00037 0.00060
I32 0.00000 0.00027 -0.00062
W1 0.00005 0.00044 -0.00084
W2 0.00038 -0.00049 0.00221
W3 -0.00127 -0.00048 0.00480
Bi1 0.00299 -0.00152 -0.00269
Bi2 -0.00305 0.00030 0.00131
Bi3 -0.00636 0.02109 -0.01451

I3 moved by -0.00743 -0.01303 -0.00003; energy -315741.971454
Sb1 -0.00519 -0.00010 0.00491
I1 -0.00747 -0.00298 -0.00185
I2 0.00027 0.00032 -0.00015
I3 0.00940 0.03384 -0.01974
I4 -0.00074 -0.00050 0.00103
I5 -0.00061 -0.00004 0.00066
I6 0.00026 0.00011 0.00030
I7 -0.00286 -0.00077 0.00038
I8 0.00090 -0.00071 -0.00060
I9 -0.00186 -0.00055 0.00272
I10 -0.00074 -0.00047 0.00093
I11 0.00028 0.00027 0.00011
I12 0.00046 -0.00187 -0.00027
I13 -0.00055 0.00035 -0.00043
I14 0.00119 -0.00082 -0.00130
I15 -0.00202 0.00152 -0.00088
I16 -0.00071 -0.00532 -0.00003
I17 0.00053 -0.00015 -0.00065
I18 0.00010 -0.00006 -0.00028
I19 0.00260 -0.00496 0.00317
I20 0.00004 0.00035 -0.00032
I21 -0.00039 -0.00068 -0.00066
I22 -0.00038 0.00027 0.00014
I23 0.00007 -0.00040 0.00019
I24 0.00293 0.00207 -0.00152
I25 0.00026 0.00009 0.00010
I26 -0.00037 -0.00251 0.00062
I27 -0.00150 -0.00115 -0.00362
I28 -0.00074 -0.00070 -0.00117
I29 -0.00111 -0.00004 0.00112
I30 0.00019 0.00080 -0.00044
I31 0.00016 0.00057 0.00032
I32 -0.00007 0.00022 -0.00083
W1 -0.00133 -0.00055 -0.00189
W2 0.00111 0.00015 0.00276
W3 0.00296 0.00086 -0.00037
Bi1 -0.00117 0.00191 0.00030
Bi2 -0.00077 0.00008 0.00041
Bi3 0.00688 -0.01845 0.01682

I3 moved by 0.00238 0.00543 0.01378; energy -315741.971462
Sb1 -0.00250 0.00034 0.00517
I1 -0.00046 -0.00215 -0.00062
I2 -0.00010 0.00048 -0.00026
I3 -0.00866 0.00979 -0.03789
I4 -0.00105 -0.00073 0.00153
I5 -0.00488 0.00088 0.00386
I6 0.00056 -0.00027 0.00056
I7 0.00105 -0.00076 -0.00074
I8 0.00078 0.00011 -0.00058
I9 -0.00186 -0.00023 0.00159
I10 -0.00037 -0.00100 0.00070
I11 0.00033 0.00036 -0.00029
I12 -0.00069 0.00003 0.00134
I13 -0.00056 0.00044 -0.00049
I14 0.00099 -0.00013 -0.00193
I15 0.00433 -0.00077 0.00398
I16 0.00090 0.00161 -0.00184
I17 0.00102 -0.00006 -0.00093
I18 0.00019 0.00026 -0.00033
I19 0.00150 -0.00300 0.00232
I20 -0.00011 0.00043 -0.00034
I21 -0.00050 -0.00063 -0.00076
I22 -0.00034 0.00029 0.00018
I23 -0.00002 -0.00058 0.00033
I24 0.00304 0.00213 -0.00195
I25 0.00009 -0.00003 0.00041
I26 -0.00151 -0.00301 0.00248
I27 0.00320 0.00291 0.00880
I28 -0.00053 -0.00068 -0.00112
I29 -0.00118 0.00010 0.00115
I30 0.00017 0.00019 -0.00006
I31 0.00036 0.00079 0.00166
I32 -0.00005 0.00017 -0.00058
W1 -0.00076 -0.00041 -0.00472
W2 0.00146 0.00066 0.00160
W3 0.00299 0.00207 -0.00096
Bi1 -0.00051 0.00047 0.00038
Bi2 -0.00225 0.00064 0.00189
Bi3 0.00592 -0.01073 0.01643

I3 moved by -0.00238 -0.00543 -0.01378; energy -315741.971467
Sb1 0.00292 0.00048 -0.00616
I1 -0.00213 -0.00144 -0.00265
I2 0.00058 -0.00006 -0.00054
I3 0.00992 -0.01026 0.03775
I4 0.00027 0.00033 -0.00033
I5 0.00403 -0.00085 -0.00262
I6 0.00013 0.00062 -0.00012
I7 -0.00125 -0.00034 0.00103
I8 -0.00033 -0.00010 0.00108
I9 0.00046 0.00116 -0.00289
I10 0.00139 0.00017 -0.00102
I11 0.00032 0.00018 -0.00006
I12 0.00014 -0.00118 -0.00058
I13 -0.00064 0.00029 0.00003
I14 -0.00129 -0.00045 0.00176
I15 -0.00530 0.00041 -0.00202
I16 0.00015 -0.00265 0.00042
I17 0.00052 0.00001 -0.00047
I18 -0.00044 0.00031 0.00052
I19 -0.00204 0.00323 -0.00121
I20 0.00049 0.00014 -0.00001
I21 -0.00002 -0.00048 -0.00030
I22 -0.00046 0.00024 -0.00003
I23 0.00004 -0.00026 0.00018
I24 0.00290 0.00187 -0.00077
I25 0.00045 0.00022 -0.00020
I26 0.00015 -0.00051 -0.00159
I27 -0.00416 -0.00358 -0.00849
I28 -0.00056 -0.00059 -0.00108
I29 0.00037 0.00057 -0.00053
I30 0.00020 0.00149 -0.00085
I31 -0.00003 0.00013 -0.00079
I32 -0.00002 0.00032 -0.00087
W1 -0.00053 0.00031 0.00208
W2 0.00003 -0.00099 0.00338
W3 -0.00129 -0.00173 0.00539
Bi1 0.00234 -0.00008 -0.00277
Bi2 -0.00158 -0.00026 -0.00015
Bi3 -0.00570 0.01334 -0.01455

I4 moved by 0.01500 0.00003 0.00004; energy -315741.970956
Sb1 0.00004 0.00124 0.00006
I1 -0.00158 -0.00110 -0.00200
I2 0.00220 -0.00094 -0.00057
I3 0.00078 -0.00014 -0.00101
I4 -0.09952 0.03541 0.04268
I5 -0.00005 -0.00002 0.00045
I6 0.00524 -0.00252 0.00045
I7 -0.00058 -0.00085 -0.00066
I8 0.00031 -0.00012 0.00030
I9 0.00692 -0.00488 -0.00786
I10 0.00052 -0.00029 -0.00024
I11 -0.00025 0.00058 0.00011
I12 -0.00060 -0.00067 0.00001
I13 0.01902 -0.00078 0.00011
I14 -0.00028 -0.00011 -0.00027
I15 -0.00068 -0.00055 0.00134
I16 0.00054 -0.00058 -0.00060
I17 0.00091 0.00003 -0.00071
I18 0.00020 0.00021 -0.00018
I19 0.00048 0.00025 -0.00142
I20 0.00123 -0.00081 -0.00046
I21 0.00155 0.00079 0.00005
I22 0.00713 -0.00341 0.00129
I23 0.00076 -0.00413 0.00095
I24 0.00158 0.00051 -0.00202
I25 0.00119 -0.00073 -0.00002
I26 0.00619 0.00393 -0.01453
I27 0.00029 -0.00002 0.00087
I28 0.00032 -0.00033 -0.00016
I29 0.00238 -0.01673 0.00030
I30 0.00144 -0.00023 0.00107
I31 0.00099 0.00157 0.00120
I32 0.00018 -0.00039 0.00033
W1 -0.00672 0.00544 -0.00138
W2 -0.00472 0.00309 -0.00127
W3 0.05379 -0.01328 -0.01806
Bi1 -0.00006 0.00026 -0.00084
Bi2 -0.00195 -0.00015 0.00092
Bi3 0.00082 0.00047 0.00176

I4 moved by -0.01500 -0.00003 -0.00004; energy -315741.970951
Sb1 0.00059 -0.00043 -0.00113
I1 -0.00101 -0.00249 -0.00122
I2 -0.00171 0.00134 -0.00024
I3 0.00033 -0.00068 0.00071
I4 0.10228 -0.03770 -0.04414
I5 -0.00080 0.00005 0.00078
I6 -0.00438 0.00275 0.00000
I7 0.00036 -0.00026 0.00095
I8 0.00014 0.00012 0.00020
I9 -0.00848 0.00585 0.00663
I10 0.00051 -0.00052 -0.00010
I11 0.00091 -0.00005 -0.00046
I12 0.00007 -0.00053 0.00069
I13 -0.02084 0.00154 -0.00061
I14 -0.00002 -0.00047 0.00010
I15 -0.00039 0.00025 0.00052
I16 0.00051 -0.00045 -0.00082
I17 0.00062 -0.00008 -0.00068
I18 -0.00045 0.00036 0.00037
I19 -0.00101 -0.00007 0.00257
I20 -0.00087 0.00138 0.00011
I21 -0.00202 -0.00182 -0.00113
I22 -0.00791 0.00395 -0.00121
I23 -0.00073 0.00328 -0.00041
I24 0.00439 0.00347 -0.00078
I25 -0.00063 0.00091 0.00020
I26 -0.00765 -0.00758 0.01573
I27 -0.00113 -0.00054 -0.00023
I28 -0.00141 -0.00094 -0.00206
I29 -0.00314 0.01751 0.00032
I30 -0.00105 0.00204 -0.00203
I31 -0.00065 -0.00063 -0.00029
I32 -0.00024 0.00090 -0.00176
W1 0.00555 -0.00554 -0.00128
W2 0.00618 -0.00358 0.00635
W3 -0.05523 0.01552 0.02498
Bi1 0.00190 0.00013 -0.00155
Bi2 -0.00188 0.00055 0.00079
Bi3 -0.00072 0.00247 0.00012

I4 moved by 0.00743 0.01303 0.00003; energy -315741.971477
Sb1 -0.00057 0.00054 -0.00014
I1 -0.00122 -0.00073 -0.00223
I2 0.00045 -0.00022 -0.00051
I3 0.00108 -0.00021 -0.00119
I4 -0.01857 -0.02456 0.01289
I5 -0.00006 -0.00011 0.00030
I6 0.00281 0.00008 -0.00070
I7 0.00001 -0.00050 0.00030
I8 0.00029 -0.00001 0.00025
I9 0.00277 0.00198 -0.00314
I10 0.00071 -0.00038 0.00001
I11 0.00000 0.00044 -0.00032
I12 -0.00035 -0.00040 0.00014
I13 0.00923 -0.00171 0.00036
I14 -0.00024 -0.00032 0.00006
I15 -0.00087 -0.00074 0.00136
I16 0.00058 -0.00055 -0.00067
I17 0.00075 -0.00002 -0.00069
I18 -0.00041 0.00037 0.00028
I19 -0.00051 -0.00035 -0.00001
I20 0.00072 -0.00029 -0.00033
I21 0.00172 0.00225 -0.00057
I22 -0.00111 -0.00002 -0.00121
I23 0.00071 0.00021 -0.00073
I24 0.00202 0.00310 0.00379
I25 0.00008 -0.00031 0.00029
I26 0.00822 0.00193 -0.01390
I27 -0.00021 0.00036 0.00065
I28 -0.00049 0.00007 -0.00102
I29 -0.01143 0.01624 0.00123
I30 0.00275 0.00315 0.00009
I31 0.00091 0.00143 0.00108
I32 0.00014 0.00055 -0.00021
W1 -0.00300 -0.00237 -0.00073
W2 -0.00188 -0.00067 0.00110
W3 0.00481 0.00051 0.00321
Bi1 0.00174 -0.00031 -0.00128
Bi2 -0.00195 0.00005 0.00090
Bi3 0.00037 0.00152 0.00127

I4 moved by -0.00743 -0.01303 -0.00003; energy -315741.971489
Sb1 0.00120 0.00024 -0.00094
I1 -0.00136 -0.00283 -0.00100
I2 0.00003 0.00063 -0.00030
I3 0.00003 -0.00060 0.00086
I4 0.01767 0.02410 -0.01151
I5 -0.00079 0.00014 0.00093
I6 -0.00212 0.00023 0.00112
I7 -0.00022 -0.00059 0.00000
I8 0.00016 0.00001 0.00024
I9 -0.00412 -0.00114 0.00178
I10 0.00033 -0.00042 -0.00035
I11 0.00064 0.00010 -0.00001
I12 -0.00017 -0.00080 0.00057
I13 -0.01051 0.00252 -0.00085
I14 -0.00007 -0.00026 -0.00024
I15 -0.00021 0.00043 0.00050
I16 0.00048 -0.00048 -0.00075
I17 0.00078 -0.00003 -0.00070
I18 0.00018 0.00019 -0.00011
I19 0.00001 0.00052 0.00116
I20 -0.00037 0.00086 -0.00001
I21 -0.00214 -0.00321 -0.00053
I22 0.00037 0.00054 0.00130
I23 -0.00068 -0.00109 0.00123
I24 0.00391 0.00087 -0.00651
I25 0.00047 0.00050 -0.00009
I26 -0.00969 -0.00548 0.01506
I27 -0.00061 -0.00093 0.00000
I28 -0.00058 -0.00133 -0.00117
I29 0.01043 -0.01544 -0.00060
I30 -0.00246 -0.00156 -0.00104
I31 -0.00055 -0.00052 -0.00017
I32 -0.00022 -0.00007 -0.00123
W1 0.00164 0.00233 -0.00195
W2 0.00336 0.00027 0.00388
W3 -0.00274 -0.00016 0.00105
Bi1 0.00006 0.00071 -0.00109
Bi2 -0.00188 0.00034 0.00082
Bi3 -0.00026 0.00139 0.00062

I4 moved by 0.00238 0.00543 0.01378; energy -315741.971335
Sb1 0.00083 0.00041 -0.00053
I1 -0.00119 -0.00029 -0.00175
I2 -0.00075 0.00041 0.00015
I3 0.00026 -0.00051 0.00054
I4 0.03741 -0.02194 -0.05259
I5 -0.00057 -0.00012 0.00058
I6 0.00013 0.00139 -0.00069
I7 -0.00041 -0.00065 -0.00020
I8 0.00019 0.00009 0.00022
I9 -0.00200 0.00385 0.00300
I10 0.00049 -0.00012 -0.00028
I11 -0.00027 0.00046 -0.00149
I12 -0.00022 -0.00076 0.00028
I13 0.00400 -0.00115 -0.00229
I14 -0.00010 -0.00048 0.00002
I15 -0.00087 -0.00084 0.00119
I16 0.00042 -0.00059 -0.00081
I17 0.00067 -0.00004 -0.00068
I18 -0.00080 0.00049 0.00068
I19 -0.00308 -0.00038 0.00683
I20 -0.00032 0.00055 -0.00017
I21 -0.00018 0.00031 -0.00094
I22 0.00126 -0.00161 0.00719
I23 -0.00041 0.00054 -0.00029
I24 0.00218 0.00692 0.00964
I25 0.00018 0.00004 0.00011
I26 -0.00950 -0.00741 0.01077
I27 -0.00140 -0.00006 0.00014
I28 -0.00107 -0.00100 -0.00164
I29 -0.00539 0.00968 -0.00248
I30 0.00135 0.00338 -0.00111
I31 -0.00073 0.00120 0.00059
I32 0.00018 0.00080 -0.00067
W1 0.00363 -0.00338 -0.00190
W2 0.00147 -0.00194 0.00384
W3 -0.02578 0.01095 0.02399
Bi1 0.00216 0.00003 -0.00144
Bi2 -0.00156 -0.00070 0.00122
Bi3 -0.00021 0.00247 0.00096

I4 moved by -0.00238 -0.00543 -0.01378; energy -315741.971324
Sb1 -0.00020 0.00038 -0.00054
I1 -0.00139 -0.00328 -0.00145
I2 0.00121 0.00001 -0.00094
I3 0.00084 -0.00031 -0.00085
I4 -0.03704 0.02134 0.05329
I5 -0.00028 0.00015 0.00067
I6 0.00054 -0.00106 0.00114
I7 0.00020 -0.00044 0.00050
I8 0.00026 -0.00009 0.00027
I9 0.00063 -0.00292 -0.00430
I10 0.00055 -0.00068 -0.00006
I11 0.00091 0.00008 0.00115
I12 -0.00030 -0.00045 0.00044
I13 -0.00513 0.00188 0.00184
I14 -0.00020 -0.00010 -0.00020
I15 -0.00020 0.00054 0.00067
I16 0.00064 -0.00045 -0.00062
I17 0.00087 -0.00001 -0.00071
I18 0.00059 0.00007 -0.00051
I19 0.00268 0.00057 -0.00591
I20 0.00067 0.00001 -0.00018
I21 -0.00037 -0.00145 -0.00014
I22 -0.00199 0.00203 -0.00687
I23 0.00044 -0.00139 0.00082
I24 0.00375 -0.00277 -0.01212
I25 0.00036 0.00015 0.00010
I26 0.00796 0.00375 -0.00973
I27 0.00053 -0.00051 0.00052
I28 -0.00002 -0.00028 -0.00054
I29 0.00455 -0.00904 0.00305
I30 -0.00101 -0.00177 0.00022
I31 0.00107 -0.00026 0.00034
I32 -0.00027 -0.00034 -0.00077
W1 -0.00486 0.00329 -0.00091
W2 0.00007 0.00168 0.00111
W3 0.02629 -0.01027 -0.01926
Bi1 -0.00039 0.00039 -0.00093
Bi2 -0.00228 0.00108 0.00050
Bi3 0.00032 0.00044 0.00093

I5 moved by 0.01500 0.00003 0.00004; energy -315741.971161
Sb1 0.05621 -0.01104 -0.03420
I1 -0.00079 -0.00153 -0.00125
I2 0.00000 0.00012 -0.00056
I3 0.00942 -0.00521 -0.00465
I4 -0.00003 0.00001 0.00031
I5 -0.07312 0.01204 0.04203
I6 0.00037 0.00021 0.00004
I7 -0.00305 -0.00344 -0.00148
I8 -0.00003 0.00415 -0.00305
I9 -0.00043 0.00005 -0.00048
I10 0.00178 -0.00227 0.00037
I11 0.00100 -0.00099 0.00032
I12 0.00299 0.00138 0.00065
I13 -0.00051 0.00033 -0.00031
I14 0.00030 -0.00053 -0.00024
I15 0.00336 0.00236 0.00213
I16 0.00088 -0.00023 -0.00036
I17 0.00138 0.00044 -0.00001
I18 -0.00005 0.00021 0.00011
I19 0.00004 -0.00053 0.00131
I20 0.00130 -0.00075 -0.00035
I21 -0.00026 -0.00067 -0.00028
I22 -0.00019 0.00020 -0.00010
I23 -0.00006 -0.00034 0.00017
I24 0.00315 0.00214 -0.00137
I25 0.00105 0.00073 -0.00175
I26 -0.00075 -0.00108 0.00031
I27 -0.00038 -0.00029 0.00034
I28 -0.00076 -0.00095 -0.00125
I29 -0.00016 0.00027 -0.00009
I30 0.00122 0.00297 -0.00330
I31 0.00145 0.00054 0.00229
I32 0.00057 0.00065 -0.00192
W1 -0.00011 0.00053 0.00035
W2 -0.00177 -0.00291 0.00752
W3 -0.00016 -0.00039 0.00357
Bi1 0.00057 -0.00161 -0.00214
Bi2 -0.00165 0.00151 0.00008
Bi3 -0.00278 0.00390 -0.00277

I5 moved by -0.01500 -0.00003 -0.00004; energy -315741.971186
Sb1 -0.05308 0.01110 0.03082
I1 -0.00180 -0.00205 -0.00201
I2 0.00047 0.00030 -0.00023
I3 -0.00829 0.00440 0.00430
I4 -0.00077 -0.00041 0.00092
I5 0.06981 -0.01131 -0.03844
I6 0.00032 0.00011 0.00041
I7 0.00280 0.00236 0.00178
I8 0.00047 -0.00413 0.00352
I9 -0.00101 0.00088 -0.00078
I10 -0.00071 0.00143 -0.00072
I11 -0.00037 0.00157 -0.00067
I12 -0.00337 -0.00255 0.00004
I13 -0.00068 0.00041 -0.00016
I14 -0.00060 -0.00005 0.00007
I15 -0.00458 -0.00276 -0.00030
I16 0.00015 -0.00082 -0.00108
I17 0.00015 -0.00048 -0.00138
I18 -0.00019 0.00036 0.00007
I19 -0.00054 0.00067 -0.00016
I20 -0.00091 0.00132 -0.00005
I21 -0.00026 -0.00044 -0.00079
I22 -0.00060 0.00032 0.00026
I23 0.00007 -0.00049 0.00034
I24 0.00280 0.00187 -0.00134
I25 -0.00053 -0.00056 0.00200
I26 -0.00066 -0.00247 0.00066
I27 -0.00047 -0.00029 0.00029
I28 -0.00033 -0.00032 -0.00094
I29 -0.00067 0.00039 0.00073
I30 -0.00085 -0.00135 0.00245
I31 -0.00114 0.00038 -0.00135
I32 -0.00065 -0.00017 0.00048
W1 -0.00108 -0.00058 -0.00305
W2 0.00324 0.00268 -0.00260
W3 0.00189 0.00076 0.00081
Bi1 0.00126 0.00202 -0.00025
Bi2 -0.00217 -0.00115 0.00165
Bi3 0.00289 -0.00093 0.00467

I5 moved by 0.00743 0.01303 0.00003; energy -315741.971565
Sb1 0.01711 0.00345 -0.00989
I1 -0.00121 -0.00173 -0.00129
I2 0.00012 0.00021 -0.00042
I3 0.00320 -0.00175 -0.00164
I4 -0.00025 -0.00021 0.00038
I5 -0.02558 -0.00721 0.01188
I6 0.00038 0.00025 0.00015
I7 -0.00313 -0.00033 0.00231
I8 0.00249 0.00115 -0.00275
I9 -0.00061 0.00031 -0.00059
I10 -0.00012 -0.00097 0.00094
I11 0.00029 0.00013 0.00003
I12 0.00248 0.00017 -0.00028
I13 -0.00053 0.00032 -0.00025
I14 -0.00028 -0.00026 -0.00015
I15 0.00245 0.00112 0.00154
I16 0.00061 -0.00044 -0.00057
I17 0.00139 0.00089 -0.00010
I18 0.00004 0.00033 0.00011
I19 0.00003 0.00127 0.00057
I20 0.00102 0.00086 -0.00221
I21 -0.00033 -0.00055 -0.00033
I22 -0.00048 0.00031 -0.00001
I23 0.00007 -0.00049 0.00035
I24 0.00304 0.00209 -0.00150
I25 0.00045 0.00041 -0.00054
I26 -0.00072 -0.00154 0.00041
I27 -0.00017 -0.00026 0.00044
I28 -0.00062 -0.00079 -0.00109
I29 -0.00035 0.00031 0.00022
I30 0.00016 0.00163 -0.00097
I31 0.00133 0.00060 0.00210
I32 0.00034 0.00066 -0.00139
W1 -0.00078 -0.00014 -0.00139
W2 -0.00065 -0.00096 0.00439
W3 0.00052 0.00009 0.00264
Bi1 0.00028 -0.00116 -0.00146
Bi2 -0.00187 0.00024 0.00058
Bi3 -0.00012 0.00200 -0.00020

I5 moved by -0.00743 -0.01303 -0.00003; energy -315741.971571
Sb1 -0.01653 -0.00280 0.00881
I1 -0.00137 -0.00185 -0.00195
I2 0.00034 0.00021 -0.00038
I3 -0.00216 0.00097 0.00136
I4 -0.00055 -0.00020 0.00084
I5 0.02480 0.00736 -0.01063
I6 0.00032 0.00008 0.00030
I7 0.00292 -0.00075 -0.00204
I8 -0.00202 -0.00117 0.00319
I9 -0.00084 0.00063 -0.00068
I10 0.00116 0.00017 -0.00128
I11 0.00037 0.00041 -0.00037
I12 -0.00291 -0.00136 0.00098
I13 -0.00067 0.00041 -0.00021
I14 -0.00003 -0.00032 -0.00002
I15 -0.00362 -0.00145 0.00031
I16 0.00044 -0.00060 -0.00086
I17 0.00012 -0.00098 -0.00131
I18 -0.00028 0.00024 0.00007
I19 -0.00053 -0.00104 0.00057
I20 -0.00066 -0.00030 0.00190
I21 -0.00019 -0.00056 -0.00074
I22 -0.00031 0.00021 0.00017
I23 -0.00005 -0.00035 0.00017
I24 0.00290 0.00192 -0.00122
I25 0.00008 -0.00024 0.00078
I26 -0.00068 -0.00201 0.00055
I27 -0.00068 -0.00032 0.00021
I28 -0.00046 -0.00048 -0.00110
I29 -0.00049 0.00036 0.00043
I30 0.00021 0.00001 0.00008
I31 -0.00100 0.00031 -0.00117
I32 -0.00043 -0.00018 -0.00005
W1 -0.00046 0.00006 -0.00135
W2 0.00218 0.00069 0.00052
W3 0.00123 0.00029 0.00173
Bi1 0.00156 0.00157 -0.00090
Bi2 -0.00196 0.00013 0.00116
Bi3 0.00024 0.00092 0.00212

I5 moved by 0.00238 0.00543 0.01378; energy -315741.971440
Sb1 -0.02427 0.00851 0.02349
I1 -0.00138 -0.00193 -0.00098
I2 0.00008 0.00028 -0.00039
I3 -0.00426 0.00233 0.00242
I4 -0.00050 -0.00046 0.00061
I5 0.02892 -0.01262 -0.03949
I6 0.00036 0.00027 0.00030
I7 -0.00238 0.00392 0.00531
I8 -0.00180 -0.00267 0.00334
I9 -0.00090 0.00068 -0.00069
I10 0.00028 0.00094 -0.00126
I11 0.00011 0.00118 -0.00078
I12 0.00045 -0.00158 -0.00110
I13 -0.00075 0.00035 -0.00025
I14 -0.00034 -0.00017 -0.00023
I15 0.00080 -0.00022 0.00087
I16 0.00031 -0.00052 -0.00088
I17 0.00063 0.00002 -0.00089
I18 -0.00010 0.00033 -0.00005
I19 -0.00029 0.00119 -0.00003
I20 -0.00128 0.00051 0.00136
I21 -0.00009 -0.00036 -0.00055
I22 -0.00083 0.00050 0.00007
I23 0.00022 -0.00084 0.00075
I24 0.00288 0.00203 -0.00170
I25 -0.00009 -0.00017 0.00103
I26 -0.00067 -0.00219 0.00063
I27 0.00027 -0.00025 0.00097
I28 -0.00039 -0.00045 -0.00121
I29 -0.00054 0.00029 0.00059
I30 -0.00110 0.00042 0.00162
I31 0.00347 0.00143 0.00487
I32 -0.00057 -0.00010 0.00023
W1 -0.00192 -0.00054 -0.00423
W2 0.00287 -0.00019 -0.00025
W3 0.00150 0.00082 0.00139
Bi1 0.00115 0.00085 -0.00010
Bi2 -0.00174 -0.00140 0.00198
Bi3 0.00188 -0.00018 0.00321

I5 moved by -0.00238 -0.00543 -0.01378; energy -315741.971424
Sb1 0.02595 -0.00783 -0.02500
I1 -0.00122 -0.00163 -0.00230
I2 0.00038 0.00014 -0.00042
I3 0.00534 -0.00312 -0.00272
I4 -0.00029 0.00005 0.00062
I5 -0.03096 0.01282 0.04113
I6 0.00034 0.00006 0.00014
I7 0.00226 -0.00513 -0.00517
I8 0.00230 0.00270 -0.00288
I9 -0.00054 0.00026 -0.00058
I10 0.00075 -0.00174 0.00092
I11 0.00055 -0.00063 0.00043
I12 -0.00098 0.00038 0.00181
I13 -0.00045 0.00038 -0.00021
I14 0.00003 -0.00041 0.00005
I15 -0.00189 -0.00007 0.00102
I16 0.00075 -0.00051 -0.00054
I17 0.00090 -0.00007 -0.00050
I18 -0.00014 0.00024 0.00024
I19 -0.00022 -0.00101 0.00117
I20 0.00163 0.00007 -0.00170
I21 -0.00043 -0.00075 -0.00052
I22 0.00004 0.00002 0.00008
I23 -0.00019 0.00000 -0.00022
I24 0.00307 0.00198 -0.00102
I25 0.00062 0.00035 -0.00080
I26 -0.00074 -0.00136 0.00033
I27 -0.00110 -0.00034 -0.00030
I28 -0.00069 -0.00082 -0.00099
I29 -0.00029 0.00037 0.00006
I30 0.00144 0.00124 -0.00247
I31 -0.00303 -0.00049 -0.00380
I32 0.00049 0.00059 -0.00167
W1 0.00064 0.00048 0.00145
W2 -0.00135 -0.00013 0.00521
W3 0.00024 -0.00044 0.00299
Bi1 0.00066 -0.00045 -0.00228
Bi2 -0.00209 0.00177 -0.00026
Bi3 -0.00177 0.00306 -0.00131

I6 moved by 0.01500 0.00003 0.00004; energy -315741.971476
Sb1 0.00067 0.00065 -0.00061
I1 -0.00126 -0.00171 -0.00158
I2 0.00612 -0.01159 -0.00112
I3 0.00053 -0.00029 0.00003
I4 0.00428 -0.00010 -0.00046
I5 -0.00040 0.00004 0.00062
I6 -0.03136 0.00312 -0.00171
I7 -0.00032 -0.00076 0.00010
I8 0.00024 0.00002 0.00031
I9 0.00031 0.00059 -0.00088
I10 0.00048 -0.00042 -0.00018
I11 0.00018 0.00034 -0.00014
I12 -0.00039 -0.00086 0.00033
I13 0.00318 0.00021 0.00075
I14 -0.00008 -0.00038 -0.00009
I15 -0.00048 -0.00013 0.00101
I16 0.00054 -0.00045 -0.00016
I17 0.00087 0.00095 -0.00197
I18 0.00011 0.00032 -0.00033
I19 0.00045 -0.00015 0.00078
I20 0.00107 -0.00013 -0.00059
I21 0.00088 -0.00149 -0.00002
I22 0.00434 0.00438 -0.01106
I23 0.00436 -0.00033 0.00058
I24 0.00360 0.00172 -0.00114
I25 0.00113 0.00058 -0.00067
I26 -0.00135 -0.00193 0.00051
I27 0.00410 -0.00444 0.01199
I28 -0.00007 -0.00113 -0.00057
I29 -0.00049 0.00026 0.00004
I30 -0.00009 0.00070 -0.00039
I31 0.00312 0.01217 0.00122
I32 -0.00045 0.00046 -0.00039
W1 0.00023 -0.00205 0.00026
W2 -0.00218 0.00016 0.00317
W3 -0.00062 -0.00013 0.00178
Bi1 0.00021 0.00034 -0.00101
Bi2 -0.00127 0.00012 0.00072
Bi3 -0.00016 0.00135 0.00086

I6 moved by -0.01500 -0.00003 -0.00004; energy -315741.971465
Sb1 -0.00003 0.00015 -0.00046
I1 -0.00131 -0.00186 -0.00165
I2 -0.00564 0.01188 0.00030
I3 0.00058 -0.00053 -0.00035
I4 -0.00534 -0.00029 0.00172
I5 -0.00045 0.00000 0.00062
I6 0.03214 -0.00301 0.00216
I7 0.00011 -0.00034 0.00020
I8 0.00021 -0.00001 0.00018
I9 -0.00177 0.00037 -0.00036
I10 0.00056 -0.00039 -0.00016
I11 0.00047 0.00020 -0.00020
I12 -0.00014 -0.00035 0.00036
I13 -0.00414 0.00052 -0.00120
I14 -0.00023 -0.00020 -0.00009
I15 -0.00059 -0.00018 0.00085
I16 0.00051 -0.00059 -0.00127
I17 0.00066 -0.00099 0.00058
I18 -0.00034 0.00025 0.00050
I19 -0.00097 0.00032 0.00034
I20 -0.00069 0.00071 0.00023
I21 -0.00138 0.00040 -0.00104
I22 -0.00512 -0.00389 0.01131
I23 -0.00433 -0.00038 -0.00018
I24 0.00237 0.00230 -0.00157
I25 -0.00059 -0.00038 0.00088
I26 -0.00005 -0.00161 0.00044
I27 -0.00496 0.00383 -0.01122
I28 -0.00100 -0.00012 -0.00161
I29 -0.00034 0.00040 0.00058
I30 0.00047 0.00099 -0.00053
I31 -0.00275 -0.01129 -0.00034
I32 0.00037 0.00007 -0.00113
W1 -0.00154 0.00223 -0.00304
W2 0.00365 -0.00057 0.00186
W3 0.00231 0.00047 0.00261
Bi1 0.00160 0.00004 -0.00134
Bi2 -0.00256 0.00028 0.00101
Bi3 0.00027 0.00159 0.00102

I6 moved by 0.00743 0.01303 0.00003; energy -315741.971151
Sb1 0.00131 0.00099 0.00007
I1 -0.00131 -0.00180 -0.00130
I2 -0.00956 0.00993 0.00019
I3 0.00037 -0.00020 -0.00051
I4 -0.00029 0.00106 0.00112
I5 -0.00036 0.00008 0.00068
I6 -0.01275 -0.07838 0.03286
I7 -0.00058 -0.00097 -0.00043
I8 -0.00010 -0.00008 -0.00052
I9 -0.00045 0.00132 -0.00018
I10 0.00047 -0.00032 -0.00027
I11 0.00029 0.00033 -0.00008
I12 -0.00103 -0.00032 -0.00036
I13 0.00285 0.00100 0.00126
I14 -0.00019 -0.00019 -0.00025
I15 -0.00044 -0.00005 0.00081
I16 0.00074 -0.00049 -0.00059
I17 0.00185 0.00111 -0.00411
I18 0.00029 0.00024 -0.00032
I19 -0.00001 0.00045 0.00012
I20 0.00083 -0.00044 -0.00065
I21 0.00146 0.00096 0.00069
I22 0.00548 0.00258 -0.01163
I23 0.00175 0.00909 -0.00373
I24 0.00337 0.00245 -0.00098
I25 -0.00072 0.00134 0.00102
I26 -0.00108 -0.00111 0.00048
I27 -0.00082 -0.00256 0.00116
I28 0.00044 0.00035 0.00026
I29 -0.00017 0.00202 -0.00089
I30 0.00055 0.00217 -0.00029
I31 0.01214 0.02464 0.00168
I32 -0.00002 0.00802 -0.00095
W1 -0.00034 0.02564 -0.02173
W2 -0.00266 -0.00498 0.00463
W3 -0.00005 -0.00524 -0.00013
Bi1 0.00087 0.00037 0.00050
Bi2 -0.00227 0.00025 0.00117
Bi3 0.00015 0.00074 0.00122

I6 moved by -0.00743 -0.01303 -0.00003; energy -315741.971132
Sb1 -0.00073 -0.00023 -0.00114
I1 -0.00127 -0.00177 -0.00194
I2 0.01013 -0.00950 -0.00096
I3 0.00074 -0.00063 0.00020
I4 -0.00047 -0.00149 0.00007
I5 -0.00047 -0.00006 0.00055
I6 0.01319 0.08106 -0.03444
I7 0.00038 -0.00011 0.00074
I8 0.00056 0.00009 0.00101
I9 -0.00099 -0.00038 -0.00108
I10 0.00056 -0.00049 -0.00007
I11 0.00036 0.00021 -0.00026
I12 0.00054 -0.00087 0.00109
I13 -0.00393 -0.00027 -0.00173
I14 -0.00011 -0.00040 0.00008
I15 -0.00065 -0.00027 0.00105
I16 0.00031 -0.00055 -0.00085
I17 -0.00030 -0.00115 0.00268
I18 -0.00053 0.00033 0.00050
I19 -0.00049 -0.00030 0.00103
I20 -0.00049 0.00107 0.00033
I21 -0.00201 -0.00204 -0.00174
I22 -0.00630 -0.00204 0.01193
I23 -0.00187 -0.00998 0.00415
I24 0.00258 0.00156 -0.00175
I25 0.00124 -0.00116 -0.00078
I26 -0.00032 -0.00244 0.00046
I27 -0.00007 0.00199 -0.00059
I28 -0.00152 -0.00161 -0.00245
I29 -0.00066 -0.00139 0.00153
I30 -0.00017 -0.00046 -0.00063
I31 -0.01223 -0.02444 -0.00083
I32 -0.00006 -0.00751 -0.00055
W1 -0.00023 -0.02759 0.02115
W2 0.00422 0.00475 0.00040
W3 0.00171 0.00566 0.00454
Bi1 0.00093 0.00005 -0.00291
Bi2 -0.00155 0.00014 0.00056
Bi3 -0.00004 0.00222 0.00066

I6 moved by 0.00238 0.00543 0.01378; energy -315741.971395
Sb1 0.00035 -0.00052 -0.00072
I1 -0.00124 -0.00185 -0.00159
I2 -0.00278 0.00359 -0.00308
I3 0.00052 -0.00044 0.00006
I4 -0.00038 -0.00076 0.00036
I5 -0.00057 0.00006 0.00075
I6 -0.00529 0.00350 -0.04632
I7 -0.00001 -0.00026 0.00017
I8 -0.00003 0.00014 -0.00036
I9 0.00001 0.00059 -0.00088
I10 0.00048 -0.00024 -0.00014
I11 0.00036 0.00019 -0.00004
I12 -0.00040 0.00158 0.00171
I13 0.00044 -0.00005 -0.00025
I14 -0.00012 -0.00022 -0.00006
I15 -0.00043 0.00000 0.00087
I16 0.00069 -0.00040 0.00011
I17 -0.00039 -0.00168 0.00214
I18 -0.00043 0.00036 0.00057
I19 0.00032 -0.00032 0.00154
I20 0.00061 -0.00062 -0.00011
I21 -0.00068 -0.00092 -0.00088
I22 -0.00832 -0.00468 0.00970
I23 0.00106 -0.00012 0.00411
I24 0.00248 0.00214 -0.00143
I25 0.00032 -0.00061 0.00008
I26 -0.00101 -0.00126 0.00010
I27 0.00999 -0.00709 0.01554
I28 -0.00080 -0.00134 -0.00123
I29 -0.00036 0.00053 0.00045
I30 0.00006 0.00022 -0.00006
I31 0.00405 0.00803 -0.00194
I32 0.00001 0.00473 0.00600
W1 -0.00028 -0.00757 0.00915
W2 0.00063 0.00377 0.00285
W3 0.00142 0.00006 0.00345
Bi1 0.00152 -0.00003 -0.00119
Bi2 -0.00143 0.00002 0.00019
Bi3 -0.00035 0.00148 0.00038

I6 moved by -0.00238 -0.00543 -0.01378; energy -315741.971387
Sb1 0.00030 0.00130 -0.00035
I1 -0.00133 -0.00173 -0.00164
I2 0.00322 -0.00308 0.00231
I3 0.00058 -0.00038 -0.00038
I4 -0.00042 0.00035 0.00087
I5 -0.00028 -0.00003 0.00049
I6 0.00593 -0.00311 0.04652
I7 -0.00021 -0.00084 0.00012
I8 0.00047 -0.00013 0.00084
I9 -0.00144 0.00035 -0.00038
I10 0.00055 -0.00056 -0.00020
I11 0.00029 0.00035 -0.00029
I12 -0.00012 -0.00289 -0.00112
I13 -0.00162 0.00078 -0.00022
I14 -0.00018 -0.00036 -0.00011
I15 -0.00065 -0.00031 0.00099
I16 0.00037 -0.00064 -0.00153
I17 0.00193 0.00167 -0.00357
I18 0.00020 0.00021 -0.00039
I19 -0.00085 0.00050 -0.00043
I20 -0.00024 0.00118 -0.00023
I21 0.00016 -0.00022 -0.00017
I22 0.00740 0.00513 -0.00946
I23 -0.00105 -0.00058 -0.00363
I24 0.00346 0.00187 -0.00129
I25 0.00021 0.00078 0.00014
I26 -0.00039 -0.00228 0.00086
I27 -0.01055 0.00634 -0.01459
I28 -0.00029 0.00006 -0.00096
I29 -0.00048 0.00012 0.00017
I30 0.00032 0.00145 -0.00084
I31 -0.00377 -0.00713 0.00289
I32 -0.00010 -0.00407 -0.00717
W1 -0.00100 0.00740 -0.01203
W2 0.00089 -0.00402 0.00204
W3 0.00034 0.00029 0.00091
Bi1 0.00029 0.00044 -0.00120
Bi2 -0.00238 0.00037 0.00153
Bi3 0.00045 0.00144 0.00150

I7 moved by 0.01500 0.00003 0.00004; energy -315741.971466
Sb1 0.01933 0.01483 0.01481
I1 0.00035 -0.00287 -0.00119
I2 -0.00017 0.00037 0.00033
I3 0.00410 0.00076 0.00004
I4 -0.00086 0.00020 0.00021
I5 -0.00336 -0.00180 -0.00067
I6 0.00014 -0.00027 0.00053
I7 -0.03228 -0.01402 -0.02279
I8 -0.00055 0.00085 -0.00125
I9 -0.00074 0.00042 -0.00057
I10 0.00113 -0.00100 0.00057
I11 0.00075 -0.00036 0.00054
I12 0.00325 0.00580 0.00352
I13 -0.00049 0.00036 -0.00039
I14 -0.00015 0.00005 -0.00045
I15 -0.00070 -0.00006 0.00105
I16 0.00140 -0.00172 -0.00057
I17 0.00158 0.00180 -0.00198
I18 0.00008 0.00094 -0.00064
I19 -0.00010 0.00006 0.00056
I20 0.00012 0.00034 -0.00019
I21 -0.00022 -0.00050 -0.00048
I22 -0.00114 0.00084 0.00424
I23 0.00006 -0.00065 0.00046
I24 0.00292 0.00218 -0.00166
I25 0.00007 0.00020 0.00012
I26 -0.00075 -0.00168 0.00050
I27 0.00046 -0.00016 -0.00058
I28 -0.00059 -0.00064 -0.00108
I29 -0.00039 0.00032 0.00022
I30 0.00023 0.00076 -0.00044
I31 0.00047 0.00129 0.00114
I32 -0.00004 0.00020 -0.00071
W1 0.00149 -0.00114 -0.00497
W2 0.00093 -0.00011 0.00205
W3 0.00098 -0.00009 0.00206
Bi1 0.00105 -0.00267 0.00086
Bi2 0.00206 -0.00488 0.00598
Bi3 -0.00039 0.00203 0.00078

I7 moved by -0.01500 -0.00003 -0.00004; energy -315741.971470
Sb1 -0.01853 -0.01345 -0.01537
I1 -0.00299 -0.00066 -0.00206
I2 0.00065 0.00006 -0.00115
I3 -0.00283 -0.00153 -0.00036
I4 0.00008 -0.00061 0.00102
I5 0.00249 0.00181 0.00190
I6 0.00057 0.00061 -0.00010
I7 0.03181 0.01238 0.02255
I8 0.00100 -0.00086 0.00174
I9 -0.00070 0.00051 -0.00070
I10 -0.00008 0.00019 -0.00087
I11 -0.00012 0.00095 -0.00093
I12 -0.00377 -0.00703 -0.00280
I13 -0.00071 0.00037 -0.00007
I14 -0.00017 -0.00065 0.00028
I15 -0.00037 -0.00025 0.00081
I16 -0.00032 0.00064 -0.00085
I17 -0.00004 -0.00186 0.00060
I18 -0.00032 -0.00038 0.00083
I19 -0.00040 0.00010 0.00058
I20 0.00025 0.00023 -0.00016
I21 -0.00030 -0.00061 -0.00059
I22 0.00040 -0.00032 -0.00413
I23 -0.00004 -0.00020 0.00006
I24 0.00302 0.00182 -0.00105
I25 0.00048 -0.00002 0.00008
I26 -0.00065 -0.00186 0.00046
I27 -0.00127 -0.00041 0.00121
I28 -0.00050 -0.00063 -0.00112
I29 -0.00044 0.00034 0.00042
I30 0.00015 0.00092 -0.00048
I31 -0.00015 -0.00038 -0.00024
I32 -0.00003 0.00029 -0.00075
W1 -0.00282 0.00107 0.00229
W2 0.00056 -0.00022 0.00293
W3 0.00077 0.00047 0.00233
Bi1 0.00076 0.00308 -0.00325
Bi2 -0.00594 0.00516 -0.00420
Bi3 0.00051 0.00092 0.00110

I7 moved by 0.00743 0.01303 0.00003; energy -315741.971334
Sb1 0.01917 0.02231 0.01536
I1 -0.00139 -0.00180 -0.00139
I2 -0.00045 0.00029 0.00033
I3 0.00346 -0.00026 -0.00028
I4 -0.00089 0.00019 0.00028
I5 -0.00442 0.00076 0.00406
I6 0.00006 -0.00038 0.00081
I7 -0.02798 -0.04121 -0.02392
I8 0.00174 0.00415 0.00069
I9 -0.00066 0.00022 -0.00074
I10 0.00053 -0.00266 0.00014
I11 -0.00249 0.00785 -0.00663
I12 0.00600 0.01122 0.00572
I13 -0.00111 0.00053 0.00000
I14 -0.00051 0.00064 -0.00078
I15 -0.00052 -0.00032 0.00090
I16 -0.00062 -0.00062 -0.00082
I17 0.00366 0.00310 -0.00216
I18 0.00105 0.00195 -0.00024
I19 -0.00021 0.00026 0.00055
I20 -0.00002 0.00060 -0.00003
I21 -0.00026 -0.00045 -0.00055
I22 -0.00149 0.00033 0.00371
I23 0.00000 -0.00083 0.00053
I24 0.00306 0.00201 -0.00147
I25 -0.00007 0.00023 0.00025
I26 -0.00078 -0.00156 0.00044
I27 0.00024 -0.00013 0.00003
I28 -0.00065 -0.00049 -0.00121
I29 -0.00044 0.00023 0.00022
I30 0.00024 0.00107 -0.00070
I31 0.00079 0.00120 0.00098
I32 -0.00016 0.00030 -0.00067
W1 0.00153 -0.00088 -0.00549
W2 0.00141 -0.00079 0.00210
W3 0.00141 0.00027 0.00267
Bi1 0.00015 -0.00666 0.00123
Bi2 0.00016 -0.00362 0.00505
Bi3 0.00046 0.00297 0.00103

I7 moved by -0.00743 -0.01303 -0.00003; energy -315741.971359
Sb1 -0.01753 -0.02015 -0.01504
I1 -0.00118 -0.00179 -0.00185
I2 0.00091 0.00015 -0.00114
I3 -0.00226 -0.00054 -0.00003
I4 0.00009 -0.00059 0.00094
I5 0.00354 -0.00074 -0.00281
I6 0.00065 0.00071 -0.00038
I7 0.02651 0.03882 0.02250
I8 -0.00121 -0.00399 -0.00013
I9 -0.00078 0.00071 -0.00053
I10 0.00049 0.00186 -0.00049
I11 0.00317 -0.00738 0.00635
I12 -0.00646 -0.01238 -0.00495
I13 -0.00008 0.00020 -0.00047
I14 0.00018 -0.00123 0.00062
I15 -0.00056 0.00002 0.00097
I16 0.00167 -0.00040 -0.00062
I17 -0.00213 -0.00315 0.00083
I18 -0.00129 -0.00146 0.00044
I19 -0.00030 -0.00009 0.00059
I20 0.00038 -0.00004 -0.00032
I21 -0.00026 -0.00066 -0.00051
I22 0.00071 0.00022 -0.00352
I23 0.00002 0.00000 -0.00001
I24 0.00289 0.00200 -0.00126
I25 0.00061 -0.00005 -0.00004
I26 -0.00062 -0.00198 0.00052
I27 -0.00106 -0.00044 0.00062
I28 -0.00044 -0.00078 -0.00098
I29 -0.00039 0.00044 0.00042
I30 0.00014 0.00061 -0.00021
I31 -0.00047 -0.00026 -0.00005
I32 0.00009 0.00018 -0.00079
W1 -0.00279 0.00076 0.00273
W2 0.00008 0.00047 0.00287
W3 0.00033 0.00009 0.00171
Bi1 0.00166 0.00705 -0.00363
Bi2 -0.00396 0.00385 -0.00325
Bi3 -0.00034 -0.00004 0.00085

I7 moved by 0.00238 0.00543 0.01378; energy -315741.971248
Sb1 0.02184 0.02298 0.02564
I1 -0.00110 -0.00202 -0.00136
I2 -0.00038 0.00083 0.00113
I3 0.00137 -0.00053 -0.00103
I4 -0.00130 0.00051 0.00005
I5 -0.00347 0.00363 0.00644
I6 0.00020 -0.00063 0.00072
I7 -0.03133 -0.03009 -0.04990
I8 -0.00073 0.00216 -0.00221
I9 -0.00079 0.00046 -0.00059
I10 0.00166 -0.00185 0.00073
I11 0.00034 0.00097 -0.00059
I12 0.00540 0.00986 0.00536
I13 -0.00051 0.00049 -0.00039
I14 -0.00025 0.00034 -0.00097
I15 -0.00055 -0.00031 0.00082
I16 -0.00011 -0.00013 -0.00140
I17 0.00109 -0.00004 0.00020
I18 0.00021 0.00159 -0.00098
I19 -0.00023 0.00040 0.00025
I20 -0.00004 0.00051 -0.00012
I21 -0.00020 -0.00050 -0.00050
I22 -0.00082 0.00124 0.00793
I23 0.00012 -0.00114 0.00032
I24 0.00299 0.00216 -0.00162
I25 -0.00014 0.00021 0.00039
I26 -0.00070 -0.00160 0.00044
I27 0.00058 0.00061 0.00138
I28 -0.00045 -0.00049 -0.00105
I29 -0.00042 0.00038 0.00027
I30 0.00024 0.00053 -0.00036
I31 0.00071 0.00208 0.00193
I32 -0.00015 0.00018 -0.00071
W1 0.00097 -0.00274 -0.00789
W2 0.00138 -0.00006 0.00109
W3 0.00130 -0.00051 0.00182
Bi1 0.00146 -0.00471 0.00284
Bi2 0.00177 -0.00680 0.00991
Bi3 0.00007 0.00203 0.00200

I7 moved by -0.00238 -0.00543 -0.01378; energy -315741.971261
Sb1 -0.01987 -0.02048 -0.02536
I1 -0.00146 -0.00156 -0.00189
I2 0.00084 -0.00041 -0.00196
I3 -0.00028 -0.00029 0.00071
I4 0.00053 -0.00094 0.00119
I5 0.00260 -0.00347 -0.00506
I6 0.00051 0.00097 -0.00029
I7 0.02970 0.02727 0.04880
I8 0.00118 -0.00213 0.00268
I9 -0.00065 0.00048 -0.00068
I10 -0.00057 0.00103 -0.00101
I11 0.00027 -0.00032 0.00015
I12 -0.00585 -0.01097 -0.00458
I13 -0.00070 0.00024 -0.00006
I14 -0.00006 -0.00091 0.00080
I15 -0.00053 0.00000 0.00105
I16 0.00114 -0.00089 -0.00001
I17 0.00046 0.00001 -0.00159
I18 -0.00045 -0.00105 0.00119
I19 -0.00027 -0.00024 0.00089
I20 0.00042 0.00005 -0.00023
I21 -0.00032 -0.00061 -0.00057
I22 0.00003 -0.00071 -0.00797
I23 -0.00011 0.00032 0.00020
I24 0.00296 0.00185 -0.00110
I25 0.00069 -0.00003 -0.00019
I26 -0.00071 -0.00195 0.00052
I27 -0.00144 -0.00120 -0.00074
I28 -0.00064 -0.00078 -0.00115
I29 -0.00041 0.00027 0.00037
I30 0.00013 0.00116 -0.00055
I31 -0.00039 -0.00118 -0.00104
I32 0.00008 0.00031 -0.00075
W1 -0.00224 0.00268 0.00520
W2 0.00011 -0.00027 0.00391
W3 0.00043 0.00090 0.00257
Bi1 0.00035 0.00506 -0.00521
Bi2 -0.00552 0.00693 -0.00813
Bi3 0.00005 0.00089 -0.00010

I8 moved by 0.01500 0.00003 0.00004; energy -315741.971550
Sb1 0.00974 -0.01059 0.01067
I1 -0.00140 -0.00186 -0.00150
I2 0.00023 0.00023 -0.00026
I3 0.00122 -0.00160 0.00080
I4 -0.00032 -0.00018 0.00055
I5 -0.00066 0.00275 -0.00263
I6 0.00037 -0.00023 0.00010
I7 -0.00088 0.00160 -0.00159
I8 -0.02142 0.00040 -0.02053
I9 -0.00066 0.00053 -0.00052
I10 0.00158 -0.00157 0.00060
I11 0.00025 0.00037 -0.00028
I12 0.00046 -0.00173 0.00202
I13 -0.00054 0.00042 -0.00029
I14 -0.00010 -0.00059 -0.00064
I15 -0.00050 -0.00005 0.00089
I16 0.00146 -0.00087 -0.00106
I17 0.00524 0.00335 0.00162
I18 0.00075 0.00099 0.00065
I19 -0.00127 -0.00063 0.00047
I20 -0.00041 0.00045 0.00063
I21 0.00001 -0.00067 -0.00021
I22 -0.00050 0.00024 0.00005
I23 0.00000 -0.00041 0.00029
I24 0.00282 0.00203 -0.00156
I25 0.00043 0.00012 -0.00025
I26 -0.00069 -0.00183 0.00051
I27 -0.00034 -0.00021 0.00045
I28 -0.00042 -0.00056 -0.00065
I29 -0.00046 0.00022 0.00028
I30 0.00021 0.00094 -0.00017
I31 0.00018 0.00042 0.00037
I32 -0.00030 -0.00072 0.00039
W1 -0.00056 0.00012 -0.00175
W2 0.00074 0.00084 0.00045
W3 0.00072 0.00024 0.00199
Bi1 0.00945 0.00650 0.00614
Bi2 -0.00357 -0.00004 0.00266
Bi3 -0.00084 0.00157 0.00132

I8 moved by -0.01500 -0.00003 -0.00004; energy -315741.971543
Sb1 -0.00928 0.01135 -0.01176
I1 -0.00119 -0.00172 -0.00174
I2 0.00024 0.00019 -0.00054
I3 -0.00007 0.00072 -0.00110
I4 -0.00049 -0.00023 0.00067
I5 -0.00017 -0.00273 0.00389
I6 0.00033 0.00056 0.00034
I7 0.00068 -0.00271 0.00191
I8 0.02183 -0.00070 0.02067
I9 -0.00077 0.00041 -0.00075
I10 -0.00057 0.00084 -0.00097
I11 0.00040 0.00017 -0.00006
I12 -0.00096 0.00052 -0.00125
I13 -0.00066 0.00031 -0.00017
I14 -0.00021 0.00002 0.00048
I15 -0.00058 -0.00026 0.00098
I16 -0.00042 -0.00015 -0.00036
I17 -0.00370 -0.00339 -0.00300
I18 -0.00093 -0.00038 -0.00043
I19 0.00075 0.00079 0.00068
I20 0.00079 0.00012 -0.00099
I21 -0.00054 -0.00044 -0.00086
I22 -0.00030 0.00028 0.00010
I23 0.00002 -0.00042 0.00022
I24 0.00313 0.00197 -0.00116
I25 0.00012 0.00006 0.00046
I26 -0.00071 -0.00171 0.00045
I27 -0.00050 -0.00036 0.00019
I28 -0.00066 -0.00071 -0.00153
I29 -0.00037 0.00045 0.00036
I30 0.00017 0.00075 -0.00075
I31 0.00015 0.00051 0.00054
I32 0.00023 0.00122 -0.00183
W1 -0.00068 -0.00021 -0.00097
W2 0.00075 -0.00120 0.00456
W3 0.00103 0.00012 0.00239
Bi1 -0.00755 -0.00581 -0.00826
Bi2 -0.00027 0.00041 -0.00097
Bi3 0.00098 0.00135 0.00054

I8 moved by 0.00743 0.01303 0.00003; energy -315741.971417
Sb1 -0.00086 0.01238 -0.00600
I1 -0.00142 -0.00177 -0.00152
I2 0.00024 0.00021 -0.00025
I3 -0.00019 0.00034 0.00007
I4 -0.00047 -0.00014 0.00067
I5 0.00306 0.00047 -0.00377
I6 0.00037 -0.00013 0.00032
I7 0.00025 0.00407 -0.00022
I8 -0.01036 -0.03912 0.00049
I9 -0.00067 0.00057 -0.00062
I10 -0.00209 0.00827 -0.00363
I11 0.00041 0.00103 -0.00046
I12 -0.00028 -0.00389 0.00153
I13 -0.00081 0.00037 -0.00022
I14 -0.00068 0.00293 0.00027
I15 -0.00052 0.00008 0.00094
I16 0.00126 -0.00016 -0.00101
I17 0.01054 0.00767 0.00461
I18 0.00173 0.00139 0.00077
I19 -0.00250 0.00146 0.00161
I20 -0.00067 0.00081 0.00083
I21 -0.00012 -0.00057 -0.00052
I22 -0.00069 0.00025 0.00013
I23 -0.00006 -0.00027 0.00031
I24 0.00297 0.00210 -0.00155
I25 0.00061 0.00022 -0.00005
I26 -0.00068 -0.00177 0.00048
I27 -0.00034 -0.00031 0.00030
I28 -0.00089 -0.00047 -0.00056
I29 -0.00032 0.00076 0.00029
I30 0.00007 0.00140 -0.00062
I31 0.00002 0.00044 0.00046
I32 -0.00001 -0.00016 0.00124
W1 -0.00015 0.00008 -0.00194
W2 0.00163 -0.00096 0.00179
W3 0.00080 -0.00039 0.00224
Bi1 0.00557 0.00598 0.00192
Bi2 -0.00763 -0.00242 0.00181
Bi3 0.00286 -0.00073 -0.00012

I8 moved by -0.00743 -0.01303 -0.00003; energy -315741.971415
Sb1 0.00165 -0.01225 0.00547
I1 -0.00117 -0.00181 -0.00171
I2 0.00023 0.00021 -0.00056
I3 0.00129 -0.00116 -0.00039
I4 -0.00033 -0.00027 0.00055
I5 -0.00390 -0.00046 0.00507
I6 0.00033 0.00045 0.00012
I7 -0.00044 -0.00536 0.00060
I8 0.01002 0.03912 -0.00138
I9 -0.00077 0.00037 -0.00064
I10 0.00314 -0.00906 0.00330
I11 0.00025 -0.00050 0.00014
I12 -0.00026 0.00267 -0.00084
I13 -0.00038 0.00036 -0.00024
I14 0.00040 -0.00339 -0.00043
I15 -0.00055 -0.00039 0.00092
I16 -0.00019 -0.00087 -0.00043
I17 -0.00885 -0.00757 -0.00589
I18 -0.00192 -0.00080 -0.00057
I19 0.00196 -0.00129 -0.00046
I20 0.00102 -0.00025 -0.00118
I21 -0.00040 -0.00054 -0.00053
I22 -0.00011 0.00028 0.00003
I23 0.00008 -0.00057 0.00021
I24 0.00298 0.00190 -0.00117
I25 -0.00007 -0.00003 0.00026
I26 -0.00073 -0.00178 0.00048
I27 -0.00051 -0.00027 0.00034
I28 -0.00020 -0.00079 -0.00164
I29 -0.00051 -0.00010 0.00035
I30 0.00030 0.00028 -0.00029
I31 0.00030 0.00049 0.00045
I32 -0.00006 0.00064 -0.00264
W1 -0.00109 -0.00016 -0.00079
W2 -0.00012 0.00067 0.00313
W3 0.00095 0.00075 0.00214
Bi1 -0.00329 -0.00503 -0.00371
Bi2 0.00372 0.00282 -0.00009
Bi3 -0.00275 0.00366 0.00202

I8 moved by 0.00238 0.00543 0.01378; energy -315741.971359
Sb1 0.00778 -0.01234 0.01845
I1 -0.00131 -0.00184 -0.00146
I2 0.00028 0.00018 -0.00025
I3 0.00038 0.00077 -0.00129
I4 -0.00039 -0.00019 0.00062
I5 -0.00198 -0.00137 0.00312
I6 0.00042 -0.00077 0.00000
I7 -0.00130 0.00252 -0.00261
I8 -0.02224 -0.00476 -0.04558
I9 -0.00073 0.00060 -0.00063
I10 0.00170 -0.00231 0.00047
I11 0.00034 0.00051 -0.00048
I12 0.00096 -0.00211 0.00249
I13 -0.00053 0.00049 -0.00025
I14 -0.00008 -0.00056 -0.00116
I15 -0.00052 -0.00014 0.00092
I16 0.00151 -0.00049 -0.00159
I17 0.00822 0.00559 0.00306
I18 0.00046 -0.00017 -0.00098
I19 -0.00148 0.00186 0.00154
I20 -0.00127 0.00094 0.00115
I21 0.00047 -0.00086 0.00032
I22 -0.00054 0.00017 0.00005
I23 -0.00004 -0.00052 0.00038
I24 0.00292 0.00210 -0.00148
I25 0.00019 0.00023 0.00002
I26 -0.00070 -0.00190 0.00055
I27 -0.00033 -0.00033 0.00028
I28 -0.00035 -0.00030 -0.00085
I29 -0.00050 0.00015 0.00043
I30 0.00041 0.00090 0.00024
I31 0.00015 0.00035 0.00038
I32 0.00029 -0.00070 0.00681
W1 -0.00063 0.00064 -0.00237
W2 0.00170 0.00153 -0.00246
W3 0.00077 0.00030 0.00144
Bi1 0.01140 0.01093 0.01284
Bi2 -0.00470 0.00044 0.00475
Bi3 -0.00074 0.00046 0.00312

I8 moved by -0.00238 -0.00543 -0.01378; energy -315741.971356
Sb1 -0.00712 0.01274 -0.01940
I1 -0.00127 -0.00174 -0.00178
I2 0.00018 0.00024 -0.00055
I3 0.00072 -0.00158 0.00097
I4 -0.00042 -0.00021 0.00061
I5 0.00115 0.00135 -0.00188
I6 0.00028 0.00113 0.00046
I7 0.00108 -0.00365 0.00294
I8 0.02185 0.00424 0.04527
I9 -0.00071 0.00034 -0.00064
I10 -0.00069 0.00159 -0.00085
I11 0.00031 0.00003 0.00014
I12 -0.00142 0.00088 -0.00169
I13 -0.00067 0.00024 -0.00021
I14 -0.00024 -0.00004 0.00099
I15 -0.00056 -0.00017 0.00095
I16 -0.00044 -0.00055 0.00016
I17 -0.00658 -0.00553 -0.00437
I18 -0.00069 0.00073 0.00115
I19 0.00096 -0.00165 -0.00034
I20 0.00164 -0.00038 -0.00150
I21 -0.00101 -0.00024 -0.00141
I22 -0.00026 0.00035 0.00011
I23 0.00006 -0.00031 0.00014
I24 0.00303 0.00191 -0.00125
I25 0.00036 -0.00005 0.00019
I26 -0.00070 -0.00164 0.00041
I27 -0.00051 -0.00025 0.00037
I28 -0.00074 -0.00096 -0.00134
I29 -0.00033 0.00052 0.00021
I30 -0.00004 0.00079 -0.00118
I31 0.00017 0.00058 0.00053
I32 -0.00038 0.00120 -0.00851
W1 -0.00061 -0.00075 -0.00035
W2 -0.00020 -0.00191 0.00753
W3 0.00098 0.00005 0.00293
Bi1 -0.00887 -0.00970 -0.01452
Bi2 0.00082 -0.00006 -0.00303
Bi3 0.00087 0.00248 -0.00125

I9 moved by 0.01500 0.00003 0.00004; energy -315741.971124
Sb1 -0.00037 0.00063 -0.00021
I1 -0.00141 -0.00126 -0.00320
I2 0.00054 -0.00060 -0.00039
I3 -0.00031 0.00142 -0.00200
I4 0.00729 -0.00058 -0.00196
I5 -0.00013 -0.00002 0.00039
I6 0.00138 -0.00012 0.00093
I7 -0.00013 -0.00046 0.00005
I8 0.00028 0.00003 0.00022
I9 -0.07771 0.03444 0.04569
I10 0.00012 -0.00082 -0.00057
I11 0.00009 0.00070 -0.00143
I12 -0.00033 -0.00053 0.00030
I13 -0.00251 0.00045 -0.00036
I14 -0.00033 -0.00021 -0.00005
I15 -0.00090 -0.00058 0.00153
I16 0.00063 -0.00042 -0.00077
I17 0.00080 -0.00010 -0.00087
I18 -0.00093 0.00015 -0.00001
I19 -0.00037 0.00070 0.00003
I20 0.00141 0.00003 -0.00094
I21 0.00093 -0.00035 0.00054
I22 0.00125 -0.00103 -0.00058
I23 0.00148 -0.00068 0.00109
I24 0.02347 0.00184 0.00112
I25 0.00122 -0.00019 -0.00024
I26 0.00265 -0.01206 0.00016
I27 0.00093 0.00093 0.00152
I28 0.00255 -0.00178 0.00073
I29 0.00776 0.00531 -0.01223
I30 0.00051 0.00056 0.00045
I31 0.00054 0.00073 0.00106
I32 0.00284 -0.00114 0.00069
W1 -0.00449 0.00273 -0.00296
W2 -0.00222 -0.00031 0.00013
W3 0.03229 -0.02800 -0.03089
Bi1 0.00031 0.00020 -0.00089
Bi2 -0.00057 0.00024 0.00227
Bi3 0.00147 0.00014 0.00164

I9 moved by -0.01500 -0.00003 -0.00004; energy -315741.971154
Sb1 0.00099 0.00016 -0.00086
I1 -0.00117 -0.00236 0.00005
I2 -0.00008 0.00102 -0.00039
I3 0.00143 -0.00223 0.00166
I4 -0.00806 0.00023 0.00321
I5 -0.00072 0.00005 0.00085
I6 -0.00070 0.00044 -0.00051
I7 -0.00009 -0.00063 0.00025
I8 0.00017 -0.00002 0.00028
I9 0.07453 -0.03192 -0.04464
I10 0.00092 0.00002 0.00022
I11 0.00056 -0.00016 0.00108
I12 -0.00019 -0.00067 0.00042
I13 0.00133 0.00031 -0.00006
I14 0.00003 -0.00036 -0.00012
I15 -0.00015 0.00030 0.00031
I16 0.00043 -0.00061 -0.00066
I17 0.00074 0.00006 -0.00052
I18 0.00069 0.00041 0.00017
I19 -0.00013 -0.00055 0.00112
I20 -0.00107 0.00054 0.00061
I21 -0.00147 -0.00076 -0.00163
I22 -0.00205 0.00154 0.00075
I23 -0.00146 -0.00018 -0.00053
I24 -0.01703 0.00219 -0.00381
I25 -0.00069 0.00038 0.00046
I26 -0.00408 0.00843 0.00080
I27 -0.00182 -0.00159 -0.00088
I28 -0.00365 0.00050 -0.00294
I29 -0.00855 -0.00460 0.01268
I30 -0.00014 0.00112 -0.00137
I31 -0.00021 0.00018 -0.00014
I32 -0.00308 0.00170 -0.00221
W1 0.00328 -0.00273 0.00020
W2 0.00370 -0.00003 0.00485
W3 -0.02906 0.02671 0.03308
Bi1 0.00150 0.00019 -0.00147
Bi2 -0.00326 0.00013 -0.00054
Bi3 -0.00139 0.00278 0.00024

I9 moved by 0.00743 0.01303 0.00003; energy -315741.971446
Sb1 0.00072 0.00037 -0.00088
I1 -0.00134 -0.00163 -0.00198
I2 -0.00010 -0.00022 -0.00045
I3 0.00055 0.00124 -0.00205
I4 -0.00132 0.00382 0.00171
I5 -0.00064 0.00004 0.00075
I6 0.00096 0.00083 0.00037
I7 -0.00015 -0.00073 0.00018
I8 0.00030 0.00008 0.00032
I9 -0.00938 -0.03510 -0.00595
I10 0.00046 -0.00052 -0.00016
I11 0.00041 0.00017 0.00059
I12 -0.00025 -0.00045 0.00031
I13 -0.00196 0.00470 0.00843
I14 -0.00008 -0.00031 -0.00003
I15 -0.00050 -0.00026 0.00115
I16 0.00041 -0.00069 -0.00070
I17 0.00085 0.00006 -0.00063
I18 0.00005 0.00152 0.00224
I19 -0.00016 -0.00003 0.00062
I20 0.00078 0.00031 -0.00011
I21 0.00043 0.00017 -0.00007
I22 -0.00080 0.00006 0.00020
I23 0.00187 0.00149 -0.00016
I24 0.01149 0.00032 -0.00077
I25 0.00010 0.00004 0.00039
I26 -0.00842 0.00935 -0.00003
I27 -0.00030 0.00125 0.00066
I28 -0.00210 0.00205 -0.00084
I29 0.00846 0.00209 -0.01093
I30 0.00052 0.00100 -0.00052
I31 0.00016 0.00074 0.00036
I32 0.00215 0.00082 -0.00065
W1 0.00006 -0.00005 -0.00099
W2 -0.00096 -0.00258 0.00184
W3 -0.00073 0.00663 0.00747
Bi1 0.00069 -0.00009 -0.00100
Bi2 -0.00199 0.00108 0.00083
Bi3 -0.00023 0.00243 0.00047

I9 moved by -0.00743 -0.01303 -0.00003; energy -315741.971445
Sb1 -0.00009 0.00041 -0.00020
I1 -0.00124 -0.00195 -0.00123
I2 0.00056 0.00064 -0.00034
I3 0.00057 -0.00212 0.00183
I4 0.00042 -0.00420 -0.00043
I5 -0.00021 -0.00001 0.00049
I6 -0.00026 -0.00049 0.00008
I7 -0.00006 -0.00036 0.00012
I8 0.00015 -0.00008 0.00017
I9 0.00805 0.03578 0.00445
I10 0.00058 -0.00029 -0.00019
I11 0.00024 0.00037 -0.00094
I12 -0.00027 -0.00076 0.00040
I13 0.00080 -0.00399 -0.00902
I14 -0.00022 -0.00027 -0.00014
I15 -0.00057 -0.00005 0.00071
I16 0.00065 -0.00035 -0.00073
I17 0.00068 -0.00011 -0.00075
I18 -0.00030 -0.00094 -0.00201
I19 -0.00034 0.00018 0.00053
I20 -0.00042 0.00026 -0.00023
I21 -0.00097 -0.00128 -0.00100
I22 0.00001 0.00046 -0.00005
I23 -0.00172 -0.00210 0.00067
I24 -0.00552 0.00365 -0.00195
I25 0.00044 0.00015 -0.00018
I26 0.00715 -0.01303 0.00102
I27 -0.00057 -0.00193 0.00001
I28 0.00099 -0.00332 -0.00134
I29 -0.00921 -0.00143 0.01141
I30 -0.00014 0.00069 -0.00038
I31 0.00016 0.00019 0.00054
I32 -0.00228 -0.00029 -0.00082
W1 -0.00137 -0.00008 -0.00180
W2 0.00248 0.00220 0.00314
W3 0.00226 -0.00587 -0.00280
Bi1 0.00111 0.00049 -0.00138
Bi2 -0.00184 -0.00069 0.00091
Bi3 0.00031 0.00052 0.00142

I9 moved by 0.00238 0.00543 0.01378; energy -315741.971126
Sb1 0.00047 0.00039 -0.00070
I1 -0.00174 -0.00164 -0.00201
I2 0.00004 0.00024 -0.00059
I3 0.00101 -0.00365 0.00282
I4 -0.00779 0.00267 0.00547
I5 -0.00039 -0.00001 0.00062
I6 0.00031 0.00106 -0.00019
I7 -0.00007 -0.00077 0.00026
I8 0.00036 -0.00002 0.00029
I9 0.03981 -0.04425 -0.07313
I10 0.00079 -0.00014 0.00010
I11 0.00065 -0.00030 0.00180
I12 -0.00023 -0.00059 0.00036
I13 -0.00188 0.01199 0.01619
I14 -0.00002 -0.00037 -0.00017
I15 -0.00045 -0.00001 0.00073
I16 0.00040 -0.00068 -0.00067
I17 0.00085 0.00010 -0.00055
I18 0.00102 0.00336 0.00427
I19 -0.00017 -0.00073 0.00147
I20 -0.00107 0.00121 0.00001
I21 -0.00197 -0.00067 -0.00184
I22 -0.00026 0.00006 0.00071
I23 0.00027 0.00031 -0.00039
I24 0.00690 0.00075 -0.00314
I25 -0.00035 0.00032 0.00029
I26 -0.00460 0.00371 -0.00235
I27 -0.00113 0.00013 -0.00021
I28 -0.00213 -0.00036 -0.00209
I29 -0.00963 -0.00579 0.00910
I30 -0.00007 0.00161 -0.00127
I31 -0.00048 0.00015 -0.00011
I32 0.00105 0.00166 -0.00165
W1 0.00133 -0.00047 0.00106
W2 0.00518 -0.00305 0.00625
W3 -0.02280 0.02966 0.04010
Bi1 0.00120 0.00018 -0.00119
Bi2 -0.00328 0.00118 -0.00021
Bi3 -0.00113 0.00276 0.00058

I9 moved by -0.00238 -0.00543 -0.01378; energy -315741.971134
Sb1 0.00016 0.00039 -0.00038
I1 -0.00082 -0.00195 -0.00119
I2 0.00042 0.00019 -0.00020
I3 0.00010 0.00279 -0.00310
I4 0.00698 -0.00309 -0.00432
I5 -0.00046 0.00004 0.00063
I6 0.00038 -0.00074 0.00065
I7 -0.00015 -0.00032 0.00003
I8 0.00009 0.00002 0.00021
I9 -0.04352 0.04664 0.07346
I10 0.00026 -0.00065 -0.00043
I11 0.00000 0.00085 -0.00216
I12 -0.00029 -0.00061 0.00036
I13 0.00072 -0.01167 -0.01722
I14 -0.00028 -0.00021 0.00000
I15 -0.00063 -0.00030 0.00112
I16 0.00065 -0.00035 -0.00076
I17 0.00068 -0.00014 -0.00084
I18 -0.00123 -0.00266 -0.00392
I19 -0.00033 0.00089 -0.00032
I20 0.00148 -0.00068 -0.00040
I21 0.00146 -0.00043 0.00076
I22 -0.00055 0.00048 -0.00055
I23 -0.00023 -0.00108 0.00090
I24 -0.00103 0.00325 0.00040
I25 0.00089 -0.00014 -0.00008
I26 0.00318 -0.00720 0.00336
I27 0.00033 -0.00068 0.00090
I28 0.00103 -0.00093 -0.00013
I29 0.00888 0.00656 -0.00848
I30 0.00044 0.00006 0.00034
I31 0.00081 0.00079 0.00102
I32 -0.00113 -0.00117 0.00020
W1 -0.00261 0.00030 -0.00384
W2 -0.00372 0.00276 -0.00117
W3 0.02675 -0.03062 -0.03693
Bi1 0.00061 0.00022 -0.00118
Bi2 -0.00057 -0.00082 0.00194
Bi3 0.00122 0.00018 0.00131

I10 moved by 0.01500 0.00003 0.00004; energy -315741.971535
Sb1 0.00356 0.00213 -0.00072
I1 -0.00142 -0.00234 -0.00094
I2 0.00013 0.00014 -0.00034
I3 -0.00092 0.00188 -0.00177
I4 -0.00040 0.00001 0.00049
I5 0.00080 -0.00140 0.00070
I6 0.00031 0.00014 0.00020
I7 0.00049 -0.00086 0.00137
I8 0.00131 -0.00365 0.00280
I9 -0.00112 0.00063 -0.00034
I10 -0.02373 -0.00162 -0.00257
I11 -0.00052 0.00121 -0.00154
I12 -0.00053 -0.00110 -0.00014
I13 -0.00091 0.00026 -0.00023
I14 0.00906 -0.00548 -0.00523
I15 -0.00010 0.00084 0.00145
I16 -0.00160 -0.00181 -0.00114
I17 0.00091 0.00026 -0.00028
I18 0.00706 0.00452 0.00372
I19 0.00152 -0.00079 -0.00026
I20 0.00101 -0.00028 -0.00101
I21 -0.00028 -0.00057 -0.00065
I22 -0.00053 0.00027 0.00019
I23 0.00012 -0.00063 0.00008
I24 0.00298 0.00220 -0.00176
I25 0.00026 0.00005 -0.00019
I26 -0.00059 -0.00160 0.00043
I27 -0.00041 -0.00030 0.00032
I28 -0.00111 -0.00105 -0.00206
I29 -0.00037 -0.00002 0.00234
I30 0.00014 0.00100 -0.00038
I31 0.00019 0.00057 0.00062
I32 0.00000 0.00005 -0.00073
W1 -0.00037 0.00011 -0.00162
W2 0.00092 0.00066 0.00362
W3 0.00166 0.00042 0.00229
Bi1 -0.00297 0.00413 -0.00066
Bi2 0.00366 0.00035 0.00282
Bi3 0.00180 0.00168 0.00110

I10 moved by -0.01500 -0.00003 -0.00004; energy -315741.971520
Sb1 -0.00300 -0.00124 -0.00043
I1 -0.00116 -0.00124 -0.00228
I2 0.00033 0.00028 -0.00046
I3 0.00201 -0.00267 0.00144
I4 -0.00040 -0.00042 0.00073
I5 -0.00169 0.00149 0.00051
I6 0.00039 0.00019 0.00024
I7 -0.00071 -0.00021 -0.00111
I8 -0.00085 0.00358 -0.00227
I9 -0.00032 0.00031 -0.00093
I10 0.02457 0.00110 0.00301
I11 0.00117 -0.00065 0.00120
I12 0.00001 -0.00011 0.00086
I13 -0.00029 0.00047 -0.00023
I14 -0.00919 0.00479 0.00495
I15 -0.00097 -0.00114 0.00041
I16 0.00265 0.00077 -0.00029
I17 0.00057 -0.00035 -0.00115
I18 -0.00729 -0.00395 -0.00354
I19 -0.00198 0.00093 0.00139
I20 -0.00067 0.00084 0.00068
I21 -0.00024 -0.00054 -0.00042
I22 -0.00026 0.00025 -0.00003
I23 -0.00010 -0.00020 0.00044
I24 0.00297 0.00181 -0.00097
I25 0.00028 0.00013 0.00040
I26 -0.00082 -0.00195 0.00052
I27 -0.00044 -0.00028 0.00032
I28 0.00002 -0.00022 -0.00014
I29 -0.00047 0.00069 -0.00171
I30 0.00023 0.00068 -0.00053
I31 0.00014 0.00035 0.00028
I32 -0.00007 0.00044 -0.00073
W1 -0.00087 -0.00018 -0.00110
W2 0.00058 -0.00098 0.00137
W3 0.00009 -0.00006 0.00210
Bi1 0.00476 -0.00366 -0.00171
Bi2 -0.00766 -0.00026 -0.00133
Bi3 -0.00132 0.00121 0.00047

I10 moved by 0.00743 0.01303 0.00003; energy -315741.971503
Sb1 0.00465 0.00292 -0.00115
I1 -0.00131 -0.00208 -0.00129
I2 0.00004 0.00007 -0.00032
I3 0.00035 0.00049 -0.00152
I4 -0.00030 -0.00013 0.00081
I5 -0.00141 -0.00036 0.00208
I6 0.00032 0.00024 0.00033
I7 -0.00031 -0.00268 0.00027
I8 -0.00030 0.00748 -0.00382
I9 -0.00128 0.00064 -0.00022
I10 -0.01226 -0.02433 -0.00392
I11 0.00030 0.00371 -0.00147
I12 -0.00054 -0.00018 -0.00035
I13 -0.00135 0.00024 0.00001
I14 0.00333 -0.00157 -0.00227
I15 -0.00060 -0.00011 0.00088
I16 -0.00183 -0.00091 0.00042
I17 0.00193 0.00050 -0.00047
I18 0.00967 0.00700 0.00593
I19 0.00023 -0.00030 0.00069
I20 0.00047 0.00019 -0.00051
I21 -0.00036 -0.00049 -0.00074
I22 -0.00038 0.00025 0.00017
I23 0.00016 -0.00071 0.00033
I24 0.00296 0.00209 -0.00166
I25 0.00022 -0.00003 0.00007
I26 -0.00071 -0.00147 0.00033
I27 -0.00052 -0.00031 0.00035
I28 -0.00080 -0.00071 -0.00145
I29 -0.00034 -0.00045 0.00162
I30 0.00021 0.00083 -0.00047
I31 0.00026 0.00052 0.00060
I32 -0.00005 0.00048 -0.00068
W1 -0.00052 0.00039 -0.00209
W2 0.00098 -0.00013 0.00317
W3 0.00208 0.00043 0.00218
Bi1 -0.00505 -0.00069 -0.00117
Bi2 0.00121 0.00380 0.00376
Bi3 0.00083 0.00541 0.00152

I10 moved by -0.00743 -0.01303 -0.00003; energy -315741.971502
Sb1 -0.00410 -0.00197 -0.00003
I1 -0.00127 -0.00149 -0.00194
I2 0.00043 0.00035 -0.00048
I3 0.00078 -0.00131 0.00117
I4 -0.00050 -0.00027 0.00041
I5 0.00057 0.00038 -0.00083
I6 0.00038 0.00009 0.00011
I7 0.00011 0.00157 0.00004
I8 0.00074 -0.00747 0.00429
I9 -0.00015 0.00030 -0.00105
I10 0.01392 0.02409 0.00449
I11 0.00033 -0.00327 0.00113
I12 0.00000 -0.00096 0.00102
I13 0.00015 0.00048 -0.00046
I14 -0.00369 0.00103 0.00212
I15 -0.00048 -0.00021 0.00096
I16 0.00291 -0.00012 -0.00186
I17 -0.00042 -0.00056 -0.00093
I18 -0.01008 -0.00655 -0.00586
I19 -0.00075 0.00046 0.00047
I20 -0.00011 0.00038 0.00016
I21 -0.00016 -0.00062 -0.00032
I22 -0.00042 0.00028 -0.00001
I23 -0.00015 -0.00012 0.00019
I24 0.00299 0.00192 -0.00107
I25 0.00033 0.00021 0.00014
I26 -0.00070 -0.00207 0.00063
I27 -0.00032 -0.00026 0.00030
I28 -0.00029 -0.00056 -0.00074
I29 -0.00050 0.00112 -0.00103
I30 0.00017 0.00085 -0.00045
I31 0.00006 0.00042 0.00031
I32 -0.00003 0.00001 -0.00078
W1 -0.00073 -0.00048 -0.00062
W2 0.00052 -0.00021 0.00180
W3 -0.00036 -0.00009 0.00221
Bi1 0.00694 0.00106 -0.00122
Bi2 -0.00548 -0.00397 -0.00255
Bi3 -0.00062 -0.00249 0.00030

I10 moved by 0.00238 0.00543 0.01378; energy -315741.971369
Sb1 0.00351 -0.00527 0.00941
I1 -0.00104 -0.00189 -0.00156
I2 0.00001 0.00008 -0.00031
I3 0.00071 -0.00138 0.00067
I4 -0.00042 0.00005 0.00051
I5 -0.00039 0.00082 -0.00032
I6 0.00032 0.00010 0.00033
I7 0.00042 -0.00145 0.00089
I8 0.00069 -0.00084 0.00060
I9 -0.00130 0.00076 -0.00024
I10 -0.00606 -0.01300 -0.04271
I11 -0.00063 0.00169 -0.00201
I12 -0.00111 0.00063 -0.00114
I13 -0.00032 0.00081 -0.00051
I14 -0.00247 0.00117 0.00073
I15 -0.00121 -0.00117 0.00037
I16 -0.00068 0.00023 0.00085
I17 0.00097 -0.00084 -0.00176
I18 0.00677 0.00513 0.00392
I19 0.00117 -0.00029 -0.00063
I20 -0.00035 0.00068 0.00030
I21 -0.00028 -0.00050 -0.00050
I22 -0.00042 0.00034 0.00029
I23 0.00025 -0.00117 0.00017
I24 0.00275 0.00196 -0.00141
I25 0.00007 0.00009 0.00023
I26 -0.00083 -0.00239 0.00066
I27 -0.00053 -0.00027 0.00031
I28 -0.00025 -0.00036 -0.00067
I29 -0.00021 -0.00215 0.00607
I30 0.00024 0.00081 -0.00034
I31 0.00035 0.00054 0.00064
I32 -0.00003 0.00009 -0.00066
W1 -0.00065 0.00040 -0.00265
W2 0.00060 -0.00046 0.00129
W3 0.00247 0.00314 0.00123
Bi1 -0.00152 -0.00010 0.00346
Bi2 0.00563 0.00915 0.01370
Bi3 -0.00625 0.00488 0.01076

I10 moved by -0.00238 -0.00543 -0.01378; energy -315741.971371
Sb1 -0.00299 0.00624 -0.01052
I1 -0.00153 -0.00168 -0.00169
I2 0.00046 0.00034 -0.00049
I3 0.00042 0.00057 -0.00100
I4 -0.00038 -0.00045 0.00071
I5 -0.00045 -0.00079 0.00154
I6 0.00037 0.00023 0.00011
I7 -0.00067 0.00039 -0.00064
I8 -0.00022 0.00075 -0.00006
I9 -0.00014 0.00018 -0.00103
I10 0.00748 0.01292 0.04307
I11 0.00130 -0.00114 0.00168
I12 0.00058 -0.00180 0.00184
I13 -0.00088 -0.00008 0.00004
I14 0.00212 -0.00173 -0.00089
I15 0.00013 0.00085 0.00150
I16 0.00176 -0.00133 -0.00235
I17 0.00055 0.00081 0.00039
I18 -0.00712 -0.00463 -0.00382
I19 -0.00168 0.00046 0.00178
I20 0.00070 -0.00011 -0.00063
I21 -0.00024 -0.00061 -0.00057
I22 -0.00038 0.00019 -0.00014
I23 -0.00023 0.00032 0.00035
I24 0.00320 0.00205 -0.00131
I25 0.00047 0.00009 -0.00003
I26 -0.00058 -0.00118 0.00030
I27 -0.00032 -0.00030 0.00033
I28 -0.00084 -0.00091 -0.00152
I29 -0.00061 0.00275 -0.00525
I30 0.00013 0.00088 -0.00057
I31 -0.00002 0.00040 0.00028
I32 -0.00005 0.00039 -0.00080
W1 -0.00060 -0.00048 -0.00008
W2 0.00089 0.00013 0.00366
W3 -0.00069 -0.00269 0.00316
Bi1 0.00340 0.00048 -0.00582
Bi2 -0.01005 -0.00954 -0.01252
Bi3 0.00670 -0.00196 -0.00904

I11 moved by 0.01500 0.00003 0.00004; energy -315741.971592
Sb1 0.00128 0.00086 0.00077
I1 -0.00123 -0.00191 -0.00146
I2 0.00012 0.00037 -0.00025
I3 0.00041 -0.00028 -0.00018
I4 -0.00099 -0.00024 0.00008
I5 0.00027 -0.00043 0.00043
I6 0.00020 0.00021 0.00027
I7 0.00034 -0.00409 0.00151
I8 0.00015 0.00013 0.00022
I9 -0.00096 0.00070 -0.00033
I10 -0.00033 0.00006 -0.00126
I11 -0.01591 0.01905 -0.01158
I12 0.00083 -0.00038 0.00049
I13 0.00025 -0.00022 -0.00214
I14 -0.00007 -0.00049 -0.00013
I15 -0.00078 0.00005 0.00081
I16 -0.00082 0.00133 -0.00210
I17 0.00273 -0.00144 -0.00003
I18 0.00223 -0.00021 0.00239
I19 0.00180 0.00023 -0.00029
I20 0.00033 0.00024 -0.00018
I21 -0.00029 -0.00060 -0.00050
I22 -0.00065 0.00041 0.00002
I23 0.00003 -0.00042 0.00029
I24 0.00286 0.00200 -0.00156
I25 0.00026 0.00012 0.00008
I26 -0.00067 -0.00178 0.00053
I27 -0.00039 -0.00024 0.00030
I28 -0.00041 -0.00064 -0.00098
I29 -0.00038 0.00043 0.00021
I30 0.00031 0.00021 0.00034
I31 0.00007 0.00054 0.00056
I32 -0.00001 0.00016 -0.00060
W1 -0.00008 -0.00042 -0.00167
W2 0.00050 0.00026 0.00203
W3 0.00063 -0.00053 0.00164
Bi1 -0.00112 0.00036 -0.00072
Bi2 0.00914 -0.01483 0.01153
Bi3 0.00034 0.00140 0.00145

I11 moved by -0.01500 -0.00003 -0.00004; energy -315741.971583
Sb1 -0.00064 -0.00005 -0.00182
I1 -0.00135 -0.00167 -0.00177
I2 0.00035 0.00005 -0.00055
I3 0.00070 -0.00054 -0.00014
I4 0.00018 -0.00017 0.00114
I5 -0.00110 0.00044 0.00080
I6 0.00050 0.00012 0.00017
I7 -0.00055 0.00294 -0.00119
I8 0.00030 -0.00014 0.00027
I9 -0.00048 0.00023 -0.00094
I10 0.00136 -0.00088 0.00092
I11 0.01642 -0.01865 0.01140
I12 -0.00141 -0.00086 0.00022
I13 -0.00142 0.00094 0.00164
I14 -0.00023 -0.00009 -0.00004
I15 -0.00030 -0.00036 0.00105
I16 0.00187 -0.00238 0.00066
I17 -0.00124 0.00145 -0.00138
I18 -0.00247 0.00081 -0.00225
I19 -0.00223 -0.00005 0.00142
I20 0.00003 0.00033 -0.00017
I21 -0.00024 -0.00051 -0.00056
I22 -0.00015 0.00012 0.00014
I23 -0.00001 -0.00041 0.00023
I24 0.00309 0.00201 -0.00116
I25 0.00029 0.00006 0.00013
I26 -0.00074 -0.00176 0.00043
I27 -0.00046 -0.00034 0.00034
I28 -0.00067 -0.00063 -0.00121
I29 -0.00045 0.00023 0.00043
I30 0.00007 0.00144 -0.00123
I31 0.00026 0.00039 0.00035
I32 -0.00006 0.00032 -0.00084
W1 -0.00117 0.00033 -0.00105
W2 0.00100 -0.00056 0.00292
W3 0.00113 0.00089 0.00275
Bi1 0.00291 0.00006 -0.00163
Bi2 -0.01284 0.01536 -0.00990
Bi3 -0.00022 0.00153 0.00044

I11 moved by 0.00743 0.01303 0.00003; energy -315741.971461
Sb1 -0.00039 -0.00259 -0.00301
I1 -0.00127 -0.00170 -0.00147
I2 0.00041 -0.00001 -0.00068
I3 0.00049 -0.00035 -0.00008
I4 -0.00042 -0.00021 0.00047
I5 -0.00120 0.00029 0.00138
I6 0.00034 0.00021 0.00015
I7 -0.00047 0.00563 -0.00160
I8 0.00027 0.00079 0.00016
I9 -0.00046 0.00026 -0.00097
I10 0.00090 0.00291 -0.00071
I11 0.00899 -0.04373 0.02252
I12 0.00115 0.00019 0.00115
I13 -0.00159 0.00122 0.00267
I14 0.00005 -0.00017 -0.00001
I15 0.00044 0.00219 0.00158
I16 0.00291 0.00096 -0.00340
I17 -0.00041 -0.00018 0.00027
I18 -0.00096 -0.00254 0.00025
I19 0.00075 0.00037 0.00054
I20 0.00008 0.00038 -0.00019
I21 -0.00019 -0.00048 -0.00055
I22 -0.00003 0.00018 0.00001
I23 0.00013 -0.00034 0.00010
I24 0.00293 0.00200 -0.00159
I25 0.00046 0.00002 0.00001
I26 -0.00067 -0.00180 0.00038
I27 -0.00051 -0.00036 0.00033
I28 -0.00065 -0.00060 -0.00118
I29 -0.00048 0.00021 0.00025
I30 0.00012 0.00178 -0.00122
I31 0.00016 0.00035 0.00029
I32 -0.00003 0.00052 -0.00098
W1 -0.00125 0.00033 -0.00032
W2 0.00070 -0.00112 0.00337
W3 0.00083 0.00076 0.00308
Bi1 0.00090 0.00058 -0.00171
Bi2 -0.01022 0.03336 -0.01981
Bi3 -0.00179 0.00069 0.00047

I11 moved by -0.00743 -0.01303 -0.00003; energy -315741.971451
Sb1 0.00104 0.00339 0.00198
I1 -0.00131 -0.00188 -0.00178
I2 0.00006 0.00043 -0.00011
I3 0.00062 -0.00047 -0.00023
I4 -0.00038 -0.00020 0.00075
I5 0.00035 -0.00026 -0.00015
I6 0.00036 0.00012 0.00029
I7 0.00025 -0.00675 0.00189
I8 0.00018 -0.00078 0.00032
I9 -0.00098 0.00066 -0.00031
I10 0.00013 -0.00360 0.00035
I11 -0.00779 0.04362 -0.02206
I12 -0.00172 -0.00140 -0.00045
I13 0.00037 -0.00052 -0.00316
I14 -0.00035 -0.00042 -0.00017
I15 -0.00153 -0.00259 0.00026
I16 -0.00186 -0.00198 0.00192
I17 0.00196 0.00013 -0.00166
I18 0.00072 0.00309 -0.00006
I19 -0.00121 -0.00020 0.00061
I20 0.00029 0.00019 -0.00016
I21 -0.00033 -0.00063 -0.00052
I22 -0.00077 0.00034 0.00015
I23 -0.00011 -0.00050 0.00042
I24 0.00301 0.00201 -0.00113
I25 0.00009 0.00017 0.00019
I26 -0.00074 -0.00175 0.00057
I27 -0.00034 -0.00022 0.00031
I28 -0.00043 -0.00067 -0.00101
I29 -0.00035 0.00046 0.00039
I30 0.00026 -0.00012 0.00033
I31 0.00016 0.00058 0.00062
I32 -0.00004 -0.00004 -0.00046
W1 0.00002 -0.00042 -0.00242
W2 0.00080 0.00082 0.00159
W3 0.00093 -0.00038 0.00133
Bi1 0.00091 -0.00020 -0.00066
Bi2 0.00584 -0.03229 0.02080
Bi3 0.00191 0.00227 0.00143

I11 moved by 0.00238 0.00543 0.01378; energy -315741.971555
Sb1 0.00141 0.00155 0.00139
I1 -0.00111 -0.00133 -0.00155
I2 0.00017 0.00019 -0.00021
I3 0.00052 -0.00069 -0.00012
I4 -0.00011 -0.00052 -0.00068
I5 -0.00032 0.00010 0.00028
I6 0.00038 0.00026 0.00028
I7 0.00041 -0.00510 0.00174
I8 0.00015 0.00006 0.00002
I9 -0.00178 0.00186 0.00083
I10 -0.00054 0.00027 -0.00171
I11 -0.00588 0.01067 -0.02553
I12 -0.00013 -0.00074 0.00016
I13 0.00111 0.00373 0.00886
I14 -0.00014 -0.00033 -0.00022
I15 -0.00085 0.00053 0.00136
I16 -0.00134 -0.00286 0.00160
I17 0.00176 0.00028 -0.00178
I18 0.00330 -0.00103 0.00312
I19 0.00085 0.00001 -0.00005
I20 0.00021 0.00039 -0.00006
I21 -0.00023 -0.00048 -0.00050
I22 -0.00044 0.00019 -0.00011
I23 0.00010 -0.00049 0.00023
I24 0.00300 0.00217 -0.00100
I25 0.00021 0.00016 0.00005
I26 -0.00056 -0.00213 0.00042
I27 -0.00006 0.00011 0.00005
I28 -0.00043 -0.00061 -0.00115
I29 -0.00032 0.00061 0.00003
I30 0.00059 0.00050 0.00049
I31 0.00020 0.00062 0.00066
I32 -0.00017 0.00043 -0.00089
W1 -0.00096 -0.00032 -0.00174
W2 0.00049 -0.00086 0.00258
W3 -0.00214 -0.00222 -0.00143
Bi1 -0.00082 0.00040 -0.00027
Bi2 0.00241 -0.00805 0.01303
Bi3 0.00106 0.00266 0.00180

I11 moved by -0.00238 -0.00543 -0.01378; energy -315741.971556
Sb1 -0.00076 -0.00074 -0.00244
I1 -0.00146 -0.00226 -0.00174
I2 0.00030 0.00022 -0.00059
I3 0.00059 -0.00014 -0.00019
I4 -0.00067 0.00010 0.00187
I5 -0.00053 -0.00007 0.00096
I6 0.00032 0.00007 0.00016
I7 -0.00062 0.00392 -0.00141
I8 0.00030 -0.00006 0.00047
I9 0.00030 -0.00089 -0.00206
I10 0.00157 -0.00108 0.00137
I11 0.00666 -0.01043 0.02503
I12 -0.00040 -0.00047 0.00055
I13 -0.00231 -0.00289 -0.00903
I14 -0.00016 -0.00025 0.00006
I15 -0.00022 -0.00086 0.00052
I16 0.00240 0.00186 -0.00304
I17 -0.00020 -0.00033 0.00039
I18 -0.00360 0.00165 -0.00301
I19 -0.00134 0.00015 0.00119
I20 0.00016 0.00018 -0.00029
I21 -0.00029 -0.00063 -0.00057
I22 -0.00035 0.00034 0.00026
I23 -0.00008 -0.00035 0.00029
I24 0.00294 0.00184 -0.00171
I25 0.00033 0.00003 0.00015
I26 -0.00085 -0.00142 0.00053
I27 -0.00078 -0.00068 0.00059
I28 -0.00065 -0.00067 -0.00105
I29 -0.00051 0.00006 0.00060
I30 -0.00021 0.00116 -0.00137
I31 0.00013 0.00031 0.00025
I32 0.00010 0.00006 -0.00057
W1 -0.00030 0.00022 -0.00098
W2 0.00100 0.00053 0.00240
W3 0.00384 0.00254 0.00576
Bi1 0.00261 -0.00001 -0.00212
Bi2 -0.00629 0.00870 -0.01133
Bi3 -0.00095 0.00028 0.00008

I12 moved by 0.01500 0.00003 0.00004; energy -315741.971505
Sb1 0.00597 0.00308 0.00410
I1 -0.00138 -0.00170 -0.00166
I2 0.00040 -0.00007 0.00277
I3 0.00061 -0.00127 -0.00027
I4 -0.00074 -0.00012 0.00068
I5 0.00270 0.00127 0.00032
I6 0.00023 -0.00068 0.00041
I7 0.00340 0.00465 0.00364
I8 0.00093 -0.00042 0.00156
I9 -0.00079 0.00052 -0.00061
I10 0.00025 -0.00056 -0.00098
I11 0.00148 0.00131 -0.00062
I12 -0.02689 0.00668 -0.01933
I13 -0.00070 0.00032 -0.00023
I14 0.00115 -0.00175 0.00071
I15 -0.00010 -0.00042 0.00092
I16 0.00074 -0.00046 -0.00091
I17 0.00029 0.00077 -0.00182
I18 -0.00040 0.00195 -0.00110
I19 0.00058 -0.00142 0.00137
I20 0.00015 0.00031 -0.00017
I21 -0.00029 -0.00059 -0.00049
I22 -0.00112 0.00034 0.00135
I23 -0.00039 -0.00049 0.00054
I24 0.00300 0.00203 -0.00133
I25 -0.00015 0.00037 -0.00025
I26 -0.00076 -0.00197 0.00059
I27 -0.00025 0.00013 0.00052
I28 -0.00057 -0.00069 -0.00117
I29 -0.00058 0.00031 0.00043
I30 0.00017 0.00103 -0.00043
I31 0.00171 0.00160 -0.00168
I32 -0.00009 0.00017 -0.00082
W1 0.00117 -0.00067 -0.00458
W2 0.00109 -0.00041 0.00251
W3 0.00141 0.00028 0.00165
Bi1 0.01071 -0.01402 0.01051
Bi2 -0.00190 -0.00176 0.00252
Bi3 -0.00105 0.00236 0.00135

I12 moved by -0.01500 -0.00003 -0.00004; energy -315741.971512
Sb1 -0.00553 -0.00255 -0.00540
I1 -0.00120 -0.00187 -0.00158
I2 0.00004 0.00049 -0.00351
I3 0.00051 0.00044 -0.00005
I4 -0.00006 -0.00029 0.00054
I5 -0.00367 -0.00131 0.00090
I6 0.00047 0.00100 0.00000
I7 -0.00362 -0.00576 -0.00336
I8 -0.00049 0.00042 -0.00112
I9 -0.00065 0.00042 -0.00066
I10 0.00079 -0.00024 0.00064
I11 -0.00076 -0.00073 0.00028
I12 0.02648 -0.00768 0.02041
I13 -0.00049 0.00041 -0.00023
I14 -0.00141 0.00112 -0.00085
I15 -0.00096 0.00009 0.00094
I16 0.00031 -0.00058 -0.00052
I17 0.00123 -0.00081 0.00042
I18 0.00015 -0.00137 0.00127
I19 -0.00111 0.00162 -0.00025
I20 0.00021 0.00025 -0.00018
I21 -0.00023 -0.00052 -0.00057
I22 0.00033 0.00018 -0.00118
I23 0.00040 -0.00035 -0.00001
I24 0.00295 0.00198 -0.00140
I25 0.00069 -0.00018 0.00045
I26 -0.00065 -0.00159 0.00037
I27 -0.00060 -0.00070 0.00013
I28 -0.00052 -0.00058 -0.00102
I29 -0.00026 0.00035 0.00022
I30 0.00020 0.00066 -0.00048
I31 -0.00140 -0.00069 0.00261
I32 0.00001 0.00031 -0.00063
W1 -0.00234 0.00058 0.00183
W2 0.00041 0.00007 0.00246
W3 0.00034 0.00010 0.00272
Bi1 -0.00875 0.01457 -0.01298
Bi2 -0.00193 0.00215 -0.00078
Bi3 0.00112 0.00060 0.00056

I12 moved by 0.00743 0.01303 0.00003; energy -315741.971427
Sb1 -0.00040 0.00201 -0.00136
I1 -0.00139 -0.00173 -0.00146
I2 0.00021 -0.00034 -0.00028
I3 -0.00071 0.00117 -0.00021
I4 -0.00062 0.00008 0.00042
I5 0.00282 0.00044 -0.00066
I6 0.00006 0.00016 0.00233
I7 0.00711 0.01056 0.00729
I8 -0.00039 -0.00292 0.00074
I9 -0.00069 0.00061 -0.00067
I10 -0.00006 0.00013 0.00039
I11 0.00111 0.00145 -0.00082
I12 -0.00677 -0.03862 0.00956
I13 -0.00076 0.00046 -0.00050
I14 -0.00645 0.00750 -0.00503
I15 -0.00052 0.00050 0.00109
I16 0.00059 -0.00030 -0.00083
I17 0.00233 0.00339 -0.00069
I18 0.00250 0.00227 -0.00196
I19 -0.00196 0.00090 0.00162
I20 0.00000 0.00023 -0.00022
I21 -0.00017 -0.00057 -0.00051
I22 -0.00154 -0.00006 0.00076
I23 -0.00026 -0.00008 0.00018
I24 0.00304 0.00211 -0.00142
I25 0.00032 0.00013 0.00004
I26 -0.00049 -0.00102 -0.00002
I27 0.00009 -0.00053 0.00000
I28 -0.00098 -0.00071 -0.00099
I29 -0.00020 0.00061 0.00014
I30 0.00016 0.00120 -0.00057
I31 0.00090 0.00067 -0.00208
I32 -0.00002 -0.00007 -0.00090
W1 0.00113 0.00132 -0.00204
W2 0.00113 -0.00019 0.00272
W3 0.00061 -0.00095 0.00270
Bi1 -0.00110 0.01592 -0.00886
Bi2 -0.00265 -0.00392 0.00304
Bi3 0.00403 -0.00180 -0.00094

I12 moved by -0.00743 -0.01303 -0.00003; energy -315741.971446
Sb1 0.00068 -0.00157 -0.00001
I1 -0.00118 -0.00185 -0.00178
I2 0.00025 0.00077 -0.00058
I3 0.00183 -0.00200 -0.00011
I4 -0.00017 -0.00049 0.00081
I5 -0.00375 -0.00042 0.00190
I6 0.00063 0.00019 -0.00186
I7 -0.00744 -0.01184 -0.00715
I8 0.00085 0.00294 -0.00024
I9 -0.00075 0.00032 -0.00060
I10 0.00107 -0.00097 -0.00075
I11 -0.00041 -0.00091 0.00049
I12 0.00714 0.03714 -0.00781
I13 -0.00044 0.00027 0.00004
I14 0.00617 -0.00809 0.00485
I15 -0.00056 -0.00082 0.00078
I16 0.00047 -0.00073 -0.00060
I17 -0.00080 -0.00330 -0.00073
I18 -0.00274 -0.00170 0.00210
I19 0.00146 -0.00075 -0.00047
I20 0.00036 0.00033 -0.00013
I21 -0.00035 -0.00054 -0.00055
I22 0.00076 0.00058 -0.00059
I23 0.00028 -0.00075 0.00033
I24 0.00290 0.00189 -0.00130
I25 0.00023 0.00004 0.00017
I26 -0.00092 -0.00253 0.00099
I27 -0.00094 -0.00005 0.00064
I28 -0.00010 -0.00055 -0.00120
I29 -0.00063 0.00005 0.00050
I30 0.00021 0.00048 -0.00034
I31 -0.00060 0.00026 0.00303
I32 -0.00005 0.00055 -0.00055
W1 -0.00240 -0.00139 -0.00065
W2 0.00036 -0.00014 0.00225
W3 0.00114 0.00133 0.00168
Bi1 0.00256 -0.01488 0.00596
Bi2 -0.00119 0.00436 -0.00134
Bi3 -0.00394 0.00474 0.00283

I12 moved by 0.00238 0.00543 0.01378; energy -315741.971438
Sb1 0.00406 0.00455 0.00732
I1 -0.00128 -0.00189 -0.00147
I2 0.00076 -0.00048 0.00361
I3 0.00032 0.00077 0.00052
I4 -0.00079 -0.00014 0.00053
I5 0.00108 -0.00068 -0.00106
I6 0.00022 -0.00057 0.00284
I7 0.00561 0.00781 0.00583
I8 0.00140 -0.00080 0.00202
I9 -0.00076 0.00051 -0.00064
I10 -0.00015 -0.00063 -0.00112
I11 0.00072 0.00149 -0.00095
I12 -0.01975 0.00308 -0.03706
I13 -0.00059 0.00039 -0.00022
I14 0.00070 -0.00125 0.00050
I15 -0.00061 -0.00021 0.00085
I16 0.00067 -0.00042 -0.00087
I17 0.00021 0.00127 -0.00213
I18 -0.00053 -0.00057 0.00102
I19 -0.00005 0.00109 -0.00068
I20 0.00015 0.00021 -0.00016
I21 -0.00021 -0.00056 -0.00048
I22 -0.00160 0.00046 0.00155
I23 -0.00004 -0.00080 0.00150
I24 0.00300 0.00208 -0.00148
I25 -0.00011 0.00039 -0.00022
I26 -0.00070 -0.00201 0.00057
I27 0.00014 -0.00035 0.00104
I28 -0.00041 -0.00063 -0.00135
I29 -0.00055 0.00003 0.00041
I30 0.00022 0.00115 -0.00054
I31 0.00050 0.00092 0.00326
I32 -0.00012 -0.00015 -0.00097
W1 -0.00031 0.00045 -0.00663
W2 0.00083 -0.00044 0.00229
W3 0.00142 0.00056 0.00147
Bi1 0.00784 -0.01333 0.01487
Bi2 -0.00112 -0.00250 0.00366
Bi3 -0.00015 0.00121 0.00234

I12 moved by -0.00238 -0.00543 -0.01378; energy -315741.971434
Sb1 -0.00395 -0.00423 -0.00878
I1 -0.00129 -0.00168 -0.00179
I2 -0.00027 0.00088 -0.00433
I3 0.00079 -0.00164 -0.00088
I4 -0.00001 -0.00028 0.00070
I5 -0.00192 0.00073 0.00233
I6 0.00048 0.00090 -0.00231
I7 -0.00589 -0.00901 -0.00563
I8 -0.00101 0.00080 -0.00161
I9 -0.00068 0.00043 -0.00063
I10 0.00120 -0.00018 0.00079
I11 -0.00006 -0.00095 0.00060
I12 0.01988 -0.00396 0.03804
I13 -0.00060 0.00034 -0.00024
I14 -0.00095 0.00060 -0.00063
I15 -0.00047 -0.00011 0.00102
I16 0.00039 -0.00061 -0.00055
I17 0.00131 -0.00129 0.00072
I18 0.00027 0.00114 -0.00084
I19 -0.00043 -0.00093 0.00181
I20 0.00022 0.00035 -0.00019
I21 -0.00031 -0.00056 -0.00059
I22 0.00081 0.00006 -0.00138
I23 0.00006 -0.00005 -0.00095
I24 0.00295 0.00192 -0.00124
I25 0.00064 -0.00020 0.00042
I26 -0.00071 -0.00155 0.00039
I27 -0.00097 -0.00023 -0.00039
I28 -0.00067 -0.00064 -0.00085
I29 -0.00029 0.00062 0.00024
I30 0.00016 0.00054 -0.00038
I31 -0.00016 0.00001 -0.00232
I32 0.00005 0.00062 -0.00050
W1 -0.00095 -0.00049 0.00392
W2 0.00067 0.00011 0.00269
W3 0.00034 -0.00017 0.00289
Bi1 -0.00609 0.01403 -0.01720
Bi2 -0.00270 0.00292 -0.00195
Bi3 0.00022 0.00173 -0.00043

I13 moved by 0.01500 0.00003 0.00004; energy -315741.970827
Sb1 0.00016 0.00105 -0.00096
I1 0.00003 -0.00045 -0.00334
I2 0.00224 0.00030 -0.00153
I3 0.00039 -0.00038 -0.00010
I4 0.01981 -0.00023 0.00214
I5 -0.00034 0.00004 0.00043
I6 0.00393 0.00195 -0.00001
I7 0.00000 -0.00120 0.00049
I8 0.00029 -0.00029 0.00042
I9 -0.00262 -0.00003 -0.00152
I10 0.00021 -0.00109 0.00046
I11 0.00116 -0.00132 0.00220
I12 -0.00037 -0.00072 0.00043
I13 -0.11724 -0.03809 -0.07609
I14 -0.00031 -0.00030 0.00006
I15 -0.00139 -0.00112 0.00193
I16 0.00005 -0.00081 -0.00053
I17 0.00112 0.00003 -0.00086
I18 0.00043 0.00033 0.00036
I19 0.00006 0.00014 0.00032
I20 0.00341 -0.00464 -0.00141
I21 0.00039 -0.00016 -0.00012
I22 0.00053 -0.00039 -0.00062
I23 0.00056 0.00032 -0.00010
I24 0.00771 0.00400 0.00478
I25 0.00121 -0.00076 -0.00092
I26 0.00248 -0.00520 0.00865
I27 0.00215 0.00137 -0.00037
I28 -0.00009 -0.00002 -0.00106
I29 0.00509 0.00858 0.00168
I30 0.00126 0.00166 -0.00156
I31 0.00125 0.00131 0.00066
I32 0.00004 0.00109 -0.00201
W1 -0.00533 -0.00056 0.00076
W2 -0.00473 -0.00160 0.00710
W3 0.07798 0.03181 0.06220
Bi1 0.00026 0.00038 -0.00121
Bi2 -0.00305 0.00317 -0.00170
Bi3 0.00123 0.00184 0.00093

I13 moved by -0.01500 -0.00003 -0.00004; energy -315741.970863
Sb1 0.00045 -0.00025 -0.00012
I1 -0.00261 -0.00313 0.00010
I2 -0.00179 0.00012 0.00074
I3 0.00072 -0.00044 -0.00022
I4 -0.02003 -0.00022 -0.00089
I5 -0.00051 -0.00002 0.00081
I6 -0.00340 -0.00170 0.00046
I7 -0.00021 0.00011 -0.00019
I8 0.00016 0.00028 0.00007
I9 0.00122 0.00089 0.00014
I10 0.00083 0.00028 -0.00079
I11 -0.00049 0.00187 -0.00257
I12 -0.00016 -0.00047 0.00028
I13 0.11253 0.03679 0.07164
I14 0.00000 -0.00028 -0.00024
I15 0.00031 0.00081 -0.00007
I16 0.00101 -0.00022 -0.00090
I17 0.00040 -0.00007 -0.00054
I18 -0.00067 0.00024 -0.00018
I19 -0.00056 0.00002 0.00082
I20 -0.00309 0.00531 0.00107
I21 -0.00092 -0.00095 -0.00094
I22 -0.00133 0.00092 0.00078
I23 -0.00055 -0.00118 0.00064
I24 -0.00170 0.00000 -0.00749
I25 -0.00066 0.00096 0.00111
I26 -0.00393 0.00161 -0.00763
I27 -0.00305 -0.00198 0.00100
I28 -0.00100 -0.00126 -0.00114
I29 -0.00591 -0.00778 -0.00102
I30 -0.00092 0.00012 0.00062
I31 -0.00095 -0.00041 0.00023
I32 -0.00012 -0.00061 0.00059
W1 0.00411 0.00052 -0.00346
W2 0.00631 0.00116 -0.00212
W3 -0.07316 -0.02932 -0.05385
Bi1 0.00156 0.00001 -0.00116
Bi2 -0.00076 -0.00281 0.00345
Bi3 -0.00112 0.00109 0.00095

I13 moved by 0.00743 0.01303 0.00003; energy -315741.970988
Sb1 0.00016 0.00079 -0.00102
I1 -0.00009 -0.00054 -0.00261
I2 0.00286 0.00209 -0.00106
I3 0.00050 -0.00040 -0.00007
I4 0.00849 -0.00179 0.00069
I5 -0.00042 0.00000 0.00053
I6 0.00202 0.00177 -0.00054
I7 -0.00005 -0.00070 0.00037
I8 0.00030 -0.00017 0.00045
I9 -0.00167 0.00454 0.00847
I10 0.00027 -0.00081 0.00061
I11 0.00023 0.00064 0.00378
I12 -0.00035 -0.00055 0.00037
I13 -0.09130 -0.05886 -0.07109
I14 -0.00025 -0.00024 -0.00005
I15 -0.00131 -0.00105 0.00164
I16 0.00016 -0.00073 -0.00070
I17 0.00093 0.00023 -0.00061
I18 0.00023 0.00044 0.00045
I19 -0.00008 0.00012 0.00039
I20 0.00267 0.00109 -0.00273
I21 0.00068 -0.00030 -0.00003
I22 0.00072 -0.00019 -0.00016
I23 0.00005 -0.00008 -0.00033
I24 0.00615 0.00340 0.00309
I25 0.00110 -0.00012 -0.00106
I26 -0.00287 -0.00277 -0.00112
I27 0.00162 0.00112 -0.00032
I28 -0.00003 -0.00066 -0.00151
I29 0.01012 0.01275 0.00249
I30 0.00070 0.00080 -0.00105
I31 0.00116 0.00148 0.00060
I32 0.00010 0.00083 -0.00195
W1 -0.00338 -0.00110 0.00068
W2 -0.00678 0.00037 0.00815
W3 0.06813 0.03587 0.05626
Bi1 0.00067 -0.00018 -0.00126
Bi2 -0.00230 0.00106 -0.00071
Bi3 0.00087 0.00187 0.00095

I13 moved by -0.00743 -0.01303 -0.00003; energy -315741.970997
Sb1 0.00046 0.00001 -0.00006
I1 -0.00248 -0.00303 -0.00062
I2 -0.00252 -0.00181 0.00028
I3 0.00061 -0.00043 -0.00025
I4 -0.00924 0.00129 0.00050
I5 -0.00043 0.00003 0.00071
I6 -0.00134 -0.00146 0.00099
I7 -0.00016 -0.00039 -0.00008
I8 0.00015 0.00016 0.00004
I9 0.00018 -0.00363 -0.00967
I10 0.00076 0.00000 -0.00093
I11 0.00043 -0.00008 -0.00411
I12 -0.00017 -0.00065 0.00033
I13 0.08724 0.05896 0.06750
I14 -0.00005 -0.00034 -0.00013
I15 0.00023 0.00074 0.00023
I16 0.00090 -0.00031 -0.00073
I17 0.00060 -0.00028 -0.00079
I18 -0.00047 0.00014 -0.00027
I19 -0.00043 0.00004 0.00075
I20 -0.00224 -0.00058 0.00232
I21 -0.00119 -0.00081 -0.00104
I22 -0.00151 0.00072 0.00032
I23 -0.00003 -0.00077 0.00085
I24 -0.00022 0.00063 -0.00583
I25 -0.00055 0.00030 0.00127
I26 0.00144 -0.00075 0.00203
I27 -0.00251 -0.00173 0.00095
I28 -0.00107 -0.00061 -0.00070
I29 -0.01064 -0.01169 -0.00179
I30 -0.00029 0.00079 0.00014
I31 -0.00085 -0.00054 0.00031
I32 -0.00017 -0.00034 0.00049
W1 0.00212 0.00102 -0.00337
W2 0.00819 -0.00062 -0.00308
W3 -0.06361 -0.03492 -0.04886
Bi1 0.00115 0.00058 -0.00110
Bi2 -0.00154 -0.00068 0.00244
Bi3 -0.00076 0.00105 0.00093

I13 moved by 0.00238 0.00543 0.01378; energy -315741.970627
Sb1 0.00049 0.00041 -0.00080
I1 -0.00051 -0.00089 -0.00301
I2 0.00255 0.00155 -0.00101
I3 0.00054 -0.00019 -0.00047
I4 0.00267 -0.00041 -0.00175
I5 -0.00050 0.00003 0.00058
I6 0.00177 0.00181 -0.00065
I7 -0.00024 -0.00025 -0.00004
I8 0.00020 -0.00001 0.00030
I9 -0.00125 0.01169 0.01651
I10 0.00043 -0.00029 -0.00026
I11 -0.00148 0.00449 0.00885
I12 -0.00030 -0.00085 0.00049
I13 -0.10274 -0.05802 -0.11721
I14 -0.00016 -0.00031 -0.00005
I15 -0.00117 -0.00077 0.00132
I16 0.00038 -0.00066 -0.00087
I17 0.00057 0.00015 -0.00079
I18 0.00002 0.00049 0.00041
I19 -0.00022 0.00006 0.00053
I20 0.00376 -0.00133 -0.00298
I21 0.00095 -0.00003 -0.00035
I22 0.00147 -0.00001 -0.00023
I23 0.00052 0.00134 -0.00055
I24 0.00760 0.00449 0.00462
I25 0.00119 -0.00099 -0.00101
I26 0.00547 -0.00834 0.01126
I27 0.00286 0.00139 0.00306
I28 -0.00011 -0.00051 -0.00150
I29 0.00502 0.00725 -0.00088
I30 0.00094 0.00091 -0.00121
I31 0.00143 0.00153 0.00069
I32 0.00007 0.00139 -0.00190
W1 -0.00818 -0.00488 -0.00093
W2 -0.00674 0.00021 0.00818
W3 0.08294 0.03815 0.08089
Bi1 0.00097 0.00048 -0.00159
Bi2 -0.00182 -0.00079 0.00129
Bi3 0.00059 0.00171 0.00105

I13 moved by -0.00238 -0.00543 -0.01378; energy -315741.970659
Sb1 0.00014 0.00037 -0.00027
I1 -0.00206 -0.00267 -0.00023
I2 -0.00211 -0.00114 0.00025
I3 0.00058 -0.00063 0.00015
I4 -0.00350 -0.00002 0.00291
I5 -0.00036 0.00000 0.00066
I6 -0.00107 -0.00150 0.00114
I7 0.00003 -0.00085 0.00034
I8 0.00025 0.00001 0.00019
I9 -0.00028 -0.01036 -0.01725
I10 0.00061 -0.00052 -0.00010
I11 0.00221 -0.00411 -0.00950
I12 -0.00022 -0.00035 0.00023
I13 0.09578 0.05658 0.11274
I14 -0.00015 -0.00027 -0.00013
I15 0.00009 0.00046 0.00054
I16 0.00067 -0.00038 -0.00055
I17 0.00096 -0.00020 -0.00062
I18 -0.00026 0.00008 -0.00022
I19 -0.00028 0.00010 0.00061
I20 -0.00330 0.00178 0.00261
I21 -0.00146 -0.00108 -0.00072
I22 -0.00224 0.00053 0.00041
I23 -0.00049 -0.00216 0.00108
I24 -0.00166 -0.00046 -0.00726
I25 -0.00063 0.00116 0.00122
I26 -0.00677 0.00460 -0.01017
I27 -0.00357 -0.00189 -0.00242
I28 -0.00097 -0.00076 -0.00070
I29 -0.00584 -0.00654 0.00145
I30 -0.00055 0.00074 0.00030
I31 -0.00110 -0.00060 0.00022
I32 -0.00015 -0.00089 0.00043
W1 0.00680 0.00474 -0.00198
W2 0.00816 -0.00052 -0.00315
W3 -0.07558 -0.03565 -0.07269
Bi1 0.00085 -0.00007 -0.00079
Bi2 -0.00203 0.00122 0.00039
Bi3 -0.00048 0.00122 0.00084

I14 moved by 0.01500 0.00003 0.00004; energy -315741.971401
Sb1 0.00042 0.00463 -0.00107
I1 -0.00143 -0.00119 -0.00219
I2 -0.00008 0.00049 0.00006
I3 0.00179 -0.00266 0.00176
I4 -0.00053 -0.00023 0.00070
I5 0.00002 -0.00039 0.00050
I6 0.00042 0.00007 0.00028
I7 -0.00009 -0.00094 0.00020
I8 0.00028 -0.00064 0.00056
I9 -0.00090 0.00066 -0.00053
I10 0.00959 -0.00155 -0.00376
I11 0.00041 0.00045 -0.00024
I12 0.00103 -0.00858 0.00418
I13 -0.00075 0.00034 -0.00020
I14 -0.04078 0.01527 0.02172
I15 -0.00208 -0.00082 0.00164
I16 0.00666 0.00037 -0.00269
I17 0.00350 0.00021 0.00003
I18 0.00183 -0.00017 0.00094
I19 -0.00167 0.00238 -0.00084
I20 0.00037 -0.00043 -0.00106
I21 -0.00023 -0.00068 -0.00088
I22 -0.00055 0.00030 0.00034
I23 -0.00012 -0.00046 0.00045
I24 0.00307 0.00201 -0.00105
I25 -0.00015 0.00032 0.00022
I26 -0.00084 -0.00344 0.00282
I27 -0.00044 -0.00007 0.00056
I28 -0.00100 -0.00221 -0.00505
I29 -0.00055 0.00054 0.00072
I30 0.00013 0.00104 -0.00056
I31 0.00016 0.00053 0.00073
I32 -0.00002 0.00021 -0.00085
W1 -0.00012 -0.00047 -0.00254
W2 0.00266 0.00089 0.00511
W3 0.00154 -0.00049 0.00203
Bi1 0.00209 0.00282 -0.00429
Bi2 -0.00634 -0.00152 0.00076
Bi3 0.02269 -0.00659 -0.01850

I14 moved by -0.01500 -0.00003 -0.00004; energy -315741.971399
Sb1 0.00021 -0.00388 0.00000
I1 -0.00115 -0.00240 -0.00105
I2 0.00055 -0.00007 -0.00087
I3 -0.00071 0.00186 -0.00207
I4 -0.00027 -0.00018 0.00052
I5 -0.00087 0.00042 0.00074
I6 0.00027 0.00026 0.00017
I7 -0.00010 -0.00014 0.00010
I8 0.00017 0.00065 -0.00009
I9 -0.00054 0.00028 -0.00073
I10 -0.00863 0.00076 0.00347
I11 0.00024 0.00008 -0.00009
I12 -0.00154 0.00741 -0.00347
I13 -0.00044 0.00039 -0.00026
I14 0.04172 -0.01633 -0.02311
I15 0.00102 0.00048 0.00020
I16 -0.00583 -0.00144 0.00132
I17 -0.00197 -0.00028 -0.00139
I18 -0.00201 0.00069 -0.00073
I19 0.00117 -0.00222 0.00199
I20 0.00000 0.00099 0.00070
I21 -0.00029 -0.00043 -0.00019
I22 -0.00024 0.00022 -0.00019
I23 0.00014 -0.00038 0.00007
I24 0.00287 0.00200 -0.00167
I25 0.00067 -0.00014 -0.00002
I26 -0.00054 -0.00010 -0.00187
I27 -0.00040 -0.00051 0.00008
I28 -0.00013 0.00093 0.00283
I29 -0.00028 0.00012 -0.00008
I30 0.00024 0.00064 -0.00035
I31 0.00016 0.00040 0.00018
I32 -0.00005 0.00027 -0.00060
W1 -0.00113 0.00038 -0.00018
W2 -0.00114 -0.00122 -0.00014
W3 0.00020 0.00085 0.00236
Bi1 -0.00022 -0.00247 0.00197
Bi2 0.00253 0.00189 0.00094
Bi3 -0.02367 0.01017 0.02152

I14 moved by 0.00743 0.01303 0.00003; energy -315741.971521
Sb1 -0.00023 -0.00094 -0.00091
I1 -0.00132 0.00109 -0.00041
I2 0.00037 0.00011 -0.00060
I3 -0.00021 -0.00022 0.00067
I4 -0.00030 -0.00033 0.00049
I5 -0.00041 -0.00004 0.00065
I6 0.00031 0.00026 0.00027
I7 0.00021 0.00002 0.00041
I8 -0.00001 0.00293 -0.00107
I9 -0.00074 0.00051 -0.00065
I10 0.00061 0.00026 -0.00032
I11 0.00019 0.00059 -0.00030
I12 -0.00088 0.00394 -0.00175
I13 -0.00069 0.00041 -0.00026
I14 -0.00693 -0.02450 0.01883
I15 -0.00134 0.00315 0.00358
I16 0.00436 -0.00036 -0.00232
I17 0.00134 -0.00109 -0.00049
I18 0.00006 0.00026 0.00052
I19 0.00067 0.00018 -0.00114
I20 0.00026 0.00002 -0.00044
I21 -0.00027 -0.00053 -0.00059
I22 -0.00058 0.00026 0.00008
I23 -0.00003 -0.00034 0.00014
I24 0.00304 0.00214 -0.00171
I25 0.00023 0.00014 0.00029
I26 -0.00154 0.00014 -0.00277
I27 -0.00044 -0.00036 0.00013
I28 -0.00152 -0.00084 -0.00094
I29 -0.00017 0.00072 0.00009
I30 0.00013 0.00091 -0.00059
I31 -0.00001 0.00034 0.00060
I32 -0.00003 0.00013 -0.00063
W1 -0.00047 0.00002 -0.00094
W2 0.00154 0.00054 0.00313
W3 0.00024 -0.00021 0.00267
Bi1 -0.00106 0.00859 -0.00909
Bi2 -0.00272 -0.00019 0.00152
Bi3 0.00835 0.00228 -0.00616

I14 moved by -0.00743 -0.01303 -0.00003; energy -315741.971532
Sb1 0.00084 0.00174 -0.00021
I1 -0.00125 -0.00451 -0.00282
I2 0.00010 0.00031 -0.00020
I3 0.00131 -0.00062 -0.00097
I4 -0.00049 -0.00007 0.00073
I5 -0.00044 0.00006 0.00059
I6 0.00039 0.00007 0.00017
I7 -0.00040 -0.00111 -0.00011
I8 0.00047 -0.00306 0.00161
I9 -0.00070 0.00043 -0.00061
I10 0.00051 -0.00108 -0.00004
I11 0.00046 -0.00005 -0.00004
I12 0.00036 -0.00515 0.00247
I13 -0.00051 0.00032 -0.00021
I14 0.00639 0.02391 -0.01911
I15 0.00025 -0.00341 -0.00166
I16 -0.00340 -0.00068 0.00091
I17 0.00019 0.00105 -0.00090
I18 -0.00029 0.00031 -0.00033
I19 -0.00118 -0.00001 0.00232
I20 0.00011 0.00054 0.00008
I21 -0.00025 -0.00058 -0.00047
I22 -0.00022 0.00026 0.00008
I23 0.00004 -0.00050 0.00038
I24 0.00291 0.00187 -0.00101
I25 0.00030 0.00004 -0.00009
I26 0.00012 -0.00368 0.00369
I27 -0.00041 -0.00022 0.00051
I28 0.00041 -0.00043 -0.00125
I29 -0.00066 -0.00005 0.00055
I30 0.00024 0.00077 -0.00032
I31 0.00034 0.00059 0.00031
I32 -0.00004 0.00035 -0.00082
W1 -0.00077 -0.00011 -0.00178
W2 -0.00002 -0.00086 0.00185
W3 0.00149 0.00054 0.00172
Bi1 0.00304 -0.00826 0.00687
Bi2 -0.00114 0.00055 0.00018
Bi3 -0.00810 0.00069 0.00791

I14 moved by 0.00238 0.00543 0.01378; energy -315741.971379
Sb1 0.00177 -0.00038 0.00255
I1 -0.00138 -0.00151 -0.00027
I2 0.00010 0.00032 -0.00021
I3 0.00070 0.00078 -0.00224
I4 -0.00052 0.00000 0.00060
I5 -0.00058 0.00003 0.00052
I6 0.00033 0.00004 0.00034
I7 -0.00031 -0.00084 -0.00035
I8 -0.00039 0.00194 -0.00157
I9 -0.00069 0.00051 -0.00075
I10 -0.00459 0.00028 0.00144
I11 0.00023 0.00050 -0.00040
I12 0.00014 -0.00394 0.00194
I13 -0.00049 0.00035 -0.00022
I14 0.02011 -0.00281 -0.05006
I15 -0.00082 0.00460 0.00416
I16 0.00229 -0.00097 -0.00232
I17 0.00208 -0.00025 0.00025
I18 -0.00087 0.00057 -0.00096
I19 -0.00075 -0.00134 0.00280
I20 -0.00013 0.00108 0.00079
I21 -0.00057 -0.00022 0.00002
I22 -0.00054 0.00045 0.00019
I23 0.00001 -0.00040 0.00031
I24 0.00302 0.00211 -0.00187
I25 0.00004 0.00035 0.00047
I26 0.00002 -0.00564 0.00482
I27 -0.00046 -0.00015 0.00043
I28 -0.00175 0.00123 0.00350
I29 -0.00076 -0.00035 0.00051
I30 0.00006 0.00073 -0.00068
I31 0.00043 0.00069 0.00046
I32 -0.00015 0.00005 -0.00084
W1 -0.00037 -0.00050 -0.00226
W2 0.00112 -0.00179 -0.00060
W3 0.00170 0.00075 0.00190
Bi1 0.00347 -0.00771 0.01009
Bi2 -0.00157 0.00168 0.00339
Bi3 -0.01990 0.00976 0.02411

I14 moved by -0.00238 -0.00543 -0.01378; energy -315741.971387
Sb1 -0.00115 0.00115 -0.00363
I1 -0.00120 -0.00207 -0.00297
I2 0.00037 0.00009 -0.00059
I3 0.00042 -0.00159 0.00191
I4 -0.00027 -0.00041 0.00063
I5 -0.00026 0.00000 0.00072
I6 0.00037 0.00030 0.00010
I7 0.00010 -0.00025 0.00065
I8 0.00084 -0.00194 0.00207
I9 -0.00075 0.00042 -0.00051
I10 0.00559 -0.00109 -0.00175
I11 0.00042 0.00004 0.00006
I12 -0.00067 0.00280 -0.00125
I13 -0.00071 0.00038 -0.00025
I14 -0.01964 0.00211 0.04941
I15 -0.00029 -0.00477 -0.00217
I16 -0.00120 -0.00006 0.00089
I17 -0.00053 0.00018 -0.00160
I18 0.00064 0.00000 0.00115
I19 0.00023 0.00146 -0.00161
I20 0.00050 -0.00054 -0.00117
I21 0.00006 -0.00090 -0.00110
I22 -0.00026 0.00008 -0.00004
I23 0.00001 -0.00044 0.00020
I24 0.00292 0.00189 -0.00085
I25 0.00050 -0.00018 -0.00029
I26 -0.00144 0.00219 -0.00394
I27 -0.00038 -0.00043 0.00022
I28 0.00071 -0.00256 -0.00583
I29 -0.00006 0.00103 0.00013
I30 0.00032 0.00095 -0.00022
I31 -0.00011 0.00024 0.00045
I32 0.00008 0.00043 -0.00061
W1 -0.00088 0.00043 -0.00045
W2 0.00036 0.00151 0.00565
W3 0.00002 -0.00039 0.00247
Bi1 -0.00158 0.00781 -0.01236
Bi2 -0.00225 -0.00130 -0.00166
Bi3 0.01916 -0.00659 -0.02183

I15 moved by 0.01500 0.00003 0.00004; energy -315741.971465
Sb1 -0.00020 0.00101 0.00015
I1 0.00537 -0.00370 0.00559
I2 0.00009 0.00029 -0.00022
I3 0.00539 -0.00150 0.00461
I4 -0.00055 -0.00050 0.00039
I5 0.00362 0.00128 0.00093
I6 0.00040 0.00026 0.00030
I7 -0.00027 -0.00043 0.00012
I8 0.00027 -0.00001 0.00027
I9 -0.00109 0.00072 -0.00057
I10 0.00096 -0.00072 -0.00085
I11 0.00008 0.00155 -0.00098
I12 0.00016 -0.00081 0.00029
I13 -0.00144 -0.00004 -0.00061
I14 -0.00168 -0.00030 -0.00007
I15 -0.03190 -0.01936 -0.00896
I16 0.00736 0.00471 0.00233
I17 0.00252 -0.00119 -0.00096
I18 0.00020 0.00043 0.00000
I19 -0.00084 0.00072 -0.00024
I20 0.00024 0.00032 -0.00021
I21 -0.00068 -0.00044 -0.00172
I22 -0.00036 0.00039 -0.00007
I23 0.00013 -0.00088 0.00034
I24 0.00076 0.00376 -0.01057
I25 0.00065 0.00010 -0.00032
I26 -0.00055 -0.00195 0.00061
I27 -0.00023 0.00000 0.00043
I28 -0.00036 -0.00062 -0.00109
I29 -0.00123 0.00014 -0.00061
I30 0.00018 0.00072 -0.00045
I31 0.00019 0.00047 0.00070
I32 -0.00021 0.00058 -0.00106
W1 -0.00101 -0.00007 -0.00192
W2 0.00071 0.00004 0.00360
W3 0.00414 0.00273 0.00276
Bi1 0.00134 -0.00001 -0.00122
Bi2 -0.00500 -0.00011 0.00407
Bi3 0.01285 0.01241 0.00521

I15 moved by -0.01500 -0.00003 -0.00004; energy -315741.971479
Sb1 0.00084 -0.00022 -0.00123
I1 -0.00780 0.00023 -0.00894
I2 0.00038 0.00013 -0.00059
I3 -0.00439 0.00068 -0.00506
I4 -0.00025 0.00009 0.00084
I5 -0.00432 -0.00119 0.00034
I6 0.00029 0.00008 0.00014
I7 0.00005 -0.00066 0.00018
I8 0.00019 0.00001 0.00023
I9 -0.00034 0.00021 -0.00070
I10 0.00007 -0.00009 0.00051
I11 0.00056 -0.00102 0.00063
I12 -0.00070 -0.00038 0.00043
I13 0.00025 0.00077 0.00015
I14 0.00141 -0.00026 -0.00009
I15 0.03118 0.01965 0.01125
I16 -0.00639 -0.00582 -0.00380
I17 -0.00098 0.00111 -0.00041
I18 -0.00045 0.00014 0.00018
I19 0.00035 -0.00056 0.00139
I20 0.00012 0.00025 -0.00014
I21 0.00019 -0.00066 0.00066
I22 -0.00044 0.00013 0.00023
I23 -0.00011 0.00005 0.00018
I24 0.00511 0.00021 0.00791
I25 -0.00011 0.00009 0.00054
I26 -0.00086 -0.00160 0.00035
I27 -0.00061 -0.00058 0.00022
I28 -0.00073 -0.00065 -0.00110
I29 0.00041 0.00053 0.00125
I30 0.00019 0.00096 -0.00046
I31 0.00013 0.00045 0.00020
I32 0.00014 -0.00010 -0.00038
W1 -0.00023 -0.00001 -0.00079
W2 0.00078 -0.00037 0.00134
W3 -0.00241 -0.00238 0.00161
Bi1 0.00046 0.00041 -0.00115
Bi2 0.00120 0.00050 -0.00236
Bi3 -0.01319 -0.01012 -0.00358

I15 moved by 0.00743 0.01303 0.00003; energy -315741.971327
Sb1 -0.00076 0.00140 0.00080
I1 0.00150 0.00275 0.00605
I2 0.00027 0.00017 -0.00040
I3 0.00354 -0.00292 0.00236
I4 -0.00082 -0.00073 0.00006
I5 0.00383 0.00065 0.00030
I6 0.00040 0.00031 0.00036
I7 -0.00010 -0.00071 0.00005
I8 0.00034 0.00018 0.00019
I9 -0.00129 0.00071 -0.00045
I10 0.00159 -0.00100 -0.00143
I11 0.00038 0.00325 -0.00083
I12 -0.00027 0.00008 0.00001
I13 -0.00185 -0.00025 -0.00070
I14 -0.00148 0.00327 0.00299
I15 -0.03251 -0.03932 -0.00672
I16 0.01031 0.00722 0.00395
I17 0.00145 0.00035 -0.00138
I18 0.00052 0.00026 0.00006
I19 -0.00092 0.00097 -0.00035
I20 0.00040 0.00045 -0.00004
I21 -0.00056 0.00020 -0.00239
I22 -0.00035 0.00046 -0.00027
I23 0.00021 -0.00111 0.00043
I24 0.00313 0.00290 -0.01582
I25 0.00080 0.00016 -0.00032
I26 -0.00059 -0.00196 0.00061
I27 -0.00023 -0.00009 0.00031
I28 -0.00010 -0.00041 -0.00082
I29 -0.00139 -0.00008 -0.00059
I30 0.00026 0.00081 -0.00048
I31 0.00033 0.00047 0.00078
I32 -0.00021 0.00084 -0.00120
W1 -0.00140 0.00026 -0.00193
W2 -0.00011 -0.00081 0.00333
W3 0.00573 0.00369 0.00313
Bi1 0.00155 -0.00122 -0.00062
Bi2 -0.00633 0.00045 0.00470
Bi3 0.01473 0.01838 0.00626

I15 moved by -0.00743 -0.01303 -0.00003; energy -315741.971332
Sb1 0.00140 -0.00061 -0.00186
I1 -0.00384 -0.00602 -0.00972
I2 0.00020 0.00025 -0.00040
I3 -0.00243 0.00214 -0.00269
I4 0.00002 0.00033 0.00116
I5 -0.00455 -0.00061 0.00094
I6 0.00030 0.00002 0.00008
I7 -0.00011 -0.00038 0.00024
I8 0.00011 -0.00017 0.00031
I9 -0.00015 0.00023 -0.00082
I10 -0.00057 0.00020 0.00110
I11 0.00027 -0.00260 0.00052
I12 -0.00025 -0.00128 0.00071
I13 0.00066 0.00098 0.00023
I14 0.00121 -0.00392 -0.00324
I15 0.03246 0.04006 0.00974
I16 -0.00943 -0.00841 -0.00548
I17 0.00006 -0.00039 0.00000
I18 -0.00077 0.00030 0.00012
I19 0.00041 -0.00083 0.00150
I20 -0.00003 0.00011 -0.00031
I21 0.00006 -0.00131 0.00138
I22 -0.00045 0.00007 0.00043
I23 -0.00019 0.00029 0.00009
I24 0.00275 0.00103 0.01311
I25 -0.00027 0.00002 0.00053
I26 -0.00082 -0.00159 0.00036
I27 -0.00062 -0.00049 0.00034
I28 -0.00099 -0.00086 -0.00138
I29 0.00057 0.00075 0.00125
I30 0.00012 0.00089 -0.00042
I31 -0.00001 0.00045 0.00013
I32 0.00014 -0.00036 -0.00025
W1 0.00016 -0.00035 -0.00079
W2 0.00162 0.00047 0.00164
W3 -0.00400 -0.00334 0.00123
Bi1 0.00025 0.00162 -0.00176
Bi2 0.00258 -0.00005 -0.00302
Bi3 -0.01586 -0.01666 -0.00499

I15 moved by 0.00238 0.00543 0.01378; energy -315741.971293
Sb1 -0.00016 0.00115 0.00059
I1 -0.00089 -0.00214 0.02063
I2 0.00002 0.00026 -0.00053
I3 0.00401 -0.00092 0.00300
I4 -0.00019 -0.00017 0.00050
I5 0.00227 0.00022 0.00019
I6 0.00044 0.00005 0.00027
I7 0.00001 -0.00072 0.00001
I8 0.00023 0.00011 0.00020
I9 -0.00038 0.00047 -0.00081
I10 0.00142 -0.00095 -0.00119
I11 0.00024 0.00221 -0.00028
I12 -0.00029 -0.00013 0.00006
I13 -0.00016 0.00035 -0.00026
I14 0.00001 0.00353 0.00326
I15 -0.02146 -0.01895 -0.04969
I16 0.00531 0.00316 0.00154
I17 0.00155 -0.00013 -0.00129
I18 0.00008 0.00026 0.00000
I19 -0.00098 0.00032 -0.00025
I20 -0.00002 0.00038 -0.00013
I21 0.00055 -0.00062 0.00191
I22 -0.00034 0.00016 0.00028
I23 -0.00010 -0.00056 0.00076
I24 -0.00098 -0.00320 0.00613
I25 -0.00034 0.00025 0.00045
I26 -0.00061 -0.00131 0.00045
I27 -0.00038 -0.00016 0.00054
I28 -0.00057 -0.00079 -0.00042
I29 0.00038 0.00060 0.00088
I30 0.00007 0.00047 -0.00039
I31 0.00029 0.00046 0.00053
I32 0.00023 -0.00030 0.00005
W1 -0.00048 0.00023 -0.00252
W2 0.00031 -0.00011 -0.00113
W3 -0.00101 -0.00111 0.00123
Bi1 0.00111 -0.00029 -0.00036
Bi2 -0.00426 0.00030 0.00331
Bi3 0.01504 0.01759 0.01250

I15 moved by -0.00238 -0.00543 -0.01378; energy -315741.971264
Sb1 0.00076 -0.00035 -0.00162
I1 -0.00146 -0.00104 -0.02474
I2 0.00044 0.00016 -0.00027
I3 -0.00298 0.00008 -0.00339
I4 -0.00061 -0.00024 0.00073
I5 -0.00307 -0.00020 0.00102
I6 0.00026 0.00028 0.00018
I7 -0.00023 -0.00038 0.00028
I8 0.00023 -0.00010 0.00030
I9 -0.00106 0.00047 -0.00045
I10 -0.00040 0.00014 0.00085
I11 0.00040 -0.00163 -0.00007
I12 -0.00023 -0.00106 0.00065
I13 -0.00103 0.00038 -0.00020
I14 -0.00032 -0.00425 -0.00355
I15 0.02090 0.01897 0.05291
I16 -0.00423 -0.00418 -0.00297
I17 -0.00002 0.00009 -0.00010
I18 -0.00033 0.00031 0.00018
I19 0.00048 -0.00016 0.00139
I20 0.00039 0.00019 -0.00022
I21 -0.00104 -0.00049 -0.00290
I22 -0.00046 0.00037 -0.00012
I23 0.00012 -0.00028 -0.00024
I24 0.00701 0.00731 -0.00899
I25 0.00088 -0.00006 -0.00024
I26 -0.00079 -0.00225 0.00051
I27 -0.00047 -0.00042 0.00011
I28 -0.00051 -0.00049 -0.00176
I29 -0.00122 0.00006 -0.00025
I30 0.00031 0.00121 -0.00051
I31 0.00004 0.00047 0.00039
I32 -0.00029 0.00077 -0.00147
W1 -0.00077 -0.00032 -0.00022
W2 0.00114 -0.00021 0.00602
W3 0.00275 0.00149 0.00316
Bi1 0.00070 0.00066 -0.00200
Bi2 0.00043 0.00009 -0.00155
Bi3 -0.01570 -0.01539 -0.01084

I16 moved by 0.01500 0.00003 0.00004; energy -315741.971360
Sb1 0.00128 0.00106 -0.00038
I1 -0.00161 -0.00276 0.00157
I2 0.00030 0.00015 -0.00042
I3 -0.00016 0.00141 -0.00035
I4 -0.00039 -0.00015 0.00047
I5 -0.00006 -0.00010 0.00036
I6 0.00036 0.00041 0.00030
I7 0.00074 -0.00233 0.00003
I8 0.00117 0.00029 0.00103
I9 -0.00062 0.00027 -0.00071
I10 -0.00160 -0.00192 -0.00053
I11 -0.00101 0.00377 -0.00335
I12 -0.00005 -0.00066 0.00050
I13 -0.00108 0.00022 -0.00025
I14 0.00620 0.00064 0.00038
I15 0.00635 0.00733 0.00201
I16 -0.04685 -0.00485 0.01534
I17 0.01317 0.00005 -0.00544
I18 0.00244 0.00081 0.00018
I19 0.00314 -0.00123 0.00207
I20 0.00092 0.00017 -0.00051
I21 -0.00031 -0.00069 -0.00096
I22 -0.00052 0.00038 -0.00014
I23 0.00126 -0.00061 0.00208
I24 0.00302 0.00223 -0.00297
I25 0.00145 -0.00059 -0.00262
I26 -0.00079 -0.00165 0.00056
I27 -0.00055 -0.00053 0.00012
I28 -0.00050 -0.00077 -0.00126
I29 -0.00045 0.00026 0.00000
I30 0.00033 0.00094 -0.00051
I31 0.00042 0.00038 0.00084
I32 0.00006 0.00016 -0.00057
W1 -0.00076 0.00052 -0.00173
W2 -0.00062 0.00087 0.00423
W3 0.00161 0.00059 0.00325
Bi1 -0.00422 -0.00196 -0.00396
Bi2 0.01686 -0.00337 -0.01140
Bi3 0.00104 0.00128 0.00276

I16 moved by -0.01500 -0.00003 -0.00004; energy -315741.971340
Sb1 -0.00066 -0.00027 -0.00069
I1 -0.00097 -0.00082 -0.00479
I2 0.00016 0.00027 -0.00037
I3 0.00126 -0.00225 0.00002
I4 -0.00042 -0.00025 0.00075
I5 -0.00080 0.00013 0.00088
I6 0.00034 -0.00008 0.00014
I7 -0.00099 0.00128 0.00027
I8 -0.00071 -0.00031 -0.00054
I9 -0.00082 0.00067 -0.00056
I10 0.00265 0.00111 0.00019
I11 0.00169 -0.00326 0.00302
I12 -0.00047 -0.00055 0.00022
I13 -0.00011 0.00051 -0.00021
I14 -0.00628 -0.00115 -0.00055
I15 -0.00739 -0.00761 -0.00014
I16 0.04880 0.00325 -0.01818
I17 -0.01178 -0.00008 0.00411
I18 -0.00279 -0.00026 0.00004
I19 -0.00364 0.00140 -0.00089
I20 -0.00056 0.00040 0.00016
I21 -0.00020 -0.00042 -0.00010
I22 -0.00028 0.00014 0.00029
I23 -0.00127 -0.00023 -0.00161
I24 0.00293 0.00177 0.00024
I25 -0.00092 0.00077 0.00281
I26 -0.00061 -0.00189 0.00040
I27 -0.00028 -0.00004 0.00053
I28 -0.00058 -0.00050 -0.00092
I29 -0.00038 0.00040 0.00064
I30 0.00005 0.00074 -0.00040
I31 -0.00009 0.00055 0.00007
I32 -0.00013 0.00032 -0.00088
W1 -0.00051 -0.00060 -0.00101
W2 0.00212 -0.00121 0.00073
W3 0.00014 -0.00022 0.00113
Bi1 0.00607 0.00239 0.00159
Bi2 -0.02186 0.00390 0.01418
Bi3 -0.00067 0.00200 -0.00058

I16 moved by 0.00743 0.01303 0.00003; energy -315741.971437
Sb1 0.00115 0.00031 -0.00038
I1 -0.00175 -0.00313 0.00234
I2 0.00017 0.00017 -0.00042
I3 0.00082 0.00494 -0.00006
I4 -0.00045 -0.00018 0.00049
I5 0.00001 -0.00011 0.00046
I6 0.00042 0.00028 0.00036
I7 -0.00070 -0.00098 0.00044
I8 0.00038 0.00069 0.00051
I9 -0.00059 0.00015 -0.00076
I10 -0.00166 -0.00091 0.00049
I11 0.00126 0.00257 -0.00445
I12 -0.00010 -0.00044 0.00043
I13 -0.00109 0.00023 -0.00031
I14 0.00377 -0.00012 -0.00031
I15 0.00749 0.00883 0.00211
I16 -0.02695 -0.02642 -0.00828
I17 0.00740 0.00010 -0.00312
I18 0.00252 0.00020 -0.00098
I19 0.00167 -0.00162 0.00086
I20 0.00042 0.00027 -0.00022
I21 -0.00012 -0.00043 -0.00066
I22 -0.00036 0.00029 -0.00006
I23 0.00083 -0.00124 0.00209
I24 0.00302 0.00218 -0.00343
I25 0.00047 -0.00028 -0.00060
I26 -0.00074 -0.00165 0.00059
I27 -0.00065 -0.00033 0.00008
I28 -0.00056 -0.00075 -0.00116
I29 -0.00046 0.00012 -0.00013
I30 0.00026 0.00071 -0.00033
I31 0.00053 0.00031 0.00094
I32 0.00002 0.00025 -0.00056
W1 -0.00086 0.00145 -0.00238
W2 0.00038 0.00027 0.00252
W3 0.00162 0.00092 0.00333
Bi1 -0.00243 -0.00093 -0.00198
Bi2 -0.00031 0.00318 0.00222
Bi3 0.00515 0.01109 0.01027

I16 moved by -0.00743 -0.01303 -0.00003; energy -315741.971449
Sb1 -0.00052 0.00049 -0.00069
I1 -0.00084 -0.00047 -0.00553
I2 0.00030 0.00025 -0.00039
I3 0.00032 -0.00560 -0.00025
I4 -0.00035 -0.00022 0.00074
I5 -0.00086 0.00014 0.00077
I6 0.00028 0.00005 0.00008
I7 0.00049 -0.00013 -0.00014
I8 0.00008 -0.00068 -0.00001
I9 -0.00085 0.00078 -0.00051
I10 0.00269 0.00010 -0.00082
I11 -0.00064 -0.00202 0.00415
I12 -0.00042 -0.00076 0.00028
I13 -0.00011 0.00050 -0.00016
I14 -0.00398 -0.00044 0.00014
I15 -0.00843 -0.00899 -0.00022
I16 0.02726 0.02433 0.00597
I17 -0.00579 -0.00014 0.00169
I18 -0.00286 0.00037 0.00120
I19 -0.00218 0.00177 0.00028
I20 -0.00006 0.00029 -0.00012
I21 -0.00040 -0.00068 -0.00041
I22 -0.00043 0.00023 0.00022
I23 -0.00081 0.00041 -0.00159
I24 0.00292 0.00182 0.00068
I25 0.00007 0.00045 0.00082
I26 -0.00067 -0.00190 0.00037
I27 -0.00019 -0.00024 0.00056
I28 -0.00053 -0.00052 -0.00104
I29 -0.00038 0.00055 0.00077
I30 0.00012 0.00097 -0.00058
I31 -0.00021 0.00061 -0.00003
I32 -0.00009 0.00023 -0.00090
W1 -0.00040 -0.00155 -0.00035
W2 0.00111 -0.00059 0.00245
W3 0.00013 -0.00054 0.00106
Bi1 0.00424 0.00129 -0.00044
Bi2 -0.00363 -0.00279 -0.00042
Bi3 -0.00436 -0.00741 -0.00764

I16 moved by 0.00238 0.00543 0.01378; energy -315741.971314
Sb1 0.00063 0.00006 0.00076
I1 -0.00168 -0.00283 0.00163
I2 0.00002 0.00029 -0.00048
I3 0.00031 0.00119 -0.00098
I4 -0.00032 -0.00022 0.00046
I5 0.00007 -0.00007 0.00035
I6 0.00088 0.00005 0.00106
I7 -0.00026 -0.00083 -0.00037
I8 -0.00008 0.00015 -0.00045
I9 -0.00072 0.00039 -0.00065
I10 -0.00070 0.00091 0.00127
I11 -0.00050 -0.00104 0.00155
I12 -0.00038 -0.00055 0.00026
I13 -0.00062 0.00024 -0.00042
I14 -0.00068 -0.00093 -0.00124
I15 0.00530 0.00662 0.00182
I16 0.00692 -0.02763 -0.04694
I17 -0.00290 0.00006 0.00083
I18 0.00147 -0.00072 -0.00212
I19 0.00152 -0.00089 0.00171
I20 -0.00022 0.00040 0.00022
I21 0.00014 -0.00019 -0.00025
I22 -0.00043 0.00029 -0.00005
I23 0.00131 -0.00147 0.00307
I24 0.00317 0.00213 -0.00300
I25 -0.00128 0.00067 0.00387
I26 -0.00056 -0.00172 0.00047
I27 -0.00018 -0.00011 0.00055
I28 -0.00051 -0.00064 -0.00092
I29 -0.00041 -0.00002 -0.00004
I30 0.00016 0.00053 -0.00028
I31 0.00079 0.00008 0.00150
I32 -0.00001 0.00022 -0.00060
W1 -0.00218 0.00196 -0.00510
W2 0.00090 -0.00039 0.00041
W3 0.00103 0.00078 0.00219
Bi1 0.00082 0.00152 0.00157
Bi2 -0.02000 0.00615 0.02075
Bi3 0.00918 0.01554 0.01760

I16 moved by -0.00238 -0.00543 -0.01378; energy -315741.971342
Sb1 -0.00001 0.00074 -0.00182
I1 -0.00089 -0.00074 -0.00485
I2 0.00045 0.00013 -0.00032
I3 0.00080 -0.00203 0.00065
I4 -0.00048 -0.00019 0.00076
I5 -0.00092 0.00009 0.00088
I6 -0.00020 0.00029 -0.00064
I7 0.00006 -0.00029 0.00067
I8 0.00053 -0.00014 0.00095
I9 -0.00072 0.00055 -0.00062
I10 0.00170 -0.00167 -0.00152
I11 0.00113 0.00157 -0.00190
I12 -0.00014 -0.00064 0.00045
I13 -0.00059 0.00049 -0.00004
I14 0.00035 0.00033 0.00106
I15 -0.00630 -0.00685 0.00008
I16 -0.00607 0.02568 0.04477
I17 0.00451 -0.00010 -0.00224
I18 -0.00175 0.00128 0.00231
I19 -0.00199 0.00105 -0.00051
I20 0.00059 0.00016 -0.00058
I21 -0.00067 -0.00092 -0.00082
I22 -0.00036 0.00024 0.00021
I23 -0.00134 0.00066 -0.00264
I24 0.00277 0.00187 0.00026
I25 0.00187 -0.00049 -0.00380
I26 -0.00085 -0.00183 0.00049
I27 -0.00066 -0.00047 0.00010
I28 -0.00058 -0.00063 -0.00127
I29 -0.00042 0.00069 0.00068
I30 0.00021 0.00116 -0.00063
I31 -0.00048 0.00086 -0.00062
I32 -0.00006 0.00027 -0.00086
W1 0.00096 -0.00210 0.00246
W2 0.00059 0.00005 0.00461
W3 0.00073 -0.00041 0.00219
Bi1 0.00100 -0.00116 -0.00397
Bi2 0.01553 -0.00577 -0.01877
Bi3 -0.00832 -0.01173 -0.01515

I17 moved by 0.01500 0.00003 0.00004; energy -315741.971388
Sb1 0.00007 -0.00432 0.00164
I1 -0.00121 -0.00180 -0.00154
I2 0.00037 0.00019 -0.00051
I3 0.00071 -0.00023 0.00002
I4 -0.00025 -0.00030 0.00052
I5 0.00020 0.00040 0.00021
I6 0.00046 0.00135 -0.00152
I7 0.00070 0.00235 -0.00078
I8 0.00468 0.00866 0.00415
I9 -0.00069 0.00055 -0.00058
I10 0.00071 0.00087 -0.00048
I11 0.00233 -0.00225 0.00154
I12 -0.00073 0.00148 -0.00098
I13 -0.00023 0.00035 -0.00050
I14 0.00259 -0.00120 0.00120
I15 0.00120 -0.00033 0.00156
I16 0.01312 -0.00003 -0.00716
I17 -0.04360 -0.00968 0.00367
I18 -0.00249 -0.00140 -0.00140
I19 0.00492 0.00077 0.00087
I20 0.00033 0.00215 0.00301
I21 -0.00023 -0.00120 -0.00143
I22 -0.00024 0.00025 -0.00005
I23 0.00017 0.00000 -0.00016
I24 0.00293 0.00207 -0.00133
I25 0.00096 -0.00032 -0.00064
I26 -0.00072 -0.00193 0.00059
I27 -0.00060 -0.00045 0.00014
I28 -0.00038 -0.00053 -0.00075
I29 -0.00050 0.00029 0.00037
I30 0.00027 0.00080 -0.00042
I31 -0.00002 0.00038 0.00032
I32 0.00004 -0.00034 -0.00018
W1 -0.00044 -0.00074 0.00029
W2 0.00079 0.00111 0.00222
W3 0.00033 0.00022 0.00186
Bi1 0.00951 0.00580 0.00298
Bi2 0.00939 -0.00197 -0.00509
Bi3 -0.00442 -0.00102 -0.00168

I17 moved by -0.01500 -0.00003 -0.00004; energy -315741.971368
Sb1 0.00056 0.00508 -0.00270
I1 -0.00137 -0.00177 -0.00169
I2 0.00010 0.00023 -0.00029
I3 0.00039 -0.00058 -0.00034
I4 -0.00054 -0.00011 0.00071
I5 -0.00104 -0.00036 0.00102
I6 0.00024 -0.00100 0.00195
I7 -0.00091 -0.00341 0.00107
I8 -0.00422 -0.00863 -0.00366
I9 -0.00075 0.00039 -0.00069
I10 0.00037 -0.00166 0.00013
I11 -0.00164 0.00274 -0.00187
I12 0.00021 -0.00268 0.00170
I13 -0.00095 0.00038 0.00004
I14 -0.00289 0.00061 -0.00140
I15 -0.00229 0.00007 0.00030
I16 -0.01185 -0.00100 0.00561
I17 0.04454 0.01046 -0.00389
I18 0.00223 0.00196 0.00158
I19 -0.00560 -0.00069 0.00025
I20 0.00001 -0.00158 -0.00334
I21 -0.00031 0.00010 0.00039
I22 -0.00056 0.00028 0.00020
I23 -0.00014 -0.00083 0.00068
I24 0.00302 0.00194 -0.00140
I25 -0.00042 0.00050 0.00084
I26 -0.00068 -0.00162 0.00037
I27 -0.00025 -0.00013 0.00050
I28 -0.00071 -0.00074 -0.00145
I29 -0.00033 0.00038 0.00027
I30 0.00011 0.00088 -0.00049
I31 0.00035 0.00055 0.00059
I32 -0.00011 0.00082 -0.00126
W1 -0.00080 0.00063 -0.00299
W2 0.00070 -0.00142 0.00277
W3 0.00141 0.00014 0.00252
Bi1 -0.00803 -0.00593 -0.00577
Bi2 -0.01230 0.00210 0.00618
Bi3 0.00448 0.00390 0.00355

I17 moved by 0.00743 0.01303 0.00003; energy -315741.971351
Sb1 -0.00034 -0.00547 0.00194
I1 -0.00130 -0.00189 -0.00141
I2 0.00030 0.00020 -0.00045
I3 0.00061 -0.00018 -0.00016
I4 -0.00028 -0.00027 0.00055
I5 0.00029 0.00094 0.00012
I6 0.00124 0.00140 -0.00260
I7 0.00189 0.00310 -0.00151
I8 0.00530 0.01018 0.00454
I9 -0.00078 0.00063 -0.00053
I10 0.00090 0.00060 -0.00130
I11 0.00005 -0.00041 0.00096
I12 0.00017 0.00332 -0.00038
I13 -0.00038 0.00059 -0.00029
I14 0.00142 -0.00193 0.00079
I15 -0.00067 0.00068 0.00095
I16 0.00673 -0.00019 -0.00382
I17 -0.02910 -0.03833 -0.02071
I18 -0.00245 0.00006 0.00091
I19 0.00309 -0.00018 -0.00013
I20 -0.00055 0.00328 0.00522
I21 -0.00032 -0.00080 -0.00084
I22 -0.00027 0.00025 0.00002
I23 0.00011 -0.00031 0.00005
I24 0.00304 0.00213 -0.00139
I25 0.00080 0.00016 0.00030
I26 -0.00065 -0.00192 0.00056
I27 -0.00051 -0.00049 0.00033
I28 -0.00049 0.00010 0.00029
I29 -0.00049 0.00030 0.00040
I30 0.00029 0.00081 -0.00048
I31 -0.00012 0.00014 0.00041
I32 0.00008 -0.00052 -0.00022
W1 -0.00044 0.00031 -0.00082
W2 0.00241 -0.00074 -0.00097
W3 0.00032 0.00002 0.00162
Bi1 0.01547 0.02094 0.01362
Bi2 -0.00336 0.00314 0.00420
Bi3 -0.00199 0.00037 0.00024

I17 moved by -0.00743 -0.01303 -0.00003; energy -315741.971332
Sb1 0.00097 0.00630 -0.00302
I1 -0.00127 -0.00168 -0.00183
I2 0.00016 0.00023 -0.00035
I3 0.00050 -0.00064 -0.00016
I4 -0.00052 -0.00013 0.00067
I5 -0.00113 -0.00085 0.00112
I6 -0.00056 -0.00107 0.00309
I7 -0.00209 -0.00420 0.00175
I8 -0.00492 -0.01030 -0.00414
I9 -0.00066 0.00030 -0.00074
I10 0.00019 -0.00141 0.00094
I11 0.00059 0.00096 -0.00130
I12 -0.00073 -0.00464 0.00108
I13 -0.00082 0.00014 -0.00016
I14 -0.00173 0.00136 -0.00097
I15 -0.00041 -0.00100 0.00092
I16 -0.00574 -0.00085 0.00243
I17 0.03177 0.03960 0.02049
I18 0.00222 0.00050 -0.00073
I19 -0.00367 0.00032 0.00127
I20 0.00089 -0.00267 -0.00545
I21 -0.00021 -0.00031 -0.00023
I22 -0.00052 0.00028 0.00013
I23 -0.00009 -0.00053 0.00047
I24 0.00291 0.00188 -0.00133
I25 -0.00025 0.00003 -0.00008
I26 -0.00075 -0.00162 0.00040
I27 -0.00033 -0.00009 0.00031
I28 -0.00060 -0.00135 -0.00245
I29 -0.00035 0.00036 0.00024
I30 0.00009 0.00087 -0.00044
I31 0.00045 0.00080 0.00050
I32 -0.00016 0.00101 -0.00123
W1 -0.00080 -0.00041 -0.00190
W2 -0.00087 0.00037 0.00590
W3 0.00143 0.00035 0.00276
Bi1 -0.01469 -0.02175 -0.01715
Bi2 -0.00041 -0.00275 -0.00250
Bi3 0.00210 0.00259 0.00166

I17 moved by 0.00238 0.00543 0.01378; energy -315741.971241
Sb1 -0.00002 -0.00350 0.00303
I1 -0.00150 -0.00186 -0.00130
I2 0.00035 0.00009 -0.00047
I3 0.00050 -0.00033 -0.00038
I4 -0.00037 -0.00022 0.00060
I5 0.00047 0.00066 0.00002
I6 -0.00047 -0.00232 0.00335
I7 -0.00050 -0.00008 0.00097
I8 0.00422 0.00813 0.00346
I9 -0.00091 0.00069 -0.00048
I10 0.00107 -0.00003 -0.00177
I11 0.00073 0.00079 -0.00125
I12 -0.00107 0.00156 -0.00136
I13 -0.00067 0.00063 -0.00037
I14 0.00100 -0.00109 0.00108
I15 -0.00093 -0.00039 0.00059
I16 -0.00192 -0.00045 0.00063
I17 -0.00586 -0.03878 -0.05071
I18 -0.00193 0.00201 0.00295
I19 0.00028 -0.00095 -0.00098
I20 -0.00012 0.00467 0.00655
I21 -0.00026 -0.00036 -0.00006
I22 -0.00083 0.00013 0.00051
I23 -0.00021 -0.00080 0.00076
I24 0.00310 0.00215 -0.00151
I25 0.00051 0.00060 0.00109
I26 -0.00060 -0.00185 0.00046
I27 -0.00024 -0.00031 0.00024
I28 -0.00053 0.00036 0.00067
I29 -0.00048 0.00033 0.00040
I30 0.00031 0.00068 -0.00052
I31 0.00006 0.00033 0.00042
I32 0.00004 -0.00037 -0.00047
W1 -0.00032 0.00144 -0.00314
W2 0.00254 -0.00213 -0.00249
W3 0.00067 -0.00025 0.00156
Bi1 0.01711 0.02353 0.02143
Bi2 -0.01394 0.00475 0.01385
Bi3 0.00073 0.00252 0.00264

I17 moved by -0.00238 -0.00543 -0.01378; energy -315741.971250
Sb1 0.00064 0.00435 -0.00411
I1 -0.00108 -0.00171 -0.00195
I2 0.00012 0.00033 -0.00033
I3 0.00062 -0.00050 0.00007
I4 -0.00043 -0.00019 0.00062
I5 -0.00131 -0.00062 0.00122
I6 0.00114 0.00261 -0.00286
I7 0.00029 -0.00103 -0.00067
I8 -0.00383 -0.00826 -0.00306
I9 -0.00053 0.00025 -0.00079
I10 -0.00001 -0.00078 0.00143
I11 -0.00010 -0.00022 0.00089
I12 0.00056 -0.00278 0.00210
I13 -0.00053 0.00009 -0.00008
I14 -0.00135 0.00051 -0.00128
I15 -0.00015 0.00005 0.00128
I16 0.00285 -0.00059 -0.00200
I17 0.00809 0.04019 0.05023
I18 0.00175 -0.00153 -0.00289
I19 -0.00077 0.00113 0.00215
I20 0.00049 -0.00394 -0.00667
I21 -0.00027 -0.00075 -0.00099
I22 0.00002 0.00040 -0.00035
I23 0.00022 -0.00004 -0.00024
I24 0.00285 0.00185 -0.00121
I25 0.00004 -0.00040 -0.00085
I26 -0.00081 -0.00169 0.00050
I27 -0.00061 -0.00026 0.00040
I28 -0.00055 -0.00160 -0.00281
I29 -0.00035 0.00033 0.00024
I30 0.00007 0.00100 -0.00040
I31 0.00027 0.00059 0.00050
I32 -0.00010 0.00086 -0.00098
W1 -0.00090 -0.00153 0.00038
W2 -0.00100 0.00172 0.00735
W3 0.00107 0.00061 0.00282
Bi1 -0.01642 -0.02449 -0.02466
Bi2 0.01061 -0.00444 -0.01227
Bi3 -0.00060 0.00046 -0.00073

I18 moved by 0.01500 0.00003 0.00004; energy -315741.971397
Sb1 0.00024 -0.00322 0.00034
I1 -0.00048 -0.00279 -0.00159
I2 0.00064 0.00039 -0.00093
I3 0.00128 -0.00107 0.00032
I4 -0.00007 -0.00072 0.00001
I5 -0.00036 0.00016 0.00058
I6 0.00057 0.00051 -0.00030
I7 0.00009 0.00069 -0.00002
I8 0.00104 0.00162 0.00009
I9 -0.00154 0.00115 0.00050
I10 0.00768 0.00691 0.00330
I11 0.00268 -0.00205 0.00412
I12 -0.00053 0.00256 -0.00128
I13 -0.00005 0.00045 -0.00020
I14 0.00175 -0.00117 -0.00088
I15 -0.00021 0.00041 0.00088
I16 0.00319 0.00112 -0.00002
I17 -0.00159 -0.00137 -0.00176
I18 -0.04129 -0.01107 0.00254
I19 0.01195 -0.00634 -0.00605
I20 0.00027 0.00023 -0.00033
I21 -0.00031 -0.00055 -0.00051
I22 -0.00033 0.00042 0.00017
I23 0.00115 0.00129 -0.00389
I24 0.00269 0.00210 -0.00118
I25 0.00033 0.00000 -0.00005
I26 -0.00051 -0.00184 0.00036
I27 -0.00054 -0.00033 0.00023
I28 -0.00001 -0.00061 -0.00062
I29 -0.00061 -0.00016 0.00066
I30 0.00019 0.00053 -0.00025
I31 0.00001 0.00037 0.00037
I32 -0.00003 0.00026 -0.00067
W1 -0.00078 -0.00146 0.00061
W2 0.00038 0.00030 0.00243
W3 0.00031 0.00112 0.00189
Bi1 0.01050 -0.00054 -0.00534
Bi2 0.00742 0.00790 0.00669
Bi3 -0.00513 0.00480 -0.00021

I18 moved by -0.01500 -0.00003 -0.00004; energy -315741.971398
Sb1 0.00039 0.00402 -0.00141
I1 -0.00209 -0.00081 -0.00164
I2 -0.00017 0.00003 0.00013
I3 -0.00018 0.00026 -0.00064
I4 -0.00073 0.00033 0.00121
I5 -0.00049 -0.00013 0.00066
I6 0.00013 -0.00018 0.00074
I7 -0.00030 -0.00179 0.00031
I8 -0.00064 -0.00163 0.00041
I9 0.00010 -0.00020 -0.00174
I10 -0.00666 -0.00771 -0.00363
I11 -0.00202 0.00260 -0.00442
I12 0.00003 -0.00379 0.00200
I13 -0.00115 0.00028 -0.00026
I14 -0.00210 0.00061 0.00073
I15 -0.00086 -0.00071 0.00099
I16 -0.00204 -0.00208 -0.00135
I17 0.00314 0.00131 0.00035
I18 0.04164 0.01092 -0.00373
I19 -0.01264 0.00659 0.00731
I20 0.00010 0.00033 -0.00002
I21 -0.00021 -0.00056 -0.00056
I22 -0.00047 0.00011 -0.00002
I23 -0.00114 -0.00212 0.00437
I24 0.00326 0.00190 -0.00155
I25 0.00022 0.00018 0.00026
I26 -0.00090 -0.00170 0.00060
I27 -0.00031 -0.00025 0.00042
I28 -0.00109 -0.00066 -0.00159
I29 -0.00022 0.00083 -0.00002
I30 0.00019 0.00115 -0.00066
I31 0.00032 0.00056 0.00054
I32 -0.00005 0.00022 -0.00078
W1 -0.00047 0.00139 -0.00334
W2 0.00111 -0.00063 0.00254
W3 0.00146 -0.00077 0.00247
Bi1 -0.00956 0.00105 0.00365
Bi2 -0.01084 -0.00703 -0.00444
Bi3 0.00525 -0.00193 0.00210

I18 moved by 0.00743 0.01303 0.00003; energy -315741.971393
Sb1 0.00038 -0.00389 0.00042
I1 -0.00152 -0.00153 -0.00130
I2 0.00039 0.00027 -0.00057
I3 0.00090 -0.00039 -0.00009
I4 -0.00030 -0.00034 0.00047
I5 -0.00045 0.00017 0.00062
I6 0.00049 0.00027 0.00005
I7 0.00057 0.00148 0.00069
I8 0.00120 0.00156 -0.00065
I9 -0.00124 0.00209 0.00224
I10 0.00777 0.00794 0.00372
I11 0.00105 -0.00347 0.00176
I12 0.00103 0.00214 -0.00194
I13 -0.00029 0.00054 -0.00008
I14 0.00043 -0.00055 -0.00023
I15 -0.00025 0.00003 0.00090
I16 0.00232 -0.00006 -0.00127
I17 -0.00187 -0.00007 0.00047
I18 -0.03057 -0.03147 -0.02091
I19 0.00667 -0.00345 -0.00314
I20 0.00013 0.00040 -0.00015
I21 -0.00021 -0.00052 -0.00041
I22 -0.00028 0.00020 0.00021
I23 0.00178 0.00022 -0.00353
I24 0.00289 0.00197 -0.00158
I25 0.00043 0.00003 0.00004
I26 -0.00060 -0.00186 0.00043
I27 -0.00059 -0.00044 0.00021
I28 -0.00009 -0.00029 -0.00057
I29 -0.00057 -0.00030 0.00047
I30 0.00030 0.00057 -0.00019
I31 0.00009 0.00029 0.00042
I32 0.00001 0.00029 -0.00066
W1 -0.00069 0.00009 -0.00059
W2 0.00007 -0.00030 0.00161
W3 0.00106 0.00076 0.00142
Bi1 -0.00046 0.00321 0.00255
Bi2 0.01392 0.02084 0.01769
Bi3 -0.00392 0.00358 0.00146

I18 moved by -0.00743 -0.01303 -0.00003; energy -315741.971393
Sb1 0.00024 0.00467 -0.00151
I1 -0.00105 -0.00204 -0.00194
I2 0.00007 0.00015 -0.00023
I3 0.00020 -0.00047 -0.00023
I4 -0.00049 -0.00007 0.00074
I5 -0.00040 -0.00014 0.00062
I6 0.00021 0.00006 0.00039
I7 -0.00076 -0.00250 -0.00036
I8 -0.00081 -0.00157 0.00117
I9 -0.00019 -0.00118 -0.00358
I10 -0.00665 -0.00866 -0.00399
I11 -0.00041 0.00396 -0.00211
I12 -0.00158 -0.00333 0.00271
I13 -0.00091 0.00019 -0.00038
I14 -0.00072 -0.00004 0.00005
I15 -0.00082 -0.00034 0.00097
I16 -0.00121 -0.00095 -0.00014
I17 0.00340 0.00003 -0.00185
I18 0.02937 0.03116 0.01991
I19 -0.00715 0.00359 0.00428
I20 0.00023 0.00017 -0.00020
I21 -0.00031 -0.00059 -0.00065
I22 -0.00051 0.00033 -0.00005
I23 -0.00174 -0.00107 0.00400
I24 0.00306 0.00203 -0.00115
I25 0.00011 0.00016 0.00017
I26 -0.00080 -0.00168 0.00052
I27 -0.00025 -0.00014 0.00043
I28 -0.00100 -0.00098 -0.00162
I29 -0.00027 0.00097 0.00017
I30 0.00008 0.00111 -0.00073
I31 0.00024 0.00064 0.00049
I32 -0.00008 0.00020 -0.00080
W1 -0.00056 -0.00016 -0.00215
W2 0.00142 -0.00003 0.00336
W3 0.00067 -0.00038 0.00298
Bi1 0.00221 -0.00284 -0.00489
Bi2 -0.01683 -0.01962 -0.01483
Bi3 0.00398 -0.00063 0.00043

I18 moved by 0.00238 0.00543 0.01378; energy -315741.971197
Sb1 0.00130 -0.00258 0.00203
I1 -0.00157 -0.00147 -0.00120
I2 -0.00045 -0.00008 0.00048
I3 0.00031 0.00023 -0.00074
I4 -0.00062 0.00011 0.00107
I5 -0.00042 0.00008 0.00047
I6 0.00002 -0.00002 0.00080
I7 -0.00051 0.00025 -0.00060
I8 0.00109 0.00100 -0.00144
I9 -0.00100 0.00334 0.00364
I10 0.00655 0.00709 0.00289
I11 0.00267 -0.00223 0.00357
I12 -0.00080 -0.00113 0.00119
I13 -0.00025 0.00066 0.00000
I14 0.00078 -0.00035 -0.00130
I15 -0.00052 -0.00009 0.00084
I16 0.00121 -0.00161 -0.00275
I17 -0.00163 0.00171 0.00241
I18 -0.00807 -0.03610 -0.05923
I19 -0.00201 0.00131 0.00152
I20 0.00002 0.00051 -0.00004
I21 -0.00011 -0.00049 -0.00027
I22 -0.00012 0.00001 -0.00003
I23 -0.00179 -0.00265 0.00488
I24 0.00311 0.00194 -0.00181
I25 0.00036 0.00010 0.00021
I26 -0.00075 -0.00197 0.00053
I27 -0.00039 -0.00024 0.00025
I28 0.00016 -0.00017 -0.00012
I29 -0.00058 -0.00047 0.00024
I30 0.00037 0.00061 -0.00021
I31 0.00035 0.00052 0.00041
I32 -0.00004 0.00023 -0.00067
W1 -0.00019 0.00198 -0.00409
W2 0.00008 -0.00070 0.00085
W3 0.00177 -0.00004 0.00039
Bi1 -0.01321 0.00475 0.01362
Bi2 0.01700 0.02472 0.02766
Bi3 -0.00210 0.00124 0.00454

I18 moved by -0.00238 -0.00543 -0.01378; energy -315741.971201
Sb1 -0.00068 0.00334 -0.00310
I1 -0.00101 -0.00210 -0.00204
I2 0.00094 0.00050 -0.00130
I3 0.00081 -0.00106 0.00044
I4 -0.00017 -0.00053 0.00013
I5 -0.00043 -0.00005 0.00077
I6 0.00069 0.00036 -0.00037
I7 0.00030 -0.00134 0.00090
I8 -0.00066 -0.00101 0.00194
I9 -0.00045 -0.00253 -0.00509
I10 -0.00542 -0.00780 -0.00316
I11 -0.00197 0.00275 -0.00386
I12 0.00027 -0.00005 -0.00048
I13 -0.00095 0.00006 -0.00048
I14 -0.00106 -0.00025 0.00112
I15 -0.00056 -0.00022 0.00103
I16 -0.00015 0.00055 0.00130
I17 0.00310 -0.00167 -0.00368
I18 0.00688 0.03533 0.05810
I19 0.00161 -0.00119 -0.00042
I20 0.00035 0.00005 -0.00031
I21 -0.00041 -0.00062 -0.00080
I22 -0.00068 0.00053 0.00018
I23 0.00186 0.00185 -0.00444
I24 0.00284 0.00207 -0.00091
I25 0.00018 0.00009 0.00000
I26 -0.00066 -0.00157 0.00043
I27 -0.00046 -0.00034 0.00039
I28 -0.00127 -0.00110 -0.00212
I29 -0.00025 0.00113 0.00040
I30 0.00000 0.00107 -0.00071
I31 -0.00002 0.00041 0.00050
I32 -0.00004 0.00025 -0.00078
W1 -0.00108 -0.00209 0.00142
W2 0.00143 0.00038 0.00414
W3 -0.00004 0.00045 0.00404
Bi1 0.01452 -0.00434 -0.01580
Bi2 -0.01951 -0.02303 -0.02475
Bi3 0.00216 0.00175 -0.00265

I19 moved by 0.01500 0.00003 0.00004; energy -315741.971360
Sb1 -0.00095 0.00199 -0.00017
I1 -0.00112 -0.00178 -0.00193
I2 0.00028 0.00045 -0.00061
I3 0.00417 -0.00578 0.00327
I4 0.00036 -0.00093 -0.00235
I5 -0.00013 0.00018 0.00047
I6 0.00107 0.00003 0.00080
I7 0.00004 -0.00058 0.00015
I8 -0.00079 -0.00199 -0.00012
I9 -0.00085 0.00064 -0.00060
I10 0.00224 -0.00080 0.00124
I11 0.00230 0.00023 0.00068
I12 0.00060 -0.00307 0.00138
I13 -0.00029 0.00039 -0.00026
I14 -0.00158 0.00159 -0.00111
I15 -0.00113 -0.00058 0.00041
I16 0.00392 -0.00023 0.00048
I17 0.00612 0.00088 -0.00141
I18 0.01221 0.00124 -0.00441
I19 -0.04657 0.00849 0.02526
I20 -0.00002 0.00026 -0.00015
I21 -0.00049 -0.00019 -0.00040
I22 -0.00007 0.00019 0.00033
I23 -0.00002 0.00001 -0.00003
I24 0.00289 0.00192 -0.00120
I25 0.00035 0.00008 0.00004
I26 -0.00031 -0.00149 0.00006
I27 -0.00026 -0.00020 0.00057
I28 -0.00069 -0.00061 -0.00105
I29 -0.00071 0.00016 0.00076
I30 0.00013 0.00069 -0.00051
I31 0.00018 0.00048 0.00054
I32 -0.00006 0.00024 -0.00087
W1 -0.00122 -0.00085 -0.00147
W2 0.00153 -0.00012 0.00281
W3 -0.00062 0.00106 0.00316
Bi1 0.02655 -0.00532 -0.01849
Bi2 -0.00777 -0.00209 -0.00144
Bi3 0.00068 0.00536 -0.00384

I19 moved by -0.01500 -0.00003 -0.00004; energy -315741.971375
Sb1 0.00156 -0.00123 -0.00088
I1 -0.00145 -0.00179 -0.00131
I2 0.00018 -0.00003 -0.00020
I3 -0.00303 0.00491 -0.00355
I4 -0.00115 0.00053 0.00357
I5 -0.00072 -0.00014 0.00077
I6 -0.00035 0.00030 -0.00033
I7 -0.00025 -0.00051 0.00015
I8 0.00122 0.00199 0.00061
I9 -0.00060 0.00029 -0.00067
I10 -0.00125 0.00006 -0.00160
I11 -0.00172 0.00028 -0.00102
I12 -0.00109 0.00183 -0.00067
I13 -0.00091 0.00034 -0.00020
I14 0.00127 -0.00217 0.00093
I15 0.00005 0.00027 0.00146
I16 -0.00286 -0.00079 -0.00195
I17 -0.00440 -0.00089 -0.00002
I18 -0.01233 -0.00066 0.00452
I19 0.04453 -0.00786 -0.02283
I20 0.00038 0.00031 -0.00020
I21 -0.00005 -0.00093 -0.00068
I22 -0.00073 0.00033 -0.00018
I23 0.00004 -0.00084 0.00055
I24 0.00306 0.00208 -0.00152
I25 0.00019 0.00010 0.00016
I26 -0.00110 -0.00207 0.00090
I27 -0.00059 -0.00038 0.00008
I28 -0.00041 -0.00066 -0.00115
I29 -0.00013 0.00050 -0.00012
I30 0.00024 0.00099 -0.00040
I31 0.00015 0.00044 0.00037
I32 -0.00002 0.00024 -0.00059
W1 -0.00002 0.00075 -0.00124
W2 -0.00001 -0.00021 0.00217
W3 0.00239 -0.00070 0.00121
Bi1 -0.02339 0.00523 0.01498
Bi2 0.00391 0.00246 0.00317
Bi3 -0.00063 -0.00239 0.00570

I19 moved by 0.00743 0.01303 0.00003; energy -315741.971549
Sb1 0.00187 -0.00065 -0.00229
I1 -0.00161 -0.00200 -0.00106
I2 0.00029 0.00017 -0.00040
I3 -0.00282 0.00494 -0.00367
I4 0.00011 -0.00107 -0.00113
I5 -0.00081 0.00151 0.00110
I6 0.00049 0.00060 -0.00005
I7 -0.00005 -0.00038 0.00038
I8 -0.00089 0.00074 0.00114
I9 -0.00024 0.00014 -0.00131
I10 0.00063 -0.00057 0.00028
I11 0.00142 0.00047 0.00007
I12 -0.00116 -0.00023 0.00142
I13 -0.00039 0.00038 -0.00028
I14 0.00115 -0.00040 -0.00186
I15 -0.00028 0.00022 0.00056
I16 0.00107 -0.00143 -0.00042
I17 0.00406 -0.00020 -0.00190
I18 0.00029 0.00044 0.00018
I19 -0.01558 -0.01557 0.02062
I20 0.00030 0.00013 -0.00031
I21 0.00031 0.00054 0.00047
I22 -0.00017 0.00017 0.00013
I23 -0.00006 -0.00036 0.00011
I24 0.00302 0.00205 -0.00168
I25 0.00030 0.00011 0.00019
I26 -0.00066 -0.00137 0.00036
I27 -0.00054 -0.00018 0.00007
I28 -0.00054 -0.00062 -0.00100
I29 -0.00028 0.00039 0.00006
I30 0.00015 0.00066 -0.00036
I31 0.00020 0.00034 0.00049
I32 -0.00003 0.00022 -0.00062
W1 -0.00044 -0.00057 -0.00020
W2 0.00057 -0.00001 0.00234
W3 -0.00069 0.00077 0.00385
Bi1 0.01403 0.00112 -0.01093
Bi2 -0.00277 0.00034 0.00083
Bi3 -0.00026 0.00917 -0.00523

I19 moved by -0.00743 -0.01303 -0.00003; energy -315741.971551
Sb1 -0.00124 0.00143 0.00122
I1 -0.00097 -0.00157 -0.00217
I2 0.00018 0.00025 -0.00040
I3 0.00391 -0.00573 0.00333
I4 -0.00091 0.00068 0.00234
I5 -0.00005 -0.00155 0.00013
I6 0.00020 -0.00026 0.00049
I7 -0.00016 -0.00072 -0.00009
I8 0.00135 -0.00074 -0.00067
I9 -0.00121 0.00080 0.00005
I10 0.00040 -0.00024 -0.00063
I11 -0.00082 0.00006 -0.00042
I12 0.00065 -0.00096 -0.00072
I13 -0.00081 0.00035 -0.00018
I14 -0.00144 -0.00018 0.00166
I15 -0.00080 -0.00052 0.00128
I16 -0.00002 0.00038 -0.00101
I17 -0.00243 0.00016 0.00049
I18 -0.00063 0.00013 0.00004
I19 0.01527 0.01564 -0.01921
I20 0.00007 0.00044 -0.00004
I21 -0.00082 -0.00162 -0.00150
I22 -0.00062 0.00036 0.00002
I23 0.00008 -0.00048 0.00041
I24 0.00293 0.00196 -0.00105
I25 0.00024 0.00007 0.00002
I26 -0.00075 -0.00218 0.00060
I27 -0.00030 -0.00040 0.00057
I28 -0.00055 -0.00065 -0.00119
I29 -0.00055 0.00028 0.00058
I30 0.00022 0.00102 -0.00055
I31 0.00013 0.00059 0.00041
I32 -0.00005 0.00026 -0.00084
W1 -0.00081 0.00049 -0.00252
W2 0.00093 -0.00032 0.00264
W3 0.00247 -0.00042 0.00051
Bi1 -0.01227 -0.00087 0.00856
Bi2 -0.00103 0.00007 0.00093
Bi3 0.00021 -0.00602 0.00689

I19 moved by 0.00238 0.00543 0.01378; energy -315741.971489
Sb1 -0.00040 -0.00052 0.00113
I1 -0.00141 -0.00173 -0.00134
I2 0.00013 0.00017 -0.00024
I3 0.00170 -0.00226 0.00123
I4 -0.00210 -0.00012 0.00664
I5 0.00008 0.00026 0.00027
I6 0.00058 -0.00025 0.00128
I7 -0.00010 -0.00049 -0.00007
I8 -0.00028 0.00154 0.00111
I9 -0.00102 0.00066 -0.00006
I10 -0.00028 0.00010 -0.00134
I11 -0.00008 0.00077 -0.00076
I12 0.00006 0.00036 -0.00089
I13 -0.00076 0.00031 -0.00022
I14 -0.00084 -0.00150 0.00206
I15 -0.00115 -0.00054 0.00033
I16 0.00193 -0.00137 0.00039
I17 0.00216 -0.00104 -0.00242
I18 -0.00665 -0.00012 0.00253
I19 0.01736 0.00165 -0.03612
I20 0.00027 0.00027 -0.00021
I21 0.00084 0.00061 0.00103
I22 -0.00071 0.00040 -0.00006
I23 0.00010 -0.00070 0.00069
I24 0.00301 0.00204 -0.00156
I25 0.00016 0.00018 0.00034
I26 -0.00086 -0.00234 0.00068
I27 -0.00027 -0.00045 0.00052
I28 -0.00028 -0.00032 -0.00071
I29 -0.00030 0.00030 0.00020
I30 0.00029 0.00092 -0.00052
I31 0.00011 0.00044 0.00045
I32 0.00000 0.00000 -0.00071
W1 -0.00054 0.00103 -0.00278
W2 -0.00009 -0.00075 0.00108
W3 0.00220 -0.00027 0.00043
Bi1 -0.01386 0.00481 0.01458
Bi2 -0.00061 0.00150 0.00406
Bi3 0.00161 -0.00355 0.00899

I19 moved by -0.00238 -0.00543 -0.01378; energy -315741.971474
Sb1 0.00101 0.00129 -0.00219
I1 -0.00116 -0.00184 -0.00190
I2 0.00033 0.00025 -0.00056
I3 -0.00056 0.00138 -0.00151
I4 0.00125 -0.00030 -0.00524
I5 -0.00093 -0.00023 0.00097
I6 0.00013 0.00057 -0.00081
I7 -0.00011 -0.00060 0.00037
I8 0.00077 -0.00157 -0.00068
I9 -0.00042 0.00028 -0.00119
I10 0.00130 -0.00090 0.00099
I11 0.00074 -0.00023 0.00041
I12 -0.00059 -0.00155 0.00160
I13 -0.00045 0.00042 -0.00024
I14 0.00056 0.00096 -0.00229
I15 0.00006 0.00022 0.00153
I16 -0.00091 0.00035 -0.00186
I17 -0.00063 0.00100 0.00103
I18 0.00641 0.00069 -0.00235
I19 -0.01841 -0.00160 0.03736
I20 0.00010 0.00029 -0.00013
I21 -0.00133 -0.00166 -0.00204
I22 -0.00009 0.00013 0.00021
I23 -0.00008 -0.00013 -0.00017
I24 0.00294 0.00196 -0.00117
I25 0.00037 0.00001 -0.00013
I26 -0.00055 -0.00121 0.00028
I27 -0.00057 -0.00013 0.00013
I28 -0.00080 -0.00093 -0.00147
I29 -0.00053 0.00037 0.00044
I30 0.00009 0.00076 -0.00039
I31 0.00022 0.00049 0.00046
I32 -0.00007 0.00048 -0.00074
W1 -0.00071 -0.00111 0.00004
W2 0.00159 0.00040 0.00388
W3 -0.00042 0.00063 0.00391
Bi1 0.01622 -0.00449 -0.01711
Bi2 -0.00323 -0.00110 -0.00232
Bi3 -0.00153 0.00668 -0.00712

I20 moved by 0.01500 0.00003 0.00004; energy -315741.971037
Sb1 -0.00110 0.00101 0.00060
I1 -0.00110 -0.00185 -0.00128
I2 0.00116 -0.00030 -0.00140
I3 0.00065 -0.00030 -0.00055
I4 0.00065 -0.00018 -0.00012
I5 0.00067 0.00035 -0.00127
I6 0.00122 0.00045 0.00041
I7 -0.00017 -0.00074 -0.00001
I8 -0.00036 -0.00061 -0.00098
I9 0.00052 0.00045 -0.00222
I10 0.00137 -0.00055 -0.00084
I11 0.00048 0.00007 -0.00009
I12 -0.00029 -0.00079 0.00040
I13 0.00263 0.00137 0.00267
I14 0.00004 -0.00031 -0.00046
I15 -0.00048 0.00006 0.00062
I16 0.00127 -0.00066 -0.00123
I17 0.00095 -0.00092 -0.00067
I18 -0.00004 0.00018 -0.00006
I19 -0.00045 0.00033 0.00060
I20 -0.08931 0.02231 0.03738
I21 0.02437 0.00084 0.00210
I22 -0.00003 -0.00033 -0.00001
I23 0.00128 -0.00068 0.00159
I24 0.00318 0.00204 -0.00111
I25 0.00875 -0.00311 -0.00571
I26 -0.00063 -0.00215 0.00139
I27 0.00066 0.00080 0.00045
I28 -0.00374 -0.00182 -0.00331
I29 0.00176 0.00085 0.00009
I30 0.00500 -0.01220 -0.00049
I31 0.00479 0.00648 0.00141
I32 0.00495 0.00633 -0.01328
W1 -0.00631 -0.00172 -0.00231
W2 0.04027 -0.01479 -0.01761
W3 -0.00114 -0.00430 0.00222
Bi1 0.00274 0.00231 0.00002
Bi2 -0.00377 0.00081 0.00182
Bi3 -0.00045 0.00126 0.00124

I20 moved by -0.01500 -0.00003 -0.00004; energy -315741.971015
Sb1 0.00175 -0.00024 -0.00168
I1 -0.00147 -0.00172 -0.00196
I2 -0.00071 0.00072 0.00060
I3 0.00045 -0.00053 0.00023
I4 -0.00144 -0.00024 0.00134
I5 -0.00154 -0.00033 0.00254
I6 -0.00053 -0.00006 -0.00001
I7 -0.00004 -0.00036 0.00031
I8 0.00082 0.00063 0.00148
I9 -0.00196 0.00047 0.00097
I10 -0.00030 -0.00026 0.00046
I11 0.00017 0.00048 -0.00025
I12 -0.00023 -0.00041 0.00031
I13 -0.00382 -0.00058 -0.00311
I14 -0.00033 -0.00028 0.00027
I15 -0.00060 -0.00037 0.00125
I16 -0.00021 -0.00038 -0.00021
I17 0.00061 0.00089 -0.00072
I18 -0.00020 0.00039 0.00024
I19 -0.00005 -0.00017 0.00054
I20 0.09296 -0.02335 -0.04035
I21 -0.02566 -0.00203 -0.00327
I22 -0.00076 0.00086 0.00016
I23 -0.00125 -0.00015 -0.00105
I24 0.00276 0.00196 -0.00162
I25 -0.00838 0.00326 0.00586
I26 -0.00079 -0.00142 -0.00040
I27 -0.00150 -0.00135 0.00017
I28 0.00265 0.00046 0.00098
I29 -0.00253 -0.00025 0.00059
I30 -0.00462 0.01405 -0.00039
I31 -0.00444 -0.00543 -0.00056
I32 -0.00500 -0.00589 0.01196
W1 0.00504 0.00146 -0.00032
W2 -0.04136 0.01614 0.02532
W3 0.00299 0.00468 0.00214
Bi1 -0.00096 -0.00194 -0.00240
Bi2 -0.00004 -0.00043 -0.00009
Bi3 0.00053 0.00169 0.00067

I20 moved by 0.00743 0.01303 0.00003; energy -315741.971416
Sb1 0.00061 0.00010 -0.00080
I1 -0.00125 -0.00190 -0.00130
I2 -0.00126 0.00013 -0.00023
I3 0.00045 -0.00034 -0.00020
I4 -0.00082 -0.00022 0.00068
I5 -0.00078 0.00129 -0.00042
I6 0.00041 -0.00026 -0.00026
I7 -0.00009 -0.00035 0.00017
I8 0.00008 0.00014 0.00006
I9 -0.00034 0.00062 -0.00056
I10 0.00045 -0.00030 -0.00011
I11 0.00036 0.00029 -0.00007
I12 -0.00025 -0.00076 0.00033
I13 -0.00327 0.00413 -0.00081
I14 -0.00068 -0.00021 0.00057
I15 -0.00048 0.00011 0.00079
I16 0.00079 -0.00054 -0.00085
I17 0.00245 0.00157 0.00225
I18 -0.00012 0.00037 0.00019
I19 -0.00037 0.00006 0.00064
I20 -0.02518 -0.03110 0.00100
I21 0.01167 -0.00285 0.00084
I22 -0.00078 -0.00061 -0.00026
I23 0.00073 -0.00019 0.00077
I24 0.00328 0.00241 -0.00120
I25 0.00300 0.00250 -0.00080
I26 -0.00049 -0.00154 0.00001
I27 0.00007 0.00097 0.00032
I28 -0.00236 0.00408 0.01045
I29 0.00112 0.00104 -0.00005
I30 -0.00717 0.00868 -0.00085
I31 0.00324 0.00799 -0.00004
I32 0.00684 0.00351 -0.01234
W1 0.00059 -0.00156 -0.00028
W2 0.00984 0.00163 -0.00148
W3 0.00043 -0.00115 0.00292
Bi1 0.00116 0.00098 -0.00096
Bi2 -0.00260 0.00012 0.00135
Bi3 0.00073 0.00118 0.00053

I20 moved by -0.00743 -0.01303 -0.00003; energy -315741.971408
Sb1 0.00001 0.00070 -0.00027
I1 -0.00133 -0.00167 -0.00193
I2 0.00170 0.00028 -0.00058
I3 0.00066 -0.00048 -0.00012
I4 0.00004 -0.00018 0.00054
I5 -0.00007 -0.00123 0.00160
I6 0.00026 0.00058 0.00068
I7 -0.00012 -0.00074 0.00013
I8 0.00038 -0.00014 0.00043
I9 -0.00111 0.00032 -0.00072
I10 0.00059 -0.00051 -0.00024
I11 0.00029 0.00026 -0.00027
I12 -0.00027 -0.00044 0.00038
I13 0.00217 -0.00344 0.00037
I14 0.00038 -0.00037 -0.00075
I15 -0.00060 -0.00042 0.00107
I16 0.00026 -0.00049 -0.00058
I17 -0.00093 -0.00165 -0.00374
I18 -0.00011 0.00020 -0.00001
I19 -0.00013 0.00010 0.00050
I20 0.02516 0.03137 -0.00118
I21 -0.01233 0.00180 -0.00195
I22 -0.00001 0.00111 0.00039
I23 -0.00069 -0.00065 -0.00023
I24 0.00267 0.00159 -0.00153
I25 -0.00240 -0.00241 0.00092
I26 -0.00092 -0.00202 0.00096
I27 -0.00090 -0.00152 0.00031
I28 0.00123 -0.00536 -0.01256
I29 -0.00194 -0.00038 0.00068
I30 0.00746 -0.00698 -0.00006
I31 -0.00271 -0.00668 0.00091
I32 -0.00697 -0.00303 0.01105
W1 -0.00184 0.00140 -0.00232
W2 -0.00795 -0.00186 0.00632
W3 0.00130 0.00151 0.00144
Bi1 0.00065 -0.00058 -0.00142
Bi2 -0.00124 0.00026 0.00037
Bi3 -0.00063 0.00175 0.00137

I20 moved by 0.00238 0.00543 0.01378; energy -315741.971250
Sb1 0.00076 0.00005 -0.00092
I1 -0.00147 -0.00188 -0.00148
I2 -0.00063 0.00022 0.00006
I3 0.00057 -0.00026 -0.00038
I4 -0.00088 -0.00023 0.00073
I5 -0.00076 -0.00155 0.00265
I6 -0.00004 -0.00034 0.00026
I7 -0.00011 -0.00030 0.00016
I8 0.00092 0.00071 0.00115
I9 -0.00133 0.00100 -0.00035
I10 -0.00033 -0.00027 0.00045
I11 0.00033 0.00028 -0.00001
I12 -0.00025 -0.00072 0.00038
I13 -0.00302 -0.00009 -0.00241
I14 -0.00120 -0.00007 0.00126
I15 -0.00055 0.00010 0.00087
I16 0.00029 -0.00040 -0.00034
I17 0.00429 0.00456 0.00496
I18 -0.00026 0.00043 0.00025
I19 -0.00027 -0.00010 0.00062
I20 0.03062 -0.03322 -0.05887
I21 0.00468 -0.00101 -0.00270
I22 -0.00041 -0.00058 -0.00040
I23 0.00003 -0.00027 0.00004
I24 0.00250 0.00187 -0.00170
I25 -0.00031 0.00254 0.00604
I26 -0.00068 -0.00086 -0.00051
I27 -0.00095 -0.00040 0.00004
I28 -0.00206 0.01478 0.02204
I29 0.00088 0.00106 -0.00005
I30 -0.00363 0.00506 -0.00291
I31 -0.00024 0.00259 -0.00093
I32 -0.00721 -0.00599 0.00746
W1 0.00244 0.00139 0.00078
W2 -0.02454 0.01231 0.01902
W3 0.00349 -0.00121 0.00533
Bi1 -0.00047 -0.00046 -0.00190
Bi2 -0.00163 0.00022 0.00103
Bi3 0.00145 0.00107 0.00028

I20 moved by -0.00238 -0.00543 -0.01378; energy -315741.971253
Sb1 -0.00013 0.00075 -0.00016
I1 -0.00110 -0.00170 -0.00174
I2 0.00108 0.00020 -0.00087
I3 0.00054 -0.00055 0.00005
I4 0.00009 -0.00017 0.00049
I5 -0.00008 0.00162 -0.00145
I6 0.00074 0.00064 0.00018
I7 -0.00010 -0.00080 0.00014
I8 -0.00049 -0.00075 -0.00070
I9 -0.00011 -0.00007 -0.00086
I10 0.00137 -0.00054 -0.00079
I11 0.00032 0.00026 -0.00032
I12 -0.00027 -0.00049 0.00034
I13 0.00181 0.00089 0.00196
I14 0.00088 -0.00051 -0.00141
I15 -0.00053 -0.00041 0.00099
I16 0.00076 -0.00064 -0.00108
I17 -0.00290 -0.00481 -0.00661
I18 0.00003 0.00014 -0.00008
I19 -0.00024 0.00027 0.00053
I20 -0.02873 0.03327 0.05800
I21 -0.00517 -0.00009 0.00167
I22 -0.00038 0.00109 0.00055
I23 0.00000 -0.00057 0.00048
I24 0.00344 0.00214 -0.00103
I25 0.00105 -0.00237 -0.00576
I26 -0.00072 -0.00269 0.00148
I27 0.00010 -0.00018 0.00060
I28 0.00095 -0.01559 -0.02357
I29 -0.00171 -0.00039 0.00066
I30 0.00402 -0.00346 0.00197
I31 0.00056 -0.00164 0.00178
I32 0.00708 0.00639 -0.00891
W1 -0.00368 -0.00142 -0.00348
W2 0.02448 -0.01231 -0.01389
W3 -0.00174 0.00153 -0.00097
Bi1 0.00231 0.00091 -0.00048
Bi2 -0.00219 0.00016 0.00068
Bi3 -0.00133 0.00186 0.00161

I21 moved by 0.01500 0.00003 0.00004; energy -315741.971161
Sb1 -0.00021 0.00087 -0.00062
I1 -0.00036 -0.00065 -0.00422
I2 0.00126 -0.00007 -0.00152
I3 0.00083 -0.00041 -0.00046
I4 0.00138 0.00099 -0.00006
I5 -0.00043 -0.00006 0.00083
I6 0.00148 0.00156 -0.00100
I7 -0.00006 -0.00057 0.00022
I8 0.00050 0.00000 0.00100
I9 0.00048 0.00058 -0.00274
I10 0.00050 -0.00051 -0.00015
I11 0.00030 0.00037 -0.00017
I12 -0.00029 -0.00048 0.00037
I13 0.00006 0.00107 0.00068
I14 -0.00012 -0.00032 -0.00043
I15 -0.00099 -0.00027 0.00194
I16 0.00047 -0.00032 -0.00034
I17 0.00081 -0.00012 -0.00068
I18 -0.00017 0.00037 0.00023
I19 -0.00047 0.00086 0.00148
I20 0.02558 -0.00018 0.00103
I21 -0.07287 -0.02662 -0.04304
I22 0.00030 -0.00006 -0.00054
I23 0.00062 -0.00011 0.00020
I24 0.00252 0.00139 0.00056
I25 -0.00186 -0.00082 -0.00039
I26 0.00011 -0.00145 -0.00111
I27 -0.00015 0.00030 -0.00006
I28 0.00719 0.00198 0.00235
I29 0.00603 0.00209 -0.00244
I30 0.00297 0.01422 0.00057
I31 0.00175 0.00198 0.00139
I32 0.00321 -0.00381 0.01115
W1 -0.00455 -0.00327 -0.00016
W2 0.02907 0.01346 0.03037
W3 -0.00396 -0.00260 0.00675
Bi1 0.00127 -0.00051 -0.00192
Bi2 -0.00146 0.00007 0.00064
Bi3 -0.00073 0.00103 0.00028

I21 moved by -0.01500 -0.00003 -0.00004; energy -315741.971177
Sb1 0.00085 -0.00009 -0.00046
I1 -0.00221 -0.00293 0.00098
I2 -0.00084 0.00055 0.00073
I3 0.00028 -0.00042 0.00016
I4 -0.00220 -0.00142 0.00130
I5 -0.00043 0.00010 0.00041
I6 -0.00078 -0.00116 0.00138
I7 -0.00015 -0.00053 0.00008
I8 -0.00005 0.00000 -0.00051
I9 -0.00194 0.00033 0.00152
I10 0.00054 -0.00030 -0.00019
I11 0.00035 0.00018 -0.00017
I12 -0.00023 -0.00072 0.00034
I13 -0.00125 -0.00033 -0.00116
I14 -0.00017 -0.00027 0.00025
I15 -0.00010 -0.00005 -0.00005
I16 0.00058 -0.00071 -0.00109
I17 0.00073 0.00005 -0.00074
I18 -0.00007 0.00020 -0.00005
I19 -0.00003 -0.00070 -0.00035
I20 -0.02446 0.00074 -0.00138
I21 0.07078 0.02425 0.03969
I22 -0.00109 0.00059 0.00070
I23 -0.00060 -0.00072 0.00033
I24 0.00342 0.00262 -0.00328
I25 0.00243 0.00098 0.00054
I26 -0.00154 -0.00210 0.00211
I27 -0.00070 -0.00087 0.00070
I28 -0.00818 -0.00330 -0.00467
I29 -0.00713 -0.00150 0.00320
I30 -0.00267 -0.01244 -0.00148
I31 -0.00140 -0.00102 -0.00048
I32 -0.00335 0.00429 -0.01251
W1 0.00330 0.00308 -0.00252
W2 -0.02648 -0.01254 -0.02310
W3 0.00581 0.00308 -0.00249
Bi1 0.00053 0.00090 -0.00045
Bi2 -0.00236 0.00031 0.00108
Bi3 0.00081 0.00191 0.00162

I21 moved by 0.00743 0.01303 0.00003; energy -315741.971140
Sb1 -0.00009 0.00048 -0.00053
I1 -0.00050 -0.00090 -0.00385
I2 0.00148 0.00081 -0.00112
I3 0.00080 -0.00035 -0.00042
I4 0.00154 0.00243 0.00013
I5 -0.00053 0.00004 0.00091
I6 0.00011 0.00277 -0.00133
I7 -0.00004 -0.00047 0.00020
I8 0.00026 0.00005 0.00033
I9 0.00004 0.00115 -0.00206
I10 0.00049 -0.00038 -0.00014
I11 0.00027 0.00042 -0.00014
I12 -0.00031 -0.00054 0.00037
I13 0.00007 0.00077 0.00063
I14 -0.00024 -0.00021 0.00005
I15 -0.00067 0.00048 0.00107
I16 0.00038 -0.00023 -0.00024
I17 0.00022 0.00001 -0.00043
I18 -0.00015 0.00036 0.00020
I19 -0.00005 0.00135 0.00167
I20 0.01388 -0.00303 0.00097
I21 -0.05879 -0.05339 -0.04153
I22 0.00017 0.00061 -0.00049
I23 0.00001 0.00076 -0.00014
I24 0.00246 0.00167 0.00025
I25 -0.00138 0.00287 0.00832
I26 -0.00016 -0.00127 -0.00141
I27 0.00013 -0.00027 0.00017
I28 0.00509 0.00463 0.00161
I29 0.00293 0.00250 -0.00172
I30 0.01153 0.02548 0.00116
I31 0.00134 0.00122 0.00121
I32 -0.00194 -0.00150 -0.00064
W1 -0.00419 -0.00253 -0.00005
W2 0.02875 0.01806 0.03207
W3 -0.00228 -0.00428 0.00608
Bi1 0.00116 0.00007 -0.00162
Bi2 -0.00117 -0.00010 0.00048
Bi3 -0.00063 0.00048 -0.00005

I21 moved by -0.00743 -0.01303 -0.00003; energy -315741.971167
Sb1 0.00073 0.00030 -0.00055
I1 -0.00206 -0.00266 0.00058
I2 -0.00096 -0.00042 0.00028
I3 0.00031 -0.00048 0.00011
I4 -0.00249 -0.00293 0.00117
I5 -0.00033 0.00000 0.00034
I6 0.00064 -0.00253 0.00177
I7 -0.00017 -0.00062 0.00010
I8 0.00019 -0.00004 0.00016
I9 -0.00151 -0.00022 0.00083
I10 0.00054 -0.00042 -0.00021
I11 0.00037 0.00013 -0.00021
I12 -0.00021 -0.00066 0.00035
I13 -0.00126 -0.00004 -0.00111
I14 -0.00005 -0.00037 -0.00023
I15 -0.00042 -0.00080 0.00079
I16 0.00068 -0.00081 -0.00118
I17 0.00131 -0.00006 -0.00096
I18 -0.00010 0.00020 -0.00003
I19 -0.00046 -0.00123 -0.00057
I20 -0.01342 0.00350 -0.00131
I21 0.05628 0.05133 0.03825
I22 -0.00097 -0.00010 0.00066
I23 0.00002 -0.00160 0.00065
I24 0.00348 0.00233 -0.00295
I25 0.00191 -0.00273 -0.00807
I26 -0.00126 -0.00228 0.00240
I27 -0.00098 -0.00031 0.00046
I28 -0.00618 -0.00578 -0.00394
I29 -0.00379 -0.00183 0.00238
I30 -0.01085 -0.02303 -0.00206
I31 -0.00100 -0.00029 -0.00031
I32 0.00182 0.00203 -0.00090
W1 0.00285 0.00249 -0.00262
W2 -0.02555 -0.01801 -0.02471
W3 0.00417 0.00463 -0.00182
Bi1 0.00064 0.00033 -0.00074
Bi2 -0.00265 0.00048 0.00124
Bi3 0.00072 0.00246 0.00194

I21 moved by 0.00238 0.00543 0.01378; energy -315741.970972
Sb1 -0.00031 0.00119 -0.00087
I1 0.00028 -0.00036 -0.00531
I2 0.00151 0.00058 -0.00105
I3 0.00079 -0.00033 -0.00053
I4 0.00091 0.00054 0.00006
I5 -0.00023 0.00011 0.00064
I6 0.00065 0.00222 -0.00122
I7 -0.00003 -0.00057 0.00021
I8 0.00052 -0.00015 0.00113
I9 0.00054 0.00066 -0.00258
I10 0.00040 -0.00055 -0.00004
I11 0.00033 0.00029 -0.00011
I12 -0.00024 -0.00058 0.00041
I13 0.00002 0.00082 0.00008
I14 -0.00051 -0.00014 0.00057
I15 -0.00165 -0.00124 0.00405
I16 0.00008 -0.00031 -0.00022
I17 -0.00028 0.00014 -0.00005
I18 -0.00011 0.00042 0.00035
I19 -0.00004 0.00152 0.00209
I20 0.00710 -0.00099 -0.00242
I21 -0.06045 -0.04263 -0.07967
I22 0.00031 0.00022 -0.00054
I23 -0.00016 0.00101 -0.00017
I24 0.00275 0.00159 0.00131
I25 -0.00165 0.01123 0.01752
I26 -0.00023 -0.00115 -0.00119
I27 -0.00054 -0.00039 -0.00022
I28 0.00559 0.00361 0.00649
I29 0.00002 0.00270 -0.00096
I30 0.00604 0.01257 -0.00272
I31 0.00081 0.00098 0.00108
I32 0.00989 -0.00746 0.01568
W1 -0.00310 -0.00249 0.00135
W2 0.03503 0.02053 0.04160
W3 -0.00422 -0.00428 0.00740
Bi1 0.00092 -0.00012 -0.00213
Bi2 -0.00088 -0.00004 0.00009
Bi3 0.00010 0.00085 -0.00009

I21 moved by -0.00238 -0.00543 -0.01378; energy -315741.971015
Sb1 0.00094 -0.00040 -0.00021
I1 -0.00289 -0.00324 0.00217
I2 -0.00100 -0.00018 0.00021
I3 0.00031 -0.00049 0.00022
I4 -0.00168 -0.00092 0.00116
I5 -0.00062 -0.00008 0.00060
I6 0.00005 -0.00189 0.00164
I7 -0.00018 -0.00052 0.00009
I8 -0.00007 0.00015 -0.00063
I9 -0.00199 0.00026 0.00131
I10 0.00063 -0.00026 -0.00030
I11 0.00032 0.00024 -0.00022
I12 -0.00028 -0.00062 0.00031
I13 -0.00122 -0.00009 -0.00055
I14 0.00021 -0.00044 -0.00072
I15 0.00060 0.00096 -0.00224
I16 0.00099 -0.00072 -0.00121
I17 0.00185 -0.00020 -0.00136
I18 -0.00013 0.00014 -0.00017
I19 -0.00048 -0.00142 -0.00100
I20 -0.00684 0.00155 0.00203
I21 0.05625 0.03952 0.07536
I22 -0.00111 0.00031 0.00069
I23 0.00018 -0.00185 0.00067
I24 0.00320 0.00244 -0.00411
I25 0.00211 -0.01073 -0.01685
I26 -0.00119 -0.00240 0.00216
I27 -0.00032 -0.00020 0.00086
I28 -0.00670 -0.00484 -0.00853
I29 -0.00081 -0.00202 0.00158
I30 -0.00561 -0.01081 0.00173
I31 -0.00048 -0.00005 -0.00018
I32 -0.00974 0.00773 -0.01683
W1 0.00182 0.00244 -0.00401
W2 -0.03000 -0.01903 -0.03403
W3 0.00599 0.00465 -0.00300
Bi1 0.00087 0.00051 -0.00025
Bi2 -0.00296 0.00043 0.00164
Bi3 0.00000 0.00207 0.00197

I22 moved by 0.01500 0.00003 0.00004; energy -315741.971010
Sb1 0.00227 0.00323 0.00137
I1 -0.00149 -0.00171 -0.00120
I2 0.00936 -0.00224 -0.00540
I3 0.00053 -0.00041 -0.00008
I4 0.00710 -0.00533 0.00315
I5 -0.00022 -0.00020 0.00019
I6 0.00508 0.00425 -0.01081
I7 -0.00089 -0.00139 0.00015
I8 0.00013 -0.00028 0.00022
I9 0.00091 -0.00092 -0.00020
I10 0.00038 -0.00031 -0.00021
I11 0.00007 0.00085 -0.00041
I12 -0.00098 -0.00153 -0.00047
I13 0.00032 0.00111 0.00134
I14 -0.00030 -0.00042 -0.00016
I15 -0.00050 -0.00013 0.00098
I16 0.00040 -0.00041 -0.00077
I17 0.00093 0.00003 -0.00120
I18 -0.00005 0.00038 0.00035
I19 0.00008 0.00015 0.00015
I20 0.00054 -0.00037 0.00000
I21 0.00043 -0.00030 0.00002
I22 -0.09353 0.03378 0.03576
I23 0.00621 -0.01574 0.00166
I24 0.00498 -0.00001 -0.00132
I25 0.00159 -0.00066 -0.00104
I26 0.00166 -0.00219 -0.00015
I27 0.02482 0.00216 0.00159
I28 0.00283 0.00296 0.00086
I29 -0.00052 -0.00262 0.00028
I30 0.00101 -0.00015 0.00030
I31 -0.00207 -0.00040 -0.00135
I32 0.00160 -0.00040 -0.00050
W1 0.03881 -0.01845 -0.02837
W2 -0.00457 0.00168 0.00005
W3 -0.00629 0.00567 0.00333
Bi1 0.00087 0.00041 -0.00070
Bi2 -0.00165 -0.00153 0.00159
Bi3 0.00015 0.00141 0.00102

I22 moved by -0.01500 -0.00003 -0.00004; energy -315741.971036
Sb1 -0.00160 -0.00240 -0.00242
I1 -0.00109 -0.00186 -0.00205
I2 -0.00879 0.00273 0.00468
I3 0.00058 -0.00042 -0.00022
I4 -0.00794 0.00497 -0.00187
I5 -0.00063 0.00023 0.00104
I6 -0.00438 -0.00391 0.01112
I7 0.00062 0.00027 0.00012
I8 0.00033 0.00028 0.00027
I9 -0.00238 0.00190 -0.00106
I10 0.00065 -0.00050 -0.00014
I11 0.00058 -0.00030 0.00005
I12 0.00045 0.00029 0.00118
I13 -0.00152 -0.00040 -0.00179
I14 0.00000 -0.00018 0.00000
I15 -0.00058 -0.00019 0.00089
I16 0.00065 -0.00063 -0.00065
I17 0.00060 -0.00007 -0.00019
I18 -0.00019 0.00019 -0.00016
I19 -0.00058 0.00001 0.00100
I20 -0.00019 0.00093 -0.00034
I21 -0.00095 -0.00082 -0.00108
I22 0.08971 -0.03150 -0.03302
I23 -0.00621 0.01473 -0.00114
I24 0.00094 0.00406 -0.00140
I25 -0.00104 0.00083 0.00126
I26 -0.00321 -0.00128 0.00107
I27 -0.02494 -0.00261 -0.00088
I28 -0.00396 -0.00435 -0.00305
I29 -0.00032 0.00334 0.00034
I30 -0.00064 0.00185 -0.00123
I31 0.00240 0.00142 0.00237
I32 -0.00168 0.00083 -0.00091
W1 -0.03761 0.01646 0.02291
W2 0.00612 -0.00191 0.00490
W3 0.00810 -0.00542 0.00103
Bi1 0.00093 0.00000 -0.00168
Bi2 -0.00216 0.00188 0.00015
Bi3 -0.00006 0.00154 0.00086

I22 moved by 0.00743 0.01303 0.00003; energy -315741.971483
Sb1 0.00093 0.00096 -0.00019
I1 -0.00127 -0.00192 -0.00122
I2 0.00233 0.00373 -0.00063
I3 0.00059 -0.00045 -0.00009
I4 0.00011 -0.00120 0.00011
I5 -0.00038 -0.00001 0.00062
I6 0.00630 0.00244 -0.01063
I7 0.00003 -0.00119 0.00111
I8 0.00016 -0.00014 0.00016
I9 -0.00103 0.00021 -0.00060
I10 0.00046 -0.00038 -0.00011
I11 0.00033 0.00040 -0.00031
I12 -0.00054 -0.00141 0.00027
I13 -0.00071 0.00061 0.00044
I14 -0.00019 -0.00037 0.00005
I15 -0.00040 -0.00001 0.00079
I16 0.00057 -0.00049 -0.00073
I17 0.00083 0.00000 -0.00106
I18 0.00005 0.00019 0.00000
I19 -0.00015 0.00006 0.00052
I20 -0.00015 -0.00060 -0.00056
I21 -0.00021 0.00008 -0.00046
I22 -0.01716 -0.02486 0.00008
I23 -0.00876 0.00744 -0.00066
I24 0.00162 0.00453 -0.00121
I25 -0.00021 0.00006 0.00008
I26 0.00051 -0.00107 -0.00030
I27 0.01259 -0.00138 0.00114
I28 0.00055 0.00332 -0.00063
I29 0.00041 0.00006 -0.00035
I30 0.00095 0.00111 -0.00057
I31 -0.00157 0.00701 0.01128
I32 0.00144 0.00136 -0.00162
W1 0.00219 0.00084 -0.00261
W2 0.00137 -0.00064 0.00335
W3 -0.00039 -0.00040 0.00366
Bi1 0.00065 0.00080 -0.00107
Bi2 -0.00200 -0.00012 0.00125
Bi3 0.00015 0.00142 0.00071

I22 moved by -0.00743 -0.01303 -0.00003; energy -315741.971481
Sb1 -0.00032 -0.00021 -0.00090
I1 -0.00131 -0.00165 -0.00201
I2 -0.00196 -0.00321 -0.00006
I3 0.00052 -0.00037 -0.00023
I4 -0.00096 0.00081 0.00116
I5 -0.00048 0.00004 0.00063
I6 -0.00556 -0.00213 0.01094
I7 -0.00023 0.00009 -0.00077
I8 0.00029 0.00015 0.00033
I9 -0.00042 0.00073 -0.00066
I10 0.00058 -0.00043 -0.00023
I11 0.00032 0.00013 -0.00002
I12 0.00003 0.00021 0.00045
I13 -0.00049 0.00012 -0.00090
I14 -0.00011 -0.00021 -0.00022
I15 -0.00067 -0.00030 0.00108
I16 0.00049 -0.00055 -0.00070
I17 0.00070 -0.00004 -0.00032
I18 -0.00029 0.00038 0.00018
I19 -0.00035 0.00010 0.00062
I20 0.00051 0.00118 0.00023
I21 -0.00032 -0.00121 -0.00061
I22 0.01666 0.02537 -0.00003
I23 0.00886 -0.00826 0.00120
I24 0.00429 -0.00050 -0.00150
I25 0.00076 0.00013 0.00014
I26 -0.00195 -0.00245 0.00127
I27 -0.01328 0.00075 -0.00046
I28 -0.00176 -0.00483 -0.00157
I29 -0.00125 0.00065 0.00099
I30 -0.00057 0.00060 -0.00035
I31 0.00193 -0.00607 -0.01046
I32 -0.00143 -0.00074 0.00016
W1 -0.00383 -0.00090 0.00002
W2 0.00012 0.00032 0.00157
W3 0.00223 0.00066 0.00069
Bi1 0.00116 -0.00040 -0.00130
Bi2 -0.00183 0.00053 0.00047
Bi3 -0.00005 0.00151 0.00118

I22 moved by 0.00238 0.00543 0.01378; energy -315741.971226
Sb1 0.00001 -0.00119 -0.00045
I1 -0.00093 -0.00153 -0.00250
I2 -0.00316 0.00334 0.00537
I3 0.00050 -0.00045 -0.00001
I4 0.00060 -0.00234 0.00781
I5 -0.00058 0.00002 0.00067
I6 -0.00762 -0.00562 0.01016
I7 0.00388 0.00086 0.00734
I8 0.00018 0.00002 0.00015
I9 -0.00153 0.00091 -0.00010
I10 0.00060 -0.00036 0.00004
I11 0.00029 0.00025 -0.00037
I12 0.00081 -0.00082 0.00160
I13 -0.00132 0.00053 -0.00029
I14 0.00008 -0.00046 0.00011
I15 -0.00063 -0.00039 0.00121
I16 0.00035 -0.00055 -0.00080
I17 0.00067 -0.00001 -0.00038
I18 0.00003 0.00033 -0.00011
I19 0.00001 -0.00001 0.00043
I20 -0.00005 -0.00035 -0.00069
I21 -0.00084 -0.00058 -0.00094
I22 0.02784 -0.02937 -0.06330
I23 -0.00420 0.00414 -0.00362
I24 0.00093 0.00434 -0.00102
I25 -0.00046 0.00026 0.00065
I26 -0.00077 -0.00046 -0.00026
I27 0.00373 -0.00053 -0.00173
I28 -0.00174 0.00023 -0.00214
I29 -0.00043 0.00145 -0.00019
I30 0.00065 0.00186 -0.00106
I31 -0.00106 0.01543 0.01895
I32 -0.00017 0.00129 -0.00100
W1 -0.02250 0.01130 0.01967
W2 0.00354 -0.00091 0.00510
W3 0.00472 -0.00320 0.00146
Bi1 -0.00010 0.00094 -0.00173
Bi2 -0.00163 0.00007 0.00106
Bi3 0.00030 0.00157 0.00089

I22 moved by -0.00238 -0.00543 -0.01378; energy -315741.971220
Sb1 0.00062 0.00195 -0.00059
I1 -0.00165 -0.00204 -0.00073
I2 0.00353 -0.00292 -0.00624
I3 0.00061 -0.00037 -0.00031
I4 -0.00140 0.00200 -0.00673
I5 -0.00027 0.00002 0.00058
I6 0.00846 0.00609 -0.00981
I7 -0.00394 -0.00194 -0.00673
I8 0.00027 -0.00001 0.00033
I9 0.00010 0.00003 -0.00118
I10 0.00044 -0.00045 -0.00038
I11 0.00037 0.00028 0.00005
I12 -0.00134 -0.00034 -0.00089
I13 0.00014 0.00019 -0.00019
I14 -0.00039 -0.00012 -0.00028
I15 -0.00045 0.00008 0.00065
I16 0.00070 -0.00049 -0.00062
I17 0.00086 -0.00003 -0.00102
I18 -0.00027 0.00024 0.00029
I19 -0.00052 0.00018 0.00071
I20 0.00041 0.00093 0.00034
I21 0.00032 -0.00053 -0.00013
I22 -0.03023 0.03044 0.06416
I23 0.00418 -0.00492 0.00417
I24 0.00499 -0.00031 -0.00172
I25 0.00102 -0.00008 -0.00043
I26 -0.00062 -0.00309 0.00122
I27 -0.00464 -0.00006 0.00235
I28 0.00067 -0.00150 -0.00002
I29 -0.00040 -0.00080 0.00083
I30 -0.00027 -0.00016 0.00014
I31 0.00141 -0.01496 -0.01857
I32 0.00011 -0.00077 -0.00047
W1 0.02276 -0.01176 -0.02272
W2 -0.00207 0.00052 -0.00012
W3 -0.00304 0.00361 0.00303
Bi1 0.00192 -0.00056 -0.00063
Bi2 -0.00220 0.00033 0.00067
Bi3 -0.00019 0.00136 0.00100

I23 moved by 0.01500 0.00003 0.00004; energy -315741.971471
Sb1 0.00062 0.00054 -0.00073
I1 -0.00144 -0.00182 -0.00110
I2 0.00424 0.00359 -0.01021
I3 0.00052 -0.00046 -0.00017
I4 0.00035 0.00016 -0.00013
I5 -0.00049 0.00012 0.00082
I6 0.00468 -0.00028 0.00083
I7 -0.00005 -0.00059 0.00028
I8 0.00021 -0.00007 0.00023
I9 0.00074 0.00168 -0.00110
I10 0.00062 -0.00029 0.00003
I11 0.00035 0.00040 -0.00013
I12 -0.00065 -0.00069 0.00041
I13 -0.00004 0.00009 0.00033
I14 -0.00028 -0.00026 -0.00008
I15 -0.00042 0.00001 0.00073
I16 0.00181 -0.00029 0.00045
I17 0.00092 0.00000 -0.00096
I18 0.00102 0.00165 -0.00260
I19 -0.00028 0.00002 0.00070
I20 0.00146 0.00038 -0.00041
I21 0.00035 -0.00091 -0.00069
I22 0.00580 -0.01333 -0.00016
I23 -0.03173 0.00311 -0.00035
I24 0.00416 0.00037 -0.00128
I25 0.00382 0.00074 -0.00021
I26 -0.00106 -0.00204 0.00042
I27 0.00353 0.01208 0.00120
I28 0.00088 -0.00126 -0.00061
I29 -0.00099 -0.00068 -0.00138
I30 -0.00066 0.00077 -0.00027
I31 0.00412 -0.00273 0.01091
I32 -0.00049 0.00102 -0.00093
W1 0.00060 -0.00298 0.00015
W2 0.00016 -0.00072 0.00287
W3 -0.00109 0.00101 0.00277
Bi1 0.00120 0.00023 -0.00141
Bi2 -0.00268 -0.00012 0.00090
Bi3 0.00018 0.00155 0.00089

I23 moved by -0.01500 -0.00003 -0.00004; energy -315741.971472
Sb1 0.00001 0.00024 -0.00034
I1 -0.00114 -0.00175 -0.00213
I2 -0.00378 -0.00315 0.00934
I3 0.00059 -0.00036 -0.00015
I4 -0.00112 -0.00060 0.00136
I5 -0.00036 -0.00009 0.00042
I6 -0.00401 0.00049 -0.00029
I7 -0.00016 -0.00050 0.00002
I8 0.00024 0.00007 0.00027
I9 -0.00219 -0.00079 -0.00016
I10 0.00041 -0.00052 -0.00037
I11 0.00030 0.00014 -0.00021
I12 0.00013 -0.00051 0.00031
I13 -0.00116 0.00064 -0.00080
I14 -0.00003 -0.00032 -0.00009
I15 -0.00066 -0.00032 0.00113
I16 -0.00073 -0.00074 -0.00182
I17 0.00061 -0.00005 -0.00041
I18 -0.00127 -0.00109 0.00284
I19 -0.00022 0.00014 0.00045
I20 -0.00107 0.00019 0.00007
I21 -0.00088 -0.00021 -0.00039
I22 -0.00662 0.01400 0.00034
I23 0.03157 -0.00367 0.00066
I24 0.00179 0.00361 -0.00145
I25 -0.00303 -0.00056 0.00042
I26 -0.00034 -0.00153 0.00054
I27 -0.00440 -0.01254 -0.00053
I28 -0.00210 0.00000 -0.00159
I29 0.00012 0.00130 0.00207
I30 0.00103 0.00089 -0.00063
I31 -0.00379 0.00369 -0.01010
I32 0.00040 -0.00052 -0.00051
W1 -0.00171 0.00252 -0.00275
W2 0.00132 0.00037 0.00203
W3 0.00286 -0.00051 0.00160
Bi1 0.00062 0.00015 -0.00098
Bi2 -0.00115 0.00050 0.00082
Bi3 -0.00008 0.00138 0.00100

I23 moved by 0.00743 0.01303 0.00003; energy -315741.971084
Sb1 0.00066 0.00056 -0.00012
I1 -0.00114 -0.00181 -0.00166
I2 0.00491 0.00202 -0.01059
I3 0.00059 -0.00049 -0.00030
I4 -0.00323 0.00246 0.00073
I5 -0.00039 -0.00004 0.00035
I6 0.00258 0.00952 -0.00298
I7 -0.00028 -0.00087 -0.00033
I8 0.00022 0.00011 0.00008
I9 -0.00022 0.00291 -0.00095
I10 0.00038 -0.00054 -0.00067
I11 0.00033 0.00042 -0.00026
I12 -0.00052 -0.00027 -0.00011
I13 0.00033 0.00020 0.00161
I14 -0.00025 -0.00018 -0.00010
I15 -0.00089 -0.00055 0.00095
I16 0.00100 -0.00115 -0.00083
I17 0.00120 -0.00011 -0.00121
I18 0.00193 0.00077 -0.00354
I19 0.00011 -0.00010 0.00036
I20 0.00058 0.00069 -0.00026
I21 0.00030 0.00029 0.00030
I22 -0.01062 0.00887 0.00045
I23 -0.01244 -0.08885 0.04144
I24 0.00230 0.00423 -0.00148
I25 -0.00002 0.00203 0.00139
I26 -0.00177 0.00017 0.00086
I27 0.01446 0.02478 0.00104
I28 0.00112 0.00008 0.00010
I29 0.00028 0.00911 0.00272
I30 -0.00021 0.00162 -0.00020
I31 -0.00037 -0.00176 0.00038
I32 -0.00050 0.00244 -0.00208
W1 -0.00204 0.03548 -0.03073
W2 0.00107 -0.00627 0.00086
W3 0.00232 -0.00953 0.00193
Bi1 0.00011 0.00017 -0.00045
Bi2 -0.00255 0.00077 0.00204
Bi3 0.00066 0.00280 0.00123

I23 moved by -0.00743 -0.01303 -0.00003; energy -315741.971105
Sb1 -0.00001 0.00024 -0.00095
I1 -0.00143 -0.00176 -0.00158
I2 -0.00444 -0.00163 0.00969
I3 0.00051 -0.00034 -0.00001
I4 0.00248 -0.00289 0.00048
I5 -0.00046 0.00007 0.00089
I6 -0.00175 -0.00914 0.00353
I7 0.00006 -0.00023 0.00062
I8 0.00023 -0.00011 0.00041
I9 -0.00123 -0.00215 -0.00036
I10 0.00065 -0.00027 0.00033
I11 0.00032 0.00013 -0.00010
I12 -0.00001 -0.00093 0.00083
I13 -0.00152 0.00054 -0.00206
I14 -0.00005 -0.00041 -0.00007
I15 -0.00020 0.00023 0.00091
I16 0.00006 0.00009 -0.00058
I17 0.00033 0.00006 -0.00017
I18 -0.00217 -0.00019 0.00374
I19 -0.00061 0.00026 0.00078
I20 -0.00021 -0.00012 -0.00010
I21 -0.00082 -0.00141 -0.00136
I22 0.00973 -0.00839 -0.00031
I23 0.01282 0.08547 -0.03869
I24 0.00368 -0.00028 -0.00124
I25 0.00051 -0.00182 -0.00114
I26 0.00039 -0.00375 0.00010
I27 -0.01484 -0.02464 -0.00032
I28 -0.00232 -0.00135 -0.00230
I29 -0.00113 -0.00848 -0.00202
I30 0.00058 0.00005 -0.00070
I31 0.00075 0.00269 0.00062
I32 0.00040 -0.00192 0.00062
W1 -0.00001 -0.03349 0.02552
W2 0.00051 0.00591 0.00411
W3 -0.00064 0.00998 0.00243
Bi1 0.00168 0.00024 -0.00192
Bi2 -0.00127 -0.00039 -0.00028
Bi3 -0.00055 0.00016 0.00066

I23 moved by 0.00238 0.00543 0.01378; energy -315741.971381
Sb1 0.00048 -0.00038 -0.00097
I1 -0.00091 -0.00162 -0.00247
I2 -0.00764 -0.00475 0.00934
I3 0.00050 -0.00033 -0.00017
I4 -0.00098 -0.00050 0.00058
I5 -0.00049 0.00013 0.00094
I6 0.00138 -0.00036 0.00438
I7 0.00000 -0.00050 -0.00009
I8 0.00026 0.00009 0.00028
I9 0.00017 0.00059 -0.00118
I10 0.00029 -0.00029 -0.00051
I11 0.00035 0.00014 -0.00017
I12 -0.00010 -0.00069 0.00143
I13 -0.00058 -0.00012 -0.00008
I14 -0.00001 -0.00047 0.00002
I15 -0.00061 -0.00018 0.00139
I16 0.00239 0.00020 0.00141
I17 0.00055 -0.00006 -0.00032
I18 -0.00315 -0.00143 0.00477
I19 -0.00037 0.00000 0.00096
I20 0.00150 0.00029 -0.00056
I21 -0.00011 -0.00057 -0.00045
I22 -0.00361 0.00274 -0.00320
I23 -0.00419 0.00586 -0.04919
I24 0.00261 0.00199 -0.00120
I25 0.00036 -0.00004 -0.00002
I26 -0.00099 -0.00181 0.00122
I27 0.00458 0.00791 -0.00243
I28 -0.00021 -0.00119 -0.00128
I29 -0.00127 0.00575 0.00856
I30 0.00012 0.00123 -0.00073
I31 0.00942 -0.00492 0.01460
I32 -0.00026 0.00044 -0.00050
W1 -0.00022 -0.01043 0.01067
W2 -0.00063 -0.00003 0.00403
W3 0.00195 0.00135 0.00142
Bi1 0.00131 0.00056 -0.00222
Bi2 -0.00168 0.00020 0.00072
Bi3 -0.00021 0.00121 0.00101

I23 moved by -0.00238 -0.00543 -0.01378; energy -315741.971377
Sb1 0.00014 0.00117 -0.00011
I1 -0.00167 -0.00196 -0.00075
I2 0.00825 0.00525 -0.01023
I3 0.00061 -0.00049 -0.00014
I4 0.00021 0.00009 0.00064
I5 -0.00036 -0.00010 0.00029
I6 -0.00070 0.00057 -0.00392
I7 -0.00021 -0.00059 0.00040
I8 0.00020 -0.00009 0.00021
I9 -0.00161 0.00033 -0.00010
I10 0.00074 -0.00051 0.00018
I11 0.00030 0.00040 -0.00017
I12 -0.00043 -0.00053 -0.00072
I13 -0.00062 0.00086 -0.00038
I14 -0.00029 -0.00011 -0.00019
I15 -0.00045 -0.00012 0.00047
I16 -0.00125 -0.00122 -0.00273
I17 0.00098 0.00002 -0.00106
I18 0.00285 0.00195 -0.00451
I19 -0.00013 0.00016 0.00019
I20 -0.00114 0.00028 0.00021
I21 -0.00041 -0.00055 -0.00063
I22 0.00286 -0.00230 0.00333
I23 0.00414 -0.00662 0.04998
I24 0.00334 0.00202 -0.00153
I25 0.00018 0.00021 0.00022
I26 -0.00041 -0.00173 -0.00029
I27 -0.00540 -0.00846 0.00303
I28 -0.00087 -0.00007 -0.00091
I29 0.00049 -0.00529 -0.00823
I30 0.00026 0.00045 -0.00018
I31 -0.00934 0.00601 -0.01399
I32 0.00018 0.00005 -0.00094
W1 -0.00098 0.01049 -0.01321
W2 0.00214 -0.00028 0.00097
W3 -0.00023 -0.00100 0.00307
Bi1 0.00051 -0.00017 -0.00015
Bi2 -0.00215 0.00018 0.00100
Bi3 0.00031 0.00170 0.00087

I24 moved by 0.01500 0.00003 0.00004; energy -315741.971419
Sb1 -0.00004 0.00025 -0.00047
I1 0.01196 0.00535 -0.00844
I2 0.00059 -0.00003 -0.00078
I3 0.00063 -0.00040 -0.00010
I4 -0.00182 -0.00046 0.00017
I5 -0.00024 -0.00001 0.00049
I6 0.00097 0.00027 -0.00047
I7 -0.00016 -0.00042 0.00012
I8 0.00007 0.00008 0.00019
I9 0.01917 -0.00127 0.00083
I10 0.00052 -0.00042 -0.00040
I11 0.00021 0.00029 -0.00011
I12 -0.00024 -0.00053 0.00035
I13 0.00408 0.00136 0.00363
I14 -0.00006 -0.00027 -0.00006
I15 -0.00270 0.00130 -0.00360
I16 0.00057 -0.00049 -0.00052
I17 0.00072 0.00008 -0.00059
I18 -0.00041 0.00035 0.00026
I19 -0.00034 0.00019 0.00058
I20 0.00040 0.00052 -0.00082
I21 -0.00071 -0.00089 -0.00057
I22 0.00164 -0.00245 -0.00143
I23 0.00120 -0.00189 0.00024
I24 -0.04144 -0.01253 0.01028
I25 0.00190 0.00103 -0.00122
I26 0.00235 0.00662 0.00083
I27 -0.00007 -0.00003 0.00056
I28 -0.00054 -0.00029 -0.00085
I29 -0.00156 -0.00299 0.00380
I30 0.00065 0.00068 -0.00088
I31 0.00028 0.00069 0.00028
I32 0.00289 0.00053 -0.00181
W1 -0.00297 -0.00001 0.00046
W2 0.00003 0.00074 0.00420
W3 0.00377 0.00411 -0.00424
Bi1 0.00103 0.00005 -0.00142
Bi2 -0.00155 0.00023 0.00056
Bi3 -0.00081 0.00066 0.00093

I24 moved by -0.01500 -0.00003 -0.00004; energy -315741.971325
Sb1 0.00065 0.00055 -0.00060
I1 -0.01448 -0.00902 0.00523
I2 -0.00013 0.00045 -0.00002
I3 0.00049 -0.00042 -0.00022
I4 0.00100 0.00007 0.00110
I5 -0.00060 0.00003 0.00075
I6 -0.00027 0.00005 0.00090
I7 -0.00006 -0.00068 0.00018
I8 0.00039 -0.00008 0.00032
I9 -0.02134 0.00226 -0.00217
I10 0.00052 -0.00039 0.00007
I11 0.00044 0.00025 -0.00021
I12 -0.00029 -0.00066 0.00036
I13 -0.00535 -0.00061 -0.00409
I14 -0.00025 -0.00031 -0.00012
I15 0.00167 -0.00157 0.00546
I16 0.00049 -0.00054 -0.00090
I17 0.00081 -0.00012 -0.00080
I18 0.00017 0.00022 -0.00007
I19 -0.00016 -0.00002 0.00056
I20 -0.00002 0.00006 0.00046
I21 0.00018 -0.00023 -0.00051
I22 -0.00241 0.00291 0.00156
I23 -0.00118 0.00104 0.00029
I24 0.04834 0.01701 -0.01237
I25 -0.00133 -0.00083 0.00140
I26 -0.00375 -0.01030 0.00012
I27 -0.00078 -0.00055 0.00008
I28 -0.00054 -0.00098 -0.00134
I29 0.00073 0.00364 -0.00314
I30 -0.00027 0.00101 -0.00006
I31 0.00005 0.00023 0.00064
I32 -0.00285 0.00002 0.00028
W1 0.00170 -0.00002 -0.00319
W2 0.00145 -0.00111 0.00086
W3 -0.00240 -0.00412 0.00803
Bi1 0.00078 0.00034 -0.00095
Bi2 -0.00229 0.00017 0.00115
Bi3 0.00088 0.00224 0.00094

I24 moved by 0.00743 0.01303 0.00003; energy -315741.971355
Sb1 -0.00018 0.00022 -0.00075
I1 0.01236 0.01374 -0.01559
I2 0.00038 0.00062 -0.00082
I3 0.00061 -0.00048 0.00002
I4 -0.00239 0.00152 0.00446
I5 -0.00022 0.00002 0.00055
I6 0.00040 0.00081 -0.00018
I7 0.00002 -0.00057 0.00029
I8 0.00017 0.00013 0.00027
I9 0.00912 -0.00194 -0.00044
I10 0.00069 -0.00043 -0.00035
I11 0.00026 0.00028 0.00002
I12 -0.00023 -0.00047 0.00039
I13 0.00346 0.00123 0.00357
I14 -0.00010 -0.00015 -0.00002
I15 -0.00005 0.00062 -0.00652
I16 0.00076 -0.00044 -0.00054
I17 0.00080 0.00012 -0.00055
I18 -0.00017 0.00024 0.00013
I19 -0.00037 0.00022 0.00059
I20 0.00033 0.00079 -0.00079
I21 -0.00102 -0.00075 -0.00085
I22 -0.00117 0.00245 0.00046
I23 -0.00083 0.00194 -0.00073
I24 -0.03153 -0.03993 0.02167
I25 0.00219 0.00253 -0.00116
I26 0.00730 0.01270 0.00160
I27 0.00007 -0.00021 0.00053
I28 -0.00063 -0.00040 -0.00094
I29 -0.00242 -0.00014 -0.00198
I30 0.00051 0.00104 -0.00098
I31 0.00054 0.00052 0.00047
I32 0.00129 0.00154 -0.00211
W1 -0.00192 -0.00202 0.00004
W2 0.00139 -0.00163 0.00478
W3 0.00303 0.00620 -0.00398
Bi1 0.00106 -0.00024 -0.00155
Bi2 -0.00189 0.00030 0.00052
Bi3 -0.00162 0.00000 0.00046

I24 moved by -0.00743 -0.01303 -0.00003; energy -315741.971253
Sb1 0.00080 0.00057 -0.00032
I1 -0.01511 -0.01740 0.01286
I2 0.00009 -0.00019 0.00001
I3 0.00050 -0.00034 -0.00034
I4 0.00161 -0.00191 -0.00324
I5 -0.00063 0.00001 0.00068
I6 0.00029 -0.00047 0.00062
I7 -0.00023 -0.00053 0.00001
I8 0.00028 -0.00013 0.00023
I9 -0.01065 0.00296 -0.00085
I10 0.00035 -0.00038 0.00002
I11 0.00039 0.00026 -0.00035
I12 -0.00030 -0.00073 0.00033
I13 -0.00468 -0.00053 -0.00403
I14 -0.00021 -0.00043 -0.00015
I15 -0.00098 -0.00090 0.00845
I16 0.00031 -0.00058 -0.00087
I17 0.00073 -0.00016 -0.00084
I18 -0.00007 0.00034 0.00006
I19 -0.00014 -0.00005 0.00055
I20 0.00005 -0.00022 0.00042
I21 0.00048 -0.00036 -0.00023
I22 0.00037 -0.00193 -0.00030
I23 0.00081 -0.00273 0.00124
I24 0.03848 0.04455 -0.02438
I25 -0.00155 -0.00228 0.00129
I26 -0.00901 -0.01678 -0.00069
I27 -0.00092 -0.00037 0.00011
I28 -0.00047 -0.00086 -0.00124
I29 0.00156 0.00074 0.00266
I30 -0.00012 0.00065 0.00006
I31 -0.00021 0.00040 0.00045
I32 -0.00135 -0.00104 0.00063
W1 0.00072 0.00190 -0.00279
W2 0.00008 0.00127 0.00026
W3 -0.00178 -0.00596 0.00788
Bi1 0.00075 0.00063 -0.00083
Bi2 -0.00195 0.00009 0.00120
Bi3 0.00170 0.00291 0.00140

I24 moved by 0.00238 0.00543 0.01378; energy -315741.971326
Sb1 0.00037 0.00066 -0.00024
I1 -0.00436 -0.00704 0.02345
I2 0.00018 0.00051 -0.00052
I3 0.00010 0.00001 -0.00077
I4 -0.00176 0.00617 0.01075
I5 -0.00036 -0.00013 0.00031
I6 0.00054 0.00072 -0.00013
I7 -0.00033 -0.00051 -0.00002
I8 0.00003 -0.00005 0.00021
I9 0.00475 -0.00114 -0.00249
I10 0.00022 -0.00051 -0.00018
I11 0.00012 0.00013 0.00034
I12 -0.00021 -0.00063 0.00028
I13 0.00644 0.00216 0.00548
I14 0.00016 -0.00077 -0.00041
I15 -0.00880 -0.01048 0.01128
I16 -0.00086 -0.00182 -0.00151
I17 0.00082 -0.00002 -0.00078
I18 0.00005 -0.00007 -0.00025
I19 -0.00015 -0.00029 0.00052
I20 0.00046 0.00052 -0.00078
I21 0.00121 0.00007 0.00147
I22 -0.00079 0.00144 0.00061
I23 -0.00031 0.00044 0.00008
I24 0.00168 0.00426 -0.05736
I25 -0.00017 0.00037 0.00025
I26 0.00283 0.00529 0.00017
I27 -0.00056 -0.00041 0.00058
I28 -0.00063 -0.00059 -0.00068
I29 0.00254 -0.00556 0.00968
I30 0.00061 0.00117 -0.00081
I31 0.00024 0.00057 0.00041
I32 0.00012 0.00025 -0.00021
W1 -0.00050 -0.00109 -0.00094
W2 -0.00143 -0.00236 0.00079
W3 -0.00619 0.00146 -0.00297
Bi1 0.00050 0.00041 -0.00084
Bi2 -0.00138 0.00065 0.00071
Bi3 0.00483 0.00621 0.00453

I24 moved by -0.00238 -0.00543 -0.01378; energy -315741.971325
Sb1 0.00027 0.00012 -0.00083
I1 0.00150 0.00285 -0.02539
I2 0.00029 -0.00009 -0.00028
I3 0.00101 -0.00081 0.00045
I4 0.00099 -0.00682 -0.00992
I5 -0.00049 0.00015 0.00092
I6 0.00016 -0.00040 0.00058
I7 0.00012 -0.00058 0.00032
I8 0.00042 0.00005 0.00028
I9 -0.00610 0.00207 0.00127
I10 0.00081 -0.00029 -0.00016
I11 0.00053 0.00041 -0.00069
I12 -0.00031 -0.00057 0.00044
I13 -0.00774 -0.00148 -0.00606
I14 -0.00045 0.00018 0.00023
I15 0.00758 0.00997 -0.00919
I16 0.00190 0.00078 0.00008
I17 0.00072 -0.00003 -0.00061
I18 -0.00029 0.00063 0.00043
I19 -0.00035 0.00044 0.00062
I20 -0.00010 0.00004 0.00044
I21 -0.00172 -0.00117 -0.00254
I22 -0.00003 -0.00091 -0.00043
I23 0.00033 -0.00130 0.00046
I24 0.00556 0.00108 0.05442
I25 0.00067 -0.00020 -0.00002
I26 -0.00426 -0.00884 0.00086
I27 -0.00028 -0.00016 0.00007
I28 -0.00047 -0.00068 -0.00150
I29 -0.00349 0.00635 -0.00927
I30 -0.00024 0.00050 -0.00009
I31 0.00009 0.00036 0.00050
I32 -0.00021 0.00021 -0.00121
W1 -0.00073 0.00102 -0.00183
W2 0.00295 0.00207 0.00412
W3 0.00720 -0.00145 0.00662
Bi1 0.00130 -0.00001 -0.00153
Bi2 -0.00244 -0.00026 0.00102
Bi3 -0.00467 -0.00323 -0.00258

I25 moved by 0.01500 0.00003 0.00004; energy -315741.971076
Sb1 -0.00023 0.00062 0.00025
I1 -0.00140 -0.00170 0.00007
I2 0.00563 -0.00311 0.00015
I3 0.00077 -0.00052 -0.00035
I4 0.00050 -0.00095 0.00066
I5 0.00036 -0.00022 0.00019
I6 0.00121 -0.00144 0.00076
I7 -0.00031 -0.00082 -0.00015
I8 0.00038 0.00031 0.00001
I9 0.00024 -0.00027 -0.00119
I10 0.00051 -0.00046 -0.00036
I11 0.00031 0.00049 -0.00032
I12 -0.00068 -0.00031 -0.00009
I13 0.00033 0.00077 0.00043
I14 -0.00056 -0.00009 -0.00033
I15 -0.00016 0.00024 0.00005
I16 0.00171 -0.00096 -0.00244
I17 0.00146 0.00020 -0.00064
I18 -0.00006 0.00044 0.00012
I19 -0.00017 0.00007 0.00045
I20 0.00877 -0.00144 -0.00161
I21 -0.00240 -0.00118 -0.00185
I22 0.00090 -0.00104 -0.00043
I23 0.00335 -0.00263 0.00064
I24 0.00457 0.00323 -0.00257
I25 -0.08518 0.02926 0.04343
I26 0.00040 -0.00238 0.00133
I27 0.00053 0.00021 0.00097
I28 0.02742 0.00080 0.00136
I29 -0.00043 0.00030 0.00039
I30 0.00417 0.00542 -0.01140
I31 0.00137 0.00164 0.00179
I32 0.00494 -0.01347 -0.00100
W1 -0.00602 0.00277 -0.00150
W2 0.03275 -0.01788 -0.02947
W3 -0.00297 0.00276 0.00099
Bi1 0.00082 -0.00052 -0.00099
Bi2 -0.00312 0.00013 0.00145
Bi3 0.00028 0.00173 0.00120

I25 moved by -0.01500 -0.00003 -0.00004; energy -315741.971079
Sb1 0.00085 0.00013 -0.00132
I1 -0.00118 -0.00188 -0.00331
I2 -0.00518 0.00354 -0.00089
I3 0.00034 -0.00030 0.00003
I4 -0.00132 0.00054 0.00057
I5 -0.00121 0.00025 0.00105
I6 -0.00051 0.00180 -0.00033
I7 0.00010 -0.00027 0.00046
I8 0.00008 -0.00030 0.00048
I9 -0.00168 0.00120 -0.00008
I10 0.00052 -0.00034 0.00002
I11 0.00034 0.00005 -0.00002
I12 0.00016 -0.00088 0.00080
I13 -0.00153 -0.00005 -0.00089
I14 0.00025 -0.00048 0.00018
I15 -0.00092 -0.00056 0.00183
I16 -0.00066 -0.00007 0.00103
I17 0.00008 -0.00023 -0.00074
I18 -0.00018 0.00013 0.00006
I19 -0.00033 0.00009 0.00070
I20 -0.00834 0.00208 0.00141
I21 0.00189 0.00010 0.00086
I22 -0.00173 0.00158 0.00061
I23 -0.00350 0.00188 -0.00015
I24 0.00135 0.00075 -0.00012
I25 0.08344 -0.02767 -0.04086
I26 -0.00181 -0.00119 -0.00035
I27 -0.00137 -0.00079 -0.00033
I28 -0.02776 -0.00200 -0.00344
I29 -0.00042 0.00034 0.00023
I30 -0.00381 -0.00369 0.01037
I31 -0.00102 -0.00070 -0.00087
I32 -0.00504 0.01383 -0.00048
W1 0.00470 -0.00290 -0.00130
W2 -0.02947 0.01594 0.03183
W3 0.00475 -0.00233 0.00335
Bi1 0.00098 0.00091 -0.00137
Bi2 -0.00069 0.00025 0.00027
Bi3 -0.00017 0.00121 0.00069

I25 moved by 0.00743 0.01303 0.00003; energy -315741.971498
Sb1 -0.00063 0.00051 -0.00009
I1 -0.00120 -0.00144 -0.00146
I2 -0.00003 0.00005 -0.00121
I3 0.00081 -0.00055 -0.00036
I4 -0.00067 -0.00057 0.00070
I5 0.00052 -0.00009 0.00007
I6 0.00119 0.00039 -0.00064
I7 -0.00011 -0.00060 0.00007
I8 0.00033 0.00026 0.00021
I9 -0.00049 0.00018 -0.00069
I10 0.00048 -0.00053 -0.00022
I11 0.00034 0.00029 -0.00015
I12 -0.00023 -0.00055 0.00041
I13 -0.00090 0.00078 -0.00089
I14 -0.00014 -0.00026 0.00003
I15 -0.00035 0.00010 0.00063
I16 0.00052 -0.00076 -0.00091
I17 0.00075 0.00035 -0.00024
I18 -0.00017 0.00034 0.00013
I19 -0.00022 0.00010 0.00059
I20 0.00157 0.00347 0.00035
I21 -0.00212 0.00238 0.00803
I22 -0.00039 -0.00005 -0.00003
I23 0.00226 0.00009 -0.00040
I24 0.00453 0.00450 -0.00257
I25 -0.01657 -0.02313 0.00628
I26 0.00080 0.00025 0.00023
I27 0.00011 0.00099 0.00090
I28 0.01370 -0.00241 0.00043
I29 -0.00028 0.00091 0.00009
I30 0.00603 0.00357 -0.01235
I31 0.00067 0.00183 0.00122
I32 -0.00979 0.01137 -0.00086
W1 -0.00312 -0.00283 -0.00158
W2 0.00313 0.00005 0.00060
W3 0.00056 -0.00065 0.00336
Bi1 0.00073 -0.00004 -0.00136
Bi2 -0.00154 0.00021 0.00086
Bi3 -0.00007 0.00150 0.00084

I25 moved by -0.00743 -0.01303 -0.00003; energy -315741.971492
Sb1 0.00127 0.00027 -0.00099
I1 -0.00138 -0.00214 -0.00179
I2 0.00046 0.00038 0.00045
I3 0.00030 -0.00027 0.00005
I4 -0.00014 0.00016 0.00053
I5 -0.00138 0.00012 0.00118
I6 -0.00050 -0.00003 0.00108
I7 -0.00010 -0.00049 0.00023
I8 0.00012 -0.00026 0.00028
I9 -0.00095 0.00074 -0.00058
I10 0.00055 -0.00027 -0.00011
I11 0.00031 0.00025 -0.00019
I12 -0.00029 -0.00065 0.00030
I13 -0.00033 -0.00006 0.00040
I14 -0.00015 -0.00032 -0.00019
I15 -0.00073 -0.00042 0.00126
I16 0.00054 -0.00027 -0.00053
I17 0.00078 -0.00039 -0.00115
I18 -0.00007 0.00023 0.00005
I19 -0.00028 0.00007 0.00056
I20 -0.00135 -0.00285 -0.00058
I21 0.00163 -0.00347 -0.00913
I22 -0.00041 0.00058 0.00019
I23 -0.00226 -0.00089 0.00091
I24 0.00133 -0.00062 -0.00009
I25 0.01729 0.02324 -0.00622
I26 -0.00214 -0.00367 0.00074
I27 -0.00097 -0.00156 -0.00025
I28 -0.01470 0.00107 -0.00260
I29 -0.00055 -0.00023 0.00054
I30 -0.00560 -0.00190 0.01129
I31 -0.00036 -0.00090 -0.00032
I32 0.00981 -0.01093 -0.00057
W1 0.00196 0.00268 -0.00116
W2 -0.00187 -0.00026 0.00445
W3 0.00121 0.00102 0.00105
Bi1 0.00108 0.00043 -0.00101
Bi2 -0.00227 0.00017 0.00086
Bi3 0.00018 0.00144 0.00105

I25 moved by 0.00238 0.00543 0.01378; energy -315741.971302
Sb1 0.00186 0.00014 -0.00125
I1 -0.00094 -0.00153 -0.00318
I2 -0.00137 0.00037 0.00402
I3 0.00025 -0.00024 0.00005
I4 -0.00065 -0.00006 0.00057
I5 -0.00179 0.00027 0.00151
I6 -0.00005 0.00168 -0.00061
I7 -0.00008 -0.00041 0.00036
I8 -0.00007 0.00011 0.00020
I9 -0.00099 0.00087 -0.00058
I10 0.00023 -0.00034 -0.00005
I11 0.00032 0.00018 -0.00017
I12 -0.00055 -0.00048 0.00009
I13 -0.00169 -0.00017 -0.00122
I14 -0.00001 -0.00014 0.00030
I15 -0.00087 -0.00029 0.00134
I16 -0.00207 0.00008 0.00335
I17 0.00004 0.00070 0.00035
I18 -0.00028 0.00032 0.00023
I19 -0.00030 0.00020 0.00078
I20 -0.00497 0.00378 0.00604
I21 -0.00140 0.00943 0.01661
I22 -0.00151 0.00077 0.00055
I23 0.00050 0.00141 -0.00071
I24 0.00237 0.00241 -0.00124
I25 0.03528 -0.02602 -0.05489
I26 -0.00034 -0.00025 -0.00053
I27 -0.00130 0.00052 0.00051
I28 0.00383 -0.00167 -0.00359
I29 0.00045 0.00157 -0.00004
I30 -0.00797 -0.00648 0.00990
I31 -0.00101 0.00098 0.00036
I32 -0.00615 0.00858 -0.00411
W1 0.00523 -0.00528 -0.00244
W2 -0.01696 0.01045 0.02348
W3 0.00197 -0.00262 0.00484
Bi1 0.00081 -0.00028 -0.00153
Bi2 0.00003 0.00017 0.00004
Bi3 0.00016 0.00128 0.00066

I25 moved by -0.00238 -0.00543 -0.01378; energy -315741.971292
Sb1 -0.00124 0.00065 0.00018
I1 -0.00163 -0.00205 -0.00003
I2 0.00190 0.00004 -0.00493
I3 0.00085 -0.00058 -0.00037
I4 -0.00015 -0.00034 0.00066
I5 0.00095 -0.00024 -0.00028
I6 0.00075 -0.00136 0.00104
I7 -0.00013 -0.00068 -0.00006
I8 0.00052 -0.00012 0.00029
I9 -0.00045 0.00006 -0.00068
I10 0.00080 -0.00048 -0.00029
I11 0.00034 0.00035 -0.00017
I12 0.00003 -0.00073 0.00062
I13 0.00049 0.00092 0.00074
I14 -0.00026 -0.00043 -0.00043
I15 -0.00020 -0.00002 0.00052
I16 0.00305 -0.00110 -0.00466
I17 0.00148 -0.00076 -0.00175
I18 0.00005 0.00025 -0.00005
I19 -0.00021 -0.00004 0.00036
I20 0.00527 -0.00325 -0.00646
I21 0.00092 -0.01088 -0.01815
I22 0.00073 -0.00024 -0.00041
I23 -0.00048 -0.00222 0.00119
I24 0.00359 0.00162 -0.00150
I25 -0.03631 0.02682 0.05618
I26 -0.00106 -0.00327 0.00148
I27 0.00045 -0.00112 0.00010
I28 -0.00504 0.00039 0.00137
I29 -0.00130 -0.00091 0.00067
I30 0.00849 0.00830 -0.01087
I31 0.00134 -0.00006 0.00053
I32 0.00608 -0.00807 0.00273
W1 -0.00658 0.00523 -0.00008
W2 0.02006 -0.01124 -0.01915
W3 -0.00022 0.00295 -0.00043
Bi1 0.00101 0.00070 -0.00085
Bi2 -0.00385 0.00022 0.00169
Bi3 -0.00006 0.00165 0.00123

I26 moved by 0.01500 0.00003 0.00004; energy -315741.971457
Sb1 0.00033 0.00037 -0.00065
I1 -0.00097 -0.00126 -0.00122
I2 0.00083 0.00015 -0.00046
I3 0.00143 -0.00129 -0.00083
I4 0.00653 0.00620 -0.01267
I5 -0.00047 0.00001 0.00067
I6 -0.00030 0.00009 0.00004
I7 -0.00016 -0.00061 0.00019
I8 0.00024 0.00002 0.00024
I9 0.00265 -0.01031 -0.00115
I10 0.00063 -0.00047 -0.00030
I11 0.00036 0.00029 -0.00003
I12 -0.00032 -0.00032 0.00027
I13 0.00261 -0.00395 0.00753
I14 -0.00031 -0.00115 0.00106
I15 -0.00039 -0.00011 0.00098
I16 0.00044 -0.00051 -0.00054
I17 0.00074 0.00005 -0.00061
I18 0.00007 0.00029 0.00001
I19 0.00015 -0.00009 0.00040
I20 0.00027 0.00048 -0.00024
I21 0.00055 -0.00040 -0.00022
I22 0.00215 0.00029 -0.00044
I23 -0.00035 -0.00144 0.00041
I24 0.00603 0.00972 -0.00104
I25 0.00137 0.00113 -0.00012
I26 -0.03285 0.00209 0.00119
I27 0.00316 -0.00183 0.00036
I28 0.00087 -0.00171 -0.00058
I29 0.00198 -0.00291 0.00136
I30 0.00047 0.00100 -0.00036
I31 0.00046 0.00026 0.00040
I32 0.00011 0.00001 -0.00064
W1 -0.00043 0.00253 -0.00045
W2 -0.00173 -0.00051 0.00148
W3 0.00557 0.00194 0.00540
Bi1 0.00051 -0.00018 -0.00072
Bi2 -0.00173 0.00033 0.00056
Bi3 -0.00053 0.00180 0.00074

I26 moved by -0.01500 -0.00003 -0.00004; energy -315741.971479
Sb1 0.00030 0.00042 -0.00043
I1 -0.00161 -0.00230 -0.00197
I2 -0.00034 0.00025 -0.00035
I3 -0.00035 0.00049 0.00057
I4 -0.00729 -0.00653 0.01371
I5 -0.00039 0.00002 0.00058
I6 0.00100 0.00023 0.00043
I7 -0.00006 -0.00048 0.00011
I8 0.00022 -0.00002 0.00026
I9 -0.00409 0.01139 -0.00007
I10 0.00040 -0.00034 -0.00003
I11 0.00029 0.00025 -0.00032
I12 -0.00020 -0.00088 0.00045
I13 -0.00381 0.00473 -0.00812
I14 -0.00001 0.00059 -0.00128
I15 -0.00069 -0.00020 0.00087
I16 0.00062 -0.00053 -0.00089
I17 0.00079 -0.00009 -0.00078
I18 -0.00031 0.00028 0.00018
I19 -0.00065 0.00026 0.00074
I20 0.00010 0.00008 -0.00011
I21 -0.00108 -0.00072 -0.00085
I22 -0.00272 0.00023 0.00059
I23 0.00037 0.00062 0.00010
I24 -0.00008 -0.00565 -0.00169
I25 -0.00083 -0.00101 0.00031
I26 0.03140 -0.00530 -0.00041
I27 -0.00419 0.00131 0.00031
I28 -0.00195 0.00043 -0.00161
I29 -0.00289 0.00346 -0.00067
I30 -0.00009 0.00067 -0.00054
I31 -0.00015 0.00068 0.00052
I32 -0.00018 0.00047 -0.00081
W1 -0.00087 -0.00269 -0.00237
W2 0.00317 0.00022 0.00349
W3 -0.00366 -0.00212 -0.00062
Bi1 0.00130 0.00058 -0.00165
Bi2 -0.00210 0.00005 0.00118
Bi3 0.00062 0.00114 0.00114

I26 moved by 0.00743 0.01303 0.00003; energy -315741.970998
Sb1 -0.00079 0.00022 0.00006
I1 -0.00084 -0.00125 -0.00214
I2 -0.00032 0.00099 0.00053
I3 0.00169 -0.00051 -0.00195
I4 0.00804 0.00380 -0.01246
I5 0.00016 -0.00010 0.00019
I6 -0.00011 0.00087 0.00034
I7 -0.00005 -0.00041 0.00026
I8 0.00018 0.00005 0.00011
I9 -0.00804 0.01141 -0.00062
I10 0.00073 -0.00022 -0.00092
I11 0.00033 0.00026 -0.00042
I12 -0.00045 0.00038 -0.00021
I13 -0.00194 -0.00112 -0.00220
I14 -0.00166 0.00201 -0.00401
I15 -0.00060 -0.00022 0.00146
I16 0.00059 -0.00044 -0.00062
I17 0.00062 -0.00006 -0.00068
I18 -0.00009 0.00023 -0.00011
I19 0.00020 0.00026 -0.00019
I20 -0.00010 0.00080 0.00055
I21 0.00041 -0.00014 0.00002
I22 0.00039 0.00119 0.00080
I23 -0.00040 0.00116 -0.00048
I24 0.01193 0.01654 0.00005
I25 0.00029 0.00280 0.00061
I26 -0.01315 -0.10014 0.05693
I27 0.00388 0.00009 0.00171
I28 -0.00045 0.00122 -0.00055
I29 0.00435 0.00763 -0.00231
I30 0.00001 0.00284 -0.00100
I31 0.00065 0.00089 0.00090
I32 0.00017 0.00116 -0.00093
W1 -0.00091 -0.00430 -0.00323
W2 -0.00010 -0.00292 0.00181
W3 -0.00378 0.05576 -0.03468
Bi1 0.00136 -0.00130 0.00019
Bi2 -0.00165 0.00005 0.00111
Bi3 -0.00055 0.00054 0.00210

I26 moved by -0.00743 -0.01303 -0.00003; energy -315741.971067
Sb1 0.00142 0.00057 -0.00112
I1 -0.00176 -0.00234 -0.00098
I2 0.00077 -0.00058 -0.00134
I3 -0.00056 -0.00032 0.00162
I4 -0.00880 -0.00421 0.01354
I5 -0.00101 0.00013 0.00105
I6 0.00081 -0.00055 0.00011
I7 -0.00016 -0.00068 0.00004
I8 0.00028 -0.00004 0.00038
I9 0.00647 -0.01037 -0.00066
I10 0.00031 -0.00058 0.00057
I11 0.00032 0.00028 0.00008
I12 -0.00007 -0.00159 0.00093
I13 0.00076 0.00182 0.00176
I14 0.00138 -0.00260 0.00387
I15 -0.00045 -0.00007 0.00038
I16 0.00047 -0.00059 -0.00080
I17 0.00092 0.00002 -0.00071
I18 -0.00015 0.00033 0.00029
I19 -0.00070 -0.00009 0.00133
I20 0.00046 -0.00024 -0.00089
I21 -0.00095 -0.00098 -0.00110
I22 -0.00123 -0.00067 -0.00059
I23 0.00041 -0.00200 0.00100
I24 -0.00572 -0.01216 -0.00278
I25 0.00024 -0.00277 -0.00043
I26 0.01208 0.09332 -0.05329
I27 -0.00485 -0.00066 -0.00108
I28 -0.00065 -0.00250 -0.00166
I29 -0.00516 -0.00692 0.00294
I30 0.00036 -0.00118 0.00011
I31 -0.00034 0.00006 0.00002
I32 -0.00024 -0.00071 -0.00051
W1 -0.00021 0.00423 0.00048
W2 0.00162 0.00263 0.00317
W3 0.00505 -0.05242 0.03645
Bi1 0.00044 0.00173 -0.00257
Bi2 -0.00218 0.00034 0.00062
Bi3 0.00064 0.00237 -0.00021

I26 moved by 0.00238 0.00543 0.01378; energy -315741.971420
Sb1 0.00029 0.00057 -0.00062
I1 -0.00011 -0.00006 -0.00052
I2 0.00056 -0.00012 -0.00072
I3 -0.00083 0.00047 0.00117
I4 -0.01105 -0.00621 0.01136
I5 -0.00035 -0.00001 0.00061
I6 0.00022 0.00045 -0.00010
I7 -0.00007 -0.00054 0.00017
I8 0.00023 0.00000 0.00027
I9 -0.00419 0.00511 -0.00327
I10 0.00056 -0.00046 -0.00024
I11 0.00037 0.00014 -0.00029
I12 -0.00023 -0.00079 0.00043
I13 0.00606 -0.00590 0.01021
I14 0.00138 -0.00396 0.00406
I15 -0.00045 -0.00012 0.00108
I16 0.00063 -0.00042 -0.00073
I17 0.00080 -0.00002 -0.00074
I18 -0.00023 0.00028 0.00007
I19 -0.00047 0.00026 0.00049
I20 0.00088 -0.00048 -0.00063
I21 -0.00148 -0.00155 -0.00128
I22 -0.00073 0.00013 -0.00005
I23 -0.00020 0.00071 0.00054
I24 0.00685 0.00866 -0.00160
I25 0.00100 0.00047 -0.00054
I26 -0.00366 0.01560 -0.04721
I27 -0.00027 -0.00077 -0.00006
I28 -0.00113 -0.00039 -0.00130
I29 -0.00213 -0.00105 0.00351
I30 0.00049 -0.00024 0.00010
I31 -0.00009 0.00037 0.00025
I32 0.00032 0.00011 -0.00086
W1 0.00007 -0.00048 0.00040
W2 0.00009 0.00381 0.00498
W3 0.00811 -0.01545 0.02016
Bi1 0.00108 0.00015 -0.00132
Bi2 -0.00196 0.00031 0.00073
Bi3 -0.00035 0.00142 0.00147

I26 moved by -0.00238 -0.00543 -0.01378; energy -315741.971431
Sb1 0.00035 0.00021 -0.00046
I1 -0.00239 -0.00341 -0.00258
I2 -0.00009 0.00052 -0.00008
I3 0.00187 -0.00127 -0.00141
I4 0.01041 0.00586 -0.01018
I5 -0.00052 0.00004 0.00063
I6 0.00048 -0.00013 0.00055
I7 -0.00015 -0.00055 0.00013
I8 0.00022 0.00000 0.00023
I9 0.00274 -0.00422 0.00196
I10 0.00048 -0.00035 -0.00011
I11 0.00028 0.00040 -0.00005
I12 -0.00029 -0.00040 0.00028
I13 -0.00742 0.00680 -0.01091
I14 -0.00167 0.00333 -0.00422
I15 -0.00062 -0.00018 0.00079
I16 0.00043 -0.00062 -0.00069
I17 0.00073 -0.00003 -0.00066
I18 -0.00001 0.00029 0.00011
I19 -0.00003 -0.00010 0.00065
I20 -0.00053 0.00106 0.00028
I21 0.00097 0.00045 0.00021
I22 -0.00005 0.00038 0.00020
I23 0.00022 -0.00156 -0.00002
I24 -0.00087 -0.00462 -0.00114
I25 -0.00046 -0.00033 0.00073
I26 0.00226 -0.01935 0.04787
I27 -0.00056 0.00019 0.00070
I28 0.00005 -0.00089 -0.00091
I29 0.00130 0.00159 -0.00287
I30 -0.00012 0.00193 -0.00109
I31 0.00042 0.00055 0.00066
I32 -0.00039 0.00036 -0.00059
W1 -0.00134 0.00045 -0.00311
W2 0.00141 -0.00420 0.00007
W3 -0.00641 0.01594 -0.01536
Bi1 0.00074 0.00023 -0.00104
Bi2 -0.00187 0.00008 0.00100
Bi3 0.00043 0.00151 0.00043

I27 moved by 0.01500 0.00003 0.00004; energy -315741.971043
Sb1 -0.00014 -0.00046 -0.00168
I1 -0.00129 -0.00185 -0.00131
I2 -0.00274 -0.00148 -0.00171
I3 0.00162 0.00024 0.00347
I4 0.00031 -0.00038 -0.00049
I5 -0.00038 0.00028 0.00125
I6 0.00489 -0.00287 0.01177
I7 0.00075 -0.00029 0.00100
I8 0.00031 0.00006 0.00031
I9 0.00067 -0.00014 -0.00142
I10 0.00053 -0.00052 -0.00024
I11 0.00036 0.00016 0.00026
I12 -0.00009 -0.00011 0.00074
I13 0.00200 0.00125 0.00251
I14 -0.00017 -0.00030 -0.00012
I15 -0.00035 -0.00004 0.00091
I16 0.00039 -0.00071 -0.00035
I17 0.00059 -0.00003 -0.00046
I18 -0.00024 0.00016 0.00020
I19 -0.00008 -0.00016 0.00079
I20 0.00126 0.00023 -0.00091
I21 0.00002 -0.00008 -0.00088
I22 0.02410 0.00096 0.00005
I23 0.00400 0.01419 -0.00075
I24 0.00333 0.00237 -0.00172
I25 0.00124 0.00015 -0.00105
I26 0.00306 0.00122 -0.00119
I27 -0.08779 -0.03838 -0.04373
I28 0.00094 0.00038 -0.00018
I29 0.00018 0.00167 -0.00065
I30 0.00041 0.00122 -0.00068
I31 0.00869 0.00350 0.00431
I32 0.00162 0.00111 -0.00197
W1 0.03463 0.01988 0.02644
W2 -0.00380 -0.00409 0.00509
W3 0.00236 -0.00013 0.00291
Bi1 0.00087 0.00006 -0.00144
Bi2 -0.00158 0.00087 0.00034
Bi3 -0.00047 0.00207 0.00059

I27 moved by -0.01500 -0.00003 -0.00004; energy -315741.971046
Sb1 0.00079 0.00126 0.00063
I1 -0.00128 -0.00172 -0.00194
I2 0.00317 0.00195 0.00099
I3 -0.00052 -0.00106 -0.00373
I4 -0.00112 -0.00002 0.00172
I5 -0.00047 -0.00025 -0.00001
I6 -0.00417 0.00321 -0.01145
I7 -0.00097 -0.00080 -0.00071
I8 0.00014 -0.00005 0.00019
I9 -0.00209 0.00111 0.00015
I10 0.00050 -0.00028 -0.00010
I11 0.00029 0.00039 -0.00060
I12 -0.00044 -0.00111 -0.00003
I13 -0.00318 -0.00053 -0.00292
I14 -0.00013 -0.00029 -0.00005
I15 -0.00073 -0.00027 0.00096
I16 0.00066 -0.00033 -0.00107
I17 0.00094 -0.00002 -0.00093
I18 0.00000 0.00041 -0.00002
I19 -0.00042 0.00032 0.00035
I20 -0.00091 0.00034 0.00057
I21 -0.00053 -0.00104 -0.00017
I22 -0.02567 -0.00043 0.00012
I23 -0.00392 -0.01515 0.00128
I24 0.00261 0.00164 -0.00100
I25 -0.00067 -0.00003 0.00125
I26 -0.00428 -0.00467 0.00209
I27 0.08889 0.03948 0.04663
I28 -0.00205 -0.00168 -0.00202
I29 -0.00102 -0.00097 0.00125
I30 -0.00004 0.00046 -0.00024
I31 -0.00854 -0.00252 -0.00333
I32 -0.00170 -0.00071 0.00058
W1 -0.03740 -0.02176 -0.03153
W2 0.00533 0.00388 -0.00017
W3 -0.00037 0.00051 0.00149
Bi1 0.00093 0.00035 -0.00093
Bi2 -0.00224 -0.00050 0.00140
Bi3 0.00057 0.00088 0.00130

I27 moved by 0.00743 0.01303 0.00003; energy -315741.970987
Sb1 -0.00023 -0.00057 -0.00155
I1 -0.00134 -0.00185 -0.00131
I2 -0.00253 0.00599 0.01116
I3 0.00235 0.00006 0.00446
I4 0.00018 0.00021 0.00002
I5 -0.00040 0.00018 0.00097
I6 -0.00096 -0.00159 0.00038
I7 0.00043 -0.00033 0.00136
I8 0.00033 -0.00003 0.00025
I9 0.00113 0.00116 -0.00123
I10 0.00051 -0.00048 -0.00018
I11 0.00039 0.00012 0.00044
I12 0.00018 -0.00080 0.00061
I13 0.00214 0.00140 0.00220
I14 0.00003 -0.00048 0.00007
I15 -0.00019 -0.00005 0.00098
I16 0.00025 -0.00054 -0.00035
I17 0.00054 -0.00014 -0.00054
I18 -0.00021 0.00009 0.00024
I19 -0.00009 0.00003 0.00050
I20 0.00165 0.00097 -0.00109
I21 0.00038 -0.00059 -0.00078
I22 0.01393 -0.00159 0.00035
I23 0.01245 0.02506 -0.00164
I24 0.00338 0.00214 -0.00168
I25 0.00115 0.00118 -0.00015
I26 -0.00024 0.00083 -0.00101
I27 -0.07646 -0.06607 -0.04663
I28 0.00072 0.00003 -0.00039
I29 -0.00017 0.00186 -0.00130
I30 -0.00027 0.00196 -0.00079
I31 0.00530 0.00807 0.00443
I32 -0.00240 0.00543 -0.00339
W1 0.03841 0.02189 0.02853
W2 -0.00230 -0.00488 0.00525
W3 0.00349 -0.00219 0.00224
Bi1 0.00060 0.00061 -0.00116
Bi2 -0.00153 0.00098 0.00021
Bi3 -0.00061 0.00195 0.00049

I27 moved by -0.00743 -0.01303 -0.00003; energy -315741.970987
Sb1 0.00089 0.00137 0.00048
I1 -0.00123 -0.00172 -0.00194
I2 0.00303 -0.00554 -0.01203
I3 -0.00123 -0.00089 -0.00469
I4 -0.00097 -0.00065 0.00117
I5 -0.00044 -0.00015 0.00028
I6 0.00168 0.00187 0.00012
I7 -0.00064 -0.00077 -0.00109
I8 0.00012 0.00003 0.00024
I9 -0.00244 -0.00015 -0.00007
I10 0.00052 -0.00032 -0.00016
I11 0.00026 0.00043 -0.00079
I12 -0.00071 -0.00040 0.00011
I13 -0.00332 -0.00066 -0.00263
I14 -0.00033 -0.00011 -0.00024
I15 -0.00089 -0.00027 0.00089
I16 0.00081 -0.00050 -0.00107
I17 0.00099 0.00010 -0.00086
I18 -0.00003 0.00048 -0.00007
I19 -0.00041 0.00013 0.00065
I20 -0.00129 -0.00040 0.00073
I21 -0.00091 -0.00052 -0.00028
I22 -0.01486 0.00220 -0.00022
I23 -0.01276 -0.02670 0.00225
I24 0.00257 0.00187 -0.00105
I25 -0.00065 -0.00097 0.00041
I26 -0.00115 -0.00439 0.00196
I27 0.07835 0.06698 0.04986
I28 -0.00183 -0.00130 -0.00181
I29 -0.00067 -0.00121 0.00194
I30 0.00062 -0.00027 -0.00011
I31 -0.00499 -0.00730 -0.00342
I32 0.00221 -0.00486 0.00194
W1 -0.04227 -0.02283 -0.03407
W2 0.00393 0.00447 -0.00031
W3 -0.00160 0.00275 0.00212
Bi1 0.00120 -0.00020 -0.00121
Bi2 -0.00230 -0.00061 0.00153
Bi3 0.00072 0.00100 0.00140

I27 moved by 0.00238 0.00543 0.01378; energy -315741.970946
Sb1 0.00015 -0.00052 -0.00167
I1 -0.00126 -0.00167 -0.00170
I2 -0.00278 0.01459 0.01893
I3 0.00486 0.00191 0.00893
I4 0.00031 0.00005 0.00012
I5 -0.00040 0.00018 0.00132
I6 0.01010 -0.00550 0.01483
I7 -0.00076 -0.00032 0.00178
I8 0.00039 -0.00010 0.00021
I9 0.00107 0.00047 -0.00149
I10 0.00052 -0.00041 -0.00019
I11 0.00033 0.00023 -0.00021
I12 0.00009 -0.00114 0.00129
I13 -0.00024 0.00043 0.00358
I14 0.00014 -0.00069 0.00017
I15 -0.00030 -0.00018 0.00118
I16 0.00023 -0.00067 -0.00026
I17 0.00052 0.00003 -0.00073
I18 -0.00024 0.00015 0.00012
I19 0.00003 -0.00032 0.00084
I20 0.00088 0.00050 -0.00080
I21 -0.00035 -0.00054 -0.00112
I22 0.00559 -0.00035 -0.00210
I23 0.00587 0.00994 -0.00344
I24 0.00335 0.00214 -0.00130
I25 0.00118 0.00081 0.00005
I26 -0.00068 0.00065 -0.00103
I27 -0.06805 -0.05242 -0.07782
I28 0.00030 -0.00017 -0.00067
I29 -0.00020 0.00128 -0.00052
I30 -0.00018 0.00214 -0.00095
I31 0.00258 0.00499 0.00785
I32 -0.00080 0.00369 -0.00248
W1 0.04023 0.02325 0.02906
W2 -0.00094 -0.00416 0.00533
W3 -0.00019 -0.00238 0.00385
Bi1 0.00048 0.00122 -0.00196
Bi2 -0.00132 0.00030 0.00049
Bi3 -0.00053 0.00258 0.00050

I27 moved by -0.00238 -0.00543 -0.01378; energy -315741.970925
Sb1 0.00047 0.00132 0.00061
I1 -0.00132 -0.00191 -0.00153
I2 0.00338 -0.01458 -0.02023
I3 -0.00359 -0.00263 -0.00894
I4 -0.00111 -0.00044 0.00109
I5 -0.00046 -0.00015 -0.00008
I6 -0.00962 0.00599 -0.01467
I7 0.00052 -0.00078 -0.00144
I8 0.00007 0.00010 0.00027
I9 -0.00249 0.00044 0.00018
I10 0.00052 -0.00040 -0.00015
I11 0.00032 0.00031 -0.00013
I12 -0.00062 -0.00005 -0.00059
I13 -0.00100 0.00029 -0.00412
I14 -0.00045 0.00012 -0.00035
I15 -0.00077 -0.00013 0.00069
I16 0.00082 -0.00037 -0.00116
I17 0.00102 -0.00008 -0.00065
I18 0.00000 0.00042 0.00006
I19 -0.00053 0.00049 0.00030
I20 -0.00050 0.00007 0.00044
I21 -0.00017 -0.00056 0.00005
I22 -0.00632 0.00089 0.00229
I23 -0.00585 -0.01076 0.00403
I24 0.00260 0.00186 -0.00143
I25 -0.00066 -0.00062 0.00018
I26 -0.00076 -0.00417 0.00197
I27 0.07060 0.05392 0.08077
I28 -0.00140 -0.00110 -0.00151
I29 -0.00062 -0.00061 0.00115
I30 0.00054 -0.00046 0.00003
I31 -0.00218 -0.00412 -0.00713
I32 0.00073 -0.00323 0.00104
W1 -0.04509 -0.02525 -0.03358
W2 0.00247 0.00382 -0.00036
W3 0.00200 0.00276 0.00065
Bi1 0.00133 -0.00084 -0.00040
Bi2 -0.00251 0.00009 0.00124
Bi3 0.00065 0.00035 0.00141

I28 moved by 0.01500 0.00003 0.00004; energy -315741.971138
Sb1 0.00064 0.00058 -0.00103
I1 -0.00122 -0.00176 -0.00111
I2 0.00110 -0.00014 -0.00167
I3 0.00046 -0.00013 -0.00023
I4 0.00046 -0.00065 0.00007
I5 -0.00065 0.00005 0.00081
I6 0.00082 0.00104 -0.00049
I7 -0.00015 -0.00064 0.00031
I8 0.00034 -0.00046 0.00062
I9 0.00240 -0.00312 -0.00149
I10 -0.00005 -0.00037 0.00023
I11 0.00046 0.00007 0.00001
I12 -0.00029 -0.00109 0.00070
I13 -0.00014 0.00070 0.00003
I14 -0.00058 -0.00114 -0.00099
I15 -0.00036 0.00025 0.00071
I16 0.00056 -0.00056 -0.00066
I17 0.00093 -0.00004 -0.00069
I18 0.00043 0.00050 0.00071
I19 -0.00039 0.00017 0.00085
I20 -0.00303 0.00013 -0.00103
I21 0.00737 0.00159 0.00407
I22 0.00302 -0.00034 -0.00160
I23 0.00155 0.00076 -0.00011
I24 0.00297 0.00191 -0.00140
I25 0.02746 0.00071 -0.00007
I26 0.00071 -0.00248 -0.00013
I27 0.00108 0.00034 0.00076
I28 -0.07515 -0.02495 -0.03230
I29 0.00075 0.00102 -0.00084
I30 0.00399 -0.00368 0.01019
I31 0.00355 0.00271 0.00113
I32 0.00424 0.01222 -0.00073
W1 -0.00474 0.00067 -0.00032
W2 0.02590 0.01376 0.02254
W3 -0.00432 0.00037 0.00516
Bi1 0.00072 0.00108 -0.00245
Bi2 -0.00239 0.00017 0.00060
Bi3 0.00154 0.00078 -0.00014

I28 moved by -0.01500 -0.00003 -0.00004; energy -315741.971144
Sb1 -0.00001 0.00018 -0.00003
I1 -0.00135 -0.00181 -0.00214
I2 -0.00062 0.00056 0.00088
I3 0.00065 -0.00069 -0.00008
I4 -0.00128 0.00023 0.00116
I5 -0.00021 -0.00002 0.00043
I6 -0.00012 -0.00069 0.00091
I7 -0.00006 -0.00044 0.00001
I8 0.00010 0.00048 -0.00014
I9 -0.00381 0.00397 0.00024
I10 0.00109 -0.00043 -0.00058
I11 0.00019 0.00047 -0.00035
I12 -0.00024 -0.00010 0.00002
I13 -0.00105 0.00002 -0.00048
I14 0.00031 0.00057 0.00082
I15 -0.00073 -0.00057 0.00116
I16 0.00049 -0.00048 -0.00076
I17 0.00060 0.00001 -0.00068
I18 -0.00066 0.00007 -0.00050
I19 -0.00011 0.00000 0.00030
I20 0.00336 0.00052 0.00080
I21 -0.00800 -0.00264 -0.00504
I22 -0.00380 0.00086 0.00174
I23 -0.00143 -0.00151 0.00059
I24 0.00297 0.00210 -0.00131
I25 -0.02775 -0.00050 0.00032
I26 -0.00211 -0.00112 0.00111
I27 -0.00191 -0.00090 -0.00010
I28 0.07604 0.02492 0.03215
I29 -0.00158 -0.00036 0.00146
I30 -0.00359 0.00540 -0.01119
I31 -0.00318 -0.00174 -0.00021
I32 -0.00429 -0.01185 -0.00075
W1 0.00360 -0.00076 -0.00243
W2 -0.02573 -0.01554 -0.01975
W3 0.00602 0.00012 -0.00083
Bi1 0.00110 -0.00070 0.00008
Bi2 -0.00143 0.00020 0.00111
Bi3 -0.00146 0.00217 0.00203

I28 moved by 0.00743 0.01303 0.00003; energy -315741.971132
Sb1 0.00067 0.00024 -0.00090
I1 -0.00126 -0.00196 -0.00114
I2 0.00109 0.00056 -0.00105
I3 0.00062 -0.00028 -0.00025
I4 0.00030 0.00013 -0.00027
I5 -0.00081 0.00003 0.00093
I6 0.00014 0.00182 -0.00120
I7 -0.00012 -0.00045 0.00031
I8 0.00035 -0.00011 0.00069
I9 -0.00019 0.00198 -0.00188
I10 -0.00012 -0.00026 0.00030
I11 0.00039 0.00021 -0.00007
I12 -0.00032 -0.00090 0.00056
I13 0.00017 0.00020 0.00006
I14 -0.00174 -0.00015 0.00125
I15 -0.00044 0.00027 0.00060
I16 0.00043 -0.00058 -0.00066
I17 0.00094 0.00063 -0.00005
I18 0.00017 0.00073 0.00070
I19 -0.00030 0.00013 0.00099
I20 -0.00241 0.00549 0.01178
I21 0.00582 0.00433 0.00383
I22 0.00455 0.00228 -0.00139
I23 0.00020 0.00119 -0.00075
I24 0.00327 0.00202 -0.00141
I25 0.01509 -0.00199 -0.00023
I26 -0.00096 0.00032 -0.00037
I27 0.00123 0.00018 0.00077
I28 -0.05851 -0.05373 -0.03836
I29 -0.00012 0.00105 -0.00037
I30 -0.00168 -0.00155 -0.00104
I31 0.00323 0.00268 0.00162
I32 0.01172 0.02101 -0.00024
W1 -0.00352 -0.00164 0.00067
W2 0.02453 0.01708 0.02283
W3 -0.00274 -0.00227 0.00561
Bi1 0.00065 0.00030 -0.00240
Bi2 -0.00182 -0.00030 0.00041
Bi3 0.00153 0.00131 0.00012

I28 moved by -0.00743 -0.01303 -0.00003; energy -315741.971148
Sb1 -0.00004 0.00052 -0.00017
I1 -0.00131 -0.00160 -0.00211
I2 -0.00060 -0.00015 0.00023
I3 0.00049 -0.00055 -0.00006
I4 -0.00110 -0.00053 0.00148
I5 -0.00004 0.00000 0.00030
I6 0.00056 -0.00151 0.00164
I7 -0.00008 -0.00064 0.00000
I8 0.00010 0.00012 -0.00019
I9 -0.00128 -0.00100 0.00066
I10 0.00116 -0.00054 -0.00065
I11 0.00026 0.00033 -0.00027
I12 -0.00020 -0.00030 0.00016
I13 -0.00136 0.00053 -0.00051
I14 0.00145 -0.00045 -0.00146
I15 -0.00064 -0.00058 0.00128
I16 0.00062 -0.00045 -0.00077
I17 0.00059 -0.00068 -0.00134
I18 -0.00041 -0.00016 -0.00051
I19 -0.00020 0.00004 0.00015
I20 0.00282 -0.00489 -0.01222
I21 -0.00636 -0.00556 -0.00481
I22 -0.00517 -0.00165 0.00151
I23 -0.00017 -0.00201 0.00127
I24 0.00267 0.00199 -0.00130
I25 -0.01470 0.00228 0.00043
I26 -0.00049 -0.00379 0.00133
I27 -0.00204 -0.00075 -0.00011
I28 0.05941 0.05348 0.03830
I29 -0.00072 -0.00040 0.00102
I30 0.00210 0.00317 0.00024
I31 -0.00288 -0.00172 -0.00067
I32 -0.01212 -0.02117 -0.00123
W1 0.00230 0.00166 -0.00344
W2 -0.02490 -0.01796 -0.02002
W3 0.00456 0.00255 -0.00129
Bi1 0.00117 0.00008 0.00005
Bi2 -0.00201 0.00069 0.00130
Bi3 -0.00144 0.00162 0.00176

I28 moved by 0.00238 0.00543 0.01378; energy -315741.971014
Sb1 0.00094 0.00011 -0.00081
I1 -0.00097 -0.00166 -0.00175
I2 0.00176 0.00044 -0.00134
I3 0.00050 -0.00023 -0.00026
I4 0.00072 -0.00046 -0.00026
I5 -0.00072 0.00011 0.00062
I6 0.00072 0.00197 -0.00102
I7 -0.00009 -0.00064 0.00030
I8 0.00067 0.00031 0.00045
I9 0.00102 0.00059 -0.00210
I10 -0.00062 -0.00022 0.00055
I11 0.00045 0.00010 -0.00014
I12 -0.00035 -0.00055 0.00013
I13 -0.00026 -0.00016 -0.00035
I14 -0.00449 0.00208 0.00500
I15 -0.00050 0.00030 0.00135
I16 0.00033 -0.00052 -0.00051
I17 0.00114 0.00150 0.00074
I18 0.00043 0.00076 0.00114
I19 -0.00022 0.00017 0.00108
I20 -0.00274 0.01548 0.02243
I21 0.00515 0.00248 0.00751
I22 0.00328 0.00057 -0.00164
I23 0.00045 0.00121 -0.00082
I24 0.00332 0.00204 -0.00103
I25 0.00739 -0.00047 -0.00300
I26 -0.00040 -0.00055 -0.00024
I27 0.00103 0.00015 0.00065
I28 -0.04932 -0.04452 -0.07265
I29 -0.00027 0.00104 -0.00021
I30 0.00865 -0.00690 0.01351
I31 0.00164 0.00180 0.00410
I32 0.00597 0.01128 -0.00340
W1 -0.00679 -0.00333 0.00148
W2 0.02481 0.01625 0.02699
W3 -0.00367 -0.00092 0.00600
Bi1 0.00010 -0.00070 -0.00248
Bi2 -0.00130 -0.00011 0.00001
Bi3 0.00225 0.00118 -0.00004

I28 moved by -0.00238 -0.00543 -0.01378; energy -315741.971036
Sb1 -0.00030 0.00067 -0.00026
I1 -0.00161 -0.00192 -0.00146
I2 -0.00132 -0.00002 0.00052
I3 0.00061 -0.00058 -0.00007
I4 -0.00153 0.00006 0.00148
I5 -0.00014 -0.00008 0.00062
I6 -0.00001 -0.00166 0.00145
I7 -0.00012 -0.00046 -0.00001
I8 -0.00023 -0.00032 0.00004
I9 -0.00252 0.00041 0.00087
I10 0.00163 -0.00059 -0.00087
I11 0.00020 0.00043 -0.00019
I12 -0.00017 -0.00065 0.00059
I13 -0.00093 0.00091 -0.00011
I14 0.00406 -0.00258 -0.00503
I15 -0.00058 -0.00060 0.00050
I16 0.00073 -0.00052 -0.00093
I17 0.00038 -0.00158 -0.00217
I18 -0.00064 -0.00019 -0.00092
I19 -0.00028 -0.00001 0.00007
I20 0.00323 -0.01543 -0.02347
I21 -0.00560 -0.00362 -0.00870
I22 -0.00404 -0.00007 0.00174
I23 -0.00046 -0.00204 0.00131
I24 0.00262 0.00196 -0.00171
I25 -0.00681 0.00066 0.00325
I26 -0.00101 -0.00298 0.00121
I27 -0.00187 -0.00072 -0.00001
I28 0.05142 0.04501 0.07307
I29 -0.00056 -0.00037 0.00085
I30 -0.00845 0.00878 -0.01462
I31 -0.00140 -0.00091 -0.00326
I32 -0.00610 -0.01088 0.00202
W1 0.00562 0.00334 -0.00402
W2 -0.02637 -0.01806 -0.02391
W3 0.00549 0.00122 -0.00167
Bi1 0.00174 0.00112 0.00013
Bi2 -0.00255 0.00049 0.00172
Bi3 -0.00210 0.00175 0.00194

I29 moved by 0.01500 0.00003 0.00004; energy -315741.971449
Sb1 -0.00010 0.00012 0.00001
I1 0.00009 -0.00163 -0.00334
I2 0.00108 0.00155 -0.00133
I3 0.00051 0.00043 -0.00133
I4 0.00231 -0.01432 0.00029
I5 -0.00018 -0.00004 0.00046
I6 0.00028 0.00050 0.00017
I7 -0.00008 -0.00059 0.00016
I8 0.00018 0.00014 0.00011
I9 0.00739 0.00595 -0.01416
I10 0.00057 -0.00035 0.00001
I11 0.00036 0.00017 -0.00003
I12 -0.00042 -0.00026 0.00011
I13 0.00488 0.00912 0.00125
I14 -0.00029 0.00007 -0.00059
I15 -0.00137 -0.00082 0.00221
I16 0.00049 -0.00055 -0.00069
I17 0.00068 -0.00005 -0.00074
I18 -0.00032 0.00022 -0.00003
I19 -0.00055 0.00040 0.00062
I20 0.00232 0.00080 0.00063
I21 0.00647 -0.00042 -0.00130
I22 -0.00052 0.00129 -0.00032
I23 -0.00054 0.00076 -0.00106
I24 0.00180 0.00037 0.00276
I25 0.00027 0.00025 0.00101
I26 0.00169 0.00238 -0.00343
I27 0.00018 -0.00033 0.00046
I28 0.00063 -0.00095 -0.00101
I29 -0.03427 -0.01575 0.01775
I30 -0.00033 0.00065 -0.00024
I31 0.00204 -0.00037 0.00120
I32 -0.00056 0.00038 -0.00082
W1 -0.00360 -0.00308 -0.00031
W2 -0.00149 -0.00085 0.00027
W3 0.01016 0.01298 -0.00061
Bi1 0.00126 -0.00024 -0.00102
Bi2 -0.00146 0.00094 0.00097
Bi3 0.00041 0.00114 0.00192

I29 moved by -0.01500 -0.00003 -0.00004; energy -315741.971462
Sb1 0.00073 0.00065 -0.00108
I1 -0.00267 -0.00194 0.00009
I2 -0.00064 -0.00118 0.00051
I3 0.00060 -0.00126 0.00101
I4 -0.00319 0.01390 0.00092
I5 -0.00068 0.00007 0.00078
I6 0.00044 -0.00016 0.00027
I7 -0.00013 -0.00051 0.00014
I8 0.00027 -0.00013 0.00038
I9 -0.00892 -0.00510 0.01314
I10 0.00046 -0.00047 -0.00037
I11 0.00029 0.00037 -0.00030
I12 -0.00010 -0.00094 0.00060
I13 -0.00612 -0.00856 -0.00174
I14 -0.00002 -0.00065 0.00041
I15 0.00028 0.00050 -0.00034
I16 0.00056 -0.00049 -0.00073
I17 0.00085 0.00001 -0.00065
I18 0.00007 0.00034 0.00021
I19 0.00004 -0.00024 0.00053
I20 -0.00196 -0.00027 -0.00103
I21 -0.00668 -0.00066 0.00017
I22 -0.00031 -0.00074 0.00048
I23 0.00058 -0.00157 0.00151
I24 0.00411 0.00366 -0.00552
I25 0.00029 -0.00007 -0.00078
I26 -0.00317 -0.00583 0.00437
I27 -0.00102 -0.00022 0.00017
I28 -0.00170 -0.00031 -0.00119
I29 0.03324 0.01669 -0.01705
I30 0.00070 0.00103 -0.00068
I31 -0.00173 0.00140 -0.00030
I32 0.00049 0.00012 -0.00065
W1 0.00233 0.00288 -0.00240
W2 0.00287 0.00051 0.00473
W3 -0.00803 -0.01274 0.00498
Bi1 0.00056 0.00063 -0.00135
Bi2 -0.00236 -0.00053 0.00076
Bi3 -0.00033 0.00180 -0.00003

I29 moved by 0.00743 0.01303 0.00003; energy -315741.970834
Sb1 0.00042 -0.00088 0.00029
I1 -0.00069 -0.00184 -0.00286
I2 0.00021 0.00487 -0.00057
I3 0.00039 0.00046 -0.00110
I4 -0.01382 0.01704 0.00228
I5 -0.00035 -0.00001 0.00051
I6 0.00025 0.00207 -0.00029
I7 -0.00010 -0.00066 0.00025
I8 0.00011 0.00055 -0.00017
I9 0.00756 0.00252 -0.01358
I10 0.00025 -0.00099 -0.00206
I11 0.00043 0.00005 0.00021
I12 -0.00036 -0.00014 -0.00016
I13 0.00904 0.01273 0.00254
I14 -0.00004 0.00017 -0.00113
I15 -0.00111 -0.00080 0.00196
I16 0.00045 -0.00071 -0.00095
I17 0.00068 -0.00005 -0.00071
I18 -0.00064 -0.00013 -0.00050
I19 -0.00054 0.00038 0.00053
I20 0.00177 0.00097 0.00064
I21 0.00456 0.00077 0.00056
I22 -0.00304 0.00195 0.00093
I23 -0.00116 0.00945 0.00131
I24 -0.00044 0.00242 -0.00495
I25 0.00026 0.00075 0.00150
I26 -0.00226 0.00904 -0.00568
I27 0.00103 0.00056 0.00074
I28 0.00063 -0.00042 -0.00065
I29 -0.03040 -0.11620 0.04042
I30 0.00025 0.00212 -0.00078
I31 0.00157 0.00207 0.00149
I32 -0.00035 0.00161 -0.00102
W1 -0.00048 -0.00706 0.00072
W2 -0.00306 -0.00578 -0.00075
W3 0.02917 0.05968 -0.02214
Bi1 0.00144 -0.00065 -0.00084
Bi2 -0.00082 0.00246 0.00155
Bi3 -0.00080 0.00165 0.00242

I29 moved by -0.00743 -0.01303 -0.00003; energy -315741.970805
Sb1 0.00020 0.00170 -0.00137
I1 -0.00193 -0.00175 -0.00034
I2 0.00025 -0.00432 -0.00023
I3 0.00072 -0.00130 0.00080
I4 0.01327 -0.01761 -0.00110
I5 -0.00050 0.00004 0.00073
I6 0.00045 -0.00173 0.00072
I7 -0.00011 -0.00043 0.00006
I8 0.00035 -0.00056 0.00067
I9 -0.00913 -0.00158 0.01253
I10 0.00080 0.00017 0.00179
I11 0.00022 0.00049 -0.00055
I12 -0.00017 -0.00105 0.00086
I13 -0.01056 -0.01237 -0.00308
I14 -0.00027 -0.00075 0.00096
I15 0.00005 0.00050 -0.00012
I16 0.00061 -0.00032 -0.00047
I17 0.00085 0.00000 -0.00069
I18 0.00040 0.00071 0.00068
I19 0.00004 -0.00022 0.00061
I20 -0.00130 -0.00044 -0.00103
I21 -0.00505 -0.00189 -0.00163
I22 0.00225 -0.00142 -0.00076
I23 0.00116 -0.01028 -0.00085
I24 0.00643 0.00165 0.00214
I25 0.00032 -0.00057 -0.00127
I26 0.00087 -0.01274 0.00669
I27 -0.00185 -0.00115 -0.00010
I28 -0.00172 -0.00086 -0.00156
I29 0.03085 0.12210 -0.04288
I30 0.00012 -0.00045 -0.00014
I31 -0.00123 -0.00111 -0.00057
I32 0.00028 -0.00112 -0.00046
W1 -0.00080 0.00714 -0.00336
W2 0.00443 0.00550 0.00582
W3 -0.02857 -0.06421 0.02946
Bi1 0.00038 0.00105 -0.00152
Bi2 -0.00302 -0.00208 0.00017
Bi3 0.00091 0.00127 -0.00056

I29 moved by 0.00238 0.00543 0.01378; energy -315741.971433
Sb1 0.00124 0.00001 -0.00033
I1 0.00066 -0.00196 -0.00301
I2 0.00043 0.00044 -0.00084
I3 0.00035 -0.00086 0.00067
I4 -0.00616 0.00868 -0.00178
I5 -0.00078 0.00011 0.00087
I6 0.00007 -0.00021 0.00065
I7 -0.00020 -0.00065 0.00018
I8 0.00014 0.00021 0.00020
I9 -0.00914 -0.00428 0.00743
I10 0.00221 -0.00031 0.00411
I11 0.00027 0.00016 -0.00028
I12 -0.00020 -0.00067 0.00032
I13 0.00441 0.00667 -0.00110
I14 0.00026 -0.00057 -0.00020
I15 -0.00160 -0.00089 0.00222
I16 0.00020 -0.00091 -0.00100
I17 0.00078 0.00003 -0.00064
I18 -0.00001 0.00009 -0.00027
I19 0.00005 -0.00031 0.00056
I20 0.00049 0.00029 -0.00008
I21 -0.00116 -0.00069 -0.00058
I22 -0.00153 0.00023 0.00022
I23 -0.00210 0.00723 0.00826
I24 0.00479 -0.00208 0.00763
I25 0.00034 0.00008 0.00039
I26 -0.00054 -0.00070 0.00236
I27 -0.00071 -0.00115 0.00028
I28 -0.00116 -0.00066 -0.00120
I29 0.00457 -0.01388 -0.03577
I30 0.00032 0.00070 -0.00050
I31 0.00039 -0.00091 0.00056
I32 0.00013 0.00050 -0.00052
W1 0.00071 0.00301 -0.00114
W2 0.00109 -0.00027 0.00220
W3 0.00272 -0.00068 0.00812
Bi1 0.00041 0.00036 -0.00126
Bi2 -0.00139 0.00072 0.00156
Bi3 -0.00035 0.00311 0.00172

I29 moved by -0.00238 -0.00543 -0.01378; energy -315741.971424
Sb1 -0.00063 0.00077 -0.00075
I1 -0.00321 -0.00162 -0.00023
I2 0.00003 -0.00007 0.00003
I3 0.00076 0.00004 -0.00099
I4 0.00539 -0.00904 0.00307
I5 -0.00007 -0.00008 0.00037
I6 0.00064 0.00052 -0.00020
I7 -0.00001 -0.00044 0.00012
I8 0.00031 -0.00021 0.00029
I9 0.00758 0.00515 -0.00869
I10 -0.00126 -0.00049 -0.00468
I11 0.00038 0.00038 -0.00007
I12 -0.00033 -0.00052 0.00038
I13 -0.00572 -0.00606 0.00068
I14 -0.00058 0.00000 0.00001
I15 0.00051 0.00056 -0.00033
I16 0.00085 -0.00013 -0.00043
I17 0.00075 -0.00007 -0.00075
I18 -0.00022 0.00048 0.00045
I19 -0.00055 0.00048 0.00059
I20 -0.00013 0.00027 -0.00026
I21 0.00062 -0.00041 -0.00046
I22 0.00072 0.00031 -0.00006
I23 0.00204 -0.00770 -0.00741
I24 0.00120 0.00601 -0.01023
I25 0.00021 0.00011 -0.00017
I26 -0.00086 -0.00275 -0.00152
I27 -0.00012 0.00057 0.00036
I28 0.00008 -0.00061 -0.00098
I29 -0.00517 0.01387 0.03627
I30 0.00006 0.00099 -0.00041
I31 -0.00006 0.00184 0.00037
I32 -0.00021 -0.00002 -0.00093
W1 -0.00200 -0.00310 -0.00156
W2 0.00040 -0.00007 0.00275
W3 -0.00088 0.00154 -0.00386
Bi1 0.00140 0.00002 -0.00110
Bi2 -0.00245 -0.00034 0.00016
Bi3 0.00048 -0.00017 0.00017

I30 moved by 0.01500 0.00003 0.00004; energy -315741.971474
Sb1 0.00082 0.00031 -0.00148
I1 -0.00110 -0.00172 -0.00152
I2 0.00369 0.00104 -0.00086
I3 0.00070 -0.00050 -0.00017
I4 0.00084 0.00212 0.00078
I5 0.00063 -0.00061 -0.00073
I6 0.00007 0.00074 -0.00010
I7 -0.00007 -0.00051 0.00019
I8 0.00025 -0.00014 0.00054
I9 -0.00040 0.00067 -0.00105
I10 0.00047 -0.00035 -0.00012
I11 0.00045 0.00012 0.00031
I12 -0.00028 -0.00062 0.00040
I13 0.00049 0.00033 0.00042
I14 -0.00021 -0.00032 -0.00021
I15 -0.00055 -0.00007 0.00077
I16 0.00067 -0.00052 -0.00077
I17 0.00085 0.00004 -0.00061
I18 -0.00012 0.00041 0.00024
I19 -0.00031 0.00007 0.00070
I20 0.00501 -0.01095 -0.00079
I21 0.00258 0.01075 0.00087
I22 0.00042 0.00067 0.00028
I23 -0.00083 -0.00038 0.00031
I24 0.00343 0.00211 -0.00102
I25 0.00426 0.00448 -0.01122
I26 -0.00042 -0.00213 0.00089
I27 -0.00019 -0.00093 0.00015
I28 0.00325 -0.00503 0.00935
I29 -0.00094 0.00071 0.00040
I30 -0.03146 0.00229 0.00091
I31 0.00183 -0.00034 0.00091
I32 0.00379 -0.00003 -0.00006
W1 -0.00037 -0.00098 -0.00140
W2 0.00487 -0.00184 0.00278
W3 -0.00111 -0.00035 0.00062
Bi1 0.00111 0.00008 -0.00143
Bi2 -0.00217 -0.00017 0.00101
Bi3 0.00003 0.00154 0.00073

I30 moved by -0.01500 -0.00003 -0.00004; energy -315741.971468
Sb1 -0.00021 0.00047 0.00041
I1 -0.00148 -0.00185 -0.00171
I2 -0.00345 -0.00064 0.00006
I3 0.00041 -0.00033 -0.00015
I4 -0.00164 -0.00247 0.00044
I5 -0.00145 0.00062 0.00190
I6 0.00064 -0.00042 0.00054
I7 -0.00015 -0.00058 0.00011
I8 0.00021 0.00014 -0.00005
I9 -0.00104 0.00028 -0.00022
I10 0.00056 -0.00045 -0.00022
I11 0.00021 0.00042 -0.00065
I12 -0.00024 -0.00058 0.00032
I13 -0.00167 0.00043 -0.00087
I14 -0.00010 -0.00026 0.00004
I15 -0.00053 -0.00024 0.00109
I16 0.00038 -0.00052 -0.00066
I17 0.00069 -0.00009 -0.00078
I18 -0.00012 0.00016 -0.00006
I19 -0.00020 0.00009 0.00045
I20 -0.00459 0.01133 0.00042
I21 -0.00306 -0.01192 -0.00196
I22 -0.00123 -0.00014 -0.00011
I23 0.00086 -0.00044 0.00019
I24 0.00252 0.00190 -0.00170
I25 -0.00372 -0.00435 0.01155
I26 -0.00098 -0.00142 0.00005
I27 -0.00064 0.00035 0.00050
I28 -0.00434 0.00372 -0.01144
I29 0.00010 -0.00004 0.00023
I30 0.03193 -0.00080 -0.00169
I31 -0.00136 0.00125 -0.00001
I32 -0.00382 0.00062 -0.00148
W1 -0.00091 0.00092 -0.00126
W2 -0.00351 0.00186 0.00204
W3 0.00285 0.00068 0.00378
Bi1 0.00070 0.00033 -0.00095
Bi2 -0.00166 0.00056 0.00071
Bi3 0.00007 0.00140 0.00116

I30 moved by 0.00743 0.01303 0.00003; energy -315741.971124
Sb1 -0.00212 0.00037 0.00044
I1 -0.00113 -0.00188 -0.00127
I2 -0.00006 0.00194 0.00099
I3 0.00148 -0.00090 -0.00074
I4 -0.00080 0.00393 0.00219
I5 0.00195 -0.00054 -0.00063
I6 0.00009 0.00182 -0.00104
I7 -0.00015 -0.00026 -0.00022
I8 0.00031 0.00044 0.00022
I9 -0.00081 0.00086 -0.00017
I10 0.00064 -0.00047 -0.00017
I11 -0.00015 0.00146 -0.00065
I12 -0.00011 -0.00034 0.00053
I13 0.00062 -0.00004 0.00021
I14 0.00000 -0.00033 -0.00027
I15 -0.00064 -0.00009 0.00051
I16 0.00069 -0.00069 -0.00099
I17 0.00077 0.00000 -0.00079
I18 -0.00039 0.00023 0.00004
I19 -0.00041 -0.00003 0.00077
I20 -0.00881 0.00909 -0.00012
I21 0.01245 0.02237 0.00220
I22 -0.00086 0.00121 0.00100
I23 -0.00046 0.00042 0.00034
I24 0.00305 0.00233 -0.00096
I25 0.00620 0.00277 -0.01331
I26 -0.00042 -0.00002 -0.00113
I27 0.00001 0.00032 0.00104
I28 -0.00260 -0.00291 -0.00266
I29 -0.00084 0.00192 -0.00030
I30 -0.01417 -0.08216 0.03416
I31 0.00132 0.00109 0.00148
I32 0.00282 0.00901 -0.00458
W1 0.00070 -0.00579 -0.00394
W2 0.00100 0.03438 -0.01597
W3 0.00147 -0.00058 0.00294
Bi1 0.00116 -0.00033 -0.00127
Bi2 -0.00165 -0.00078 0.00144
Bi3 -0.00016 0.00218 0.00069

I30 moved by -0.00743 -0.01303 -0.00003; energy -315741.971088
Sb1 0.00276 0.00038 -0.00152
I1 -0.00144 -0.00169 -0.00196
I2 0.00060 -0.00155 -0.00185
I3 -0.00038 0.00008 0.00043
I4 -0.00004 -0.00417 -0.00089
I5 -0.00283 0.00059 0.00189
I6 0.00062 -0.00153 0.00149
I7 -0.00006 -0.00083 0.00052
I8 0.00013 -0.00044 0.00025
I9 -0.00065 0.00008 -0.00108
I10 0.00040 -0.00033 -0.00017
I11 0.00080 -0.00090 0.00030
I12 -0.00041 -0.00086 0.00018
I13 -0.00179 0.00077 -0.00066
I14 -0.00030 -0.00025 0.00010
I15 -0.00043 -0.00021 0.00135
I16 0.00037 -0.00034 -0.00044
I17 0.00076 -0.00005 -0.00060
I18 0.00015 0.00034 0.00014
I19 -0.00009 0.00019 0.00037
I20 0.00928 -0.00853 -0.00022
I21 -0.01339 -0.02416 -0.00339
I22 0.00006 -0.00068 -0.00082
I23 0.00049 -0.00125 0.00017
I24 0.00289 0.00168 -0.00177
I25 -0.00567 -0.00256 0.01366
I26 -0.00099 -0.00353 0.00207
I27 -0.00086 -0.00090 -0.00040
I28 0.00146 0.00165 0.00039
I29 0.00001 -0.00122 0.00092
I30 0.01432 0.08680 -0.03719
I31 -0.00091 -0.00015 -0.00056
I32 -0.00303 -0.00862 0.00303
W1 -0.00208 0.00575 0.00126
W2 0.00114 -0.03717 0.02321
W3 0.00039 0.00097 0.00142
Bi1 0.00065 0.00073 -0.00109
Bi2 -0.00218 0.00115 0.00029
Bi3 0.00025 0.00075 0.00119

I30 moved by 0.00238 0.00543 0.01378; energy -315741.971466
Sb1 -0.00030 0.00112 -0.00012
I1 -0.00129 -0.00184 -0.00210
I2 0.00034 0.00023 -0.00050
I3 0.00025 -0.00024 -0.00004
I4 0.00081 0.00118 0.00042
I5 -0.00209 0.00074 0.00225
I6 0.00031 0.00098 0.00002
I7 -0.00011 -0.00070 0.00019
I8 0.00053 -0.00013 0.00102
I9 0.00007 0.00007 -0.00116
I10 0.00064 -0.00048 -0.00005
I11 0.00084 -0.00045 0.00089
I12 -0.00018 -0.00063 0.00040
I13 -0.00115 0.00013 -0.00064
I14 -0.00018 -0.00039 -0.00034
I15 -0.00058 -0.00017 0.00083
I16 0.00053 -0.00043 -0.00071
I17 0.00080 -0.00006 -0.00079
I18 -0.00004 0.00043 0.00021
I19 -0.00037 0.00017 0.00054
I20 -0.00386 0.00412 -0.00239
I21 0.00592 0.00974 -0.00226
I22 0.00007 0.00013 -0.00006
I23 0.00002 0.00011 -0.00008
I24 0.00261 0.00180 -0.00138
I25 -0.00752 -0.00586 0.00985
I26 -0.00052 -0.00163 0.00066
I27 -0.00045 -0.00024 0.00028
I28 0.00832 -0.00774 0.01272
I29 -0.00036 0.00052 0.00016
I30 -0.00306 0.00268 -0.03566
I31 0.00016 0.00019 0.00056
I32 0.00070 0.00096 0.00346
W1 -0.00046 -0.00110 -0.00034
W2 0.00133 -0.00725 0.00918
W3 -0.00056 0.00288 0.00496
Bi1 0.00085 -0.00010 -0.00157
Bi2 -0.00201 0.00016 0.00068
Bi3 0.00000 0.00111 0.00089

I30 moved by -0.00238 -0.00543 -0.01378; energy -315741.971469
Sb1 0.00093 -0.00032 -0.00097
I1 -0.00129 -0.00174 -0.00114
I2 0.00012 0.00021 -0.00029
I3 0.00087 -0.00059 -0.00029
I4 -0.00161 -0.00155 0.00080
I5 0.00132 -0.00074 -0.00108
I6 0.00038 -0.00065 0.00040
I7 -0.00010 -0.00039 0.00011
I8 -0.00007 0.00014 -0.00053
I9 -0.00151 0.00086 -0.00010
I10 0.00040 -0.00032 -0.00029
I11 -0.00020 0.00101 -0.00125
I12 -0.00035 -0.00057 0.00032
I13 -0.00005 0.00059 0.00018
I14 -0.00012 -0.00019 0.00016
I15 -0.00050 -0.00015 0.00102
I16 0.00052 -0.00060 -0.00072
I17 0.00073 0.00001 -0.00060
I18 -0.00020 0.00014 -0.00003
I19 -0.00013 0.00000 0.00060
I20 0.00421 -0.00350 0.00207
I21 -0.00647 -0.01090 0.00125
I22 -0.00088 0.00040 0.00023
I23 0.00000 -0.00093 0.00060
I24 0.00333 0.00221 -0.00135
I25 0.00794 0.00596 -0.00958
I26 -0.00089 -0.00186 0.00038
I27 -0.00039 -0.00032 0.00038
I28 -0.00922 0.00633 -0.01471
I29 -0.00047 0.00015 0.00048
I30 0.00335 -0.00100 0.03478
I31 0.00017 0.00074 0.00035
I32 -0.00077 -0.00032 -0.00494
W1 -0.00078 0.00096 -0.00241
W2 0.00016 0.00690 -0.00449
W3 0.00233 -0.00250 -0.00057
Bi1 0.00096 0.00049 -0.00080
Bi2 -0.00182 0.00022 0.00104
Bi3 0.00011 0.00183 0.00099

I31 moved by 0.01500 0.00003 0.00004; energy -315741.971123
Sb1 0.00009 -0.00045 -0.00203
I1 -0.00119 -0.00176 -0.00159
I2 0.02861 0.00154 -0.00138
I3 0.00043 -0.00033 0.00003
I4 0.00041 0.00021 -0.00065
I5 0.00086 0.00062 0.00368
I6 0.00325 0.01260 -0.00091
I7 0.00020 0.00000 0.00048
I8 0.00024 -0.00017 0.00030
I9 -0.00034 0.00025 -0.00133
I10 0.00054 -0.00030 -0.00001
I11 0.00022 0.00033 -0.00014
I12 0.00130 -0.00063 0.00047
I13 0.00050 0.00091 0.00075
I14 -0.00015 -0.00050 0.00029
I15 -0.00051 0.00002 0.00099
I16 0.00078 -0.00024 -0.00017
I17 0.00058 -0.00025 -0.00069
I18 -0.00028 0.00029 0.00032
I19 -0.00024 0.00011 0.00049
I20 0.00481 0.00109 -0.00172
I21 0.00131 -0.00011 -0.00029
I22 -0.00263 -0.00043 -0.00055
I23 0.00395 -0.00335 0.01101
I24 0.00309 0.00237 -0.00144
I25 0.00148 0.00001 -0.00136
I26 -0.00040 -0.00137 0.00000
I27 0.00825 0.00068 0.00099
I28 0.00280 0.00096 -0.00065
I29 0.00148 0.00089 0.00001
I30 0.00172 0.00119 -0.00087
I31 -0.07838 -0.03853 -0.04094
I32 0.00055 0.00145 -0.00161
W1 0.02495 0.02240 0.03143
W2 -0.00460 0.00027 0.00414
W3 -0.00249 -0.00251 0.00386
Bi1 0.00060 0.00182 -0.00210
Bi2 -0.00180 -0.00020 0.00058
Bi3 -0.00002 0.00112 0.00058

I31 moved by -0.01500 -0.00003 -0.00004; energy -315741.971126
Sb1 0.00051 0.00123 0.00094
I1 -0.00139 -0.00182 -0.00165
I2 -0.02733 -0.00112 0.00052
I3 0.00067 -0.00048 -0.00038
I4 -0.00124 -0.00055 0.00189
I5 -0.00172 -0.00059 -0.00250
I6 -0.00262 -0.01223 0.00135
I7 -0.00041 -0.00109 -0.00018
I8 0.00022 0.00017 0.00019
I9 -0.00110 0.00068 0.00005
I10 0.00049 -0.00051 -0.00033
I11 0.00042 0.00022 -0.00021
I12 -0.00181 -0.00057 0.00025
I13 -0.00169 -0.00017 -0.00121
I14 -0.00015 -0.00009 -0.00046
I15 -0.00057 -0.00034 0.00087
I16 0.00027 -0.00080 -0.00125
I17 0.00095 0.00020 -0.00070
I18 0.00004 0.00028 -0.00013
I19 -0.00027 0.00005 0.00065
I20 -0.00445 -0.00053 0.00139
I21 -0.00185 -0.00101 -0.00080
I22 0.00185 0.00094 0.00066
I23 -0.00396 0.00251 -0.01040
I24 0.00286 0.00164 -0.00128
I25 -0.00093 0.00017 0.00155
I26 -0.00101 -0.00217 0.00097
I27 -0.00899 -0.00138 -0.00046
I28 -0.00393 -0.00225 -0.00156
I29 -0.00229 -0.00020 0.00060
I30 -0.00148 0.00042 0.00000
I31 0.07715 0.03798 0.03979
I32 -0.00060 -0.00100 0.00020
W1 -0.02513 -0.02081 -0.03195
W2 0.00598 -0.00058 0.00088
W3 0.00421 0.00280 0.00055
Bi1 0.00120 -0.00139 -0.00030
Bi2 -0.00203 0.00057 0.00114
Bi3 0.00013 0.00180 0.00131

I31 moved by 0.00743 0.01303 0.00003; energy -315741.971020
Sb1 -0.00026 -0.00127 -0.00226
I1 -0.00120 -0.00177 -0.00163
I2 0.01614 -0.00167 -0.00082
I3 0.00067 -0.00058 0.00029
I4 0.00097 0.00041 0.00032
I5 0.00029 0.00042 0.00298
I6 0.01207 0.02539 -0.00236
I7 0.00078 0.00004 0.00162
I8 0.00020 -0.00009 0.00018
I9 -0.00030 0.00050 -0.00137
I10 0.00063 -0.00036 -0.00004
I11 0.00034 0.00014 0.00004
I12 0.00151 -0.00100 0.00083
I13 0.00069 0.00120 0.00089
I14 -0.00009 -0.00056 0.00037
I15 -0.00052 -0.00006 0.00096
I16 0.00058 -0.00049 -0.00076
I17 0.00060 -0.00042 -0.00068
I18 -0.00028 0.00015 0.00033
I19 -0.00022 -0.00004 0.00056
I20 0.00751 0.00497 -0.00154
I21 0.00180 -0.00032 -0.00016
I22 -0.00236 0.00691 0.01159
I23 -0.00082 -0.00248 0.00109
I24 0.00323 0.00213 -0.00132
I25 0.00186 0.00084 -0.00060
I26 -0.00074 -0.00105 -0.00002
I27 0.00646 0.00650 0.00205
I28 0.00303 0.00125 -0.00037
I29 -0.00024 0.00261 -0.00179
I30 0.00029 0.00205 -0.00121
I31 -0.07260 -0.06529 -0.04540
I32 -0.00024 0.00248 -0.00276
W1 0.02894 0.02197 0.03315
W2 -0.00460 -0.00323 0.00465
W3 -0.00230 -0.00362 0.00385
Bi1 0.00050 0.00203 -0.00195
Bi2 -0.00230 0.00056 0.00068
Bi3 0.00000 0.00172 0.00062

I31 moved by -0.00743 -0.01303 -0.00003; energy -315741.971017
Sb1 0.00084 0.00204 0.00117
I1 -0.00138 -0.00181 -0.00161
I2 -0.01557 0.00198 0.00004
I3 0.00044 -0.00025 -0.00064
I4 -0.00175 -0.00082 0.00087
I5 -0.00113 -0.00039 -0.00180
I6 -0.01112 -0.02437 0.00270
I7 -0.00098 -0.00113 -0.00130
I8 0.00026 0.00010 0.00032
I9 -0.00115 0.00043 0.00012
I10 0.00041 -0.00045 -0.00030
I11 0.00031 0.00040 -0.00038
I12 -0.00201 -0.00024 -0.00009
I13 -0.00188 -0.00049 -0.00137
I14 -0.00020 -0.00003 -0.00053
I15 -0.00056 -0.00026 0.00091
I16 0.00047 -0.00055 -0.00068
I17 0.00093 0.00038 -0.00070
I18 0.00004 0.00041 -0.00014
I19 -0.00027 0.00020 0.00058
I20 -0.00740 -0.00458 0.00123
I21 -0.00237 -0.00080 -0.00093
I22 0.00153 -0.00640 -0.01132
I23 0.00079 0.00170 -0.00068
I24 0.00272 0.00187 -0.00141
I25 -0.00136 -0.00064 0.00083
I26 -0.00067 -0.00249 0.00097
I27 -0.00728 -0.00691 -0.00151
I28 -0.00416 -0.00254 -0.00185
I29 -0.00057 -0.00199 0.00243
I30 0.00008 -0.00036 0.00030
I31 0.07057 0.06484 0.04364
I32 0.00017 -0.00198 0.00131
W1 -0.02777 -0.02115 -0.03300
W2 0.00614 0.00279 0.00038
W3 0.00403 0.00405 0.00055
Bi1 0.00128 -0.00160 -0.00045
Bi2 -0.00153 -0.00018 0.00105
Bi3 0.00011 0.00121 0.00128

I31 moved by 0.00238 0.00543 0.01378; energy -315741.970943
Sb1 0.00023 -0.00140 -0.00218
I1 -0.00119 -0.00176 -0.00160
I2 0.00712 -0.00021 -0.00343
I3 0.00093 -0.00053 0.00122
I4 0.00082 0.00031 0.00045
I5 0.00142 0.00092 0.00513
I6 0.00576 0.01086 -0.00371
I7 0.00088 -0.00015 0.00206
I8 0.00014 0.00002 0.00013
I9 -0.00001 0.00008 -0.00141
I10 0.00072 -0.00033 0.00000
I11 0.00043 -0.00001 0.00020
I12 -0.00156 -0.00231 0.00426
I13 0.00008 0.00073 0.00037
I14 0.00013 -0.00038 0.00004
I15 -0.00030 0.00009 0.00089
I16 0.00089 -0.00021 0.00013
I17 0.00058 -0.00016 -0.00072
I18 -0.00026 0.00025 0.00013
I19 -0.00016 0.00002 0.00056
I20 0.00396 0.00125 -0.00175
I21 0.00139 -0.00016 -0.00003
I22 -0.00293 0.01578 0.01929
I23 0.00922 -0.00689 0.01511
I24 0.00291 0.00214 -0.00140
I25 0.00213 0.00051 -0.00045
I26 -0.00079 -0.00099 -0.00010
I27 0.00552 0.00462 0.00715
I28 0.00146 0.00097 0.00244
I29 0.00024 0.00197 -0.00085
I30 0.00059 0.00216 -0.00103
I31 -0.06458 -0.05198 -0.08098
I32 0.00017 0.00247 -0.00201
W1 0.03378 0.02571 0.03558
W2 -0.00610 -0.00463 0.00278
W3 -0.00147 -0.00248 0.00484
Bi1 0.00055 0.00113 -0.00139
Bi2 -0.00195 0.00085 0.00002
Bi3 -0.00074 0.00171 0.00024

I31 moved by -0.00238 -0.00543 -0.01378; energy -315741.970945
Sb1 0.00040 0.00216 0.00108
I1 -0.00139 -0.00181 -0.00164
I2 -0.00674 0.00061 0.00259
I3 0.00018 -0.00030 -0.00152
I4 -0.00160 -0.00071 0.00076
I5 -0.00237 -0.00091 -0.00404
I6 -0.00506 -0.01052 0.00408
I7 -0.00108 -0.00095 -0.00173
I8 0.00031 -0.00002 0.00036
I9 -0.00143 0.00085 0.00014
I10 0.00032 -0.00049 -0.00035
I11 0.00022 0.00055 -0.00053
I12 0.00108 0.00116 -0.00361
I13 -0.00128 -0.00001 -0.00085
I14 -0.00043 -0.00020 -0.00021
I15 -0.00078 -0.00040 0.00098
I16 0.00017 -0.00083 -0.00154
I17 0.00095 0.00011 -0.00067
I18 0.00002 0.00032 0.00004
I19 -0.00034 0.00013 0.00059
I20 -0.00363 -0.00061 0.00147
I21 -0.00191 -0.00094 -0.00105
I22 0.00203 -0.01477 -0.01861
I23 -0.00898 0.00587 -0.01430
I24 0.00303 0.00186 -0.00133
I25 -0.00155 -0.00034 0.00068
I26 -0.00062 -0.00255 0.00105
I27 -0.00636 -0.00516 -0.00633
I28 -0.00243 -0.00217 -0.00460
I29 -0.00109 -0.00129 0.00147
I30 -0.00018 -0.00048 0.00014
I31 0.06139 0.05038 0.07902
I32 -0.00024 -0.00198 0.00059
W1 -0.03155 -0.02368 -0.03605
W2 0.00750 0.00421 0.00197
W3 0.00322 0.00287 -0.00042
Bi1 0.00126 -0.00074 -0.00099
Bi2 -0.00186 -0.00045 0.00169
Bi3 0.00083 0.00123 0.00164

I32 moved by 0.01500 0.00003 0.00004; energy -315741.971494
Sb1 -0.00040 0.00059 -0.00010
I1 -0.00079 -0.00143 -0.00259
I2 0.00148 0.00044 -0.00111
I3 0.00066 -0.00043 -0.00018
I4 -0.00018 -0.00011 0.00078
I5 0.00018 0.00011 -0.00010
I6 -0.00005 0.00042 0.00030
I7 -0.00011 -0.00069 0.00008
I8 -0.00004 0.00019 0.00061
I9 0.00232 0.00133 -0.00029
I10 0.00056 -0.00044 -0.00015
I11 0.00035 0.00025 -0.00032
I12 -0.00031 -0.00055 0.00025
I13 -0.00053 0.00048 -0.00018
I14 -0.00014 -0.00029 -0.00021
I15 -0.00071 -0.00026 0.00129
I16 0.00062 -0.00051 -0.00071
I17 0.00085 0.00008 -0.00067
I18 -0.00011 0.00033 0.00007
I19 -0.00027 0.00011 0.00060
I20 0.00516 0.00543 -0.01089
I21 0.00304 -0.00461 0.01118
I22 0.00124 0.00097 -0.00063
I23 -0.00044 -0.00069 0.00021
I24 0.00578 0.00188 -0.00161
I25 0.00527 -0.01395 -0.00185
I26 -0.00056 -0.00162 0.00078
I27 0.00123 -0.00392 0.00063
I28 0.00371 0.01074 0.00030
I29 -0.00095 0.00026 0.00063
I30 0.00401 0.00198 -0.00073
I31 0.00073 -0.00011 0.00079
I32 -0.02859 -0.00096 0.00114
W1 -0.00363 0.00079 0.00070
W2 0.00183 0.00247 -0.00057
W3 -0.00009 0.00001 0.00184
Bi1 0.00099 0.00016 -0.00121
Bi2 -0.00206 0.00017 0.00098
Bi3 -0.00002 0.00137 0.00092

I32 moved by -0.01500 -0.00003 -0.00004; energy -315741.971495
Sb1 0.00103 0.00021 -0.00099
I1 -0.00180 -0.00214 -0.00064
I2 -0.00098 -0.00005 0.00031
I3 0.00045 -0.00039 -0.00013
I4 -0.00060 -0.00029 0.00043
I5 -0.00104 -0.00008 0.00134
I6 0.00077 -0.00013 0.00020
I7 -0.00010 -0.00041 0.00022
I8 0.00050 -0.00019 -0.00010
I9 -0.00359 -0.00039 -0.00096
I10 0.00048 -0.00037 -0.00019
I11 0.00030 0.00028 -0.00002
I12 -0.00021 -0.00065 0.00046
I13 -0.00069 0.00025 -0.00030
I14 -0.00016 -0.00029 0.00004
I15 -0.00036 -0.00005 0.00058
I16 0.00044 -0.00053 -0.00072
I17 0.00069 -0.00012 -0.00072
I18 -0.00013 0.00024 0.00011
I19 -0.00023 0.00006 0.00054
I20 -0.00479 -0.00479 0.01040
I21 -0.00352 0.00352 -0.01230
I22 -0.00204 -0.00047 0.00080
I23 0.00046 -0.00016 0.00032
I24 0.00003 0.00210 -0.00106
I25 -0.00471 0.01424 0.00207
I26 -0.00085 -0.00192 0.00018
I27 -0.00210 0.00328 0.00002
I28 -0.00482 -0.01194 -0.00248
I29 0.00010 0.00039 0.00002
I30 -0.00360 -0.00044 -0.00009
I31 -0.00042 0.00102 0.00011
I32 0.02856 0.00167 -0.00279
W1 0.00237 -0.00075 -0.00345
W2 -0.00041 -0.00309 0.00567
W3 0.00182 0.00039 0.00258
Bi1 0.00081 0.00021 -0.00117
Bi2 -0.00177 0.00023 0.00075
Bi3 0.00012 0.00156 0.00096

I32 moved by 0.00743 0.01303 0.00003; energy -315741.971002
Sb1 -0.00013 -0.00079 0.00094
I1 -0.00105 -0.00232 -0.00071
I2 -0.00087 0.00089 0.00008
I3 0.00065 -0.00042 -0.00024
I4 -0.00086 0.00047 0.00109
I5 0.00023 0.00028 -0.00021
I6 0.00031 0.00794 0.00138
I7 -0.00014 -0.00054 0.00004
I8 -0.00076 0.00018 -0.00038
I9 -0.00051 0.00217 0.00061
I10 0.00037 -0.00009 -0.00040
I11 0.00027 0.00059 -0.00017
I12 -0.00035 -0.00084 0.00006
I13 0.00018 0.00059 0.00069
I14 -0.00017 -0.00038 -0.00029
I15 -0.00033 0.00023 0.00038
I16 0.00050 -0.00046 -0.00074
I17 0.00030 -0.00045 -0.00099
I18 -0.00010 0.00035 0.00006
I19 -0.00026 0.00007 0.00037
I20 0.00800 0.00306 -0.01240
I21 -0.00209 -0.00235 -0.00131
I22 -0.00012 0.00191 0.00025
I23 0.00046 0.00125 -0.00040
I24 0.00459 0.00311 -0.00196
I25 -0.00921 0.01104 0.00200
I26 -0.00083 -0.00065 0.00013
I27 0.00117 0.00261 0.00174
I28 0.01215 0.02040 0.00236
I29 -0.00057 0.00160 0.00019
I30 0.00184 0.01045 -0.00343
I31 0.00150 0.00180 0.00190
I32 -0.01512 -0.10076 0.03768
W1 -0.00317 -0.00502 -0.00034
W2 0.00171 0.04645 -0.02958
W3 0.00212 -0.00504 -0.00027
Bi1 0.00203 0.00169 -0.00007
Bi2 -0.00176 -0.00011 0.00103
Bi3 0.00003 0.00112 0.00091

I32 moved by -0.00743 -0.01303 -0.00003; energy -315741.971010
Sb1 0.00075 0.00154 -0.00200
I1 -0.00153 -0.00125 -0.00252
I2 0.00137 -0.00048 -0.00090
I3 0.00046 -0.00041 -0.00006
I4 0.00005 -0.00087 0.00014
I5 -0.00108 -0.00025 0.00144
I6 0.00042 -0.00766 -0.00090
I7 -0.00006 -0.00056 0.00028
I8 0.00119 -0.00017 0.00083
I9 -0.00097 -0.00120 -0.00183
I10 0.00067 -0.00071 0.00006
I11 0.00039 -0.00005 -0.00016
I12 -0.00018 -0.00035 0.00066
I13 -0.00136 0.00015 -0.00114
I14 -0.00013 -0.00020 0.00011
I15 -0.00075 -0.00054 0.00149
I16 0.00055 -0.00057 -0.00068
I17 0.00123 0.00040 -0.00040
I18 -0.00015 0.00023 0.00013
I19 -0.00024 0.00009 0.00077
I20 -0.00755 -0.00250 0.01186
I21 0.00163 0.00120 0.00035
I22 -0.00068 -0.00151 -0.00011
I23 -0.00043 -0.00209 0.00094
I24 0.00131 0.00090 -0.00074
I25 0.00962 -0.01081 -0.00179
I26 -0.00058 -0.00290 0.00083
I27 -0.00203 -0.00321 -0.00112
I28 -0.01287 -0.02109 -0.00443
I29 -0.00027 -0.00095 0.00046
I30 -0.00135 -0.00869 0.00262
I31 -0.00119 -0.00088 -0.00099
I32 0.01519 0.09789 -0.03651
W1 0.00189 0.00482 -0.00246
W2 -0.00081 -0.04374 0.03188
W3 -0.00029 0.00538 0.00455
Bi1 -0.00020 -0.00129 -0.00230
Bi2 -0.00207 0.00051 0.00068
Bi3 0.00007 0.00182 0.00098

I32 moved by 0.00238 0.00543 0.01378; energy -315741.971386
Sb1 0.00155 0.00034 -0.00014
I1 -0.00078 -0.00106 -0.00308
I2 0.00088 -0.00081 -0.00073
I3 0.00035 -0.00017 -0.00011
I4 0.00036 0.00006 0.00068
I5 -0.00129 0.00004 0.00148
I6 0.00067 0.00288 0.00722
I7 -0.00010 -0.00048 0.00011
I8 0.00085 0.00155 0.00706
I9 0.00058 0.00045 -0.00105
I10 0.00045 -0.00022 -0.00022
I11 0.00041 0.00006 -0.00022
I12 -0.00038 -0.00084 0.00008
I13 -0.00147 -0.00016 -0.00058
I14 -0.00027 -0.00017 -0.00032
I15 -0.00075 -0.00032 0.00163
I16 0.00065 -0.00040 -0.00066
I17 0.00107 0.00005 -0.00074
I18 -0.00006 0.00035 0.00010
I19 -0.00038 0.00027 0.00045
I20 -0.00836 -0.00454 0.00774
I21 0.00952 -0.00709 0.01518
I22 -0.00016 -0.00011 0.00029
I23 0.00002 -0.00102 0.00075
I24 0.00257 0.00157 -0.00059
I25 -0.00412 0.00526 -0.00241
I26 -0.00068 -0.00158 0.00028
I27 -0.00101 -0.00103 0.00019
I28 0.00451 0.00803 -0.00268
I29 -0.00053 0.00061 0.00056
I30 0.00131 0.00030 0.00414
I31 -0.00014 -0.00062 0.00054
I32 -0.00314 -0.00269 -0.04462
W1 -0.00069 0.00671 -0.00325
W2 0.00003 -0.00586 0.00879
W3 0.00004 0.00019 0.00321
Bi1 0.00076 -0.00055 -0.00061
Bi2 -0.00218 0.00019 0.00076
Bi3 -0.00009 0.00084 0.00077

I32 moved by -0.00238 -0.00543 -0.01378; energy -315741.971403
Sb1 -0.00093 0.00047 -0.00092
I1 -0.00180 -0.00251 -0.00016
I2 -0.00041 0.00124 -0.00007
I3 0.00075 -0.00065 -0.00021
I4 -0.00116 -0.00047 0.00053
I5 0.00044 -0.00002 -0.00023
I6 0.00003 -0.00278 -0.00709
I7 -0.00011 -0.00061 0.00020
I8 -0.00037 -0.00150 -0.00623
I9 -0.00200 0.00047 -0.00025
I10 0.00058 -0.00059 -0.00012
I11 0.00024 0.00047 -0.00013
I12 -0.00014 -0.00035 0.00065
I13 0.00028 0.00088 0.00010
I14 -0.00003 -0.00042 0.00015
I15 -0.00032 0.00000 0.00024
I16 0.00040 -0.00064 -0.00077
I17 0.00047 -0.00009 -0.00065
I18 -0.00018 0.00022 0.00008
I19 -0.00012 -0.00010 0.00070
I20 0.00884 0.00516 -0.00808
I21 -0.01029 0.00616 -0.01653
I22 -0.00061 0.00063 -0.00016
I23 -0.00001 0.00020 -0.00025
I24 0.00339 0.00244 -0.00215
I25 0.00466 -0.00515 0.00257
I26 -0.00072 -0.00196 0.00068
I27 0.00015 0.00050 0.00044
I28 -0.00553 -0.00922 0.00045
I29 -0.00030 0.00005 0.00007
I30 -0.00095 0.00125 -0.00499
I31 0.00045 0.00156 0.00036
I32 0.00306 0.00340 0.04317
W1 -0.00056 -0.00685 0.00061
W2 0.00154 0.00535 -0.00358
W3 0.00168 0.00022 0.00124
Bi1 0.00103 0.00093 -0.00178
Bi2 -0.00165 0.00020 0.00097
Bi3 0.00019 0.00210 0.00113

W1 moved by 0.01500 0.00003 0.00004; energy -315741.970713
Sb1 -0.00364 -0.00257 0.00084
I1 -0.00104 -0.00132 -0.00356
I2 0.02489 -0.01319 -0.01540
I3 0.00105 0.00009 -0.00060
I4 -0.00664 0.00065 0.00603
I5 0.00008 -0.00044 -0.00067
I6 0.00126 -0.00105 0.00107
I7 0.00202 0.00070 0.00100
I8 0.00029 0.00051 0.00003
I9 -0.00467 0.00352 0.00101
I10 0.00077 -0.00043 -0.00024
I11 0.00086 -0.00077 -0.00023
I12 0.00150 0.00042 0.00001
I13 -0.00527 -0.00010 -0.00737
I14 0.00035 -0.00041 0.00015
I15 -0.00093 -0.00083 0.00142
I16 0.00040 -0.00071 -0.00233
I17 0.00094 0.00008 -0.00043
I18 -0.00026 0.00029 0.00058
I19 -0.00084 0.00063 0.00055
I20 -0.00545 0.00498 0.00231
I21 -0.00424 -0.00239 -0.00185
I22 0.03657 -0.01722 -0.02285
I23 0.00110 -0.00155 0.00078
I24 0.00065 0.00181 -0.00077
I25 -0.00504 0.00018 0.00732
I26 -0.00049 -0.00239 0.00146
I27 0.03629 0.02643 0.03135
I28 -0.00480 -0.00168 -0.00679
I29 -0.00340 0.00224 0.00156
I30 0.00040 0.00235 -0.00093
I31 0.02462 0.01821 0.02372
I32 -0.00305 -0.00101 0.00026
W1 -0.13189 -0.01347 -0.01723
W2 0.02633 -0.00125 -0.00173
W3 0.02240 -0.00323 -0.00004
Bi1 0.00150 0.00041 -0.00146
Bi2 -0.00360 0.00178 0.00066
Bi3 0.00099 0.00074 0.00237

W1 moved by -0.01500 -0.00003 -0.00004; energy -315741.970729
Sb1 0.00426 0.00336 -0.00192
I1 -0.00154 -0.00225 0.00034
I2 -0.02272 0.01252 0.01298
I3 0.00003 -0.00092 0.00025
I4 0.00564 -0.00098 -0.00467
I5 -0.00090 0.00049 0.00194
I6 -0.00050 0.00005 0.00014
I7 -0.00226 -0.00181 -0.00073
I8 0.00017 -0.00050 0.00048
I9 0.00311 -0.00256 -0.00225
I10 0.00027 -0.00038 -0.00012
I11 -0.00022 0.00131 -0.00014
I12 -0.00199 -0.00165 0.00076
I13 0.00411 0.00084 0.00696
I14 -0.00065 -0.00018 -0.00032
I15 -0.00015 0.00052 0.00044
I16 0.00065 -0.00033 0.00091
I17 0.00057 -0.00013 -0.00091
I18 0.00004 0.00026 -0.00042
I19 0.00036 -0.00048 0.00059
I20 0.00595 -0.00430 -0.00269
I21 0.00361 0.00124 0.00071
I22 -0.03987 0.01933 0.02513
I23 -0.00121 0.00207 -0.00109
I24 0.00531 0.00220 -0.00197
I25 0.00570 -0.00005 -0.00727
I26 -0.00094 -0.00129 -0.00043
I27 -0.03572 -0.02553 -0.02887
I28 0.00350 0.00026 0.00451
I29 0.00255 -0.00150 -0.00097
I30 -0.00013 -0.00051 -0.00007
I31 -0.02554 -0.01866 -0.02448
I32 0.00293 0.00142 -0.00162
W1 0.13143 0.01277 0.01371
W2 -0.02462 0.00100 0.00725
W3 -0.02040 0.00360 0.00417
Bi1 0.00025 0.00002 -0.00096
Bi2 -0.00018 -0.00142 0.00109
Bi3 -0.00088 0.00220 -0.00046

W1 moved by 0.00743 0.01303 0.00003; energy -315741.970644
Sb1 -0.00139 0.00158 0.00240
I1 -0.00128 -0.00155 -0.00287
I2 0.00478 0.00087 -0.00145
I3 0.00061 0.00044 -0.00093
I4 0.00136 -0.00490 0.00125
I5 0.00031 -0.00059 -0.00045
I6 -0.00130 0.02832 -0.01797
I7 0.00000 -0.00021 -0.00171
I8 0.00040 0.00029 0.00075
I9 -0.00031 0.00066 -0.00004
I10 0.00076 -0.00006 0.00005
I11 0.00026 0.00032 -0.00062
I12 0.00006 0.00157 0.00006
I13 -0.00334 -0.00064 -0.00791
I14 -0.00027 -0.00008 -0.00045
I15 -0.00076 -0.00018 0.00132
I16 0.00094 0.00061 -0.00016
I17 0.00025 0.00072 0.00067
I18 -0.00142 0.00113 0.00212
I19 -0.00123 0.00022 0.00174
I20 -0.00394 0.00193 0.00287
I21 -0.00499 -0.00244 -0.00269
I22 0.00395 0.00052 -0.00239
I23 -0.00160 0.03360 -0.02198
I24 0.00184 -0.00006 -0.00129
I25 0.00004 -0.00400 0.00000
I26 0.00164 -0.00767 0.00232
I27 0.03657 0.02513 0.03145
I28 -0.00208 -0.00318 -0.00642
I29 -0.00450 -0.00447 0.00653
I30 -0.00048 -0.00370 0.00056
I31 0.03021 0.01990 0.02714
I32 -0.00088 -0.00558 0.00807
W1 -0.07712 -0.11900 -0.01569
W2 0.01431 0.02232 -0.00308
W3 0.00591 0.02334 0.00166
Bi1 0.00372 -0.00247 -0.00403
Bi2 -0.00115 -0.00208 -0.00081
Bi3 0.00013 -0.00064 0.00195

W1 moved by -0.00743 -0.01303 -0.00003; energy -315741.970654
Sb1 0.00201 -0.00078 -0.00348
I1 -0.00131 -0.00202 -0.00034
I2 -0.00537 0.00012 0.00140
I3 0.00048 -0.00127 0.00059
I4 -0.00212 0.00442 -0.00009
I5 -0.00114 0.00062 0.00169
I6 0.00158 -0.02649 0.01686
I7 -0.00021 -0.00090 0.00202
I8 0.00006 -0.00028 -0.00025
I9 -0.00120 0.00033 -0.00117
I10 0.00027 -0.00075 -0.00040
I11 0.00038 0.00022 0.00026
I12 -0.00058 -0.00279 0.00066
I13 0.00222 0.00140 0.00749
I14 -0.00003 -0.00052 0.00029
I15 -0.00032 -0.00014 0.00055
I16 0.00011 -0.00165 -0.00125
I17 0.00126 -0.00078 -0.00202
I18 0.00121 -0.00055 -0.00199
I19 0.00075 -0.00006 -0.00061
I20 0.00448 -0.00129 -0.00328
I21 0.00439 0.00122 0.00155
I22 -0.00351 -0.00041 0.00177
I23 0.00208 -0.03630 0.02425
I24 0.00412 0.00406 -0.00145
I25 0.00040 0.00421 0.00029
I26 -0.00312 0.00400 -0.00134
I27 -0.03514 -0.02472 -0.02852
I28 0.00076 0.00179 0.00412
I29 0.00362 0.00493 -0.00582
I30 0.00088 0.00548 -0.00152
I31 -0.03205 -0.02009 -0.02841
I32 0.00076 0.00624 -0.00961
W1 0.07558 0.11921 0.01262
W2 -0.01264 -0.02266 0.00852
W3 -0.00403 -0.02271 0.00251
Bi1 -0.00197 0.00290 0.00162
Bi2 -0.00262 0.00245 0.00255
Bi3 -0.00002 0.00357 -0.00006

W1 moved by 0.00238 0.00543 0.01378; energy -315741.970680
Sb1 0.00121 0.00884 0.00769
I1 -0.00200 -0.00242 0.00002
I2 -0.01479 0.01228 0.01588
I3 -0.00014 0.00086 -0.00414
I4 0.00060 -0.00153 -0.00012
I5 0.00143 -0.00111 -0.00247
I6 0.00123 -0.01235 0.01276
I7 -0.00347 -0.00289 -0.00559
I8 -0.00006 -0.00031 -0.00031
I9 -0.00186 0.00164 0.00174
I10 0.00037 -0.00090 -0.00107
I11 -0.00001 0.00161 -0.00120
I12 -0.00315 0.00120 -0.00499
I13 0.00036 0.00097 -0.00328
I14 -0.00131 0.00087 -0.00138
I15 -0.00113 -0.00044 0.00013
I16 0.00039 -0.00092 -0.00378
I17 0.00204 -0.00001 -0.00202
I18 0.00118 0.00042 -0.00209
I19 -0.00073 0.00140 -0.00084
I20 -0.00216 0.00238 0.00263
I21 -0.00100 -0.00053 0.00081
I22 -0.02471 0.01351 0.02104
I23 0.00049 -0.01596 0.01405
I24 0.00430 0.00169 -0.00142
I25 0.00031 -0.00176 -0.00138
I26 0.00109 -0.00667 0.00376
I27 0.04088 0.02775 0.03209
I28 0.00004 -0.00001 -0.00112
I29 -0.00103 -0.00012 0.00217
I30 -0.00017 -0.00383 0.00211
I31 0.03930 0.02526 0.03329
I32 0.00166 -0.00207 0.00071
W1 -0.03993 -0.05579 -0.11896
W2 0.00388 0.00903 -0.00296
W3 -0.00507 0.00596 -0.00472
Bi1 0.00192 -0.00399 0.00311
Bi2 -0.00302 -0.00124 0.00530
Bi3 0.00303 -0.00082 0.00453

W1 moved by -0.00238 -0.00543 -0.01378; energy -315741.970720
Sb1 -0.00059 -0.00808 -0.00881
I1 -0.00059 -0.00114 -0.00324
I2 0.01594 -0.01197 -0.01681
I3 0.00121 -0.00170 0.00376
I4 -0.00134 0.00109 0.00132
I5 -0.00226 0.00117 0.00379
I6 -0.00052 0.01188 -0.01189
I7 0.00328 0.00183 0.00605
I8 0.00052 0.00031 0.00083
I9 0.00032 -0.00072 -0.00299
I10 0.00066 0.00009 0.00072
I11 0.00066 -0.00108 0.00083
I12 0.00261 -0.00242 0.00550
I13 -0.00164 -0.00029 0.00289
I14 0.00101 -0.00145 0.00122
I15 0.00005 0.00013 0.00174
I16 0.00067 -0.00012 0.00235
I17 -0.00054 -0.00005 0.00069
I18 -0.00138 0.00014 0.00222
I19 0.00024 -0.00124 0.00197
I20 0.00265 -0.00172 -0.00301
I21 0.00039 -0.00066 -0.00195
I22 0.02301 -0.01264 -0.02057
I23 -0.00056 0.01580 -0.01405
I24 0.00168 0.00231 -0.00132
I25 0.00013 0.00200 0.00162
I26 -0.00263 0.00307 -0.00281
I27 -0.03864 -0.02637 -0.02936
I28 -0.00109 -0.00126 -0.00115
I29 0.00016 0.00075 -0.00167
I30 0.00054 0.00557 -0.00303
I31 -0.04227 -0.02638 -0.03465
I32 -0.00176 0.00267 -0.00202
W1 0.03911 0.05573 0.11628
W2 -0.00222 -0.00945 0.00815
W3 0.00707 -0.00551 0.00909
Bi1 -0.00016 0.00435 -0.00550
Bi2 -0.00078 0.00164 -0.00357
Bi3 -0.00292 0.00374 -0.00262

W2 moved by 0.01500 0.00003 0.00004; energy -315741.970719
Sb1 0.00350 -0.00149 -0.00230
I1 -0.00287 -0.00315 -0.00136
I2 -0.00366 0.00060 0.00475
I3 -0.00011 -0.00047 0.00076
I4 -0.00584 -0.00010 0.00225
I5 -0.00292 -0.00019 0.00341
I6 -0.00259 -0.00208 0.00146
I7 0.00009 0.00010 0.00056
I8 0.00020 0.00101 0.00087
I9 -0.00367 0.00016 0.00486
I10 0.00068 -0.00023 -0.00042
I11 0.00008 0.00033 -0.00043
I12 0.00008 -0.00035 0.00028
I13 -0.00616 -0.00504 -0.00525
I14 0.00177 -0.00048 0.00007
I15 -0.00057 -0.00114 0.00089
I16 -0.00083 -0.00016 -0.00047
I17 0.00082 0.00182 0.00048
I18 -0.00048 -0.00029 -0.00036
I19 0.00053 -0.00056 -0.00022
I20 0.04222 -0.01339 -0.02987
I21 0.02694 0.01443 0.02332
I22 -0.00582 0.00403 0.00261
I23 -0.00056 0.00019 -0.00135
I24 0.00227 0.00316 -0.00408
I25 0.03040 -0.01410 -0.01858
I26 -0.00317 -0.00142 0.00006
I27 -0.00496 -0.00127 -0.00034
I28 0.02585 0.01367 0.01773
I29 -0.00260 -0.00272 0.00226
I30 0.00450 -0.00216 0.00077
I31 -0.00503 -0.00266 -0.00479
I32 0.00116 0.00178 -0.00249
W1 0.02489 0.00087 -0.00304
W2 -0.13282 0.00609 0.00546
W3 0.01952 0.00435 0.00071
Bi1 -0.00173 -0.00149 -0.00020
Bi2 0.00169 -0.00001 -0.00017
Bi3 -0.00078 0.00236 0.00216

W2 moved by -0.01500 -0.00003 -0.00004; energy -315741.970701
Sb1 -0.00286 0.00225 0.00122
I1 0.00030 -0.00041 -0.00191
I2 0.00393 -0.00003 -0.00540
I3 0.00122 -0.00037 -0.00106
I4 0.00506 -0.00027 -0.00109
I5 0.00209 0.00021 -0.00220
I6 0.00323 0.00254 -0.00110
I7 -0.00028 -0.00121 -0.00023
I8 0.00023 -0.00101 -0.00039
I9 0.00228 0.00076 -0.00610
I10 0.00033 -0.00057 0.00008
I11 0.00058 0.00016 0.00010
I12 -0.00060 -0.00085 0.00043
I13 0.00481 0.00588 0.00473
I14 -0.00205 -0.00010 -0.00023
I15 -0.00052 0.00081 0.00103
I16 0.00190 -0.00088 -0.00098
I17 0.00073 -0.00187 -0.00187
I18 0.00024 0.00085 0.00054
I19 -0.00103 0.00073 0.00138
I20 -0.03945 0.01258 0.02728
I21 -0.02862 -0.01655 -0.02593
I22 0.00490 -0.00352 -0.00238
I23 0.00060 -0.00108 0.00196
I24 0.00367 0.00084 0.00138
I25 -0.03178 0.01552 0.02066
I26 0.00173 -0.00222 0.00093
I27 0.00416 0.00070 0.00102
I28 -0.02581 -0.01390 -0.01839
I29 0.00177 0.00346 -0.00168
I30 -0.00389 0.00268 -0.00096
I31 0.00550 0.00368 0.00571
I32 -0.00108 0.00006 0.00022
W1 -0.02603 -0.00120 -0.00007
W2 0.13351 -0.00660 0.00007
W3 -0.01768 -0.00399 0.00378
Bi1 0.00357 0.00188 -0.00216
Bi2 -0.00554 0.00043 0.00188
Bi3 0.00088 0.00060 -0.00027

W2 moved by 0.00743 0.01303 0.00003; energy -315741.970723
Sb1 0.00475 0.00123 -0.00341
I1 -0.00291 -0.00196 -0.00114
I2 0.00129 -0.00283 -0.00087
I3 -0.00105 -0.00003 0.00115
I4 -0.00016 -0.00233 0.00002
I5 -0.00412 0.00049 0.00219
I6 -0.00077 -0.00616 0.00654
I7 0.00004 -0.00088 0.00072
I8 0.00109 -0.00082 0.00254
I9 -0.00236 -0.00197 0.00028
I10 0.00131 -0.00068 -0.00055
I11 0.00056 -0.00087 -0.00056
I12 -0.00031 -0.00037 0.00005
I13 -0.00451 -0.00120 -0.00263
I14 0.00173 -0.00021 -0.00182
I15 -0.00038 -0.00139 0.00122
I16 0.00077 -0.00043 -0.00093
I17 0.00190 -0.00030 -0.00167
I18 0.00010 -0.00037 -0.00057
I19 0.00018 -0.00010 -0.00042
I20 0.00634 0.00341 -0.00363
I21 0.02399 0.01844 0.02303
I22 -0.00155 0.00076 0.00097
I23 -0.00076 -0.00597 0.00197
I24 0.00344 0.00066 -0.00419
I25 0.00149 0.00095 -0.00053
I26 -0.00223 -0.00416 0.00512
I27 -0.00613 -0.00342 -0.00210
I28 0.02566 0.01675 0.01859
I29 -0.00206 -0.00652 0.00337
I30 0.00047 0.03743 -0.02175
I31 -0.00197 -0.00426 -0.00507
I32 0.00305 0.04291 -0.02327
W1 0.01093 0.02363 -0.00254
W2 -0.05944 -0.11751 0.00640
W3 0.00738 0.01553 -0.00152
Bi1 -0.00069 -0.00178 0.00040
Bi2 -0.00348 0.00235 0.00091
Bi3 -0.00159 0.00199 0.00368

W2 moved by -0.00743 -0.01303 -0.00003; energy -315741.970711
Sb1 -0.00408 -0.00048 0.00232
I1 0.00032 -0.00162 -0.00210
I2 -0.00069 0.00317 0.00001
I3 0.00216 -0.00080 -0.00144
I4 -0.00056 0.00182 0.00111
I5 0.00321 -0.00044 -0.00092
I6 0.00148 0.00622 -0.00596
I7 -0.00024 -0.00021 -0.00038
I8 -0.00066 0.00082 -0.00206
I9 0.00082 0.00296 -0.00153
I10 -0.00029 -0.00012 0.00022
I11 0.00010 0.00139 0.00021
I12 -0.00023 -0.00081 0.00065
I13 0.00332 0.00185 0.00213
I14 -0.00200 -0.00038 0.00162
I15 -0.00071 0.00105 0.00068
I16 0.00031 -0.00061 -0.00051
I17 -0.00035 0.00025 0.00026
I18 -0.00035 0.00094 0.00075
I19 -0.00067 0.00027 0.00158
I20 -0.00716 -0.00253 0.00412
I21 -0.02603 -0.02011 -0.02575
I22 0.00065 -0.00025 -0.00070
I23 0.00074 0.00504 -0.00137
I24 0.00251 0.00331 0.00148
I25 0.00015 -0.00145 -0.00001
I26 0.00084 0.00064 -0.00417
I27 0.00527 0.00295 0.00279
I28 -0.02528 -0.01745 -0.01926
I29 0.00127 0.00716 -0.00277
I30 -0.00040 -0.03357 0.01910
I31 0.00248 0.00531 0.00608
I32 -0.00278 -0.04539 0.02393
W1 -0.01223 -0.02350 -0.00073
W2 0.06095 0.11836 -0.00164
W3 -0.00569 -0.01498 0.00599
Bi1 0.00252 0.00214 -0.00275
Bi2 -0.00038 -0.00196 0.00081
Bi3 0.00169 0.00098 -0.00179

W2 moved by 0.00238 0.00543 0.01378; energy -315741.970851
Sb1 -0.00250 -0.00011 0.00317
I1 -0.00343 -0.00401 0.00516
I2 0.00156 -0.00240 -0.00033
I3 0.00068 -0.00098 -0.00038
I4 -0.00353 -0.00054 0.00205
I5 0.00283 -0.00039 -0.00218
I6 0.00064 -0.00051 0.00225
I7 -0.00046 -0.00090 -0.00090
I8 -0.00128 -0.00002 -0.00360
I9 -0.00346 0.00001 0.00337
I10 0.00187 -0.00040 -0.00173
I11 0.00003 0.00096 -0.00063
I12 -0.00028 -0.00027 -0.00007
I13 0.00221 0.00354 0.00254
I14 0.00298 -0.00094 -0.00410
I15 0.00057 -0.00034 -0.00278
I16 0.00233 -0.00138 -0.00287
I17 0.00102 -0.00371 -0.00467
I18 -0.00006 -0.00086 -0.00145
I19 0.00020 -0.00028 -0.00113
I20 -0.01835 0.00915 0.01656
I21 0.03172 0.02182 0.03440
I22 -0.00287 0.00246 0.00247
I23 0.00010 -0.00468 0.00327
I24 0.00475 0.00292 -0.00494
I25 -0.02962 0.01546 0.02183
I26 -0.00217 -0.00300 0.00516
I27 -0.00014 0.00004 0.00119
I28 0.02953 0.01808 0.02449
I29 -0.00305 -0.00470 0.00248
I30 0.00053 -0.00566 0.00636
I31 0.00093 0.00002 -0.00200
I32 -0.00171 -0.01173 0.00804
W1 -0.00115 0.00598 -0.00515
W2 -0.01500 -0.04654 -0.10606
W3 0.00974 0.00624 -0.01446
Bi1 0.00359 0.00273 0.00426
Bi2 -0.00610 0.00096 0.00494
Bi3 -0.00269 0.00398 0.00544

W2 moved by -0.00238 -0.00543 -0.01378; energy -315741.970778
Sb1 0.00314 0.00093 -0.00425
I1 0.00088 0.00046 -0.00843
I2 -0.00105 0.00278 -0.00048
I3 0.00044 0.00013 0.00010
I4 0.00279 0.00015 -0.00087
I5 -0.00366 0.00042 0.00338
I6 0.00011 0.00063 -0.00194
I7 0.00025 -0.00021 0.00122
I8 0.00175 0.00000 0.00417
I9 0.00193 0.00095 -0.00460
I10 -0.00084 -0.00043 0.00140
I11 0.00063 -0.00045 0.00027
I12 -0.00025 -0.00091 0.00077
I13 -0.00348 -0.00275 -0.00304
I14 -0.00323 0.00036 0.00388
I15 -0.00167 -0.00002 0.00474
I16 -0.00122 0.00033 0.00138
I17 0.00056 0.00366 0.00325
I18 -0.00019 0.00143 0.00163
I19 -0.00068 0.00046 0.00228
I20 0.01940 -0.00875 -0.01706
I21 -0.03539 -0.02478 -0.03812
I22 0.00200 -0.00202 -0.00225
I23 -0.00010 0.00384 -0.00273
I24 0.00123 0.00110 0.00222
I25 0.02918 -0.01494 -0.02115
I26 0.00073 -0.00058 -0.00413
I27 -0.00064 -0.00052 -0.00046
I28 -0.02795 -0.01801 -0.02463
I29 0.00223 0.00532 -0.00187
I30 -0.00014 0.00639 -0.00657
I31 -0.00070 0.00089 0.00296
I32 0.00164 0.01334 -0.01011
W1 -0.00018 -0.00598 0.00216
W2 0.01716 0.04646 0.11147
W3 -0.00782 -0.00575 0.01880
Bi1 -0.00178 -0.00241 -0.00662
Bi2 0.00220 -0.00054 -0.00320
Bi3 0.00274 -0.00099 -0.00356

W3 moved by 0.01500 0.00003 0.00004; energy -315741.970389
Sb1 0.00218 -0.00043 -0.00140
I1 -0.00583 -0.00729 0.00609
I2 -0.00474 0.00298 0.00208
I3 0.00163 -0.00344 0.00318
I4 0.05560 -0.02781 -0.02772
I5 -0.00145 0.00019 0.00142
I6 -0.00114 -0.00001 0.00112
I7 0.00000 0.00001 0.00038
I8 0.00007 0.00001 0.00016
I9 0.02897 -0.01788 -0.02423
I10 0.00130 0.00056 0.00104
I11 0.00007 0.00036 -0.00344
I12 0.00027 -0.00120 0.00108
I13 0.07334 0.03221 0.05837
I14 0.00051 -0.00137 0.00111
I15 0.00277 0.00362 -0.00320
I16 0.00127 -0.00007 -0.00085
I17 0.00023 -0.00036 -0.00069
I18 -0.00071 0.00083 0.00094
I19 -0.00177 -0.00088 0.00265
I20 -0.00194 0.00098 0.00278
I21 -0.00515 -0.00150 -0.00492
I22 -0.00757 0.00284 0.00448
I23 -0.00197 0.00235 0.00072
I24 0.00609 0.00304 -0.00959
I25 -0.00362 0.00192 0.00125
I26 0.00381 -0.00909 0.01027
I27 0.00088 0.00182 -0.00198
I28 -0.00570 -0.00193 -0.00471
I29 0.00837 0.02816 -0.01032
I30 -0.00181 0.00265 -0.00237
I31 -0.00322 -0.00126 -0.00084
I32 -0.00100 0.00216 -0.00219
W1 0.02084 -0.00644 -0.00905
W2 0.01946 -0.00325 0.01003
W3 -0.17630 -0.00412 0.00160
Bi1 0.00428 0.00077 -0.00285
Bi2 -0.00317 -0.00299 0.00228
Bi3 -0.00484 0.00386 -0.00267

W3 moved by -0.01500 -0.00003 -0.00004; energy -315741.970347
Sb1 -0.00156 0.00121 0.00033
I1 0.00326 0.00368 -0.00912
I2 0.00520 -0.00258 -0.00291
I3 -0.00050 0.00264 -0.00350
I4 -0.05352 0.02560 0.02669
I5 0.00060 -0.00016 -0.00018
I6 0.00179 0.00039 -0.00073
I7 -0.00021 -0.00110 -0.00008
I8 0.00038 0.00000 0.00033
I9 -0.03232 0.02036 0.02491
I10 -0.00026 -0.00136 -0.00139
I11 0.00056 0.00019 0.00308
I12 -0.00080 0.00003 -0.00039
I13 -0.07779 -0.03349 -0.06273
I14 -0.00082 0.00084 -0.00136
I15 -0.00379 -0.00388 0.00499
I16 -0.00020 -0.00095 -0.00057
I17 0.00130 0.00031 -0.00070
I18 0.00045 -0.00028 -0.00079
I19 0.00124 0.00104 -0.00147
I20 0.00223 -0.00037 -0.00311
I21 0.00458 0.00036 0.00377
I22 0.00682 -0.00234 -0.00440
I23 0.00198 -0.00327 -0.00014
I24 -0.00010 0.00099 0.00689
I25 0.00411 -0.00174 -0.00103
I26 -0.00543 0.00628 -0.01001
I27 -0.00185 -0.00248 0.00256
I28 0.00461 0.00056 0.00248
I29 -0.00978 -0.02815 0.01105
I30 0.00215 -0.00085 0.00144
I31 0.00347 0.00221 0.00173
I32 0.00091 -0.00168 0.00076
W1 -0.02200 0.00639 0.00653
W2 -0.01773 0.00290 -0.00501
W3 0.18124 0.00670 0.00757
Bi1 -0.00242 -0.00043 0.00049
Bi2 -0.00066 0.00336 -0.00054
Bi3 0.00485 -0.00094 0.00454

W3 moved by 0.00743 0.01303 0.00003; energy -315741.970309
Sb1 0.00223 0.00157 -0.00194
I1 -0.00739 -0.00592 0.00636
I2 -0.00025 0.00007 0.00052
I3 -0.00063 -0.00164 0.00349
I4 0.01351 -0.00573 -0.00339
I5 -0.00143 0.00029 0.00162
I6 -0.00063 -0.00525 0.00269
I7 -0.00029 -0.00004 -0.00045
I8 0.00020 -0.00060 0.00055
I9 -0.00910 0.01050 0.01159
I10 0.00111 0.00021 0.00310
I11 -0.00041 0.00124 -0.00428
I12 0.00008 -0.00210 0.00152
I13 0.06185 0.03648 0.05059
I14 -0.00041 -0.00087 0.00117
I15 0.00334 0.00399 -0.00363
I16 0.00125 0.00024 -0.00048
I17 0.00054 -0.00038 -0.00104
I18 0.00041 0.00065 0.00008
I19 -0.00023 -0.00023 0.00096
I20 -0.00474 0.00147 0.00032
I21 -0.00517 -0.00408 -0.00530
I22 0.00078 -0.00171 -0.00045
I23 -0.00029 -0.00911 0.00539
I24 0.00808 0.00658 -0.00634
I25 0.00055 -0.00109 -0.00150
I26 0.00339 0.04585 -0.02927
I27 -0.00009 -0.00155 -0.00231
I28 -0.00301 -0.00370 -0.00292
I29 0.01563 0.07224 -0.03118
I30 -0.00125 0.00113 0.00145
I31 -0.00381 -0.00296 -0.00133
I32 -0.00069 -0.00394 0.00058
W1 0.00712 0.02153 -0.00890
W2 0.01362 0.01155 0.00602
W3 -0.09076 -0.16368 0.01000
Bi1 -0.00007 0.00340 -0.00236
Bi2 -0.00252 -0.00480 0.00278
Bi3 -0.00049 0.00040 -0.00370

W3 moved by -0.00743 -0.01303 -0.00003; energy -315741.970286
Sb1 -0.00159 -0.00078 0.00087
I1 0.00477 0.00228 -0.00936
I2 0.00071 0.00029 -0.00135
I3 0.00175 0.00076 -0.00375
I4 -0.01545 0.00578 0.00500
I5 0.00057 -0.00025 -0.00038
I6 0.00132 0.00556 -0.00227
I7 0.00009 -0.00105 0.00075
I8 0.00026 0.00060 -0.00006
I9 0.00824 -0.01016 -0.01373
I10 -0.00007 -0.00103 -0.00342
I11 0.00105 -0.00070 0.00396
I12 -0.00061 0.00089 -0.00081
I13 -0.06594 -0.03658 -0.05410
I14 0.00009 0.00031 -0.00137
I15 -0.00435 -0.00423 0.00543
I16 -0.00018 -0.00126 -0.00094
I17 0.00100 0.00032 -0.00036
I18 -0.00065 -0.00010 0.00006
I19 -0.00026 0.00039 0.00017
I20 0.00512 -0.00099 -0.00067
I21 0.00454 0.00294 0.00418
I22 -0.00174 0.00227 0.00068
I23 0.00033 0.00837 -0.00500
I24 -0.00210 -0.00252 0.00351
I25 -0.00006 0.00129 0.00174
I26 -0.00463 -0.05271 0.03273
I27 -0.00091 0.00094 0.00289
I28 0.00186 0.00247 0.00075
I29 -0.01556 -0.06682 0.02913
I30 0.00162 0.00044 -0.00232
I31 0.00409 0.00379 0.00221
I32 0.00056 0.00440 -0.00201
W1 -0.00808 -0.02157 0.00642
W2 -0.01199 -0.01178 -0.00110
W3 0.09508 0.16374 -0.00198
Bi1 0.00186 -0.00300 0.00000
Bi2 -0.00131 0.00521 -0.00104
Bi3 0.00055 0.00251 0.00554

W3 moved by 0.00238 0.00543 0.01378; energy -315741.970474
Sb1 -0.00115 0.00062 0.00154
I1 -0.00306 -0.00408 0.00784
I2 -0.00181 0.00028 0.00200
I3 0.00045 0.00173 -0.00303
I4 -0.01638 0.01079 0.01999
I5 0.00048 -0.00012 0.00008
I6 -0.00037 -0.00437 0.00345
I7 -0.00031 0.00022 -0.00070
I8 0.00004 -0.00008 -0.00040
I9 -0.03635 0.02834 0.04118
I10 0.00080 -0.00026 0.00012
I11 -0.00049 0.00190 -0.00575
I12 -0.00064 -0.00036 -0.00015
I13 0.07265 0.03802 0.07418
I14 -0.00045 0.00014 -0.00016
I15 0.00147 0.00211 -0.00213
I16 0.00177 0.00043 -0.00103
I17 0.00039 -0.00059 -0.00125
I18 -0.00014 -0.00029 -0.00150
I19 0.00074 0.00127 -0.00177
I20 -0.00172 0.00150 0.00276
I21 0.00212 -0.00025 0.00145
I22 0.00146 0.00031 -0.00173
I23 0.00051 -0.00472 0.00175
I24 -0.00048 0.00090 -0.00545
I25 -0.00053 0.00134 0.00148
I26 0.00339 -0.02000 0.01948
I27 0.00038 -0.00120 0.00092
I28 0.00144 0.00019 0.00085
I29 0.00291 0.00167 0.00495
I30 -0.00178 0.00250 0.00280
I31 0.00017 0.00003 0.00181
I32 -0.00060 -0.00395 0.00187
W1 -0.00037 0.00988 -0.01104
W2 0.00387 0.00173 -0.01153
W3 -0.02807 -0.05853 -0.15266
Bi1 -0.00049 0.00099 0.00159
Bi2 -0.00023 -0.00362 0.00576
Bi3 0.00035 -0.00447 0.00247

W3 moved by -0.00238 -0.00543 -0.01378; energy -315741.970378
Sb1 0.00176 0.00015 -0.00258
I1 0.00054 0.00052 -0.01081
I2 0.00227 0.00011 -0.00280
I3 0.00064 -0.00254 0.00274
I4 0.01636 -0.01174 -0.01941
I5 -0.00132 0.00015 0.00116
I6 0.00106 0.00462 -0.00298
I7 0.00010 -0.00130 0.00099
I8 0.00042 0.00010 0.00089
I9 0.03277 -0.02642 -0.04142
I10 0.00021 -0.00056 -0.00057
I11 0.00110 -0.00133 0.00534
I12 0.00010 -0.00081 0.00084
I13 -0.07958 -0.03963 -0.07899
I14 0.00013 -0.00065 -0.00012
I15 -0.00248 -0.00236 0.00391
I16 -0.00070 -0.00145 -0.00039
I17 0.00114 0.00053 -0.00015
I18 -0.00012 0.00080 0.00159
I19 -0.00121 -0.00109 0.00287
I20 0.00212 -0.00098 -0.00306
I21 -0.00274 -0.00093 -0.00257
I22 -0.00238 0.00028 0.00185
I23 -0.00049 0.00397 -0.00115
I24 0.00681 0.00332 0.00310
I25 0.00104 -0.00118 -0.00126
I26 -0.00506 0.01667 -0.01917
I27 -0.00113 0.00067 -0.00036
I28 -0.00250 -0.00151 -0.00304
I29 -0.00411 -0.00191 -0.00416
I30 0.00215 -0.00088 -0.00370
I31 0.00012 0.00092 -0.00089
I32 0.00052 0.00442 -0.00329
W1 -0.00085 -0.00999 0.00825
W2 -0.00230 -0.00196 0.01649
W3 0.03720 0.06130 0.16123
Bi1 0.00228 -0.00064 -0.00389
Bi2 -0.00352 0.00399 -0.00395
Bi3 -0.00036 0.00733 -0.00057

Bi1 moved by 0.01500 0.00003 0.00004; energy -315741.971134
Sb1 -0.00404 0.00700 -0.01082
I1 -0.00159 -0.00157 -0.00080
I2 0.00011 -0.00039 0.00054
I3 -0.00252 0.00374 -0.00280
I4 -0.00138 0.00132 0.00156
I5 -0.00078 -0.00052 0.00116
I6 -0.00035 0.00054 0.00086
I7 0.00003 -0.00153 0.00110
I8 0.00863 0.00012 0.00964
I9 -0.00132 0.00057 -0.00024
I10 -0.00334 -0.00512 -0.00033
I11 -0.00169 0.00142 -0.00215
I12 0.00944 -0.00832 0.00932
I13 -0.00125 0.00046 -0.00009
I14 0.00099 -0.00329 0.00365
I15 -0.00010 0.00033 0.00089
I16 -0.00463 -0.00142 0.00045
I17 0.00968 0.01268 0.01147
I18 0.01043 -0.00703 -0.01424
I19 0.02397 0.00123 -0.01984
I20 0.00204 -0.00048 -0.00172
I21 0.00010 -0.00047 -0.00062
I22 -0.00043 -0.00001 -0.00090
I23 0.00030 -0.00150 0.00108
I24 0.00310 0.00210 -0.00185
I25 0.00019 -0.00006 0.00007
I26 -0.00110 -0.00102 0.00044
I27 -0.00045 -0.00061 0.00000
I28 -0.00073 -0.00083 -0.00188
I29 -0.00007 0.00075 -0.00044
I30 0.00039 0.00102 -0.00062
I31 -0.00013 0.00019 0.00023
I32 0.00005 0.00148 -0.00137
W1 0.00000 0.00286 -0.00149
W2 -0.00190 -0.00051 0.00602
W3 0.00424 -0.00283 0.00129
Bi1 -0.07750 0.00336 -0.00087
Bi2 0.02032 0.00887 0.00518
Bi3 0.01130 -0.01254 0.00813

Bi1 moved by -0.01500 -0.00003 -0.00004; energy -315741.971105
Sb1 0.00470 -0.00618 0.00978
I1 -0.00099 -0.00201 -0.00244
I2 0.00035 0.00081 -0.00133
I3 0.00364 -0.00457 0.00249
I4 0.00059 -0.00173 -0.00035
I5 -0.00007 0.00056 0.00008
I6 0.00105 -0.00020 -0.00043
I7 -0.00025 0.00040 -0.00081
I8 -0.00839 -0.00038 -0.00941
I9 -0.00013 0.00037 -0.00101
I10 0.00435 0.00429 -0.00004
I11 0.00233 -0.00088 0.00179
I12 -0.01001 0.00699 -0.00852
I13 0.00005 0.00027 -0.00037
I14 -0.00132 0.00276 -0.00386
I15 -0.00098 -0.00065 0.00098
I16 0.00569 0.00038 -0.00187
I17 -0.00779 -0.01221 -0.01244
I18 -0.00971 0.00742 0.01365
I19 -0.02597 -0.00061 0.02218
I20 -0.00169 0.00105 0.00136
I21 -0.00063 -0.00065 -0.00046
I22 -0.00038 0.00054 0.00106
I23 -0.00028 0.00064 -0.00053
I24 0.00285 0.00190 -0.00087
I25 0.00035 0.00025 0.00014
I26 -0.00031 -0.00253 0.00052
I27 -0.00039 0.00004 0.00065
I28 -0.00036 -0.00043 -0.00031
I29 -0.00077 -0.00008 0.00108
I30 -0.00002 0.00066 -0.00029
I31 0.00046 0.00074 0.00067
I32 -0.00012 -0.00100 -0.00007
W1 -0.00124 -0.00295 -0.00126
W2 0.00342 0.00017 -0.00106
W3 -0.00248 0.00320 0.00307
Bi1 0.07964 -0.00359 -0.00214
Bi2 -0.02399 -0.00836 -0.00338
Bi3 -0.01121 0.01556 -0.00627

Bi1 moved by 0.00743 0.01303 0.00003; energy -315741.971130
Sb1 0.00436 0.02329 -0.00488
I1 -0.00116 -0.00138 -0.00232
I2 -0.00115 0.00085 0.00080
I3 0.00094 -0.00116 -0.00043
I4 -0.00083 0.00001 0.00112
I5 -0.00217 -0.00072 0.00195
I6 0.00014 0.00044 0.00025
I7 -0.00251 -0.00646 -0.00141
I8 0.00948 0.00225 0.01248
I9 -0.00101 0.00023 -0.00035
I10 0.00199 -0.00553 0.00000
I11 -0.00055 0.00115 -0.00110
I12 -0.00767 0.01778 -0.01457
I13 -0.00076 -0.00006 0.00026
I14 0.00266 0.00541 -0.00883
I15 -0.00050 -0.00123 0.00102
I16 -0.00393 -0.00100 0.00147
I17 0.01065 0.02526 0.02041
I18 0.00419 0.00012 -0.00375
I19 0.00752 0.00417 -0.00605
I20 0.00294 -0.00037 -0.00180
I21 -0.00069 -0.00030 -0.00085
I22 -0.00024 0.00063 0.00008
I23 0.00019 -0.00100 0.00101
I24 0.00291 0.00169 -0.00124
I25 -0.00039 0.00014 -0.00031
I26 -0.00123 -0.00272 0.00100
I27 -0.00057 0.00003 0.00097
I28 0.00013 -0.00105 -0.00234
I29 -0.00062 -0.00010 0.00042
I30 0.00018 0.00046 -0.00062
I31 0.00141 0.00135 0.00058
I32 -0.00002 0.00236 -0.00232
W1 -0.00013 -0.00140 -0.00429
W2 -0.00202 -0.00147 0.00735
W3 0.00306 0.00159 0.00129
Bi1 -0.03530 -0.06955 0.00142
Bi2 0.01715 0.00248 -0.00549
Bi3 -0.00646 0.00380 0.00911

Bi1 moved by -0.00743 -0.01303 -0.00003; energy -315741.971114
Sb1 -0.00374 -0.02273 0.00386
I1 -0.00142 -0.00218 -0.00093
I2 0.00161 -0.00043 -0.00162
I3 0.00014 0.00036 0.00011
I4 0.00003 -0.00041 0.00011
I5 0.00133 0.00075 -0.00072
I6 0.00056 -0.00010 0.00017
I7 0.00229 0.00535 0.00173
I8 -0.00960 -0.00289 -0.01270
I9 -0.00043 0.00072 -0.00091
I10 -0.00098 0.00476 -0.00036
I11 0.00118 -0.00061 0.00076
I12 0.00749 -0.01961 0.01583
I13 -0.00044 0.00079 -0.00072
I14 -0.00308 -0.00583 0.00849
I15 -0.00058 0.00091 0.00086
I16 0.00496 -0.00004 -0.00289
I17 -0.00804 -0.02395 -0.02058
I18 -0.00437 0.00043 0.00390
I19 -0.00800 -0.00395 0.00718
I20 -0.00260 0.00093 0.00145
I21 0.00016 -0.00082 -0.00022
I22 -0.00056 -0.00009 0.00009
I23 -0.00017 0.00017 -0.00050
I24 0.00304 0.00232 -0.00148
I25 0.00093 0.00005 0.00053
I26 -0.00018 -0.00082 -0.00004
I27 -0.00028 -0.00060 -0.00032
I28 -0.00122 -0.00020 0.00016
I29 -0.00021 0.00076 0.00022
I30 0.00019 0.00123 -0.00030
I31 -0.00108 -0.00042 0.00032
I32 -0.00006 -0.00189 0.00091
W1 -0.00111 0.00129 0.00157
W2 0.00355 0.00113 -0.00241
W3 -0.00130 -0.00123 0.00309
Bi1 0.03621 0.06989 -0.00463
Bi2 -0.02088 -0.00211 0.00719
Bi3 0.00660 -0.00092 -0.00719

Bi1 moved by 0.00238 0.00543 0.01378; energy -315741.971125
Sb1 -0.00583 0.01171 -0.01757
I1 -0.00084 -0.00137 -0.00273
I2 0.00058 0.00033 -0.00008
I3 0.00186 -0.00307 0.00210
I4 -0.00021 -0.00047 0.00059
I5 -0.00201 -0.00007 0.00230
I6 0.00044 0.00199 -0.00050
I7 0.00075 -0.00148 0.00256
I8 0.01006 -0.00009 0.01750
I9 -0.00055 0.00041 -0.00061
I10 0.00178 -0.00256 0.00455
I11 0.00048 -0.00021 0.00070
I12 0.00689 -0.00656 0.01327
I13 -0.00066 0.00011 -0.00040
I14 -0.00193 -0.00455 0.01048
I15 -0.00058 -0.00001 0.00155
I16 -0.00364 -0.00004 0.00310
I17 0.00874 0.02429 0.02462
I18 -0.00286 0.00683 0.01203
I19 -0.01386 0.00023 0.01804
I20 0.00235 -0.00033 -0.00151
I21 -0.00114 -0.00053 -0.00146
I22 0.00012 0.00030 -0.00045
I23 -0.00013 0.00028 -0.00082
I24 0.00272 0.00161 -0.00081
I25 0.00017 -0.00017 -0.00032
I26 -0.00048 -0.00099 0.00000
I27 -0.00071 0.00002 -0.00020
I28 -0.00141 -0.00143 -0.00242
I29 -0.00037 0.00041 0.00018
I30 -0.00004 0.00071 -0.00087
I31 -0.00013 0.00053 0.00059
I32 -0.00005 0.00226 -0.00125
W1 -0.00068 -0.00363 0.00289
W2 0.00062 0.00044 0.00916
W3 0.00009 0.00053 0.00501
Bi1 -0.00962 -0.02638 -0.07178
Bi2 0.00785 -0.00686 -0.01670
Bi3 0.00224 0.00778 -0.01076

Bi1 moved by -0.00238 -0.00543 -0.01378; energy -315741.971154
Sb1 0.00652 -0.01101 0.01665
I1 -0.00174 -0.00221 -0.00051
I2 -0.00012 0.00010 -0.00071
I3 -0.00076 0.00226 -0.00242
I4 -0.00060 0.00007 0.00065
I5 0.00116 0.00009 -0.00108
I6 0.00026 -0.00164 0.00092
I7 -0.00098 0.00036 -0.00226
I8 -0.01025 -0.00060 -0.01778
I9 -0.00090 0.00053 -0.00066
I10 -0.00076 0.00178 -0.00492
I11 0.00017 0.00076 -0.00105
I12 -0.00741 0.00517 -0.01258
I13 -0.00054 0.00062 -0.00006
I14 0.00157 0.00411 -0.01075
I15 -0.00050 -0.00032 0.00032
I16 0.00469 -0.00100 -0.00452
I17 -0.00611 -0.02297 -0.02500
I18 0.00287 -0.00629 -0.01201
I19 0.01283 0.00006 -0.01666
I20 -0.00201 0.00092 0.00120
I21 0.00060 -0.00059 0.00038
I22 -0.00092 0.00024 0.00061
I23 0.00014 -0.00112 0.00133
I24 0.00322 0.00240 -0.00191
I25 0.00037 0.00036 0.00054
I26 -0.00093 -0.00256 0.00096
I27 -0.00013 -0.00059 0.00084
I28 0.00033 0.00018 0.00026
I29 -0.00046 0.00025 0.00045
I30 0.00042 0.00098 -0.00004
I31 0.00046 0.00041 0.00032
I32 -0.00002 -0.00178 -0.00020
W1 -0.00056 0.00349 -0.00562
W2 0.00092 -0.00081 -0.00423
W3 0.00167 -0.00017 -0.00064
Bi1 0.01124 0.02615 0.06907
Bi2 -0.01167 0.00723 0.01842
Bi3 -0.00210 -0.00488 0.01268

Bi2 moved by 0.01500 0.00003 0.00004; energy -315741.971088
Sb1 -0.00593 0.00505 -0.00845
I1 -0.00136 -0.00150 -0.00279
I2 0.00048 0.00014 -0.00115
I3 0.00108 -0.00202 0.00003
I4 -0.00044 -0.00023 0.00101
I5 -0.00016 -0.00009 0.00080
I6 0.00099 -0.00061 0.00093
I7 0.00388 -0.00045 0.00339
I8 -0.00140 -0.00558 -0.00025
I9 0.00063 -0.00038 -0.00200
I10 0.00627 0.00036 0.00730
I11 0.01129 -0.01533 0.00886
I12 -0.00025 -0.00145 0.00155
I13 -0.00174 0.00057 -0.00001
I14 -0.00458 0.00133 0.00043
I15 -0.00363 -0.00352 0.00024
I16 0.02058 -0.00971 -0.02033
I17 0.01113 -0.00773 -0.01244
I18 0.00877 0.01260 0.01329
I19 -0.00612 0.00242 0.00210
I20 -0.00168 0.00055 0.00033
I21 0.00019 0.00003 0.00028
I22 -0.00014 0.00002 0.00044
I23 -0.00075 -0.00072 0.00077
I24 0.00334 0.00183 -0.00077
I25 -0.00095 0.00120 0.00199
I26 -0.00052 -0.00158 0.00032
I27 -0.00009 -0.00003 0.00082
I28 -0.00102 -0.00025 -0.00049
I29 0.00004 0.00135 0.00041
I30 -0.00007 0.00129 -0.00069
I31 0.00028 -0.00004 0.00059
I32 -0.00018 0.00050 -0.00109
W1 -0.00233 0.00176 -0.00299
W2 0.00437 -0.00399 -0.00112
W3 -0.00039 0.00020 0.00419
Bi1 0.02298 0.00937 0.00186
Bi2 -0.08082 0.00360 -0.00177
Bi3 0.01823 0.01106 0.00439

Bi2 moved by -0.01500 -0.00003 -0.00004; energy -315741.971146
Sb1 0.00654 -0.00430 0.00739
I1 -0.00122 -0.00207 -0.00045
I2 -0.00001 0.00028 0.00035
I3 0.00003 0.00119 -0.00034
I4 -0.00036 -0.00018 0.00020
I5 -0.00069 0.00012 0.00044
I6 -0.00029 0.00096 -0.00050
I7 -0.00410 -0.00063 -0.00310
I8 0.00187 0.00563 0.00076
I9 -0.00208 0.00133 0.00075
I10 -0.00502 -0.00091 -0.00742
I11 -0.01071 0.01569 -0.00905
I12 -0.00027 0.00027 -0.00084
I13 0.00055 0.00015 -0.00047
I14 0.00431 -0.00191 -0.00059
I15 0.00254 0.00319 0.00162
I16 -0.01820 0.00846 0.01779
I17 -0.01063 0.00798 0.01179
I18 -0.00944 -0.01254 -0.01364
I19 0.00560 -0.00226 -0.00097
I20 0.00205 -0.00001 -0.00071
I21 -0.00071 -0.00115 -0.00136
I22 -0.00065 0.00051 -0.00029
I23 0.00077 -0.00013 -0.00023
I24 0.00260 0.00218 -0.00195
I25 0.00149 -0.00102 -0.00178
I26 -0.00089 -0.00197 0.00064
I27 -0.00075 -0.00055 -0.00017
I28 -0.00006 -0.00102 -0.00171
I29 -0.00087 -0.00068 0.00022
I30 0.00044 0.00039 -0.00022
I31 0.00005 0.00097 0.00033
I32 0.00010 -0.00002 -0.00036
W1 0.00108 -0.00186 0.00027
W2 -0.00289 0.00369 0.00612
W3 0.00214 0.00017 0.00018
Bi1 -0.02134 -0.00910 -0.00431
Bi2 0.07703 -0.00279 0.00413
Bi3 -0.01803 -0.00805 -0.00251

Bi2 moved by 0.00743 0.01303 0.00003; energy -315741.971105
Sb1 0.00070 0.01771 0.00030
I1 -0.00121 -0.00164 -0.00242
I2 0.00041 0.00074 -0.00054
I3 0.00025 -0.00078 0.00029
I4 -0.00072 -0.00019 0.00000
I5 0.00087 -0.00064 -0.00075
I6 0.00060 -0.00013 0.00038
I7 -0.00250 -0.00167 -0.00354
I8 -0.00078 -0.00531 0.00127
I9 0.00000 0.00090 -0.00072
I10 0.00380 0.00394 0.01110
I11 -0.00710 0.03248 -0.01684
I12 -0.00194 -0.00421 -0.00007
I13 0.00143 -0.00015 -0.00129
I14 -0.00384 0.00099 0.00165
I15 -0.00233 -0.00141 0.00058
I16 0.00699 -0.00024 -0.00586
I17 0.00435 0.00005 -0.00359
I18 0.01027 0.02253 0.02112
I19 -0.00514 0.00250 0.00240
I20 -0.00020 0.00004 0.00016
I21 -0.00014 -0.00050 -0.00024
I22 -0.00176 0.00066 0.00020
I23 -0.00064 0.00017 0.00028
I24 0.00319 0.00201 -0.00068
I25 -0.00038 0.00069 0.00100
I26 -0.00049 -0.00189 0.00057
I27 0.00033 0.00029 0.00039
I28 -0.00079 -0.00093 -0.00088
I29 0.00044 0.00275 -0.00001
I30 -0.00025 0.00028 -0.00024
I31 -0.00012 0.00078 0.00097
I32 -0.00013 0.00007 -0.00079
W1 -0.00007 -0.00220 -0.00256
W2 0.00234 0.00020 0.00054
W3 -0.00250 -0.00325 0.00143
Bi1 0.01936 0.00283 -0.00684
Bi2 -0.03808 -0.06995 0.00577
Bi3 0.01577 0.00252 -0.00254

Bi2 moved by -0.00743 -0.01303 -0.00003; energy -315741.971124
Sb1 -0.00008 -0.01672 -0.00138
I1 -0.00136 -0.00192 -0.00082
I2 0.00006 -0.00032 -0.00026
I3 0.00085 -0.00004 -0.00060
I4 -0.00008 -0.00022 0.00120
I5 -0.00171 0.00067 0.00198
I6 0.00010 0.00046 0.00006
I7 0.00223 0.00071 0.00372
I8 0.00122 0.00526 -0.00075
I9 -0.00144 0.00003 -0.00055
I10 -0.00227 -0.00416 -0.01085
I11 0.00826 -0.03276 0.01729
I12 0.00142 0.00299 0.00077
I13 -0.00262 0.00086 0.00080
I14 0.00353 -0.00157 -0.00180
I15 0.00125 0.00110 0.00129
I16 -0.00585 -0.00081 0.00439
I17 -0.00286 -0.00009 0.00221
I18 -0.01157 -0.02299 -0.02213
I19 0.00463 -0.00234 -0.00127
I20 0.00057 0.00052 -0.00052
I21 -0.00038 -0.00061 -0.00083
I22 0.00096 -0.00013 -0.00002
I23 0.00066 -0.00101 0.00025
I24 0.00277 0.00201 -0.00204
I25 0.00093 -0.00051 -0.00079
I26 -0.00092 -0.00166 0.00039
I27 -0.00118 -0.00087 0.00026
I28 -0.00029 -0.00034 -0.00130
I29 -0.00127 -0.00207 0.00061
I30 0.00063 0.00140 -0.00067
I31 0.00044 0.00016 -0.00006
I32 0.00006 0.00041 -0.00066
W1 -0.00116 0.00212 -0.00017
W2 -0.00086 -0.00052 0.00443
W3 0.00423 0.00360 0.00297
Bi1 -0.01759 -0.00239 0.00447
Bi2 0.03428 0.07135 -0.00399
Bi3 -0.01556 0.00039 0.00437

Bi2 moved by 0.00238 0.00543 0.01378; energy -315741.971152
Sb1 -0.00590 0.00646 -0.01226
I1 -0.00124 -0.00163 -0.00214
I2 0.00092 0.00025 -0.00122
I3 0.00063 -0.00014 0.00086
I4 -0.00047 -0.00019 0.00069
I5 -0.00063 -0.00015 0.00125
I6 0.00029 0.00048 -0.00055
I7 0.00338 0.00068 0.00602
I8 0.00155 -0.00190 0.00429
I9 0.00082 -0.00010 -0.00160
I10 0.00366 0.00382 0.01626
I11 0.00647 -0.01263 0.01345
I12 0.00055 -0.00061 0.00209
I13 -0.00207 -0.00018 0.00030
I14 -0.00157 0.00092 0.00286
I15 0.00180 0.00188 0.00179
I16 -0.00929 0.00809 0.01654
I17 -0.00357 0.00689 0.01013
I18 0.00839 0.02277 0.02752
I19 -0.00413 0.00213 0.00436
I20 0.00099 0.00019 -0.00005
I21 -0.00043 -0.00084 -0.00107
I22 -0.00031 0.00047 0.00017
I23 -0.00019 0.00104 -0.00037
I24 0.00278 0.00181 -0.00113
I25 0.00061 -0.00002 -0.00041
I26 -0.00091 -0.00141 0.00028
I27 -0.00061 -0.00048 0.00020
I28 -0.00086 -0.00111 -0.00172
I29 0.00001 0.00196 0.00061
I30 0.00015 0.00111 -0.00077
I31 -0.00022 0.00057 -0.00011
I32 0.00004 0.00028 -0.00091
W1 -0.00052 -0.00268 0.00333
W2 0.00028 0.00076 0.00585
W3 0.00081 0.00004 0.00591
Bi1 0.01153 -0.00809 -0.01839
Bi2 -0.01557 -0.02219 -0.06972
Bi3 0.00283 -0.00825 -0.01235

Bi2 moved by -0.00238 -0.00543 -0.01378; energy -315741.971130
Sb1 0.00648 -0.00563 0.01113
I1 -0.00133 -0.00194 -0.00110
I2 -0.00045 0.00016 0.00042
I3 0.00048 -0.00069 -0.00117
I4 -0.00032 -0.00023 0.00053
I5 -0.00022 0.00018 -0.00001
I6 0.00040 -0.00015 0.00099
I7 -0.00359 -0.00175 -0.00572
I8 -0.00110 0.00188 -0.00377
I9 -0.00225 0.00102 0.00032
I10 -0.00208 -0.00397 -0.01598
I11 -0.00579 0.01297 -0.01378
I12 -0.00107 -0.00058 -0.00139
I13 0.00086 0.00090 -0.00078
I14 0.00126 -0.00150 -0.00302
I15 -0.00288 -0.00219 0.00007
I16 0.01079 -0.00916 -0.01821
I17 0.00487 -0.00689 -0.01141
I18 -0.00992 -0.02353 -0.02861
I19 0.00364 -0.00198 -0.00323
I20 -0.00062 0.00037 -0.00031
I21 -0.00008 -0.00027 0.00001
I22 -0.00048 0.00005 -0.00001
I23 0.00021 -0.00189 0.00091
I24 0.00317 0.00220 -0.00159
I25 -0.00005 0.00020 0.00061
I26 -0.00050 -0.00213 0.00068
I27 -0.00024 -0.00010 0.00044
I28 -0.00023 -0.00016 -0.00047
I29 -0.00084 -0.00130 0.00003
I30 0.00022 0.00056 -0.00014
I31 0.00054 0.00035 0.00102
I32 -0.00011 0.00020 -0.00054
W1 -0.00073 0.00263 -0.00607
W2 0.00119 -0.00107 -0.00088
W3 0.00093 0.00034 -0.00151
Bi1 -0.00972 0.00849 0.01605
Bi2 0.01223 0.02340 0.07226
Bi3 -0.00270 0.01119 0.01420

Bi3 moved by 0.01500 0.00003 0.00004; energy -315741.971170
Sb1 0.00833 -0.01095 0.00095
I1 0.00317 0.00357 -0.01386
I2 0.00060 -0.00004 -0.00082
I3 0.00797 -0.01216 0.00948
I4 0.00038 -0.00028 0.00022
I5 -0.00326 0.00142 0.00254
I6 0.00013 0.00040 -0.00027
I7 -0.00055 0.00017 -0.00004
I8 -0.00068 0.00374 -0.00194
I9 0.00072 -0.00067 -0.00171
I10 0.00186 -0.00040 -0.00724
I11 0.00060 -0.00203 0.00178
I12 -0.00135 0.00460 -0.00170
I13 0.00057 0.00063 0.00004
I14 0.02365 -0.00431 -0.02441
I15 0.01276 0.01042 0.01163
I16 0.00120 0.00434 0.00662
I17 -0.00370 0.00016 0.00073
I18 -0.00528 -0.00129 -0.00069
I19 0.00041 -0.00058 0.00244
I20 -0.00031 0.00134 0.00100
I21 -0.00103 -0.00090 -0.00021
I22 -0.00029 0.00032 0.00031
I23 0.00014 0.00021 -0.00029
I24 0.00211 0.00057 0.00454
I25 0.00049 -0.00018 0.00029
I26 -0.00128 -0.00214 0.00030
I27 -0.00094 -0.00076 -0.00004
I28 0.00093 0.00022 0.00067
I29 -0.00004 -0.00085 0.00027
I30 0.00017 0.00062 -0.00042
I31 0.00009 0.00045 -0.00039
I32 -0.00011 0.00026 -0.00088
W1 0.00031 -0.00049 0.00190
W2 -0.00006 -0.00156 0.00026
W3 -0.00398 0.00232 0.00257
Bi1 0.01216 -0.01374 0.00469
Bi2 0.01617 0.00782 -0.00238
Bi3 -0.07205 0.00975 0.00405

Bi3 moved by -0.01500 -0.00003 -0.00004; energy -315741.971173
Sb1 -0.00775 0.01182 -0.00205
I1 -0.00573 -0.00712 0.01060
I2 -0.00013 0.00046 0.00001
I3 -0.00689 0.01159 -0.00998
I4 -0.00117 -0.00013 0.00100
I5 0.00243 -0.00139 -0.00131
I6 0.00056 -0.00007 0.00071
I7 0.00035 -0.00127 0.00034
I8 0.00114 -0.00375 0.00245
I9 -0.00216 0.00159 0.00046
I10 -0.00130 -0.00033 0.00731
I11 0.00005 0.00257 -0.00213
I12 0.00083 -0.00580 0.00241
I13 -0.00177 0.00010 -0.00051
I14 -0.02271 0.00311 0.02306
I15 -0.01325 -0.01002 -0.00944
I16 -0.00046 -0.00573 -0.00832
I17 0.00523 -0.00020 -0.00213
I18 0.00507 0.00188 0.00090
I19 -0.00088 0.00070 -0.00127
I20 0.00068 -0.00078 -0.00136
I21 0.00051 -0.00021 -0.00086
I22 -0.00050 0.00021 -0.00015
I23 -0.00011 -0.00104 0.00081
I24 0.00383 0.00344 -0.00727
I25 0.00004 0.00036 -0.00007
I26 -0.00013 -0.00142 0.00067
I27 0.00010 0.00018 0.00069
I28 -0.00204 -0.00149 -0.00286
I29 -0.00079 0.00153 0.00035
I30 0.00021 0.00107 -0.00049
I31 0.00024 0.00048 0.00129
I32 0.00003 0.00022 -0.00058
W1 -0.00156 0.00041 -0.00461
W2 0.00158 0.00125 0.00474
W3 0.00572 -0.00198 0.00183
Bi1 -0.01036 0.01410 -0.00707
Bi2 -0.02013 -0.00755 0.00405
Bi3 0.07122 -0.00679 -0.00123

Bi3 moved by 0.00743 0.01303 0.00003; energy -315741.971219
Sb1 -0.00449 -0.00183 0.00484
I1 0.00398 0.00632 -0.01816
I2 0.00056 0.00044 -0.00024
I3 -0.00248 0.01740 -0.01501
I4 -0.00088 0.00032 0.00130
I5 0.00026 0.00006 -0.00006
I6 0.00014 -0.00039 0.00028
I7 0.00015 0.00103 0.00003
I8 -0.00012 -0.00039 -0.00093
I9 -0.00115 0.00151 -0.00039
I10 0.00146 0.00340 -0.00206
I11 0.00041 -0.00163 0.00222
I12 -0.00002 -0.00175 0.00042
I13 0.00031 0.00072 -0.00001
I14 0.00396 0.00281 -0.00472
I15 0.01630 0.01752 0.01573
I16 0.00022 0.01096 0.01185
I17 -0.00357 0.00018 0.00131
I18 0.00022 -0.00006 -0.00122
I19 0.00346 0.00532 -0.00604
I20 -0.00025 0.00063 0.00014
I21 -0.00103 -0.00150 -0.00059
I22 -0.00040 0.00028 0.00030
I23 0.00015 0.00117 -0.00075
I24 0.00185 0.00022 0.00658
I25 0.00060 -0.00014 0.00002
I26 -0.00070 -0.00303 0.00072
I27 -0.00016 -0.00034 0.00105
I28 -0.00042 -0.00002 -0.00046
I29 -0.00052 0.00010 0.00175
I30 0.00023 0.00141 -0.00106
I31 -0.00017 0.00088 0.00015
I32 -0.00015 -0.00005 -0.00126
W1 -0.00079 -0.00201 -0.00110
W2 0.00112 -0.00079 0.00358
W3 0.00054 -0.00099 -0.00267
Bi1 -0.00573 0.00263 0.00610
Bi2 0.01533 0.00034 -0.00989
Bi3 -0.02821 -0.06073 0.00826

Bi3 moved by -0.00743 -0.01303 -0.00003; energy -315741.971183
Sb1 0.00516 0.00259 -0.00591
I1 -0.00646 -0.00979 0.01480
I2 -0.00009 -0.00001 -0.00056
I3 0.00325 -0.01785 0.01430
I4 0.00009 -0.00072 -0.00009
I5 -0.00112 -0.00003 0.00130
I6 0.00056 0.00073 0.00016
I7 -0.00036 -0.00214 0.00027
I8 0.00057 0.00041 0.00142
I9 -0.00028 -0.00058 -0.00089
I10 -0.00049 -0.00423 0.00175
I11 0.00025 0.00217 -0.00258
I12 -0.00048 0.00052 0.00030
I13 -0.00150 0.00001 -0.00046
I14 -0.00438 -0.00340 0.00466
I15 -0.01607 -0.01647 -0.01313
I16 0.00010 -0.01288 -0.01404
I17 0.00514 -0.00021 -0.00271
I18 -0.00048 0.00062 0.00141
I19 -0.00390 -0.00541 0.00741
I20 0.00061 -0.00006 -0.00049
I21 0.00050 0.00039 -0.00049
I22 -0.00039 0.00024 -0.00015
I23 -0.00012 -0.00201 0.00129
I24 0.00408 0.00378 -0.00927
I25 -0.00008 0.00032 0.00020
I26 -0.00071 -0.00052 0.00025
I27 -0.00067 -0.00023 -0.00039
I28 -0.00068 -0.00125 -0.00174
I29 -0.00031 0.00057 -0.00113
I30 0.00014 0.00027 0.00014
I31 0.00050 0.00005 0.00076
I32 0.00007 0.00053 -0.00019
W1 -0.00047 0.00192 -0.00161
W2 0.00042 0.00046 0.00141
W3 0.00116 0.00135 0.00707
Bi1 0.00754 -0.00221 -0.00855
Bi2 -0.01929 0.00006 0.01167
Bi3 0.02817 0.06300 -0.00620

Bi3 moved by 0.00238 0.00543 0.01378; energy -315741.971222
Sb1 0.00377 0.00366 -0.01035
I1 0.00112 0.00289 -0.01560
I2 0.00056 0.00017 -0.00046
I3 0.00390 -0.01181 0.01553
I4 0.00012 -0.00007 0.00084
I5 -0.00343 0.00068 0.00281
I6 0.00020 0.00026 -0.00041
I7 -0.00013 0.00025 0.00111
I8 0.00048 -0.00167 0.00251
I9 -0.00032 0.00008 -0.00062
I10 0.00102 0.00167 0.00912
I11 0.00081 -0.00118 0.00181
I12 0.00025 -0.00352 0.00267
I13 -0.00029 0.00052 -0.00005
I14 -0.01754 0.00407 0.02380
I15 0.00992 0.01042 0.01614
I16 0.00167 0.01239 0.01673
I17 -0.00323 0.00067 0.00192
I18 -0.00080 0.00137 0.00291
I19 -0.00313 -0.00161 0.00805
I20 0.00029 -0.00022 -0.00058
I21 -0.00116 -0.00163 -0.00122
I22 -0.00033 -0.00002 0.00021
I23 0.00001 0.00055 -0.00019
I24 0.00253 0.00084 0.00540
I25 0.00063 -0.00024 -0.00017
I26 -0.00086 -0.00095 0.00062
I27 -0.00061 -0.00059 0.00036
I28 -0.00156 -0.00072 -0.00162
I29 0.00041 0.00136 0.00112
I30 0.00001 0.00093 -0.00066
I31 -0.00031 0.00048 -0.00022
I32 -0.00010 0.00009 -0.00111
W1 0.00055 -0.00052 0.00182
W2 0.00206 0.00191 0.00647
W3 -0.00234 -0.00340 0.00342
Bi1 0.00422 0.00673 -0.01319
Bi2 0.00761 -0.00556 -0.01511
Bi3 -0.00599 -0.01828 -0.06382

Bi3 moved by -0.00238 -0.00543 -0.01378; energy -315741.971177
Sb1 -0.00311 -0.00288 0.00926
I1 -0.00369 -0.00646 0.01235
I2 -0.00009 0.00025 -0.00035
I3 -0.00286 0.01120 -0.01587
I4 -0.00091 -0.00034 0.00038
I5 0.00257 -0.00065 -0.00158
I6 0.00050 0.00007 0.00085
I7 -0.00008 -0.00135 -0.00081
I8 -0.00003 0.00169 -0.00202
I9 -0.00111 0.00085 -0.00066
I10 -0.00018 -0.00244 -0.00930
I11 -0.00016 0.00173 -0.00217
I12 -0.00077 0.00232 -0.00196
I13 -0.00091 0.00021 -0.00041
I14 0.01804 -0.00490 -0.02444
I15 -0.01033 -0.01003 -0.01396
I16 -0.00127 -0.01424 -0.01879
I17 0.00479 -0.00071 -0.00333
I18 0.00056 -0.00080 -0.00272
I19 0.00266 0.00170 -0.00688
I20 0.00007 0.00078 0.00023
I21 0.00063 0.00052 0.00015
I22 -0.00046 0.00055 -0.00005
I23 0.00001 -0.00138 0.00071
I24 0.00341 0.00317 -0.00814
I25 -0.00010 0.00042 0.00039
I26 -0.00054 -0.00260 0.00035
I27 -0.00023 0.00001 0.00029
I28 0.00046 -0.00056 -0.00059
I29 -0.00124 -0.00069 -0.00048
I30 0.00036 0.00074 -0.00025
I31 0.00063 0.00045 0.00113
I32 0.00002 0.00039 -0.00034
W1 -0.00181 0.00044 -0.00454
W2 -0.00051 -0.00222 -0.00149
W3 0.00408 0.00378 0.00097
Bi1 -0.00245 -0.00633 0.01081
Bi2 -0.01151 0.00596 0.01690
Bi3 0.00556 0.02137 0.06636
```

The force constants are Φ(iα, jβ) = −ΔF(jβ)/Δu(iα), with the forces at rest taken off. In the first cell the force on Sb1 changes by -0.08888 eV/Å along its shift, so its spring that way is 0.08888/0.015 = 5.925 eV/Å² from this one sense. The two senses are averaged, and symmetry supplies the other atoms.

An exact Φ is symmetric, and each row sums to zero over the atoms, since moving the whole crystal costs nothing. The raw one is asymmetric by 0.00016 eV/Å² in root mean square and 0.0042 at most, and its sums miss zero by up to 0.00034. Both faults were taken out. That repair, weighted by the masses and applied to a mode's eigenvector, measures the mode's noise, which is taken as no less than the root-mean-square asymmetry divided by the mode's mean mass, weighted by the squared displacements. For the lowest mode its size is 3.33e-06 eV/Å²/amu, which is worth 521.47 × √3.33e-06 = 1.0 cm⁻¹. A mode whose frequency is under its own noise can't be told from zero.

Each site's own block of Φ gives the springs that hold it when all other atoms stand still, and the frequencies at which it would rattle alone:

| Site | Atoms | Principal springs (eV/Å²) | Lone frequencies (cm⁻¹) |
| --- | --- | --- | --- |
| Sb1 | 1 | 4.85 5.05 6.88 | 104 106 124 |
| I1 | 1 | 1.42 2.24 4.11 | 55 69 94 |
| I2 | 1 | 2.05 2.64 7.47 | 66 75 127 |
| I3 | 1 | 1.36 2.26 5.29 | 54 70 106 |
| I4 | 1 | 1.58 2.93 9.56 | 58 79 143 |
| I5 | 1 | 0.81 1.15 6.94 | 42 50 122 |
| I6 | 1 | 2.11 2.50 8.15 | 67 73 132 |
| I7 | 1 | 0.97 1.88 4.81 | 46 63 102 |
| I8 | 1 | 0.68 2.67 4.52 | 38 76 98 |
| I9 | 1 | 2.01 2.35 9.72 | 66 71 144 |
| I10 | 1 | 1.57 1.79 3.06 | 58 62 81 |
| I11 | 1 | 0.62 1.05 6.03 | 36 47 114 |
| I12 | 1 | 0.87 2.09 5.05 | 43 67 104 |
| I13 | 1 | 1.76 2.25 13.24 | 61 69 168 |
| I14 | 1 | 0.86 3.39 5.08 | 43 85 104 |
| I15 | 1 | 0.86 2.90 4.15 | 43 79 94 |
| I16 | 1 | 0.79 2.83 4.43 | 41 78 97 |
| I17 | 1 | 0.87 3.12 4.59 | 43 82 99 |
| I18 | 1 | 0.68 3.00 4.71 | 38 80 100 |
| I19 | 1 | 0.68 2.33 4.73 | 38 71 101 |
| I20 | 1 | 2.15 2.67 8.67 | 68 76 136 |
| I21 | 1 | 1.89 2.14 8.37 | 64 68 134 |
| I22 | 1 | 2.00 2.91 8.88 | 66 79 138 |
| I23 | 1 | 2.08 2.59 9.09 | 67 74 140 |
| I24 | 1 | 1.71 2.85 5.84 | 61 78 112 |
| I25 | 1 | 1.72 2.23 8.62 | 61 69 136 |
| I26 | 1 | 1.84 2.27 10.73 | 63 70 152 |
| I27 | 1 | 1.93 2.10 9.93 | 64 67 146 |
| I28 | 1 | 1.90 2.56 7.98 | 64 74 131 |
| I29 | 1 | 1.62 3.07 9.92 | 59 81 146 |
| I30 | 1 | 1.93 2.21 8.16 | 64 69 132 |
| I31 | 1 | 1.69 2.33 9.30 | 60 71 141 |
| I32 | 1 | 1.90 2.72 9.17 | 64 76 140 |
| W1 | 1 | 7.40 8.03 10.16 | 105 109 123 |
| W2 | 1 | 7.90 8.71 9.59 | 108 114 119 |
| W3 | 1 | 11.15 11.99 12.74 | 128 133 137 |
| Bi1 | 1 | 4.97 5.27 5.69 | 80 83 86 |
| Bi2 | 1 | 4.93 5.15 6.05 | 80 82 89 |
| Bi3 | 1 | 4.11 5.06 5.62 | 73 81 86 |

### The modes

Dividing Φ by the square roots of the two masses gives the dynamical matrix, whose eigenvalues are the squared frequencies. Three are the crystal's rigid translations, which leaves 114 optical modes. The matrix was first split by the point group's representations, so that each mode has a label however close two frequencies lie. By symmetry the optical modes are 114A, allowed in both Raman and infrared spectra.

For the highest mode the eigenvalue is 0.1529 eV/Å²/amu, and 521.47 × √0.1529 = 203.9 cm⁻¹. These are transverse frequencies, without the field of a long polar wave. The number of atoms that take part is the inverse of the sum of the squares of their shares of the kinetic energy.

| Mode | cm⁻¹ | THz | Symmetry | Allowed in | Atoms taking part | Kinetic energy and motion |
| --- | --- | --- | --- | --- | --- | --- |
| 1 | 7.5 | 0.22 | A | Raman and infrared | 32.4 | I 77% |
| 2 | 11.5 | 0.35 | A | Raman and infrared | 27.3 | I 76% |
| 3 | 18.0 | 0.54 | A | Raman and infrared | 19.3 | I 86% |
| 4 | 18.4 | 0.55 | A | Raman and infrared | 27.0 | I 91% |
| 5 | 20.0 | 0.60 | A | Raman and infrared | 23.3 | I 93% |
| 6 | 22.6 | 0.68 | A | Raman and infrared | 19.7 | I 91% |
| 7 | 23.6 | 0.71 | A | Raman and infrared | 20.5 | I 94% |
| 8 | 26.1 | 0.78 | A | Raman and infrared | 22.9 | I 85% |
| 9 | 26.6 | 0.80 | A | Raman and infrared | 22.4 | I 87% |
| 10 | 26.8 | 0.80 | A | Raman and infrared | 22.3 | I 90% |
| 11 | 29.3 | 0.88 | A | Raman and infrared | 15.1 | I 73%, Bi 22% |
| 12 | 29.5 | 0.89 | A | Raman and infrared | 16.8 | I 84% |
| 13 | 30.2 | 0.91 | A | Raman and infrared | 23.6 | I 86% |
| 14 | 30.4 | 0.91 | A | Raman and infrared | 26.4 | I 79% |
| 15 | 31.7 | 0.95 | A | Raman and infrared | 12.1 | I 85% |
| 16 | 32.8 | 0.98 | A | Raman and infrared | 18.1 | I 91% |
| 17 | 33.0 | 0.99 | A | Raman and infrared | 20.9 | I 87% |
| 18 | 33.5 | 1.00 | A | Raman and infrared | 22.6 | I 78% |
| 19 | 34.6 | 1.04 | A | Raman and infrared | 19.8 | I 82% |
| 20 | 35.3 | 1.06 | A | Raman and infrared | 25.1 | I 87% |
| 21 | 36.4 | 1.09 | A | Raman and infrared | 22.5 | I 84% |
| 22 | 36.9 | 1.11 | A | Raman and infrared | 23.3 | I 84% |
| 23 | 37.9 | 1.14 | A | Raman and infrared | 20.1 | I 85% |
| 24 | 38.6 | 1.16 | A | Raman and infrared | 18.8 | I 85% |
| 25 | 39.3 | 1.18 | A | Raman and infrared | 16.3 | I 82% |
| 26 | 40.0 | 1.20 | A | Raman and infrared | 16.2 | I 91% |
| 27 | 40.7 | 1.22 | A | Raman and infrared | 18.9 | I 89% |
| 28 | 41.4 | 1.24 | A | Raman and infrared | 22.9 | I 84% |
| 29 | 42.2 | 1.26 | A | Raman and infrared | 21.7 | I 85% |
| 30 | 42.6 | 1.28 | A | Raman and infrared | 19.3 | I 84% |
| 31 | 44.4 | 1.33 | A | Raman and infrared | 22.1 | I 83% |
| 32 | 45.7 | 1.37 | A | Raman and infrared | 16.4 | I 88% |
| 33 | 45.9 | 1.38 | A | Raman and infrared | 12.5 | I 85% |
| 34 | 46.4 | 1.39 | A | Raman and infrared | 26.3 | I 81% |
| 35 | 48.6 | 1.46 | A | Raman and infrared | 15.2 | I 78%, Bi 19% |
| 36 | 48.9 | 1.47 | A | Raman and infrared | 23.5 | I 87% |
| 37 | 49.6 | 1.49 | A | Raman and infrared | 19.3 | I 86% |
| 38 | 50.5 | 1.51 | A | Raman and infrared | 13.8 | I 88% |
| 39 | 52.1 | 1.56 | A | Raman and infrared | 21.7 | I 81% |
| 40 | 52.8 | 1.58 | A | Raman and infrared | 20.9 | I 89% |
| 41 | 53.8 | 1.61 | A | Raman and infrared | 20.6 | I 82% |
| 42 | 55.1 | 1.65 | A | Raman and infrared | 24.8 | I 90% |
| 43 | 56.0 | 1.68 | A | Raman and infrared | 14.9 | I 93% |
| 44 | 56.4 | 1.69 | A | Raman and infrared | 23.0 | I 84% |
| 45 | 56.9 | 1.70 | A | Raman and infrared | 20.8 | I 93% |
| 46 | 58.2 | 1.75 | A | Raman and infrared | 15.9 | I 86% |
| 47 | 59.3 | 1.78 | A | Raman and infrared | 14.5 | I 89% |
| 48 | 60.4 | 1.81 | A | Raman and infrared | 17.7 | I 90% |
| 49 | 61.8 | 1.85 | A | Raman and infrared | 14.4 | I 84% |
| 50 | 62.8 | 1.88 | A | Raman and infrared | 18.7 | I 83% |
| 51 | 63.7 | 1.91 | A | Raman and infrared | 20.2 | I 86% |
| 52 | 64.4 | 1.93 | A | Raman and infrared | 20.9 | I 82% |
| 53 | 65.0 | 1.95 | A | Raman and infrared | 15.9 | I 81% |
| 54 | 67.0 | 2.01 | A | Raman and infrared | 21.8 | I 90% |
| 55 | 68.2 | 2.05 | A | Raman and infrared | 21.9 | I 85% |
| 56 | 69.9 | 2.09 | A | Raman and infrared | 17.3 | I 78% |
| 57 | 71.4 | 2.14 | A | Raman and infrared | 11.5 | I 94% |
| 58 | 72.6 | 2.18 | A | Raman and infrared | 23.1 | I 71% |
| 59 | 75.4 | 2.26 | A | Raman and infrared | 18.2 | I 75% |
| 60 | 75.9 | 2.28 | A | Raman and infrared | 16.1 | I 78% |
| 61 | 77.7 | 2.33 | A | Raman and infrared | 16.4 | I 70%, W 25% |
| 62 | 79.7 | 2.39 | A | Raman and infrared | 11.1 | I 61%, W 36% |
| 63 | 82.5 | 2.47 | A | Raman and infrared | 10.2 | I 69%, W 30% |
| 64 | 83.7 | 2.51 | A | Raman and infrared | 20.6 | I 81% |
| 65 | 85.9 | 2.57 | A | Raman and infrared | 16.1 | I 88% |
| 66 | 87.6 | 2.62 | A | Raman and infrared | 12.7 | I 83% |
| 67 | 87.9 | 2.64 | A | Raman and infrared | 20.3 | I 77%, W 21% |
| 68 | 89.3 | 2.68 | A | Raman and infrared | 15.0 | I 85% |
| 69 | 90.1 | 2.70 | A | Raman and infrared | 6.8 | I 87% |
| 70 | 91.0 | 2.73 | A | Raman and infrared | 19.3 | I 84% |
| 71 | 91.6 | 2.75 | A | Raman and infrared | 14.4 | I 87% |
| 72 | 91.9 | 2.76 | A | Raman and infrared | 13.6 | I 84% |
| 73 | 92.7 | 2.78 | A | Raman and infrared | 12.6 | I 80%, W 19% |
| 74 | 93.0 | 2.79 | A | Raman and infrared | 17.9 | I 80%, W 19% |
| 75 | 94.2 | 2.82 | A | Raman and infrared | 16.0 | I 92% |
| 76 | 95.1 | 2.85 | A | Raman and infrared | 18.5 | I 89% |
| 77 | 95.7 | 2.87 | A | Raman and infrared | 20.3 | I 88% |
| 78 | 96.6 | 2.89 | A | Raman and infrared | 21.3 | I 86% |
| 79 | 97.0 | 2.91 | A | Raman and infrared | 15.2 | I 91% |
| 80 | 97.4 | 2.92 | A | Raman and infrared | 12.3 | I 94% |
| 81 | 99.1 | 2.97 | A | Raman and infrared | 6.0 | I 91% |
| 82 | 100.4 | 3.01 | A | Raman and infrared | 22.9 | I 92% |
| 83 | 100.8 | 3.02 | A | Raman and infrared | 17.5 | I 89% |
| 84 | 104.6 | 3.14 | A | Raman and infrared | 7.8 | I 91% |
| 85 | 106.9 | 3.21 | A | Raman and infrared | 7.5 | I 96% |
| 86 | 108.3 | 3.25 | A | Raman and infrared | 10.8 | I 88% |
| 87 | 109.8 | 3.29 | A | Raman and infrared | 6.5 | I 83% |
| 88 | 116.0 | 3.48 | A | Raman and infrared | 8.0 | I 85% |
| 89 | 119.0 | 3.57 | A | Raman and infrared | 9.7 | I 68%, Bi 30% |
| 90 | 120.4 | 3.61 | A | Raman and infrared | 14.3 | I 68%, Bi 24% |
| 91 | 121.6 | 3.65 | A | Raman and infrared | 12.1 | I 80% |
| 92 | 122.3 | 3.67 | A | Raman and infrared | 4.8 | I 95%; stretches W–I |
| 93 | 125.0 | 3.75 | A | Raman and infrared | 10.6 | I 84% |
| 94 | 126.4 | 3.79 | A | Raman and infrared | 5.9 | I 97%; stretches W–I |
| 95 | 128.6 | 3.86 | A | Raman and infrared | 11.6 | I 60%, Bi 32% |
| 96 | 129.8 | 3.89 | A | Raman and infrared | 6.6 | I 92%; stretches W–I |
| 97 | 131.4 | 3.94 | A | Raman and infrared | 13.1 | I 66%, Bi 28% |
| 98 | 134.3 | 4.03 | A | Raman and infrared | 8.3 | I 92% |
| 99 | 135.8 | 4.07 | A | Raman and infrared | 5.4 | I 92% |
| 100 | 141.7 | 4.25 | A | Raman and infrared | 9.1 | I 58%, Bi 22%, Sb 18% |
| 101 | 145.2 | 4.35 | A | Raman and infrared | 11.3 | I 54%, Sb 22%, Bi 18% |
| 102 | 147.5 | 4.42 | A | Raman and infrared | 13.4 | I 70%, W 20%; stretches W–I |
| 103 | 149.2 | 4.47 | A | Raman and infrared | 10.9 | I 67%, W 24%; stretches W–I |
| 104 | 158.8 | 4.76 | A | Raman and infrared | 8.3 | I 65%, W 25%; stretches W–I |
| 105 | 162.9 | 4.88 | A | Raman and infrared | 9.5 | I 69%, W 26%; stretches W–I |
| 106 | 165.5 | 4.96 | A | Raman and infrared | 3.9 | I 54%, Sb 36% |
| 107 | 167.6 | 5.03 | A | Raman and infrared | 6.4 | I 70%, W 29%; stretches W–I |
| 108 | 171.3 | 5.14 | A | Raman and infrared | 11.7 | I 91%; stretches W–I |
| 109 | 172.0 | 5.16 | A | Raman and infrared | 10.5 | I 85%; stretches W–I |
| 110 | 173.1 | 5.19 | A | Raman and infrared | 8.9 | I 82%, W 17%; stretches W–I |
| 111 | 177.5 | 5.32 | A | Raman and infrared | 8.0 | I 72%, W 26%; stretches W–I |
| 112 | 182.9 | 5.48 | A | Raman and infrared | 5.3 | I 55%, W 43%; stretches W–I |
| 113 | 188.9 | 5.66 | A | Raman and infrared | 3.5 | I 53%, W 46%; stretches W–I |
| 114 | 203.9 | 6.11 | A | Raman and infrared | 2.0 | I 64%, W 36%; stretches W–I |

The eigenvectors of the lowest and highest modes follow, weighted by mass and of unit length, with one partner of any degenerate set:

| Atom | 7 cm⁻¹ (A) | 12 cm⁻¹ (A) | 18 cm⁻¹ (A) | 189 cm⁻¹ (A) | 204 cm⁻¹ (A) |
| --- | --- | --- | --- | --- | --- |
| Sb1 | 0.081 -0.128 -0.003 | 0.084 0.099 -0.029 | -0.031 -0.010 0.026 | 0.036 -0.004 -0.062 | 0.001 0.003 0.011 |
| I1 | 0.045 -0.040 -0.009 | 0.058 0.029 -0.040 | 0.013 0.023 -0.106 | -0.003 0.005 -0.008 | -0.015 -0.019 0.041 |
| I2 | -0.070 0.109 0.047 | -0.073 -0.031 0.033 | 0.021 0.029 0.035 | 0.037 -0.017 -0.022 | -0.026 0.008 0.016 |
| I3 | 0.085 -0.135 0.017 | 0.075 0.073 -0.016 | -0.009 0.108 -0.017 | -0.003 -0.015 0.035 | 0.002 -0.002 0.003 |
| I4 | -0.083 0.160 -0.027 | -0.206 -0.180 -0.071 | 0.076 0.090 -0.063 | 0.007 -0.056 0.020 | 0.018 -0.025 -0.011 |
| I5 | 0.070 -0.066 -0.040 | 0.081 0.095 -0.032 | 0.023 -0.139 0.135 | -0.039 0.009 0.034 | 0.004 0.000 -0.003 |
| I6 | -0.096 0.097 -0.020 | -0.132 -0.076 0.042 | -0.017 0.011 0.038 | 0.005 -0.020 0.018 | -0.007 -0.028 0.019 |
| I7 | 0.079 -0.135 0.010 | 0.067 0.083 -0.006 | -0.028 0.013 0.005 | 0.006 0.003 0.011 | -0.003 -0.001 -0.004 |
| I8 | 0.144 -0.142 -0.039 | 0.130 0.112 -0.040 | -0.170 0.047 0.129 | 0.005 -0.005 0.012 | -0.002 0.000 -0.005 |
| I9 | -0.129 0.012 0.044 | -0.063 -0.009 0.003 | -0.077 -0.103 -0.164 | -0.021 -0.018 0.037 | 0.003 -0.015 -0.016 |
| I10 | 0.100 -0.109 0.020 | 0.111 0.134 -0.028 | -0.007 -0.044 -0.073 | 0.001 0.001 0.026 | 0.002 0.002 0.001 |
| I11 | 0.098 -0.084 0.079 | 0.223 0.155 0.035 | 0.151 -0.064 -0.170 | 0.001 -0.003 0.005 | -0.002 0.006 -0.039 |
| I12 | 0.070 -0.106 0.005 | 0.060 0.061 0.027 | -0.036 0.030 0.020 | 0.008 -0.016 0.018 | -0.001 0.000 -0.002 |
| I13 | -0.071 0.074 0.010 | -0.194 -0.043 0.028 | 0.078 -0.107 -0.191 | -0.039 -0.032 -0.026 | 0.547 0.259 0.498 |
| I14 | 0.073 -0.101 -0.035 | 0.171 0.123 0.045 | 0.022 0.026 -0.047 | -0.003 -0.018 0.041 | 0.001 -0.002 0.000 |
| I15 | 0.133 -0.119 -0.033 | 0.081 0.122 0.028 | 0.080 0.000 -0.089 | 0.007 0.008 -0.003 | 0.007 0.009 -0.015 |
| I16 | 0.102 -0.142 0.036 | 0.116 0.114 -0.020 | 0.018 0.087 -0.098 | -0.005 0.002 0.008 | 0.004 0.000 -0.003 |
| I17 | 0.081 -0.114 -0.014 | 0.136 0.021 0.051 | 0.090 -0.064 0.023 | 0.003 0.006 0.006 | -0.002 -0.005 -0.006 |
| I18 | 0.145 -0.169 0.049 | 0.149 0.013 0.063 | -0.017 -0.065 -0.049 | 0.007 0.005 0.004 | 0.000 -0.001 -0.004 |
| I19 | 0.111 -0.142 -0.012 | 0.115 0.096 -0.012 | 0.041 0.133 -0.021 | -0.002 -0.003 0.009 | -0.001 0.000 0.000 |
| I20 | -0.110 0.047 -0.047 | -0.053 -0.025 0.010 | -0.067 -0.159 0.208 | 0.027 -0.013 -0.031 | -0.046 0.026 0.036 |
| I21 | -0.119 0.137 -0.027 | -0.072 -0.134 -0.002 | -0.051 0.153 0.127 | -0.056 -0.034 -0.049 | -0.008 -0.005 -0.010 |
| I22 | -0.090 0.139 -0.001 | -0.130 -0.123 0.027 | -0.062 -0.052 0.006 | 0.045 -0.018 -0.027 | -0.027 0.016 0.016 |
| I23 | -0.098 0.148 0.046 | -0.057 -0.098 0.004 | 0.040 0.001 0.018 | 0.007 -0.084 0.063 | 0.002 -0.031 0.021 |
| I24 | -0.110 0.126 0.007 | -0.043 -0.100 -0.096 | -0.079 0.064 -0.100 | 0.008 -0.013 0.031 | -0.011 -0.002 -0.047 |
| I25 | -0.054 0.150 -0.034 | -0.103 -0.091 -0.034 | 0.048 0.181 0.153 | 0.046 -0.023 -0.032 | -0.030 0.020 0.020 |
| I26 | -0.020 0.072 -0.004 | -0.153 -0.060 0.013 | 0.038 -0.015 -0.111 | 0.001 0.427 -0.318 | -0.006 0.013 -0.015 |
| I27 | -0.097 0.149 0.001 | -0.128 -0.064 0.062 | -0.050 0.047 0.029 | -0.073 -0.041 -0.061 | -0.022 -0.015 -0.023 |
| I28 | -0.040 0.051 -0.052 | -0.126 -0.033 0.000 | 0.070 -0.179 0.198 | -0.031 -0.024 -0.020 | -0.006 -0.005 -0.006 |
| I29 | -0.154 0.126 0.064 | -0.060 -0.108 -0.026 | -0.101 0.021 -0.097 | 0.068 0.373 -0.177 | 0.001 0.048 -0.024 |
| I30 | -0.024 0.097 -0.038 | -0.130 -0.103 -0.056 | 0.177 -0.001 0.195 | 0.004 -0.005 0.011 | -0.005 -0.003 0.008 |
| I31 | -0.078 0.093 0.020 | -0.053 -0.103 0.009 | 0.021 -0.048 0.026 | -0.079 -0.049 -0.063 | -0.013 -0.010 -0.011 |
| I32 | -0.144 0.105 -0.033 | -0.042 -0.070 -0.003 | -0.272 -0.017 0.162 | 0.001 0.001 -0.001 | 0.003 -0.019 0.009 |
| W1 | -0.101 0.145 0.001 | -0.126 -0.092 0.055 | -0.015 -0.008 0.031 | 0.042 0.170 0.062 | 0.066 0.040 -0.036 |
| W2 | -0.090 0.116 -0.036 | -0.111 -0.093 -0.025 | -0.023 -0.021 0.255 | 0.004 0.068 0.093 | 0.075 -0.004 -0.045 |
| W3 | -0.102 0.108 0.027 | -0.170 -0.106 -0.023 | -0.008 -0.040 -0.170 | -0.016 -0.535 0.354 | -0.444 -0.210 -0.322 |
| Bi1 | 0.133 -0.157 -0.028 | 0.157 0.097 0.011 | 0.023 0.030 -0.013 | -0.013 0.018 -0.027 | 0.004 0.004 0.006 |
| Bi2 | 0.136 -0.153 0.038 | 0.179 0.129 -0.004 | 0.038 -0.062 -0.108 | -0.004 -0.006 -0.017 | 0.001 -0.015 0.017 |
| Bi3 | 0.138 -0.162 0.008 | 0.172 0.141 0.011 | 0.034 0.099 -0.095 | 0.008 0.011 -0.037 | -0.004 0.000 0.000 |

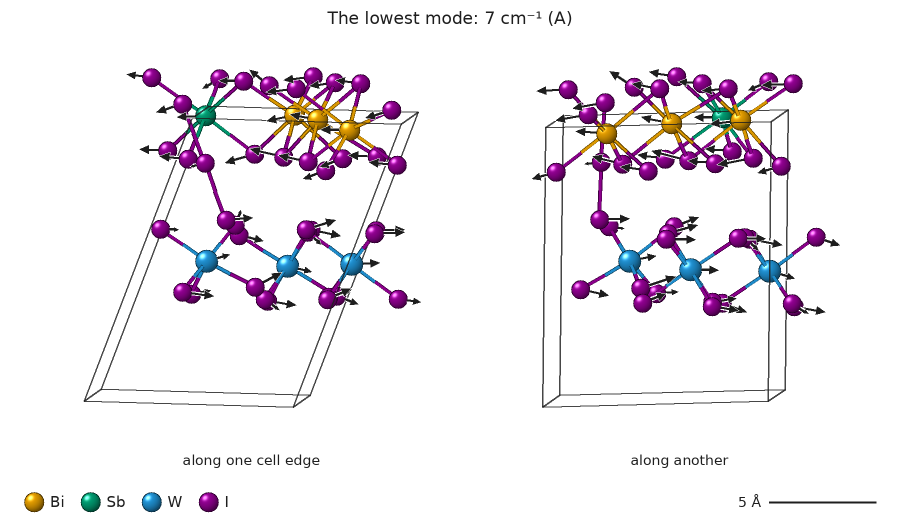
The lowest mode of polymorph S8 of Bi3SbW3I32, at 7 cm⁻¹ (A). Its kinetic energy and motion: I 77%. The arrows give the atoms' displacements, much enlarged and seen along two edges of the cell. Those under 15% of the largest are left out.

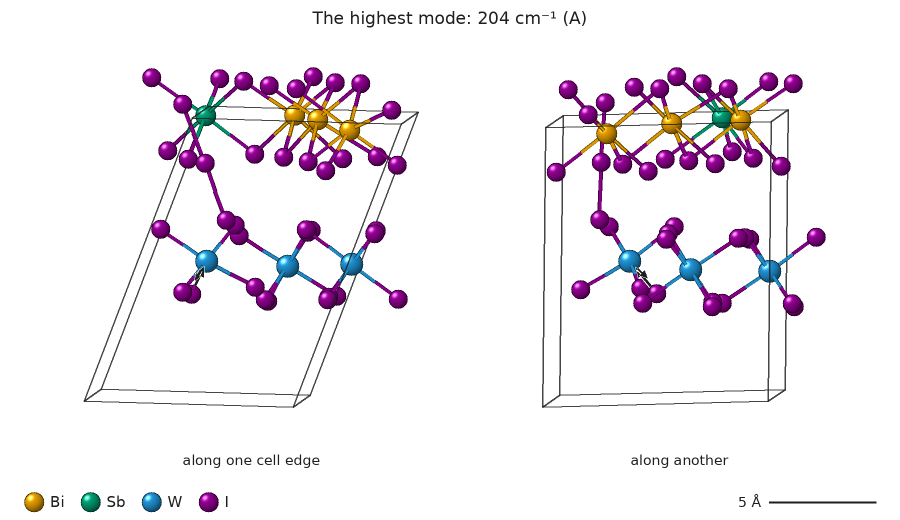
The highest mode of polymorph S8 of Bi3SbW3I32, at 204 cm⁻¹ (A). Its kinetic energy and motion: I 64%, W 36%; stretches W–I. The arrows give the atoms' displacements, much enlarged and seen along two edges of the cell. Those under 15% of the largest are left out.

### Convergence and error bars

To test the settings, a mode was frozen in, by 0.03 Å for the atom that moves most, in both senses. The table has its normal coordinate Q in Å √amu, and the returned forces projected on it, in eV/(Å √amu). The frequency is 521.47 times the root of (F₋ − F₊)/2Q.

| Mode | k-mesh | Cutoff (eV) | Q | F₊ | F₋ | cm⁻¹ |
| --- | --- | --- | --- | --- | --- | --- |
| 7 cm⁻¹ (A) | 4×4×3 | 500 | 1.48088 | -0.000290 | 0.000319 | 7.48 |
| 7 cm⁻¹ (A) | 5×6×4 | 500 | 1.48088 | -0.000283 | 0.000327 | 7.48 |
| 7 cm⁻¹ (A) | 4×4×3 | 650 | 1.48088 | -0.000292 | 0.000316 | 7.47 |
| 204 cm⁻¹ (A) | 4×4×3 | 500 | 0.43097 | -0.073430 | 0.059171 | 204.53 |
| 204 cm⁻¹ (A) | 5×6×4 | 500 | 0.43097 | -0.073440 | 0.059150 | 204.52 |
| 204 cm⁻¹ (A) | 4×4×3 | 650 | 0.43097 | -0.073446 | 0.059160 | 204.54 |

So the mode at 7 cm⁻¹ (A) moves by 0.00 for the finer mesh, 0.00 for the higher cutoff, 0.02 for freezing the mode in place of single atoms and 0.06 for the noise in the force constants, which add in quadrature to ±0.1 cm⁻¹.

So the mode at 204 cm⁻¹ (A) moves by 0.01 for the finer mesh, 0.00 for the higher cutoff, 0.60 for freezing the mode in place of single atoms and 0.01 for the noise in the force constants, which add in quadrature to ±0.7 cm⁻¹.

The error bars are numerical, and rounded up. They leave out the functional's own error, which is usually the larger, and all effects of temperature.

### Against the learned potential

The search for structures calculated the same modes in its learned interatomic potential, which is neither PET-MAD nor PET-OMat, and returned the frequencies in the last column.

| Place | DFT (cm⁻¹) | Potential (cm⁻¹) |
| --- | --- | --- |
| 1 | 7 | 7 |
| 2 | 12 | 11 |
| 3 | 18 | 17 |
| 4 | 18 | 20 |
| 5 | 20 | 21 |
| 6 | 23 | 23 |
| 7 | 24 | 24 |
| 8 | 26 | 25 |
| 9 | 27 | 26 |
| 10 | 27 | 27 |
| 11 | 29 | 28 |
| 12 | 30 | 28 |
| 13 | 30 | 30 |
| 14 | 30 | 30 |
| 15 | 32 | 31 |
| 16 | 33 | 32 |
| 17 | 33 | 33 |
| 18 | 34 | 34 |
| 19 | 35 | 35 |
| 20 | 35 | 35 |
| 21 | 36 | 36 |
| 22 | 37 | 37 |
| 23 | 38 | 38 |
| 24 | 39 | 38 |
| 25 | 39 | 39 |
| 26 | 40 | 40 |
| 27 | 41 | 41 |
| 28 | 41 | 41 |
| 29 | 42 | 42 |
| 30 | 43 | 43 |
| 31 | 44 | 44 |
| 32 | 46 | 44 |
| 33 | 46 | 45 |
| 34 | 46 | 46 |
| 35 | 49 | 48 |
| 36 | 49 | 48 |
| 37 | 50 | 48 |
| 38 | 51 | 49 |
| 39 | 52 | 52 |
| 40 | 53 | 52 |
| 41 | 54 | 52 |
| 42 | 55 | 54 |
| 43 | 56 | 55 |
| 44 | 56 | 55 |
| 45 | 57 | 56 |
| 46 | 58 | 58 |
| 47 | 59 | 58 |
| 48 | 60 | 59 |
| 49 | 62 | 60 |
| 50 | 63 | 61 |
| 51 | 64 | 62 |
| 52 | 64 | 64 |
| 53 | 65 | 65 |
| 54 | 67 | 66 |
| 55 | 68 | 66 |
| 56 | 70 | 68 |
| 57 | 71 | 70 |
| 58 | 73 | 70 |
| 59 | 75 | 71 |
| 60 | 76 | 72 |
| 61 | 78 | 74 |
| 62 | 80 | 76 |
| 63 | 83 | 77 |
| 64 | 84 | 81 |
| 65 | 86 | 82 |
| 66 | 88 | 84 |
| 67 | 88 | 85 |
| 68 | 89 | 86 |
| 69 | 90 | 87 |
| 70 | 91 | 87 |
| 71 | 92 | 89 |
| 72 | 92 | 89 |
| 73 | 93 | 90 |
| 74 | 93 | 90 |
| 75 | 94 | 91 |
| 76 | 95 | 92 |
| 77 | 96 | 93 |
| 78 | 97 | 94 |
| 79 | 97 | 95 |
| 80 | 97 | 96 |
| 81 | 99 | 97 |
| 82 | 100 | 98 |
| 83 | 101 | 99 |
| 84 | 105 | 105 |
| 85 | 107 | 109 |
| 86 | 108 | 112 |
| 87 | 110 | 114 |
| 88 | 116 | 119 |
| 89 | 119 | 120 |
| 90 | 120 | 121 |
| 91 | 122 | 122 |
| 92 | 122 | 123 |
| 93 | 125 | 125 |
| 94 | 126 | 128 |
| 95 | 129 | 131 |
| 96 | 130 | 131 |
| 97 | 131 | 134 |
| 98 | 134 | 135 |
| 99 | 136 | 140 |
| 100 | 142 | 144 |
| 101 | 145 | 148 |
| 102 | 148 | 150 |
| 103 | 149 | 154 |
| 104 | 159 | 160 |
| 105 | 163 | 163 |
| 106 | 166 | 166 |
| 107 | 168 | 168 |
| 108 | 171 | 171 |
| 109 | 172 | 172 |
| 110 | 173 | 175 |
| 111 | 178 | 178 |
| 112 | 183 | 183 |
| 113 | 189 | 189 |
| 114 | 204 | 199 |

Paired in order of frequency, the learned potential's 114 optical modes differ from DFT's by 2 cm⁻¹ in root mean square, and by 5 at most. Above 100 cm⁻¹ the potential is 0.7% higher at the median. Its lowest is 7 cm⁻¹ and its highest 199. Each method is on its own relaxed cell.

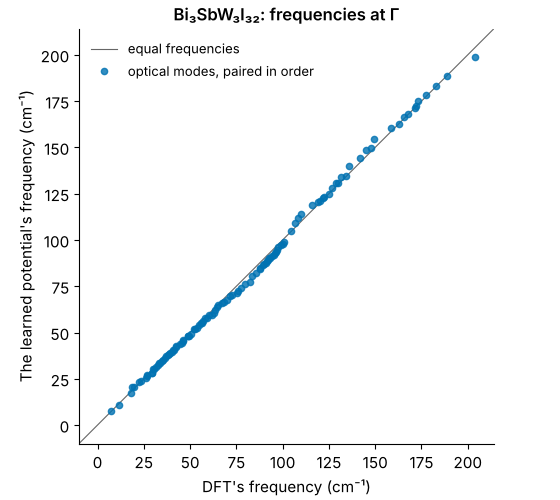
The optical frequencies at Γ of polymorph S8 of Bi3SbW3I32, in the learned potential against DFT, paired in order of frequency and not by symmetry. An imaginary frequency is drawn as negative.


```
Our DFT code, r²SCAN+rVV10, a relaxation of the cell and the atoms: 39 atoms (P1 at rest), 4×4×3 k-points, 500 eV, 34 s on one NVIDIA H100 GPU
Our DFT code, r²SCAN+rVV10, the forces and stress at rest: 39 atoms (P1 at rest), 4×4×3 k-points, 500 eV, 10 s on one NVIDIA H100 GPU
Our DFT code, r²SCAN+rVV10, the forces of a displaced cell: 39 atoms (P1 at rest), 4×4×3 k-points, 500 eV, 10 s (median of 234 runs) on one NVIDIA H100 GPU
Our DFT code, r²SCAN+rVV10, the forces of a frozen mode: 39 atoms (P1 at rest), 4×4×3 k-points, 500 eV, 9 s (median of 4 runs) on one NVIDIA H100 GPU
Our DFT code, r²SCAN+rVV10, the forces of a frozen mode: 39 atoms (P1 at rest), 5×6×4 k-points, 500 eV, 17 s (median of 4 runs) on one NVIDIA H100 GPU
Our DFT code, r²SCAN+rVV10, the forces of a frozen mode: 39 atoms (P1 at rest), 4×4×3 k-points, 650 eV, 12 s (median of 4 runs) on one NVIDIA H100 GPU
```

### Limits

Only Γ was calculated, so these modes say nothing of distortions that enlarge the cell. They are harmonic, at 0 K.

## The vibrations under pressure: polymorph S8 of Bi3SbW3I32

The modes are from r²SCAN+rVV10, in our DFT code. The log of the vibrations tells of the occupations.

Pressure shortens bonds and usually raises their frequencies, and a mode that falls instead may point to a coming distortion. The elastic constants and the atoms' shifts under strain, from strained cells, gave the cell and the atoms for a small pressure of each sign. Each of those cells then had its force constants calculated as the relaxed one had, by displacements of 0.015 Å in r²SCAN+rVV10, in our DFT code.

The relaxed cell was strained in each of the six ways, in both senses, with the atoms held at their fractional places. The stress in GPa, positive in tension, and the forces in eV/Å are from r²SCAN+rVV10 on a mesh of 4×4×3 k-points. Shears are engineering strains, and tensors are listed as xx, yy, zz, yz, xz and xy. Our DFT code returned:

```
strain xx +1%
stress 0.5875 0.1994 0.2503 0.0572 -0.0565 -0.0063
Sb1 -0.08840 0.00266 0.03160
I1 -0.02180 -0.01101 0.00231
I2 -0.11983 0.02776 0.04596
I3 0.00104 -0.00993 0.03293
I4 -0.13562 0.03380 0.05879
I5 0.10284 -0.02043 -0.06432
I6 0.00005 -0.03439 0.03477
I7 0.04276 0.02427 0.02953
I8 0.02409 0.00087 0.02571
I9 0.11252 -0.04098 -0.07384
I10 0.00655 -0.01417 -0.03921
I11 -0.01432 0.02257 -0.01830
I12 -0.03237 0.00279 -0.02300
I13 0.14812 0.04705 0.09110
I14 -0.06875 0.01120 0.05012
I15 -0.02728 -0.02314 -0.02353
I16 -0.03881 0.02984 0.05830
I17 0.02250 -0.04089 -0.05292
I18 -0.02489 0.03159 0.05528
I19 0.07598 -0.00870 -0.05153
I20 -0.14948 0.03114 0.05950
I21 0.10390 0.03152 0.06250
I22 0.14237 -0.03864 -0.05719
I23 0.00037 0.02984 -0.02331
I24 -0.05942 -0.01281 -0.01739
I25 0.12337 -0.02951 -0.05461
I26 0.00441 0.03150 -0.02698
I27 -0.10742 -0.03819 -0.05226
I28 -0.11070 -0.02659 -0.04748
I29 -0.01070 -0.04737 0.01964
I30 0.00160 -0.04042 0.02067
I31 0.10978 0.03288 0.05309
I32 -0.00157 0.03900 -0.02471
W1 -0.01853 0.01623 0.00248
W2 0.03213 0.01127 -0.00857
W3 -0.06355 -0.02295 -0.05672
Bi1 0.00786 0.02810 0.02497
Bi2 0.00191 -0.02100 -0.01068
Bi3 0.02931 -0.00476 -0.03270

strain xx -1%
stress -0.6318 -0.2142 -0.2699 -0.0651 0.0652 0.0065
Sb1 0.09280 -0.00278 -0.03624
I1 0.02084 0.00828 -0.00549
I2 0.12710 -0.03015 -0.05100
I3 0.00081 0.00810 -0.03556
I4 0.14355 -0.03777 -0.06211
I5 -0.10973 0.02236 0.07166
I6 0.00160 0.03401 -0.03481
I7 -0.04411 -0.02687 -0.02984
I8 -0.02395 -0.00127 -0.02582
I9 -0.11848 0.04478 0.07678
I10 -0.00725 0.01451 0.04148
I11 0.01470 -0.02214 0.01774
I12 0.03263 -0.00322 0.02401
I13 -0.15569 -0.04915 -0.09795
I14 0.07303 -0.01288 -0.05403
I15 0.02668 0.02395 0.02612
I16 0.04317 -0.03251 -0.06441
I17 -0.02491 0.04319 0.05558
I18 0.02820 -0.03261 -0.05913
I19 -0.08212 0.01061 0.05708
I20 0.16019 -0.03404 -0.06523
I21 -0.10903 -0.03470 -0.06760
I22 -0.15171 0.04251 0.06241
I23 -0.00064 -0.02984 0.02409
I24 0.06983 0.01771 0.01725
I25 -0.12895 0.03227 0.05933
I26 -0.00546 -0.03508 0.02805
I27 0.11130 0.04086 0.05656
I28 0.11529 0.02739 0.04881
I29 0.00876 0.04800 -0.01890
I30 -0.00066 0.04196 -0.02130
I31 -0.11460 -0.03466 -0.05567
I32 0.00190 -0.03850 0.02323
W1 0.01774 -0.01724 -0.00609
W2 -0.03535 -0.01226 0.01357
W3 0.06317 0.02714 0.06656
Bi1 -0.00574 -0.02953 -0.02802
Bi2 -0.00466 0.02107 0.01346
Bi3 -0.03023 0.00851 0.03544

strain yy +1%
stress 0.1988 0.6080 0.2522 -0.0693 0.0435 -0.0007
Sb1 -0.02830 0.02058 -0.03024
I1 -0.00426 -0.01269 -0.00595
I2 -0.04058 0.04863 0.03809
I3 0.02575 -0.07643 0.04407
I4 -0.05401 0.07562 0.03261
I5 0.01724 -0.01051 -0.01143
I6 0.00378 -0.14196 0.05571
I7 0.03654 0.01602 0.05395
I8 0.03545 -0.03139 0.06382
I9 0.04330 -0.06470 -0.03557
I10 -0.01744 -0.00399 -0.04637
I11 -0.03041 0.09458 -0.05429
I12 -0.03947 0.06057 -0.06102
I13 0.02804 0.03738 0.03318
I14 0.00330 -0.01812 0.03379
I15 -0.02582 -0.03705 -0.02853
I16 0.01707 0.04655 0.02982
I17 -0.01893 -0.04755 -0.03289
I18 0.02204 0.03561 0.03221
I19 -0.00273 0.03242 -0.03305
I20 -0.02698 0.04974 0.02669
I21 0.04282 0.05877 0.03568
I22 0.03144 -0.05032 -0.03207
I23 -0.00644 0.15376 -0.06776
I24 -0.02083 -0.03656 -0.00389
I25 0.04014 -0.05886 -0.03879
I26 -0.01420 0.17712 -0.07663
I27 -0.05218 -0.06510 -0.03801
I28 -0.03456 -0.05813 -0.04165
I29 -0.02903 -0.17831 0.06175
I30 0.00417 -0.15963 0.05588
I31 0.04107 0.06381 0.04468
I32 0.01035 0.16115 -0.06687
W1 0.00962 -0.01353 -0.00279
W2 -0.01738 -0.01720 0.02008
W3 0.03751 0.00414 0.01811
Bi1 0.00460 -0.03671 0.02918
Bi2 0.01053 -0.05809 0.02875
Bi3 -0.00120 0.04040 -0.03025

strain yy -1%
stress -0.2150 -0.6539 -0.2714 0.0822 -0.0476 -0.0008
Sb1 0.02992 -0.02091 0.03174
I1 0.00180 0.01013 0.00304
I2 0.04267 -0.04873 -0.03965
I3 -0.02681 0.07975 -0.04762
I4 0.05574 -0.07915 -0.03199
I5 -0.01845 0.01052 0.01282
I6 -0.00296 0.15037 -0.06166
I7 -0.03953 -0.01694 -0.05763
I8 -0.03641 0.03461 -0.06780
I9 -0.04663 0.06723 0.03435
I10 0.02067 0.00248 0.04882
I11 0.03331 -0.09875 0.05882
I12 0.04160 -0.06616 0.06623
I13 -0.02899 -0.03738 -0.03388
I14 -0.00448 0.01888 -0.03633
I15 0.02648 0.03791 0.03126
I16 -0.01794 -0.04999 -0.03250
I17 0.02234 0.04947 0.03312
I18 -0.02371 -0.03569 -0.03300
I19 0.00327 -0.03417 0.03670
I20 0.02768 -0.05022 -0.02697
I21 -0.04561 -0.06114 -0.03742
I22 -0.03279 0.05165 0.03257
I23 0.00710 -0.16337 0.07548
I24 0.02758 0.04126 0.00162
I25 -0.04120 0.06113 0.03957
I26 0.01391 -0.19269 0.08630
I27 0.05421 0.06614 0.03953
I28 0.03440 0.05841 0.03984
I29 0.03161 0.19184 -0.06849
I30 -0.00428 0.17340 -0.06399
I31 -0.04281 -0.06424 -0.04495
I32 -0.01135 -0.17151 0.07329
W1 -0.01172 0.01382 0.00012
W2 0.02108 0.01817 -0.01670
W3 -0.04181 -0.00714 -0.01468
Bi1 -0.00398 0.04005 -0.03390
Bi2 -0.01554 0.05970 -0.02956
Bi3 0.00164 -0.03874 0.03348

strain zz +1%
stress 0.2495 0.2508 0.6052 -0.0240 -0.0196 0.0028
Sb1 -0.05415 0.01161 -0.01284
I1 0.00203 0.00953 -0.03934
I2 -0.05441 0.02843 0.09375
I3 -0.00036 -0.03962 0.04193
I4 -0.05657 0.00830 0.08226
I5 0.05771 -0.01621 -0.04276
I6 0.00624 -0.05620 0.09805
I7 0.02497 0.01281 0.05065
I8 0.02877 -0.02270 0.06890
I9 0.06083 -0.04526 -0.09609
I10 0.00337 -0.00159 -0.05724
I11 -0.02218 0.05685 -0.03574
I12 -0.02962 0.02497 -0.04259
I13 0.08881 0.03788 0.11351
I14 -0.02719 -0.00482 0.06444
I15 0.00363 0.01339 -0.10655
I16 -0.02357 0.01674 0.05095
I17 0.01114 -0.03254 -0.04168
I18 -0.00039 0.03315 0.05666
I19 0.02700 0.01871 -0.05032
I20 -0.06208 0.02771 0.08384
I21 0.05603 0.02864 0.11061
I22 0.05947 -0.02725 -0.09169
I23 -0.00512 0.05688 -0.10418
I24 -0.02905 -0.04399 0.06460
I25 0.05188 -0.02187 -0.10180
I26 0.00636 0.06748 -0.08315
I27 -0.05492 -0.03205 -0.09283
I28 -0.05555 -0.03446 -0.10815
I29 -0.03158 -0.04927 0.07746
I30 0.00347 -0.06036 0.08500
I31 0.05147 0.04252 0.10292
I32 -0.00050 0.06512 -0.08891
W1 0.00223 -0.00343 -0.00265
W2 -0.00312 0.00498 0.00794
W3 -0.05110 -0.03014 -0.02111
Bi1 -0.00150 -0.00330 0.01394
Bi2 0.01054 -0.04435 0.00201
Bi3 0.00700 0.00370 -0.04976

strain zz -1%
stress -0.2706 -0.2728 -0.6378 0.0274 0.0212 -0.0044
Sb1 0.05739 -0.01153 0.01217
I1 -0.00470 -0.01471 0.04052
I2 0.05832 -0.02961 -0.09755
I3 0.00161 0.04030 -0.04126
I4 0.05780 -0.00938 -0.08219
I5 -0.06145 0.01708 0.04431
I6 -0.00601 0.05995 -0.10053
I7 -0.02591 -0.01487 -0.05010
I8 -0.02923 0.02449 -0.06897
I9 -0.06528 0.04908 0.09755
I10 -0.00319 0.00094 0.05675
I11 0.02387 -0.05896 0.03481
I12 0.03008 -0.02698 0.04228
I13 -0.09487 -0.03892 -0.11687
I14 0.02797 0.00498 -0.06536
I15 -0.00734 -0.01731 0.11647
I16 0.02555 -0.01791 -0.05239
I17 -0.01035 0.03343 0.03955
I18 -0.00015 -0.03385 -0.05630
I19 -0.02802 -0.01951 0.05129
I20 0.06570 -0.02858 -0.08636
I21 -0.06088 -0.03232 -0.11596
I22 -0.06343 0.02899 0.09338
I23 0.00589 -0.06089 0.10790
I24 0.04000 0.05457 -0.07548
I25 -0.05400 0.02332 0.10513
I26 -0.00803 -0.07408 0.08576
I27 0.05683 0.03292 0.09561
I28 0.05803 0.03520 0.10982
I29 0.03175 0.05133 -0.07814
I30 -0.00358 0.06495 -0.08834
I31 -0.05434 -0.04436 -0.10555
I32 0.00087 -0.06784 0.08899
W1 -0.00410 0.00384 0.00216
W2 0.00543 -0.00613 -0.00269
W3 0.05531 0.03213 0.02310
Bi1 0.00390 0.00375 -0.01570
Bi2 -0.01488 0.04646 -0.00014
Bi3 -0.00656 0.00001 0.05232

strain yz +2%
stress 0.1100 -0.1746 -0.0740 0.5470 -0.0032 0.0753
Sb1 -0.04410 -0.06230 0.02101
I1 -0.01341 -0.02382 0.02995
I2 -0.02622 0.07920 0.05300
I3 -0.05594 0.09592 -0.07991
I4 -0.05357 0.06623 0.01973
I5 0.02858 -0.01785 -0.03611
I6 -0.00929 0.14459 -0.10572
I7 0.03252 0.12766 0.02536
I8 0.00167 0.13004 -0.05214
I9 0.05081 -0.07780 -0.09676
I10 0.01113 -0.10064 -0.00202
I11 0.03824 -0.12568 0.10654
I12 0.01536 -0.14281 0.05157
I13 0.06626 0.08127 0.07049
I14 -0.02833 0.07269 -0.02020
I15 -0.04969 -0.06887 0.03301
I16 0.01310 0.05033 0.03462
I17 -0.01914 -0.07056 -0.06548
I18 0.00952 0.06162 0.06670
I19 0.02963 -0.07577 0.04752
I20 -0.04605 0.07006 0.05552
I21 0.01749 0.07757 0.06163
I22 0.03962 -0.07338 -0.02895
I23 0.01773 -0.16813 0.10874
I24 0.03309 0.00212 -0.12395
I25 0.03831 -0.06258 -0.03454
I26 -0.00638 -0.16638 0.16743
I27 -0.03262 -0.08384 -0.04991
I28 -0.04432 -0.07961 -0.05389
I29 0.04933 0.16518 -0.09558
I30 -0.00520 0.13356 -0.12686
I31 0.03518 0.09032 0.08038
I32 -0.01663 -0.16305 0.14409
W1 0.00216 0.00359 -0.02854
W2 0.02769 0.00783 -0.02307
W3 -0.11118 0.01478 -0.08029
Bi1 0.01820 0.08103 -0.00735
Bi2 -0.04584 0.06142 -0.08870
Bi3 0.03229 -0.05395 0.02269

strain yz -2%
stress -0.1344 0.1285 0.0288 -0.5341 -0.0030 -0.0770
Sb1 0.04640 0.06193 -0.01691
I1 0.01115 0.02143 -0.02965
I2 0.02980 -0.08132 -0.06152
I3 0.05096 -0.08960 0.07485
I4 0.05594 -0.06871 -0.02319
I5 -0.03035 0.01967 0.03809
I6 0.00889 -0.13097 0.09282
I7 -0.03938 -0.12955 -0.03616
I8 -0.00765 -0.12378 0.03789
I9 -0.05858 0.08512 0.10078
I10 -0.00361 0.09734 0.01097
I11 -0.03273 0.11447 -0.09917
I12 -0.00808 0.13201 -0.04063
I13 -0.07150 -0.08330 -0.07769
I14 0.02647 -0.06967 0.01382
I15 0.04888 0.07084 -0.02434
I16 -0.01495 -0.05475 -0.03943
I17 0.02467 0.07615 0.06737
I18 -0.01426 -0.06365 -0.07176
I19 -0.02808 0.06795 -0.03930
I20 0.05054 -0.07217 -0.05846
I21 -0.02316 -0.08050 -0.06931
I22 -0.04392 0.07684 0.03836
I23 -0.01717 0.15324 -0.09035
I24 -0.02330 0.00323 0.11583
I25 -0.04023 0.06545 0.04180
I26 0.00290 0.14304 -0.15470
I27 0.03643 0.08861 0.05804
I28 0.04764 0.08313 0.05920
I29 -0.04639 -0.15480 0.08526
I30 0.00642 -0.11829 0.11529
I31 -0.04138 -0.09446 -0.08821
I32 0.01489 0.14931 -0.12991
W1 -0.00203 -0.00148 0.02384
W2 -0.02413 -0.00726 0.02718
W3 0.11584 -0.00955 0.07317
Bi1 -0.01831 -0.07866 0.00450
Bi2 0.04172 -0.05456 0.08739
Bi3 -0.03037 0.05730 -0.01580

strain xz +2%
stress -0.1446 0.0791 -0.0633 -0.0044 0.5316 0.1163
Sb1 0.07382 -0.03417 -0.12239
I1 -0.00804 -0.01331 0.01543
I2 0.10612 -0.03594 -0.11456
I3 0.07867 -0.05451 -0.00546
I4 0.15981 -0.04827 -0.09083
I5 -0.14637 0.02917 0.12732
I6 0.06404 -0.01277 0.01137
I7 0.05149 0.02565 0.05319
I8 0.06618 0.01043 0.05673
I9 -0.12831 0.04772 0.14893
I10 -0.09286 -0.01228 0.00540
I11 -0.03128 0.03066 -0.04570
I12 -0.04910 0.02287 -0.06383
I13 0.19848 0.06121 0.18113
I14 0.10553 -0.04020 -0.06491
I15 -0.05876 -0.04999 0.00978
I16 0.11810 0.00850 -0.05250
I17 -0.11271 -0.01093 0.01924
I18 0.12002 0.02267 -0.00123
I19 -0.12504 0.04700 0.06244
I20 0.12836 -0.01892 -0.12742
I21 0.11891 0.02699 0.11534
I22 -0.13676 0.03693 0.12852
I23 -0.04990 0.00984 -0.00682
I24 -0.00828 0.03565 -0.09157
I25 -0.12343 0.04839 0.11588
I26 -0.05800 -0.00581 0.02641
I27 -0.12495 -0.03945 -0.08179
I28 -0.09796 -0.03271 -0.09517
I29 0.03428 0.02559 -0.05757
I30 0.04780 0.00368 0.01186
I31 0.09544 0.03132 0.11187
I32 -0.03830 -0.00221 0.00311
W1 0.05046 0.00112 -0.03347
W2 -0.02288 -0.01060 -0.04389
W3 -0.19248 -0.09249 -0.14979
Bi1 0.05329 -0.03609 -0.00612
Bi2 -0.02277 -0.03714 0.02842
Bi3 -0.04260 0.06239 0.02264

strain xz -2%
stress 0.0988 -0.1030 0.0181 -0.0042 -0.5217 -0.1160
Sb1 -0.06510 0.03383 0.11622
I1 0.00706 0.01021 -0.01854
I2 -0.09516 0.03273 0.10351
I3 -0.07443 0.05582 -0.00034
I4 -0.14740 0.04544 0.08093
I5 0.13048 -0.02598 -0.11714
I6 -0.06163 0.01521 -0.01587
I7 -0.05475 -0.03022 -0.05569
I8 -0.06708 -0.01270 -0.06144
I9 0.11475 -0.04119 -0.13674
I10 0.08990 0.01492 0.00317
I11 0.03160 -0.03136 0.04707
I12 0.05126 -0.02239 0.06698
I13 -0.21865 -0.06811 -0.20102
I14 -0.09550 0.03646 0.05560
I15 0.06058 0.05036 -0.00337
I16 -0.10653 -0.01239 0.04102
I17 0.10864 0.01613 -0.01394
I18 -0.11527 -0.02836 -0.00876
I19 0.11210 -0.04402 -0.05259
I20 -0.11451 0.01598 0.11654
I21 -0.13024 -0.03357 -0.12871
I22 0.12223 -0.03149 -0.11648
I23 0.04913 -0.01230 0.01109
I24 0.01632 -0.02966 0.09142
I25 0.11259 -0.04433 -0.10308
I26 0.05611 -0.00048 -0.02155
I27 0.13568 0.04337 0.09111
I28 0.10603 0.03403 0.10348
I29 -0.03383 -0.02239 0.05351
I30 -0.04822 0.00142 -0.01579
I31 -0.10312 -0.03604 -0.12214
I32 0.03821 0.00091 0.00055
W1 -0.05040 -0.00359 0.03022
W2 0.02183 0.00939 0.05370
W3 0.20824 0.09845 0.16181
Bi1 -0.04918 0.03464 0.00277
Bi2 0.01742 0.03790 -0.02183
Bi3 0.04083 -0.05663 -0.01567

strain xy +2%
stress -0.0243 -0.0158 -0.0022 0.0753 0.1145 0.4013
Sb1 0.00497 -0.05152 -0.02642
I1 -0.02032 -0.01927 0.01100
I2 0.04413 -0.08212 -0.02073
I3 -0.01444 0.04881 -0.06547
I4 0.09161 -0.10478 -0.03863
I5 -0.04273 0.02383 0.02856
I6 -0.07221 0.00805 -0.00088
I7 0.04281 0.08406 0.02885
I8 0.00869 0.07300 0.00643
I9 -0.07148 0.10030 0.05463
I10 -0.02972 -0.04432 -0.00621
I11 0.03691 -0.06340 0.02917
I12 -0.00259 -0.08175 0.00721
I13 0.09314 0.05976 0.07581
I14 0.01166 0.00549 -0.04661
I15 -0.04412 -0.03884 -0.04665
I16 0.06855 0.03266 0.01767
I17 -0.07200 -0.04129 -0.01560
I18 0.06403 0.04039 0.02290
I19 -0.02282 -0.00592 0.04466
I20 0.06789 -0.04810 -0.03519
I21 0.06847 0.08148 0.03595
I22 -0.08051 0.08404 0.03734
I23 0.06988 0.00305 0.00601
I24 -0.02350 -0.03729 0.01374
I25 -0.05948 0.08762 0.03562
I26 0.06819 -0.00225 -0.01399
I27 -0.07346 -0.09109 -0.02549
I28 -0.04970 -0.06041 -0.02554
I29 -0.09108 -0.03144 0.02698
I30 -0.07779 0.01399 0.00361
I31 0.05446 0.07059 0.03277
I32 0.07962 0.00203 -0.00712
W1 0.04741 -0.01420 -0.01371
W2 0.00963 -0.03367 -0.03145
W3 -0.09999 -0.00848 -0.08776
Bi1 0.05473 0.00514 -0.00825
Bi2 -0.04197 0.02422 -0.04320
Bi3 0.00316 0.01166 0.03998

strain xy -2%
stress 0.0013 -0.0160 -0.0166 -0.0769 -0.1174 -0.4029
Sb1 -0.00456 0.05349 0.02623
I1 0.01804 0.01465 -0.01445
I2 -0.04055 0.08056 0.01575
I3 0.01431 -0.04657 0.06238
I4 -0.08716 0.10237 0.03454
I5 0.04062 -0.02363 -0.02611
I6 0.07313 -0.00030 0.00040
I7 -0.04688 -0.08815 -0.03434
I8 -0.01110 -0.07390 -0.01113
I9 0.06471 -0.09370 -0.04897
I10 0.03374 0.04566 0.01030
I11 -0.03583 0.06140 -0.02733
I12 0.00613 0.08039 -0.00148
I13 -0.09809 -0.06118 -0.08191
I14 -0.01007 -0.00570 0.04365
I15 0.04947 0.04676 0.05259
I16 -0.07069 -0.03842 -0.02352
I17 0.07677 0.04574 0.01887
I18 -0.06760 -0.04269 -0.02730
I19 0.02124 0.00508 -0.04201
I20 -0.06233 0.04528 0.03048
I21 -0.07135 -0.08643 -0.04107
I22 0.07448 -0.08003 -0.03286
I23 -0.06760 -0.00977 -0.00526
I24 0.03056 0.04471 -0.01422
I25 0.05695 -0.08305 -0.03098
I26 -0.06900 -0.00684 0.01444
I27 0.07896 0.09430 0.03200
I28 0.05158 0.06076 0.02809
I29 0.09208 0.03993 -0.02649
I30 0.07721 -0.00486 -0.00477
I31 -0.05711 -0.07101 -0.03900
I32 -0.08050 -0.00578 0.00444
W1 -0.05024 0.01088 0.01117
W2 -0.01029 0.03018 0.03789
W3 0.10076 0.00126 0.09497
Bi1 -0.05293 -0.00598 0.00466
Bi2 0.03964 -0.02315 0.04452
Bi3 -0.00648 -0.01228 -0.03414
```

### The squeezed cell

Its vectors, as rows in Å, are:

```
11.6671   0.0237   0.0178
 5.8038  10.1877   0.0082
 2.2919   5.2368  13.3123
```

It returned this stress in GPa, positive in tension:

```
-0.1532  -0.0004   0.0000
-0.0004  -0.1537   0.0006
 0.0000   0.0006  -0.1531
```

So its pressure is +0.1526 GPa from the relaxed cell's 0.0007, at a volume -1.20% from it. The largest force left on an atom is 3.5 meV/Å. Its displaced cells returned these forces in eV/Å, with the shifts in Å:

```
at rest
Sb1 -0.00013 0.00028 -0.00051
I1 -0.00146 -0.00227 -0.00150
I2 -0.00026 0.00068 0.00005
I3 0.00104 -0.00096 0.00005
I4 -0.00121 0.00010 0.00106
I5 0.00079 -0.00023 0.00013
I6 0.00028 -0.00053 0.00054
I7 0.00019 -0.00041 0.00058
I8 0.00028 -0.00005 0.00077
I9 -0.00029 -0.00019 -0.00141
I10 0.00030 -0.00062 -0.00084
I11 -0.00014 0.00123 -0.00055
I12 -0.00050 0.00022 0.00015
I13 -0.00026 0.00051 -0.00002
I14 -0.00067 -0.00026 0.00038
I15 -0.00115 -0.00050 -0.00031
I16 0.00037 -0.00017 -0.00004
I17 0.00065 -0.00032 -0.00126
I18 0.00012 0.00094 0.00112
I19 0.00035 0.00024 -0.00046
I20 -0.00034 0.00060 0.00046
I21 0.00004 -0.00076 0.00029
I22 0.00026 -0.00014 -0.00034
I23 -0.00010 0.00018 0.00008
I24 0.00250 0.00182 -0.00156
I25 0.00101 -0.00011 -0.00056
I26 -0.00086 -0.00141 0.00019
I27 -0.00092 -0.00079 0.00004
I28 -0.00108 -0.00086 -0.00139
I29 -0.00058 -0.00038 0.00112
I30 0.00036 0.00020 0.00020
I31 0.00079 0.00108 0.00096
I32 -0.00001 0.00104 -0.00156
W1 -0.00065 -0.00019 -0.00143
W2 0.00084 -0.00015 0.00276
W3 0.00125 0.00054 0.00220
Bi1 0.00086 0.00030 -0.00100
Bi2 -0.00189 -0.00001 0.00090
Bi3 0.00022 0.00135 0.00072

Sb1 moved by 0.01500 0.00003 0.00002
Sb1 -0.08932 0.00310 0.01294
I1 -0.00202 -0.00231 -0.00255
I2 0.00099 0.00031 -0.00073
I3 0.00280 0.00472 -0.00588
I4 -0.00145 -0.00081 0.00204
I5 0.05391 -0.01169 -0.03071
I6 0.00065 0.00047 0.00008
I7 0.01858 0.00941 0.01541
I8 0.00981 -0.00682 0.00996
I9 -0.00100 0.00068 -0.00145
I10 0.00365 0.00246 0.00097
I11 0.00084 -0.00017 0.00102
I12 0.00571 -0.00340 0.00546
I13 -0.00040 0.00043 0.00023
I14 -0.00053 -0.00101 0.00225
I15 -0.00161 -0.00145 -0.00037
I16 0.00133 0.00022 -0.00003
I17 0.00042 -0.00090 -0.00132
I18 0.00004 0.00104 0.00215
I19 -0.00093 0.00284 -0.00204
I20 -0.00176 0.00175 0.00071
I21 -0.00051 -0.00095 -0.00024
I22 0.00228 -0.00054 -0.00086
I23 0.00022 0.00043 0.00011
I24 0.00214 0.00145 -0.00130
I25 0.00048 -0.00093 0.00159
I26 -0.00086 -0.00273 0.00071
I27 -0.00140 -0.00120 0.00011
I28 -0.00077 -0.00064 -0.00086
I29 -0.00100 -0.00001 0.00208
I30 0.00088 -0.00300 0.00069
I31 0.00054 0.00053 0.00111
I32 -0.00073 0.00097 -0.00003
W1 -0.00476 0.00012 0.00018
W2 0.00402 0.00325 -0.00211
W3 0.00314 0.00172 -0.00021
Bi1 -0.00364 0.00767 -0.00995
Bi2 -0.00815 0.00407 -0.00641
Bi3 0.00841 -0.00908 0.00726

Sb1 moved by -0.01500 -0.00003 -0.00002
Sb1 0.09138 -0.00280 -0.01567
I1 -0.00090 -0.00223 -0.00048
I2 -0.00150 0.00106 0.00082
I3 -0.00045 -0.00660 0.00569
I4 -0.00097 0.00100 0.00010
I5 -0.05504 0.01196 0.03327
I6 -0.00008 -0.00153 0.00098
I7 -0.01853 -0.01080 -0.01476
I8 -0.00915 0.00678 -0.00843
I9 0.00040 -0.00105 -0.00136
I10 -0.00294 -0.00372 -0.00263
I11 -0.00111 0.00262 -0.00211
I12 -0.00645 0.00398 -0.00495
I13 -0.00012 0.00060 -0.00027
I14 -0.00081 0.00050 -0.00148
I15 -0.00070 0.00044 -0.00024
I16 -0.00058 -0.00055 -0.00005
I17 0.00089 0.00029 -0.00118
I18 0.00019 0.00082 0.00010
I19 0.00161 -0.00233 0.00109
I20 0.00108 -0.00053 0.00017
I21 0.00057 -0.00059 0.00081
I22 -0.00173 0.00024 0.00018
I23 -0.00042 -0.00006 0.00005
I24 0.00286 0.00220 -0.00181
I25 0.00152 0.00069 -0.00268
I26 -0.00087 -0.00011 -0.00031
I27 -0.00043 -0.00037 -0.00002
I28 -0.00140 -0.00109 -0.00191
I29 -0.00017 -0.00077 0.00016
I30 -0.00013 0.00336 -0.00029
I31 0.00101 0.00162 0.00080
I32 0.00070 0.00111 -0.00308
W1 0.00344 -0.00047 -0.00304
W2 -0.00232 -0.00350 0.00762
W3 -0.00062 -0.00061 0.00456
Bi1 0.00532 -0.00708 0.00784
Bi2 0.00434 -0.00405 0.00819
Bi3 -0.00788 0.01156 -0.00569

Sb1 moved by 0.00742 0.01303 0.00001
Sb1 -0.04174 -0.06430 0.00370
I1 -0.00134 -0.00210 -0.00206
I2 0.00149 -0.00011 -0.00210
I3 0.00272 0.00185 -0.00300
I4 -0.00056 -0.00064 0.00156
I5 0.01799 0.00252 -0.00959
I6 0.00070 0.00043 -0.00081
I7 0.02087 0.01784 0.02000
I8 -0.00459 0.01456 -0.01208
I9 -0.00042 0.00010 -0.00143
I10 0.00337 0.00258 -0.00638
I11 0.00072 -0.00267 0.00251
I12 0.00540 -0.00083 0.00675
I13 0.00024 0.00054 -0.00001
I14 0.00308 -0.00408 0.00136
I15 -0.00083 -0.00024 0.00003
I16 0.00142 -0.00039 -0.00028
I17 -0.00347 -0.00415 -0.00288
I18 -0.00300 -0.00150 0.00039
I19 0.00110 -0.00032 -0.00160
I20 -0.00049 0.00054 0.00038
I21 0.00020 -0.00100 0.00078
I22 0.00378 -0.00114 -0.00218
I23 0.00020 0.00039 -0.00072
I24 0.00219 0.00154 -0.00109
I25 0.00098 -0.00053 0.00023
I26 -0.00088 -0.00224 0.00069
I27 -0.00193 -0.00155 -0.00044
I28 -0.00074 -0.00100 -0.00134
I29 -0.00103 -0.00139 0.00177
I30 0.00055 -0.00136 0.00113
I31 -0.00007 -0.00044 -0.00003
I32 -0.00021 -0.00030 -0.00036
W1 -0.00540 0.00269 0.00685
W2 0.00075 0.00338 -0.00062
W3 0.00143 0.00279 0.00075
Bi1 0.00430 0.02397 -0.00357
Bi2 -0.00112 0.01696 -0.00366
Bi3 -0.00567 -0.00037 0.00733

Sb1 moved by -0.00742 -0.01303 -0.00001
Sb1 0.04232 0.06515 -0.00326
I1 -0.00158 -0.00244 -0.00096
I2 -0.00200 0.00148 0.00215
I3 -0.00061 -0.00380 0.00311
I4 -0.00186 0.00084 0.00056
I5 -0.01638 -0.00288 0.00987
I6 -0.00013 -0.00149 0.00187
I7 -0.02166 -0.02008 -0.02027
I8 0.00496 -0.01393 0.01301
I9 -0.00016 -0.00048 -0.00139
I10 -0.00270 -0.00403 0.00487
I11 -0.00103 0.00514 -0.00363
I12 -0.00596 0.00163 -0.00599
I13 -0.00077 0.00049 -0.00003
I14 -0.00438 0.00354 -0.00057
I15 -0.00147 -0.00077 -0.00065
I16 -0.00070 0.00005 0.00021
I17 0.00476 0.00352 0.00035
I18 0.00324 0.00336 0.00187
I19 -0.00039 0.00077 0.00068
I20 -0.00019 0.00066 0.00053
I21 -0.00013 -0.00053 -0.00021
I22 -0.00323 0.00086 0.00155
I23 -0.00040 -0.00002 0.00088
I24 0.00282 0.00211 -0.00203
I25 0.00103 0.00029 -0.00134
I26 -0.00085 -0.00058 -0.00031
I27 0.00008 -0.00002 0.00054
I28 -0.00143 -0.00074 -0.00144
I29 -0.00013 0.00062 0.00045
I30 0.00019 0.00174 -0.00073
I31 0.00164 0.00261 0.00194
I32 0.00018 0.00237 -0.00271
W1 0.00409 -0.00306 -0.00970
W2 0.00094 -0.00363 0.00611
W3 0.00107 -0.00170 0.00366
Bi1 -0.00262 -0.02309 0.00143
Bi2 -0.00264 -0.01709 0.00547
Bi3 0.00608 0.00312 -0.00590

Sb1 moved by 0.00237 0.00542 0.01378
Sb1 0.00084 -0.03013 -0.07804
I1 -0.00089 -0.00156 -0.00228
I2 0.00118 -0.00023 -0.00143
I3 -0.00010 -0.00498 0.00707
I4 -0.00037 -0.00006 0.00111
I5 -0.02507 0.00872 0.02429
I6 0.00037 0.00052 -0.00044
I7 0.02102 0.01410 0.02702
I8 0.00816 -0.00554 0.01678
I9 -0.00002 -0.00064 -0.00141
I10 0.00135 -0.00013 0.00722
I11 0.00137 -0.00368 0.00367
I12 0.00640 -0.00294 0.01156
I13 -0.00044 0.00024 -0.00010
I14 0.00036 -0.00198 0.00395
I15 -0.00036 0.00075 0.00045
I16 0.00090 -0.00018 0.00112
I17 0.00091 -0.00037 0.00070
I18 -0.00038 0.00048 0.00298
I19 0.00104 -0.00221 0.00157
I20 0.00069 -0.00034 0.00021
I21 0.00005 -0.00081 0.00017
I22 0.00342 -0.00117 -0.00103
I23 -0.00018 0.00083 -0.00088
I24 0.00247 0.00146 -0.00098
I25 0.00176 -0.00020 -0.00119
I26 -0.00097 -0.00101 0.00003
I27 -0.00239 -0.00155 -0.00093
I28 -0.00141 -0.00105 -0.00152
I29 -0.00024 -0.00023 0.00126
I30 -0.00048 0.00122 0.00059
I31 -0.00095 -0.00056 -0.00044
I32 0.00036 0.00182 -0.00125
W1 -0.00116 0.00341 0.00915
W2 -0.00095 -0.00094 0.00639
W3 0.00044 0.00037 0.00433
Bi1 -0.00697 0.01062 -0.01754
Bi2 -0.00856 0.01193 -0.01321
Bi3 -0.00119 0.00603 -0.00895

Sb1 moved by -0.00237 -0.00542 -0.01378
Sb1 0.00069 0.03162 0.07764
I1 -0.00204 -0.00298 -0.00074
I2 -0.00169 0.00160 0.00152
I3 0.00231 0.00304 -0.00708
I4 -0.00205 0.00026 0.00101
I5 0.02565 -0.00904 -0.02354
I6 0.00020 -0.00157 0.00151
I7 -0.02197 -0.01657 -0.02727
I8 -0.00762 0.00571 -0.01535
I9 -0.00056 0.00026 -0.00141
I10 -0.00068 -0.00119 -0.00883
I11 -0.00166 0.00614 -0.00479
I12 -0.00696 0.00374 -0.01076
I13 -0.00009 0.00079 0.00006
I14 -0.00166 0.00144 -0.00317
I15 -0.00193 -0.00175 -0.00106
I16 -0.00017 -0.00016 -0.00119
I17 0.00039 -0.00025 -0.00322
I18 0.00061 0.00138 -0.00073
I19 -0.00032 0.00267 -0.00250
I20 -0.00137 0.00155 0.00069
I21 0.00002 -0.00072 0.00040
I22 -0.00288 0.00088 0.00033
I23 -0.00003 -0.00046 0.00104
I24 0.00254 0.00219 -0.00214
I25 0.00025 -0.00004 0.00009
I26 -0.00076 -0.00181 0.00035
I27 0.00055 -0.00002 0.00104
I28 -0.00076 -0.00068 -0.00126
I29 -0.00092 -0.00055 0.00098
I30 0.00121 -0.00085 -0.00016
I31 0.00250 0.00272 0.00234
I32 -0.00038 0.00025 -0.00186
W1 -0.00015 -0.00376 -0.01199
W2 0.00264 0.00069 -0.00089
W3 0.00207 0.00073 0.00006
Bi1 0.00862 -0.00993 0.01540
Bi2 0.00479 -0.01197 0.01504
Bi3 0.00160 -0.00335 0.01043

I1 moved by 0.01500 0.00003 0.00002
Sb1 -0.00068 0.00073 0.00001
I1 -0.03337 -0.01046 0.00328
I2 -0.00029 0.00077 0.00008
I3 0.00891 0.00188 -0.00145
I4 -0.00149 0.00035 0.00113
I5 0.00139 -0.00044 0.00013
I6 0.00031 -0.00056 0.00060
I7 0.00198 -0.00158 0.00092
I8 0.00022 -0.00012 0.00082
I9 -0.00043 -0.00017 -0.00194
I10 0.00018 -0.00057 -0.00057
I11 -0.00009 0.00121 -0.00036
I12 -0.00060 0.00016 0.00020
I13 0.00106 0.00114 0.00035
I14 -0.00082 -0.00018 0.00028
I15 0.00535 -0.00118 -0.00092
I16 0.00006 -0.00051 -0.00027
I17 0.00072 -0.00037 -0.00147
I18 0.00103 0.00010 0.00096
I19 0.00052 -0.00022 -0.00045
I20 -0.00014 0.00054 0.00024
I21 0.00100 -0.00039 0.00186
I22 0.00006 0.00000 0.00002
I23 -0.00026 0.00045 0.00042
I24 0.01547 0.01009 -0.01014
I25 0.00090 0.00006 -0.00023
I26 -0.00055 -0.00108 0.00121
I27 -0.00093 -0.00084 0.00009
I28 -0.00101 -0.00089 -0.00102
I29 0.00081 -0.00046 0.00304
I30 0.00057 0.00029 0.00013
I31 0.00090 0.00113 0.00104
I32 0.00054 0.00101 -0.00105
W1 -0.00040 -0.00032 -0.00221
W2 -0.00086 -0.00116 0.00094
W3 -0.00329 -0.00392 0.00276
Bi1 0.00055 0.00059 -0.00058
Bi2 -0.00195 0.00013 0.00090
Bi3 0.00463 0.00481 0.00124

I1 moved by -0.01500 -0.00003 -0.00002
Sb1 0.00045 -0.00018 -0.00107
I1 0.03097 0.00616 -0.00650
I2 -0.00022 0.00060 0.00002
I3 -0.00718 -0.00391 0.00158
I4 -0.00094 -0.00014 0.00100
I5 0.00019 -0.00002 0.00015
I6 0.00025 -0.00050 0.00048
I7 -0.00153 0.00072 0.00026
I8 0.00036 0.00003 0.00073
I9 -0.00017 -0.00020 -0.00090
I10 0.00043 -0.00066 -0.00112
I11 -0.00020 0.00124 -0.00073
I12 -0.00041 0.00027 0.00010
I13 -0.00158 -0.00010 -0.00039
I14 -0.00052 -0.00032 0.00047
I15 -0.00777 0.00010 0.00040
I16 0.00068 0.00016 0.00020
I17 0.00058 -0.00026 -0.00104
I18 -0.00080 0.00181 0.00128
I19 0.00018 0.00070 -0.00048
I20 -0.00053 0.00067 0.00067
I21 -0.00091 -0.00113 -0.00128
I22 0.00046 -0.00028 -0.00071
I23 0.00005 -0.00008 -0.00026
I24 -0.01058 -0.00643 0.00711
I25 0.00112 -0.00030 -0.00089
I26 -0.00118 -0.00176 -0.00085
I27 -0.00091 -0.00073 -0.00001
I28 -0.00116 -0.00084 -0.00175
I29 -0.00197 -0.00031 -0.00078
I30 0.00016 0.00012 0.00028
I31 0.00068 0.00104 0.00089
I32 -0.00056 0.00105 -0.00206
W1 -0.00089 -0.00005 -0.00066
W2 0.00253 0.00087 0.00455
W3 0.00579 0.00496 0.00160
Bi1 0.00117 0.00000 -0.00143
Bi2 -0.00183 -0.00013 0.00089
Bi3 -0.00419 -0.00214 0.00025

I1 moved by 0.00742 0.01303 0.00001
Sb1 -0.00043 0.00070 0.00035
I1 -0.02435 -0.03263 0.01127
I2 -0.00040 0.00084 0.00006
I3 0.00665 0.00073 -0.00140
I4 -0.00076 0.00093 0.00212
I5 0.00132 -0.00041 -0.00003
I6 0.00037 -0.00059 0.00052
I7 0.00004 -0.00038 0.00048
I8 0.00021 -0.00002 0.00074
I9 0.00014 -0.00028 -0.00156
I10 -0.00023 -0.00061 -0.00072
I11 -0.00023 0.00142 0.00001
I12 -0.00047 0.00022 0.00004
I13 0.00155 0.00140 0.00056
I14 -0.00023 0.00239 -0.00047
I15 0.00026 0.00445 -0.00283
I16 -0.00060 -0.00116 -0.00066
I17 0.00067 -0.00045 -0.00139
I18 -0.00041 0.00138 0.00122
I19 0.00043 -0.00021 -0.00032
I20 -0.00030 0.00048 0.00030
I21 0.00155 -0.00028 0.00222
I22 0.00023 -0.00027 0.00014
I23 -0.00021 0.00032 0.00041
I24 0.01518 0.01798 -0.01655
I25 0.00104 0.00030 -0.00030
I26 -0.00027 -0.00098 0.00204
I27 -0.00097 -0.00085 0.00020
I28 -0.00102 -0.00108 -0.00100
I29 0.00027 -0.00055 0.00197
I30 0.00053 0.00012 0.00016
I31 0.00087 0.00110 0.00102
I32 0.00058 0.00029 -0.00035
W1 -0.00013 -0.00025 -0.00249
W2 -0.00127 -0.00016 -0.00035
W3 -0.00580 -0.00311 0.00162
Bi1 0.00093 0.00071 -0.00054
Bi2 -0.00170 0.00006 0.00101
Bi3 0.00698 0.00844 0.00250

I1 moved by -0.00742 -0.01303 -0.00001
Sb1 0.00020 -0.00014 -0.00140
I1 0.02186 0.02855 -0.01423
I2 -0.00011 0.00052 0.00004
I3 -0.00477 -0.00266 0.00151
I4 -0.00166 -0.00072 0.00002
I5 0.00025 -0.00005 0.00029
I6 0.00020 -0.00047 0.00056
I7 0.00034 -0.00043 0.00069
I8 0.00037 -0.00007 0.00080
I9 -0.00073 -0.00009 -0.00126
I10 0.00085 -0.00062 -0.00097
I11 -0.00005 0.00103 -0.00110
I12 -0.00054 0.00021 0.00026
I13 -0.00207 -0.00037 -0.00061
I14 -0.00112 -0.00307 0.00123
I15 -0.00275 -0.00571 0.00260
I16 0.00135 0.00083 0.00059
I17 0.00063 -0.00019 -0.00112
I18 0.00066 0.00050 0.00103
I19 0.00027 0.00069 -0.00061
I20 -0.00038 0.00072 0.00061
I21 -0.00147 -0.00124 -0.00164
I22 0.00028 -0.00002 -0.00082
I23 0.00001 0.00005 -0.00025
I24 -0.01011 -0.01432 0.01300
I25 0.00098 -0.00053 -0.00082
I26 -0.00147 -0.00189 -0.00172
I27 -0.00086 -0.00072 -0.00012
I28 -0.00115 -0.00065 -0.00177
I29 -0.00143 -0.00023 0.00030
I30 0.00020 0.00028 0.00024
I31 0.00071 0.00106 0.00090
I32 -0.00061 0.00178 -0.00276
W1 -0.00117 -0.00012 -0.00038
W2 0.00293 -0.00015 0.00586
W3 0.00825 0.00420 0.00273
Bi1 0.00079 -0.00012 -0.00148
Bi2 -0.00210 -0.00006 0.00078
Bi3 -0.00657 -0.00578 -0.00098

I1 moved by 0.00237 0.00542 0.01378
Sb1 -0.00119 0.00040 -0.00075
I1 -0.00504 -0.00384 -0.04634
I2 0.00026 0.00052 -0.00015
I3 0.00508 -0.00128 0.00049
I4 -0.00136 -0.00005 0.00154
I5 0.00146 -0.00015 0.00074
I6 0.00034 -0.00025 0.00043
I7 0.00043 -0.00031 0.00070
I8 0.00035 0.00000 0.00087
I9 -0.00165 0.00023 -0.00176
I10 0.00069 -0.00062 -0.00084
I11 -0.00004 0.00148 -0.00017
I12 -0.00052 0.00041 0.00020
I13 -0.00117 0.00070 -0.00083
I14 -0.00100 0.00245 0.00081
I15 0.00570 0.00597 0.01897
I16 0.00286 0.00193 0.00147
I17 0.00072 -0.00019 -0.00106
I18 -0.00011 0.00149 0.00142
I19 0.00010 0.00078 -0.00038
I20 -0.00003 0.00072 0.00042
I21 -0.00191 -0.00158 -0.00227
I22 0.00064 0.00002 -0.00120
I23 0.00035 -0.00011 -0.00062
I24 0.00100 -0.00323 0.02221
I25 0.00263 -0.00068 -0.00207
I26 -0.00030 -0.00204 0.00215
I27 -0.00065 -0.00064 -0.00009
I28 -0.00060 -0.00071 -0.00160
I29 -0.00191 -0.00088 0.00039
I30 0.00051 0.00046 -0.00045
I31 0.00085 0.00107 0.00101
I32 -0.00076 0.00225 -0.00305
W1 -0.00225 -0.00050 0.00023
W2 0.00046 0.00039 0.00848
W3 0.00558 0.00364 0.00824
Bi1 0.00164 -0.00068 -0.00159
Bi2 -0.00288 -0.00023 0.00070
Bi3 -0.00826 -0.00689 -0.00627

I1 moved by -0.00237 -0.00542 -0.01378
Sb1 0.00092 0.00017 -0.00024
I1 0.00200 -0.00104 0.04409
I2 -0.00078 0.00084 0.00025
I3 -0.00295 -0.00063 -0.00038
I4 -0.00107 0.00024 0.00057
I5 0.00016 -0.00032 -0.00046
I6 0.00022 -0.00081 0.00066
I7 -0.00005 -0.00049 0.00046
I8 0.00021 -0.00009 0.00066
I9 0.00107 -0.00060 -0.00106
I10 -0.00008 -0.00062 -0.00085
I11 -0.00025 0.00101 -0.00089
I12 -0.00049 0.00003 0.00009
I13 0.00061 0.00030 0.00079
I14 -0.00034 -0.00295 -0.00007
I15 -0.00822 -0.00730 -0.01875
I16 -0.00212 -0.00227 -0.00156
I17 0.00057 -0.00045 -0.00146
I18 0.00037 0.00038 0.00081
I19 0.00061 -0.00031 -0.00055
I20 -0.00064 0.00048 0.00049
I21 0.00199 0.00005 0.00286
I22 -0.00013 -0.00030 0.00051
I23 -0.00055 0.00047 0.00078
I24 0.00434 0.00750 -0.02672
I25 -0.00062 0.00044 0.00095
I26 -0.00146 -0.00081 -0.00189
I27 -0.00118 -0.00093 0.00017
I28 -0.00157 -0.00102 -0.00117
I29 0.00073 0.00010 0.00183
I30 0.00022 -0.00005 0.00085
I31 0.00073 0.00111 0.00092
I32 0.00074 -0.00017 -0.00005
W1 0.00096 0.00014 -0.00313
W2 0.00119 -0.00070 -0.00300
W3 -0.00301 -0.00247 -0.00399
Bi1 0.00009 0.00127 -0.00038
Bi2 -0.00092 0.00020 0.00113
Bi3 0.00869 0.00959 0.00776

I2 moved by 0.01500 0.00003 0.00002
Sb1 0.00109 0.00157 0.00031
I1 -0.00150 -0.00242 -0.00088
I2 -0.07940 0.02613 0.02677
I3 0.00088 -0.00092 -0.00031
I4 0.00080 -0.00080 -0.00003
I5 0.00054 -0.00023 0.00000
I6 0.00620 -0.01518 0.00212
I7 -0.00024 -0.00099 0.00018
I8 0.00029 -0.00005 0.00085
I9 0.00004 -0.00076 -0.00146
I10 0.00020 -0.00078 -0.00101
I11 -0.00024 0.00149 -0.00071
I12 -0.00027 0.00000 0.00090
I13 0.00182 0.00264 0.00142
I14 -0.00098 0.00007 0.00017
I15 -0.00130 -0.00038 -0.00058
I16 0.00044 -0.00029 -0.00024
I17 0.00079 -0.00032 -0.00116
I18 0.00054 0.00090 0.00031
I19 0.00040 0.00028 -0.00060
I20 0.00061 -0.00172 0.00021
I21 0.00114 -0.00005 0.00116
I22 0.00938 -0.00295 -0.00463
I23 0.00395 0.00318 -0.01030
I24 0.00287 0.00177 -0.00167
I25 0.00657 -0.00362 -0.00187
I26 -0.00026 -0.00241 0.00085
I27 -0.00383 -0.00234 -0.00224
I28 -0.00029 -0.00040 -0.00008
I29 0.00030 -0.00077 0.00134
I30 0.00447 -0.00236 0.00067
I31 0.02840 0.00332 0.00274
I32 0.00123 -0.00101 -0.00026
W1 0.02217 -0.00704 -0.01813
W2 -0.00267 0.00319 0.00372
W3 -0.00381 0.00287 -0.00010
Bi1 0.00075 -0.00121 0.00000
Bi2 -0.00168 0.00006 0.00157
Bi3 0.00059 0.00152 0.00096

I2 moved by -0.01500 -0.00003 -0.00002
Sb1 -0.00139 -0.00103 -0.00135
I1 -0.00143 -0.00213 -0.00213
I2 0.08133 -0.02598 -0.02874
I3 0.00120 -0.00100 0.00042
I4 -0.00323 0.00102 0.00214
I5 0.00106 -0.00024 0.00025
I6 -0.00560 0.01427 -0.00103
I7 0.00062 0.00020 0.00098
I8 0.00029 -0.00005 0.00070
I9 -0.00062 0.00039 -0.00138
I10 0.00040 -0.00045 -0.00068
I11 -0.00004 0.00098 -0.00040
I12 -0.00070 0.00041 -0.00059
I13 -0.00232 -0.00155 -0.00146
I14 -0.00036 -0.00060 0.00060
I15 -0.00100 -0.00062 -0.00005
I16 0.00029 -0.00005 0.00017
I17 0.00050 -0.00032 -0.00136
I18 -0.00029 0.00098 0.00194
I19 0.00030 0.00019 -0.00033
I20 -0.00125 0.00290 0.00069
I21 -0.00105 -0.00150 -0.00056
I22 -0.00899 0.00260 0.00387
I23 -0.00414 -0.00283 0.01058
I24 0.00215 0.00187 -0.00146
I25 -0.00452 0.00337 0.00069
I26 -0.00147 -0.00042 -0.00047
I27 0.00201 0.00068 0.00221
I28 -0.00188 -0.00133 -0.00270
I29 -0.00145 0.00006 0.00086
I30 -0.00358 0.00265 -0.00023
I31 -0.02767 -0.00128 -0.00089
I32 -0.00124 0.00304 -0.00282
W1 -0.02535 0.00815 0.01747
W2 0.00443 -0.00345 0.00185
W3 0.00629 -0.00188 0.00452
Bi1 0.00096 0.00188 -0.00204
Bi2 -0.00211 -0.00010 0.00023
Bi3 -0.00016 0.00118 0.00050

I2 moved by 0.00742 0.01303 0.00001
Sb1 0.00017 0.00033 -0.00067
I1 -0.00141 -0.00223 -0.00140
I2 -0.01734 -0.02571 0.00086
I3 0.00114 -0.00115 0.00018
I4 -0.00122 -0.00021 0.00083
I5 0.00059 -0.00019 0.00012
I6 -0.00703 0.00776 0.00007
I7 0.00009 -0.00073 0.00093
I8 0.00030 -0.00005 0.00077
I9 -0.00085 -0.00051 -0.00128
I10 0.00019 -0.00081 -0.00100
I11 -0.00005 0.00106 -0.00056
I12 -0.00069 -0.00033 0.00000
I13 0.00095 0.00373 0.00123
I14 -0.00058 -0.00034 0.00044
I15 -0.00115 -0.00052 -0.00038
I16 0.00035 -0.00023 -0.00005
I17 0.00070 -0.00032 -0.00131
I18 0.00049 0.00089 0.00043
I19 0.00058 0.00009 -0.00053
I20 -0.00031 -0.00039 0.00036
I21 0.00025 0.00047 0.00082
I22 0.00263 0.00316 -0.00098
I23 0.00477 0.00185 -0.01026
I24 0.00247 0.00234 -0.00150
I25 0.00078 -0.00031 -0.00124
I26 -0.00058 -0.00111 -0.00010
I27 -0.00396 0.00513 0.01040
I28 -0.00097 -0.00010 -0.00068
I29 0.00113 0.00352 -0.00034
I30 0.00310 0.00028 -0.00024
I31 0.01581 -0.00021 0.00226
I32 0.00083 0.00057 -0.00215
W1 -0.00017 0.00280 0.00068
W2 -0.00079 -0.00161 0.00191
W3 0.00118 0.00021 0.00128
Bi1 0.00028 0.00049 -0.00068
Bi2 -0.00185 0.00059 0.00107
Bi3 0.00018 0.00178 0.00071

I2 moved by -0.00742 -0.01303 -0.00001
Sb1 -0.00041 0.00026 -0.00034
I1 -0.00152 -0.00232 -0.00159
I2 0.01681 0.02725 -0.00082
I3 0.00094 -0.00078 -0.00008
I4 -0.00120 0.00042 0.00129
I5 0.00100 -0.00028 0.00014
I6 0.00755 -0.00882 0.00100
I7 0.00028 -0.00010 0.00022
I8 0.00027 -0.00004 0.00078
I9 0.00028 0.00013 -0.00156
I10 0.00041 -0.00042 -0.00069
I11 -0.00023 0.00140 -0.00054
I12 -0.00033 0.00077 0.00028
I13 -0.00135 -0.00249 -0.00124
I14 -0.00077 -0.00017 0.00032
I15 -0.00115 -0.00048 -0.00025
I16 0.00039 -0.00011 -0.00003
I17 0.00060 -0.00032 -0.00120
I18 -0.00024 0.00099 0.00181
I19 0.00012 0.00038 -0.00039
I20 -0.00036 0.00159 0.00055
I21 -0.00016 -0.00201 -0.00025
I22 -0.00199 -0.00350 0.00018
I23 -0.00499 -0.00146 0.01051
I24 0.00254 0.00131 -0.00162
I25 0.00128 0.00008 0.00007
I26 -0.00112 -0.00177 0.00051
I27 0.00209 -0.00671 -0.01024
I28 -0.00117 -0.00162 -0.00210
I29 -0.00235 -0.00450 0.00261
I30 -0.00236 0.00009 0.00064
I31 -0.01434 0.00245 -0.00037
I32 -0.00084 0.00148 -0.00096
W1 -0.00101 -0.00323 -0.00352
W2 0.00239 0.00135 0.00365
W3 0.00120 0.00079 0.00310
Bi1 0.00145 0.00009 -0.00132
Bi2 -0.00194 -0.00061 0.00073
Bi3 0.00025 0.00091 0.00074

I2 moved by 0.00237 0.00542 0.01378
Sb1 -0.00078 -0.00161 -0.00126
I1 -0.00141 -0.00225 -0.00169
I2 0.02280 -0.02560 -0.05600
I3 0.00128 -0.00143 0.00037
I4 -0.00149 -0.00001 0.00162
I5 0.00057 -0.00015 0.00013
I6 -0.00366 0.00457 -0.00271
I7 0.00088 -0.00011 0.00207
I8 0.00042 0.00004 0.00085
I9 -0.00056 -0.00036 -0.00152
I10 0.00031 -0.00063 -0.00085
I11 0.00002 0.00077 -0.00024
I12 0.00253 -0.00155 0.00446
I13 -0.00096 0.00159 -0.00002
I14 -0.00019 -0.00079 0.00072
I15 -0.00098 -0.00061 -0.00045
I16 0.00034 -0.00020 -0.00012
I17 0.00056 -0.00032 -0.00134
I18 -0.00024 0.00101 0.00181
I19 0.00025 0.00028 -0.00034
I20 -0.00131 0.00102 0.00078
I21 -0.00100 -0.00039 0.00009
I22 -0.00399 0.00383 0.00534
I23 -0.00725 -0.00482 0.00976
I24 0.00211 0.00180 -0.00149
I25 0.00123 -0.00131 0.00435
I26 -0.00080 -0.00018 -0.00070
I27 -0.00340 0.01495 0.01938
I28 -0.00227 -0.00058 -0.00188
I29 -0.00077 0.00157 0.00007
I30 0.00083 0.00213 -0.00074
I31 0.00496 0.00048 -0.00141
I32 -0.00038 0.00183 -0.00243
W1 -0.01531 0.00744 0.01685
W2 0.00509 -0.00410 0.00276
W3 0.00383 -0.00001 0.00409
Bi1 0.00149 0.00128 -0.00104
Bi2 -0.00258 0.00048 0.00015
Bi3 -0.00019 0.00192 0.00057

I2 moved by -0.00237 -0.00542 -0.01378
Sb1 0.00052 0.00217 0.00021
I1 -0.00152 -0.00229 -0.00131
I2 -0.02186 0.02622 0.05513
I3 0.00080 -0.00050 -0.00027
I4 -0.00093 0.00021 0.00049
I5 0.00102 -0.00031 0.00013
I6 0.00424 -0.00568 0.00375
I7 -0.00048 -0.00071 -0.00087
I8 0.00014 -0.00014 0.00068
I9 -0.00002 -0.00003 -0.00131
I10 0.00030 -0.00060 -0.00083
I11 -0.00031 0.00169 -0.00086
I12 -0.00364 0.00207 -0.00430
I13 0.00043 -0.00055 -0.00005
I14 -0.00117 0.00030 0.00002
I15 -0.00132 -0.00039 -0.00018
I16 0.00040 -0.00015 0.00005
I17 0.00074 -0.00032 -0.00116
I18 0.00049 0.00087 0.00044
I19 0.00045 0.00019 -0.00059
I20 0.00061 0.00018 0.00014
I21 0.00107 -0.00112 0.00052
I22 0.00464 -0.00409 -0.00597
I23 0.00689 0.00507 -0.00949
I24 0.00289 0.00185 -0.00163
I25 0.00075 0.00106 -0.00535
I26 -0.00092 -0.00265 0.00108
I27 0.00153 -0.01603 -0.01875
I28 0.00010 -0.00114 -0.00088
I29 -0.00038 -0.00237 0.00218
I30 -0.00013 -0.00175 0.00117
I31 -0.00328 0.00171 0.00337
I32 0.00035 0.00026 -0.00067
W1 0.01261 -0.00746 -0.01933
W2 -0.00331 0.00375 0.00260
W3 -0.00132 0.00114 0.00033
Bi1 0.00023 -0.00072 -0.00098
Bi2 -0.00122 -0.00049 0.00164
Bi3 0.00063 0.00077 0.00087

I3 moved by 0.01500 0.00003 0.00002
Sb1 0.00136 0.00131 -0.00238
I1 0.00675 -0.00023 0.00070
I2 -0.00041 0.00088 0.00026
I3 -0.03729 0.01001 -0.00785
I4 -0.00097 0.00059 0.00050
I5 0.00976 -0.00226 -0.00590
I6 0.00025 -0.00072 0.00059
I7 0.00345 0.00086 0.00042
I8 0.00094 -0.00124 0.00096
I9 -0.00118 0.00027 -0.00093
I10 -0.00116 -0.00003 -0.00065
I11 -0.00028 0.00122 -0.00055
I12 -0.00044 -0.00127 0.00046
I13 -0.00042 0.00055 -0.00002
I14 0.00058 -0.00187 0.00096
I15 0.00376 0.00016 0.00250
I16 -0.00030 0.00053 -0.00044
I17 0.00081 -0.00034 -0.00134
I18 0.00086 0.00094 0.00073
I19 0.00390 -0.00574 0.00246
I20 -0.00024 0.00042 0.00053
I21 0.00031 -0.00063 0.00045
I22 0.00023 -0.00008 -0.00043
I23 -0.00014 0.00025 0.00000
I24 0.00257 0.00184 -0.00205
I25 0.00122 0.00006 -0.00100
I26 0.00010 -0.00064 -0.00188
I27 0.00022 0.00075 0.00411
I28 -0.00118 -0.00073 -0.00148
I29 -0.00062 -0.00055 0.00096
I30 0.00052 0.00121 -0.00058
I31 0.00067 0.00129 0.00132
I32 0.00010 0.00108 -0.00181
W1 -0.00012 -0.00039 -0.00217
W2 0.00019 -0.00166 0.00357
W3 0.00230 -0.00149 0.00271
Bi1 -0.00221 0.00248 0.00006
Bi2 -0.00138 -0.00062 0.00114
Bi3 0.00751 -0.00620 0.00608

I3 moved by -0.01500 -0.00003 -0.00002
Sb1 -0.00189 -0.00068 0.00158
I1 -0.00934 -0.00421 -0.00370
I2 -0.00009 0.00048 -0.00017
I3 0.03950 -0.01182 0.00735
I4 -0.00144 -0.00039 0.00162
I5 -0.00836 0.00184 0.00630
I6 0.00031 -0.00033 0.00049
I7 -0.00322 -0.00171 0.00077
I8 -0.00041 0.00118 0.00059
I9 0.00060 -0.00066 -0.00185
I10 0.00177 -0.00120 -0.00102
I11 0.00000 0.00124 -0.00055
I12 -0.00055 0.00170 -0.00016
I13 -0.00010 0.00048 -0.00002
I14 -0.00190 0.00131 -0.00017
I15 -0.00596 -0.00117 -0.00301
I16 0.00105 -0.00086 0.00036
I17 0.00049 -0.00030 -0.00117
I18 -0.00062 0.00093 0.00152
I19 -0.00324 0.00629 -0.00343
I20 -0.00044 0.00078 0.00038
I21 -0.00024 -0.00090 0.00013
I22 0.00029 -0.00020 -0.00025
I23 -0.00006 0.00012 0.00015
I24 0.00244 0.00180 -0.00106
I25 0.00079 -0.00029 -0.00011
I26 -0.00180 -0.00220 0.00221
I27 -0.00203 -0.00233 -0.00408
I28 -0.00099 -0.00100 -0.00130
I29 -0.00054 -0.00022 0.00128
I30 0.00020 -0.00083 0.00099
I31 0.00091 0.00088 0.00061
I32 -0.00012 0.00099 -0.00130
W1 -0.00120 0.00002 -0.00069
W2 0.00151 0.00138 0.00192
W3 0.00021 0.00256 0.00167
Bi1 0.00397 -0.00189 -0.00210
Bi2 -0.00243 0.00060 0.00067
Bi3 -0.00706 0.00861 -0.00444

I3 moved by 0.00742 0.01303 0.00001
Sb1 0.00559 0.00084 -0.00613
I1 0.00513 -0.00102 -0.00126
I2 -0.00030 0.00058 -0.00020
I3 -0.00869 -0.03538 0.01943
I4 -0.00087 0.00041 0.00062
I5 0.00109 -0.00019 0.00001
I6 0.00038 -0.00048 0.00045
I7 0.00282 -0.00018 0.00037
I8 -0.00045 0.00068 0.00165
I9 0.00090 0.00093 -0.00503
I10 0.00156 -0.00056 -0.00190
I11 -0.00009 0.00121 -0.00082
I12 -0.00127 0.00153 0.00090
I13 -0.00031 0.00054 0.00019
I14 -0.00202 0.00028 0.00159
I15 0.00031 -0.00217 0.00151
I16 0.00155 0.00442 -0.00068
I17 0.00087 -0.00019 -0.00129
I18 -0.00006 0.00143 0.00150
I19 -0.00247 0.00535 -0.00306
I20 -0.00018 0.00052 0.00061
I21 0.00019 -0.00063 0.00042
I22 0.00026 -0.00016 -0.00041
I23 -0.00016 0.00017 0.00015
I24 0.00254 0.00176 -0.00139
I25 0.00102 -0.00011 -0.00056
I26 -0.00121 -0.00066 0.00005
I27 0.00027 0.00016 0.00418
I28 -0.00088 -0.00080 -0.00131
I29 0.00015 0.00000 0.00029
I30 0.00036 0.00025 0.00017
I31 0.00080 0.00099 0.00111
I32 0.00002 0.00106 -0.00145
W1 0.00003 0.00031 -0.00092
W2 0.00045 -0.00049 0.00247
W3 -0.00092 -0.00017 0.00484
Bi1 0.00295 -0.00143 -0.00250
Bi2 -0.00301 0.00011 0.00132
Bi3 -0.00633 0.02107 -0.01493

I3 moved by -0.00742 -0.01303 -0.00001
Sb1 -0.00586 -0.00019 0.00512
I1 -0.00786 -0.00351 -0.00175
I2 -0.00021 0.00079 0.00031
I3 0.01028 0.03373 -0.01970
I4 -0.00154 -0.00020 0.00149
I5 0.00054 -0.00028 0.00022
I6 0.00019 -0.00058 0.00062
I7 -0.00251 -0.00064 0.00080
I8 0.00099 -0.00076 -0.00010
I9 -0.00145 -0.00130 0.00212
I10 -0.00096 -0.00069 0.00024
I11 -0.00019 0.00125 -0.00028
I12 0.00026 -0.00110 -0.00059
I13 -0.00021 0.00049 -0.00023
I14 0.00068 -0.00079 -0.00083
I15 -0.00261 0.00117 -0.00213
I16 -0.00084 -0.00494 0.00063
I17 0.00042 -0.00045 -0.00121
I18 0.00031 0.00048 0.00074
I19 0.00316 -0.00486 0.00214
I20 -0.00049 0.00068 0.00031
I21 -0.00011 -0.00090 0.00016
I22 0.00027 -0.00013 -0.00028
I23 -0.00004 0.00020 0.00000
I24 0.00246 0.00189 -0.00172
I25 0.00100 -0.00011 -0.00056
I26 -0.00052 -0.00216 0.00034
I27 -0.00209 -0.00169 -0.00414
I28 -0.00128 -0.00093 -0.00147
I29 -0.00129 -0.00076 0.00193
I30 0.00036 0.00015 0.00023
I31 0.00078 0.00119 0.00082
I32 -0.00005 0.00102 -0.00167
W1 -0.00136 -0.00070 -0.00196
W2 0.00122 0.00017 0.00305
W3 0.00336 0.00126 -0.00039
Bi1 -0.00121 0.00202 0.00047
Bi2 -0.00077 -0.00013 0.00047
Bi3 0.00718 -0.01867 0.01680

I3 moved by 0.00237 0.00542 0.01378
Sb1 -0.00325 0.00026 0.00535
I1 -0.00055 -0.00260 -0.00055
I2 -0.00060 0.00095 0.00018
I3 -0.00795 0.00900 -0.03878
I4 -0.00185 -0.00043 0.00200
I5 -0.00369 0.00066 0.00341
I6 0.00050 -0.00097 0.00089
I7 0.00136 -0.00061 -0.00029
I8 0.00085 0.00005 -0.00006
I9 -0.00146 -0.00100 0.00094
I10 -0.00058 -0.00121 0.00002
I11 -0.00014 0.00133 -0.00067
I12 -0.00100 0.00097 0.00133
I13 -0.00022 0.00058 -0.00029
I14 0.00047 -0.00009 -0.00144
I15 0.00371 -0.00112 0.00282
I16 0.00075 0.00195 -0.00114
I17 0.00089 -0.00036 -0.00149
I18 0.00045 0.00096 0.00069
I19 0.00207 -0.00286 0.00127
I20 -0.00064 0.00074 0.00029
I21 -0.00022 -0.00084 0.00004
I22 0.00030 -0.00011 -0.00024
I23 -0.00014 0.00002 0.00016
I24 0.00257 0.00195 -0.00213
I25 0.00082 -0.00024 -0.00025
I26 -0.00176 -0.00264 0.00230
I27 0.00293 0.00259 0.00900
I28 -0.00107 -0.00091 -0.00142
I29 -0.00134 -0.00061 0.00197
I30 0.00034 -0.00046 0.00061
I31 0.00098 0.00143 0.00220
I32 -0.00002 0.00096 -0.00142
W1 -0.00075 -0.00055 -0.00488
W2 0.00157 0.00070 0.00187
W3 0.00335 0.00245 -0.00096
Bi1 -0.00055 0.00058 0.00057
Bi2 -0.00222 0.00042 0.00194
Bi3 0.00608 -0.01094 0.01615

I3 moved by -0.00237 -0.00542 -0.01378
Sb1 0.00278 0.00034 -0.00630
I1 -0.00240 -0.00195 -0.00249
I2 0.00010 0.00040 -0.00008
I3 0.01020 -0.01058 0.03909
I4 -0.00055 0.00064 0.00011
I5 0.00527 -0.00113 -0.00315
I6 0.00006 -0.00007 0.00018
I7 -0.00096 -0.00021 0.00146
I8 -0.00028 -0.00013 0.00160
I9 0.00091 0.00063 -0.00380
I10 0.00117 -0.00005 -0.00168
I11 -0.00015 0.00113 -0.00043
I12 -0.00003 -0.00049 -0.00097
I13 -0.00030 0.00044 0.00025
I14 -0.00181 -0.00043 0.00219
I15 -0.00590 0.00008 -0.00335
I16 -0.00001 -0.00230 0.00107
I17 0.00040 -0.00028 -0.00102
I18 -0.00021 0.00092 0.00155
I19 -0.00140 0.00340 -0.00223
I20 -0.00003 0.00046 0.00062
I21 0.00029 -0.00069 0.00054
I22 0.00021 -0.00017 -0.00045
I23 -0.00007 0.00035 0.00000
I24 0.00243 0.00170 -0.00098
I25 0.00119 0.00001 -0.00087
I26 0.00008 -0.00017 -0.00199
I27 -0.00488 -0.00426 -0.00927
I28 -0.00110 -0.00082 -0.00136
I29 0.00020 -0.00016 0.00026
I30 0.00038 0.00087 -0.00021
I31 0.00060 0.00074 -0.00032
I32 -0.00001 0.00112 -0.00170
W1 -0.00059 0.00017 0.00210
W2 0.00011 -0.00101 0.00365
W3 -0.00089 -0.00139 0.00540
Bi1 0.00230 0.00001 -0.00259
Bi2 -0.00157 -0.00044 -0.00013
Bi3 -0.00555 0.01331 -0.01472

I4 moved by 0.01500 0.00003 0.00002
Sb1 -0.00037 0.00118 0.00010
I1 -0.00174 -0.00161 -0.00187
I2 0.00177 -0.00049 -0.00015
I3 0.00128 -0.00071 -0.00078
I4 -0.10138 0.03616 0.04356
I5 0.00116 -0.00027 -0.00003
I6 0.00554 -0.00327 0.00073
I7 -0.00033 -0.00072 -0.00031
I8 0.00038 -0.00018 0.00083
I9 0.00748 -0.00551 -0.00870
I10 0.00030 -0.00050 -0.00091
I11 -0.00078 0.00156 -0.00029
I12 -0.00086 0.00014 -0.00022
I13 0.01963 -0.00067 0.00023
I14 -0.00081 -0.00007 0.00020
I15 -0.00130 -0.00090 0.00011
I16 0.00038 -0.00024 0.00008
I17 0.00079 -0.00026 -0.00127
I18 0.00043 0.00085 0.00085
I19 0.00107 0.00040 -0.00254
I20 0.00070 -0.00050 0.00018
I21 0.00191 0.00071 0.00081
I22 0.00798 -0.00393 0.00110
I23 0.00064 -0.00358 0.00078
I24 0.00114 0.00034 -0.00223
I25 0.00196 -0.00096 -0.00071
I26 0.00594 0.00423 -0.01474
I27 -0.00023 -0.00052 0.00058
I28 -0.00022 -0.00056 -0.00044
I29 0.00218 -0.01740 0.00108
I30 0.00165 -0.00079 0.00174
I31 0.00165 0.00219 0.00174
I32 0.00020 0.00043 -0.00048
W1 -0.00669 0.00529 -0.00142
W2 -0.00470 0.00314 -0.00100
W3 0.05423 -0.01330 -0.01839
Bi1 -0.00008 0.00034 -0.00069
Bi2 -0.00191 -0.00040 0.00098
Bi3 0.00098 0.00038 0.00150

I4 moved by -0.01500 -0.00003 -0.00002
Sb1 0.00012 -0.00060 -0.00112
I1 -0.00119 -0.00296 -0.00112
I2 -0.00226 0.00183 0.00023
I3 0.00080 -0.00122 0.00091
I4 0.10251 -0.03786 -0.04413
I5 0.00043 -0.00020 0.00028
I6 -0.00481 0.00211 0.00035
I7 0.00071 -0.00011 0.00147
I8 0.00019 0.00008 0.00071
I9 -0.00818 0.00517 0.00591
I10 0.00030 -0.00074 -0.00078
I11 0.00050 0.00089 -0.00082
I12 -0.00015 0.00029 0.00051
I13 -0.02079 0.00173 -0.00032
I14 -0.00054 -0.00044 0.00056
I15 -0.00100 -0.00009 -0.00073
I16 0.00035 -0.00010 -0.00015
I17 0.00051 -0.00038 -0.00124
I18 -0.00019 0.00102 0.00139
I19 -0.00040 0.00008 0.00163
I20 -0.00139 0.00171 0.00074
I21 -0.00178 -0.00215 -0.00025
I22 -0.00746 0.00366 -0.00187
I23 -0.00084 0.00393 -0.00060
I24 0.00389 0.00328 -0.00096
I25 0.00008 0.00073 -0.00044
I26 -0.00771 -0.00716 0.01536
I27 -0.00160 -0.00104 -0.00051
I28 -0.00196 -0.00117 -0.00236
I29 -0.00327 0.01675 0.00115
I30 -0.00091 0.00132 -0.00139
I31 -0.00006 -0.00001 0.00019
I32 -0.00021 0.00167 -0.00262
W1 0.00548 -0.00567 -0.00138
W2 0.00636 -0.00361 0.00663
W3 -0.05490 0.01628 0.02535
Bi1 0.00183 0.00024 -0.00133
Bi2 -0.00188 0.00040 0.00081
Bi3 -0.00055 0.00232 -0.00007

I4 moved by 0.00742 0.01303 0.00001
Sb1 -0.00103 0.00043 -0.00012
I1 -0.00139 -0.00123 -0.00213
I2 -0.00004 0.00024 -0.00007
I3 0.00159 -0.00077 -0.00097
I4 -0.01951 -0.02465 0.01351
I5 0.00116 -0.00036 -0.00019
I6 0.00292 -0.00067 -0.00042
I7 0.00032 -0.00037 0.00075
I8 0.00035 -0.00006 0.00078
I9 0.00315 0.00134 -0.00385
I10 0.00050 -0.00060 -0.00064
I11 -0.00048 0.00140 -0.00071
I12 -0.00060 0.00042 -0.00007
I13 0.00972 -0.00157 0.00056
I14 -0.00075 -0.00028 0.00053
I15 -0.00148 -0.00108 0.00012
I16 0.00042 -0.00021 0.00001
I17 0.00064 -0.00031 -0.00125
I18 -0.00018 0.00104 0.00133
I19 0.00008 -0.00026 -0.00113
I20 0.00021 0.00002 0.00028
I21 0.00215 0.00224 0.00022
I22 -0.00054 -0.00043 -0.00169
I23 0.00061 0.00084 -0.00093
I24 0.00157 0.00292 0.00354
I25 0.00082 -0.00053 -0.00037
I26 0.00799 0.00231 -0.01419
I27 -0.00071 -0.00015 0.00037
I28 -0.00105 -0.00012 -0.00132
I29 -0.01161 0.01566 0.00205
I30 0.00310 0.00276 0.00075
I31 0.00152 0.00210 0.00160
I32 0.00017 0.00136 -0.00102
W1 -0.00303 -0.00251 -0.00078
W2 -0.00187 -0.00069 0.00136
W3 0.00499 0.00074 0.00321
Bi1 0.00172 -0.00023 -0.00111
Bi2 -0.00193 -0.00016 0.00094
Bi3 0.00052 0.00143 0.00104

I4 moved by -0.00742 -0.01303 -0.00001
Sb1 0.00078 0.00013 -0.00091
I1 -0.00154 -0.00330 -0.00087
I2 -0.00046 0.00112 0.00016
I3 0.00049 -0.00115 0.00108
I4 0.01698 0.02481 -0.01122
I5 0.00043 -0.00011 0.00044
I6 -0.00236 -0.00041 0.00148
I7 0.00007 -0.00045 0.00042
I8 0.00022 -0.00004 0.00076
I9 -0.00363 -0.00180 0.00092
I10 0.00011 -0.00064 -0.00104
I11 0.00019 0.00105 -0.00038
I12 -0.00041 0.00001 0.00036
I13 -0.01032 0.00267 -0.00063
I14 -0.00059 -0.00022 0.00022
I15 -0.00082 0.00008 -0.00074
I16 0.00031 -0.00013 -0.00008
I17 0.00066 -0.00033 -0.00126
I18 0.00044 0.00084 0.00091
I19 0.00062 0.00073 0.00021
I20 -0.00091 0.00119 0.00064
I21 -0.00197 -0.00361 0.00033
I22 0.00111 0.00014 0.00094
I23 -0.00080 -0.00052 0.00107
I24 0.00342 0.00069 -0.00666
I25 0.00121 0.00031 -0.00077
I26 -0.00978 -0.00514 0.01477
I27 -0.00110 -0.00142 -0.00029
I28 -0.00109 -0.00159 -0.00144
I29 0.01028 -0.01628 0.00017
I30 -0.00247 -0.00246 -0.00038
I31 0.00009 0.00005 0.00033
I32 -0.00020 0.00071 -0.00209
W1 0.00162 0.00219 -0.00203
W2 0.00354 0.00032 0.00416
W3 -0.00216 0.00032 0.00106
Bi1 -0.00001 0.00082 -0.00089
Bi2 -0.00186 0.00015 0.00085
Bi3 -0.00008 0.00125 0.00041

I4 moved by 0.00237 0.00542 0.01378
Sb1 0.00041 0.00032 -0.00049
I1 -0.00136 -0.00079 -0.00168
I2 -0.00126 0.00088 0.00062
I3 0.00074 -0.00106 0.00077
I4 0.03703 -0.02193 -0.05337
I5 0.00065 -0.00037 0.00007
I6 0.00006 0.00069 -0.00039
I7 -0.00014 -0.00052 0.00018
I8 0.00025 0.00005 0.00075
I9 -0.00179 0.00326 0.00225
I10 0.00027 -0.00032 -0.00095
I11 -0.00075 0.00142 -0.00194
I12 -0.00047 0.00005 0.00007
I13 0.00438 -0.00104 -0.00205
I14 -0.00063 -0.00045 0.00049
I15 -0.00149 -0.00117 -0.00007
I16 0.00026 -0.00024 -0.00013
I17 0.00055 -0.00033 -0.00125
I18 -0.00060 0.00118 0.00176
I19 -0.00273 -0.00027 0.00637
I20 -0.00083 0.00087 0.00045
I21 0.00014 0.00014 -0.00011
I22 0.00199 -0.00210 0.00716
I23 -0.00054 0.00119 -0.00048
I24 0.00172 0.00666 0.00931
I25 0.00091 -0.00017 -0.00054
I26 -0.00970 -0.00707 0.01061
I27 -0.00190 -0.00054 -0.00013
I28 -0.00163 -0.00125 -0.00196
I29 -0.00559 0.00914 -0.00167
I30 0.00162 0.00291 -0.00049
I31 -0.00014 0.00189 0.00112
I32 0.00025 0.00163 -0.00150
W1 0.00375 -0.00361 -0.00210
W2 0.00156 -0.00200 0.00416
W3 -0.02557 0.01147 0.02436
Bi1 0.00220 0.00010 -0.00125
Bi2 -0.00152 -0.00096 0.00129
Bi3 -0.00008 0.00236 0.00075

I4 moved by -0.00237 -0.00542 -0.01378
Sb1 -0.00066 0.00025 -0.00054
I1 -0.00156 -0.00375 -0.00129
I2 0.00075 0.00049 -0.00052
I3 0.00134 -0.00086 -0.00066
I4 -0.03826 0.02193 0.05497
I5 0.00093 -0.00009 0.00019
I6 0.00047 -0.00175 0.00147
I7 0.00053 -0.00029 0.00099
I8 0.00032 -0.00015 0.00079
I9 0.00128 -0.00364 -0.00510
I10 0.00033 -0.00091 -0.00073
I11 0.00046 0.00104 0.00084
I12 -0.00054 0.00038 0.00024
I13 -0.00483 0.00206 0.00202
I14 -0.00072 -0.00005 0.00026
I15 -0.00081 0.00018 -0.00057
I16 0.00047 -0.00011 0.00006
I17 0.00075 -0.00030 -0.00126
I18 0.00087 0.00070 0.00047
I19 0.00355 0.00078 -0.00754
I20 0.00014 0.00033 0.00046
I21 -0.00010 -0.00170 0.00067
I22 -0.00141 0.00171 -0.00767
I23 0.00035 -0.00083 0.00064
I24 0.00326 -0.00286 -0.01219
I25 0.00111 -0.00006 -0.00057
I26 0.00783 0.00414 -0.01015
I27 0.00004 -0.00103 0.00022
I28 -0.00053 -0.00049 -0.00080
I29 0.00442 -0.00993 0.00384
I30 -0.00092 -0.00259 0.00092
I31 0.00173 0.00029 0.00083
I32 -0.00028 0.00042 -0.00161
W1 -0.00503 0.00324 -0.00086
W2 0.00017 0.00177 0.00134
W3 0.02682 -0.01007 -0.01960
Bi1 -0.00052 0.00051 -0.00076
Bi2 -0.00227 0.00093 0.00051
Bi3 0.00052 0.00031 0.00069

I5 moved by 0.01500 0.00003 0.00002
Sb1 0.05560 -0.01132 -0.03418
I1 -0.00087 -0.00200 -0.00102
I2 -0.00051 0.00059 -0.00011
I3 0.01012 -0.00580 -0.00448
I4 -0.00084 0.00031 0.00076
I5 -0.07313 0.01194 0.04140
I6 0.00031 -0.00048 0.00037
I7 -0.00272 -0.00332 -0.00104
I8 0.00007 0.00405 -0.00256
I9 0.00001 -0.00061 -0.00125
I10 0.00160 -0.00246 -0.00029
I11 0.00066 -0.00017 -0.00006
I12 0.00277 0.00216 0.00046
I13 -0.00017 0.00048 -0.00009
I14 -0.00023 -0.00050 0.00022
I15 0.00326 0.00227 0.00100
I16 0.00075 0.00014 0.00034
I17 0.00126 0.00013 -0.00058
I18 0.00019 0.00086 0.00115
I19 0.00065 -0.00035 0.00027
I20 0.00076 -0.00043 0.00029
I21 0.00004 -0.00088 0.00054
I22 0.00046 -0.00020 -0.00051
I23 -0.00017 0.00026 0.00000
I24 0.00269 0.00197 -0.00159
I25 0.00179 0.00054 -0.00245
I26 -0.00090 -0.00070 0.00000
I27 -0.00087 -0.00078 0.00008
I28 -0.00129 -0.00118 -0.00153
I29 -0.00033 -0.00045 0.00071
I30 0.00152 0.00234 -0.00287
I31 0.00222 0.00120 0.00306
I32 0.00060 0.00144 -0.00275
W1 -0.00013 0.00037 0.00026
W2 -0.00167 -0.00296 0.00779
W3 0.00022 -0.00003 0.00360
Bi1 0.00054 -0.00148 -0.00195
Bi2 -0.00164 0.00131 0.00009
Bi3 -0.00261 0.00377 -0.00308

I5 moved by -0.01500 -0.00003 -0.00002
Sb1 -0.05335 0.01115 0.03085
I1 -0.00207 -0.00255 -0.00201
I2 0.00000 0.00077 0.00022
I3 -0.00801 0.00388 0.00456
I4 -0.00157 -0.00011 0.00136
I5 0.07226 -0.01168 -0.03879
I6 0.00025 -0.00059 0.00072
I7 0.00306 0.00251 0.00221
I8 0.00049 -0.00412 0.00408
I9 -0.00059 0.00023 -0.00156
I10 -0.00095 0.00120 -0.00140
I11 -0.00097 0.00267 -0.00104
I12 -0.00364 -0.00169 -0.00018
I13 -0.00035 0.00055 0.00005
I14 -0.00111 -0.00001 0.00054
I15 -0.00572 -0.00336 -0.00167
I16 -0.00004 -0.00051 -0.00043
I17 0.00003 -0.00077 -0.00193
I18 0.00005 0.00101 0.00109
I19 0.00005 0.00081 -0.00119
I20 -0.00142 0.00163 0.00057
I21 0.00004 -0.00065 0.00003
I22 0.00005 -0.00009 -0.00017
I23 -0.00004 0.00012 0.00015
I24 0.00231 0.00168 -0.00153
I25 0.00020 -0.00078 0.00138
I26 -0.00083 -0.00212 0.00038
I27 -0.00098 -0.00080 0.00000
I28 -0.00088 -0.00055 -0.00125
I29 -0.00083 -0.00032 0.00153
I30 -0.00080 -0.00201 0.00334
I31 -0.00066 0.00096 -0.00110
I32 -0.00062 0.00064 -0.00036
W1 -0.00111 -0.00071 -0.00309
W2 0.00334 0.00277 -0.00232
W3 0.00228 0.00112 0.00080
Bi1 0.00121 0.00209 -0.00007
Bi2 -0.00214 -0.00134 0.00171
Bi3 0.00304 -0.00104 0.00454

I5 moved by 0.00742 0.01303 0.00001
Sb1 0.01652 0.00321 -0.00980
I1 -0.00135 -0.00221 -0.00112
I2 -0.00038 0.00068 0.00003
I3 0.00371 -0.00228 -0.00143
I4 -0.00106 0.00009 0.00083
I5 -0.02486 -0.00768 0.01125
I6 0.00032 -0.00043 0.00047
I7 -0.00281 -0.00020 0.00270
I8 0.00256 0.00109 -0.00226
I9 -0.00017 -0.00035 -0.00137
I10 -0.00033 -0.00117 0.00027
I11 -0.00021 0.00109 -0.00034
I12 0.00222 0.00092 -0.00049
I13 -0.00019 0.00046 -0.00004
I14 -0.00081 -0.00022 0.00031
I15 0.00226 0.00090 0.00036
I16 0.00046 -0.00008 0.00012
I17 0.00128 0.00063 -0.00066
I18 0.00028 0.00099 0.00114
I19 0.00067 0.00163 -0.00049
I20 0.00050 0.00122 -0.00164
I21 -0.00004 -0.00076 0.00049
I22 0.00017 -0.00009 -0.00043
I23 -0.00004 0.00011 0.00019
I24 0.00257 0.00191 -0.00172
I25 0.00118 0.00021 -0.00121
I26 -0.00088 -0.00118 0.00012
I27 -0.00066 -0.00076 0.00017
I28 -0.00116 -0.00102 -0.00137
I29 -0.00051 -0.00041 0.00102
I30 0.00036 0.00098 -0.00035
I31 0.00206 0.00121 0.00279
I32 0.00037 0.00145 -0.00222
W1 -0.00083 -0.00029 -0.00149
W2 -0.00057 -0.00094 0.00465
W3 0.00090 0.00046 0.00265
Bi1 0.00023 -0.00103 -0.00127
Bi2 -0.00187 0.00005 0.00060
Bi3 0.00008 0.00183 -0.00042

I5 moved by -0.00742 -0.01303 -0.00001
Sb1 -0.01683 -0.00277 0.00878
I1 -0.00158 -0.00233 -0.00189
I2 -0.00014 0.00068 0.00007
I3 -0.00170 0.00040 0.00158
I4 -0.00136 0.00011 0.00130
I5 0.02653 0.00733 -0.01099
I6 0.00025 -0.00063 0.00061
I7 0.00319 -0.00060 -0.00156
I8 -0.00197 -0.00120 0.00375
I9 -0.00041 -0.00002 -0.00146
I10 0.00094 -0.00005 -0.00196
I11 -0.00007 0.00137 -0.00076
I12 -0.00314 -0.00049 0.00078
I13 -0.00033 0.00057 0.00000
I14 -0.00054 -0.00028 0.00045
I15 -0.00466 -0.00192 -0.00101
I16 0.00027 -0.00026 -0.00019
I17 0.00000 -0.00132 -0.00186
I18 -0.00004 0.00089 0.00110
I19 0.00004 -0.00108 -0.00044
I20 -0.00119 -0.00003 0.00260
I21 0.00011 -0.00077 0.00009
I22 0.00034 -0.00019 -0.00025
I23 -0.00016 0.00026 -0.00003
I24 0.00243 0.00173 -0.00140
I25 0.00082 -0.00045 0.00012
I26 -0.00084 -0.00165 0.00026
I27 -0.00118 -0.00082 -0.00008
I28 -0.00101 -0.00070 -0.00140
I29 -0.00065 -0.00036 0.00123
I30 0.00038 -0.00061 0.00078
I31 -0.00048 0.00094 -0.00084
I32 -0.00040 0.00061 -0.00089
W1 -0.00046 -0.00008 -0.00140
W2 0.00229 0.00070 0.00081
W3 0.00161 0.00064 0.00174
Bi1 0.00152 0.00163 -0.00071
Bi2 -0.00192 -0.00008 0.00120
Bi3 0.00037 0.00084 0.00190

I5 moved by 0.00237 0.00542 0.01378
Sb1 -0.02469 0.00846 0.02340
I1 -0.00147 -0.00242 -0.00072
I2 -0.00041 0.00074 0.00004
I3 -0.00390 0.00181 0.00268
I4 -0.00130 -0.00017 0.00105
I5 0.02988 -0.01306 -0.04054
I6 0.00030 -0.00041 0.00061
I7 -0.00203 0.00401 0.00564
I8 -0.00177 -0.00270 0.00392
I9 -0.00047 0.00003 -0.00147
I10 0.00006 0.00072 -0.00194
I11 -0.00039 0.00216 -0.00117
I12 0.00016 -0.00081 -0.00131
I13 -0.00041 0.00050 -0.00004
I14 -0.00086 -0.00013 0.00024
I15 0.00040 -0.00055 -0.00040
I16 0.00014 -0.00019 -0.00020
I17 0.00052 -0.00025 -0.00144
I18 0.00014 0.00098 0.00098
I19 0.00033 0.00145 -0.00109
I20 -0.00180 0.00079 0.00201
I21 0.00020 -0.00057 0.00027
I22 -0.00018 0.00010 -0.00037
I23 0.00012 -0.00026 0.00060
I24 0.00240 0.00185 -0.00192
I25 0.00064 -0.00038 0.00039
I26 -0.00083 -0.00184 0.00035
I27 -0.00020 -0.00076 0.00072
I28 -0.00094 -0.00068 -0.00152
I29 -0.00070 -0.00042 0.00140
I30 -0.00109 -0.00022 0.00248
I31 0.00442 0.00207 0.00580
I32 -0.00054 0.00071 -0.00062
W1 -0.00201 -0.00064 -0.00436
W2 0.00297 -0.00017 0.00003
W3 0.00189 0.00120 0.00137
Bi1 0.00109 0.00096 0.00007
Bi2 -0.00171 -0.00159 0.00203
Bi3 0.00207 -0.00032 0.00303

I5 moved by -0.00237 -0.00542 -0.01378
Sb1 0.02549 -0.00801 -0.02485
I1 -0.00149 -0.00212 -0.00233
I2 -0.00010 0.00062 0.00005
I3 0.00595 -0.00371 -0.00256
I4 -0.00111 0.00036 0.00108
I5 -0.02949 0.01277 0.04119
I6 0.00027 -0.00064 0.00047
I7 0.00251 -0.00494 -0.00463
I8 0.00238 0.00263 -0.00241
I9 -0.00011 -0.00040 -0.00135
I10 0.00054 -0.00194 0.00026
I11 0.00011 0.00030 0.00007
I12 -0.00117 0.00124 0.00161
I13 -0.00011 0.00053 0.00000
I14 -0.00049 -0.00038 0.00052
I15 -0.00271 -0.00044 -0.00020
I16 0.00060 -0.00015 0.00014
I17 0.00077 -0.00039 -0.00107
I18 0.00010 0.00090 0.00127
I19 0.00037 -0.00096 0.00015
I20 0.00110 0.00043 -0.00109
I21 -0.00013 -0.00096 0.00030
I22 0.00070 -0.00038 -0.00032
I23 -0.00032 0.00062 -0.00043
I24 0.00261 0.00180 -0.00120
I25 0.00137 0.00015 -0.00149
I26 -0.00090 -0.00099 0.00003
I27 -0.00162 -0.00082 -0.00062
I28 -0.00123 -0.00105 -0.00126
I29 -0.00046 -0.00035 0.00085
I30 0.00178 0.00059 -0.00201
I31 -0.00272 0.00009 -0.00370
I32 0.00051 0.00136 -0.00249
W1 0.00069 0.00030 0.00144
W2 -0.00126 -0.00012 0.00547
W3 0.00062 -0.00010 0.00301
Bi1 0.00064 -0.00036 -0.00208
Bi2 -0.00208 0.00156 -0.00023
Bi3 -0.00163 0.00297 -0.00158

I6 moved by 0.01500 0.00003 0.00002
Sb1 0.00024 0.00056 -0.00059
I1 -0.00143 -0.00219 -0.00147
I2 0.00565 -0.01111 -0.00066
I3 0.00101 -0.00084 0.00025
I4 0.00383 0.00020 -0.00007
I5 0.00082 -0.00021 0.00013
I6 -0.03220 0.00242 -0.00125
I7 -0.00004 -0.00064 0.00052
I8 0.00030 -0.00004 0.00084
I9 0.00079 -0.00005 -0.00165
I10 0.00027 -0.00063 -0.00086
I11 -0.00029 0.00130 -0.00052
I12 -0.00065 -0.00007 0.00011
I13 0.00392 0.00037 0.00101
I14 -0.00060 -0.00035 0.00038
I15 -0.00110 -0.00047 -0.00022
I16 0.00039 -0.00010 0.00053
I17 0.00077 0.00073 -0.00265
I18 0.00036 0.00098 0.00070
I19 0.00113 -0.00001 -0.00019
I20 0.00057 0.00018 0.00003
I21 0.00121 -0.00178 0.00082
I22 0.00507 0.00395 -0.01148
I23 0.00418 0.00027 0.00043
I24 0.00315 0.00153 -0.00133
I25 0.00186 0.00040 -0.00133
I26 -0.00153 -0.00157 0.00022
I27 0.00357 -0.00489 0.01163
I28 -0.00060 -0.00136 -0.00087
I29 -0.00065 -0.00046 0.00084
I30 0.00007 0.00005 0.00028
I31 0.00377 0.01285 0.00173
I32 -0.00047 0.00127 -0.00124
W1 0.00019 -0.00224 0.00012
W2 -0.00211 0.00016 0.00348
W3 -0.00036 0.00022 0.00175
Bi1 0.00015 0.00045 -0.00082
Bi2 -0.00126 -0.00009 0.00075
Bi3 0.00001 0.00122 0.00065

I6 moved by -0.01500 -0.00003 -0.00002
Sb1 -0.00049 0.00001 -0.00044
I1 -0.00149 -0.00235 -0.00153
I2 -0.00615 0.01235 0.00074
I3 0.00107 -0.00109 -0.00015
I4 -0.00652 0.00002 0.00222
I5 0.00076 -0.00026 0.00013
I6 0.03284 -0.00369 0.00234
I7 0.00043 -0.00018 0.00065
I8 0.00027 -0.00006 0.00070
I9 -0.00140 -0.00030 -0.00114
I10 0.00034 -0.00060 -0.00083
I11 0.00000 0.00116 -0.00058
I12 -0.00037 0.00049 0.00017
I13 -0.00419 0.00066 -0.00104
I14 -0.00075 -0.00016 0.00038
I15 -0.00120 -0.00053 -0.00041
I16 0.00035 -0.00025 -0.00061
I17 0.00052 -0.00137 0.00014
I18 -0.00010 0.00090 0.00153
I19 -0.00044 0.00049 -0.00077
I20 -0.00122 0.00103 0.00087
I21 -0.00113 0.00027 -0.00024
I22 -0.00455 -0.00427 0.01089
I23 -0.00438 0.00023 -0.00040
I24 0.00187 0.00212 -0.00179
I25 0.00015 -0.00061 0.00020
I26 -0.00019 -0.00125 0.00015
I27 -0.00542 0.00329 -0.01142
I28 -0.00155 -0.00035 -0.00190
I29 -0.00051 -0.00031 0.00139
I30 0.00066 0.00036 0.00013
I31 -0.00215 -0.01073 0.00017
I32 0.00044 0.00084 -0.00194
W1 -0.00155 0.00213 -0.00305
W2 0.00377 -0.00054 0.00210
W3 0.00282 0.00084 0.00266
Bi1 0.00157 0.00014 -0.00117
Bi2 -0.00254 0.00008 0.00105
Bi3 0.00043 0.00148 0.00080

I6 moved by 0.00742 0.01303 0.00001
Sb1 0.00090 0.00086 0.00010
I1 -0.00148 -0.00228 -0.00121
I2 -0.01010 0.01047 0.00063
I3 0.00086 -0.00076 -0.00030
I4 -0.00096 0.00134 0.00156
I5 0.00086 -0.00016 0.00020
I6 -0.01317 -0.07991 0.03335
I7 -0.00030 -0.00084 -0.00002
I8 -0.00007 -0.00013 -0.00006
I9 0.00002 0.00067 -0.00095
I10 0.00025 -0.00053 -0.00096
I11 -0.00018 0.00130 -0.00046
I12 -0.00132 0.00054 -0.00055
I13 0.00349 0.00114 0.00152
I14 -0.00071 -0.00016 0.00021
I15 -0.00105 -0.00039 -0.00042
I16 0.00058 -0.00014 0.00010
I17 0.00181 0.00094 -0.00492
I18 0.00055 0.00089 0.00071
I19 0.00062 0.00061 -0.00089
I20 0.00038 -0.00013 -0.00004
I21 0.00172 0.00089 0.00154
I22 0.00617 0.00217 -0.01198
I23 0.00163 0.00980 -0.00401
I24 0.00290 0.00229 -0.00114
I25 0.00000 0.00116 0.00035
I26 -0.00124 -0.00073 0.00017
I27 -0.00128 -0.00302 0.00089
I28 -0.00012 0.00010 -0.00004
I29 -0.00033 0.00130 -0.00012
I30 0.00073 0.00153 0.00037
I31 0.01281 0.02539 0.00217
I32 -0.00002 0.00904 -0.00165
W1 -0.00044 0.02534 -0.02195
W2 -0.00268 -0.00481 0.00507
W3 0.00025 -0.00494 -0.00018
Bi1 0.00084 0.00048 0.00070
Bi2 -0.00223 0.00004 0.00119
Bi3 0.00030 0.00062 0.00100

I6 moved by -0.00742 -0.01303 -0.00001
Sb1 -0.00120 -0.00033 -0.00113
I1 -0.00145 -0.00226 -0.00180
I2 0.00969 -0.00909 -0.00051
I3 0.00123 -0.00118 0.00041
I4 -0.00141 -0.00116 0.00053
I5 0.00074 -0.00032 0.00005
I6 0.01347 0.08118 -0.03430
I7 0.00070 0.00003 0.00120
I8 0.00064 0.00004 0.00160
I9 -0.00059 -0.00105 -0.00186
I10 0.00035 -0.00070 -0.00073
I11 -0.00011 0.00116 -0.00064
I12 0.00035 -0.00011 0.00086
I13 -0.00389 -0.00012 -0.00157
I14 -0.00063 -0.00036 0.00055
I15 -0.00126 -0.00061 -0.00020
I16 0.00015 -0.00021 -0.00019
I17 -0.00050 -0.00157 0.00236
I18 -0.00030 0.00098 0.00153
I19 0.00009 -0.00015 -0.00003
I20 -0.00109 0.00139 0.00098
I21 -0.00168 -0.00239 -0.00094
I22 -0.00567 -0.00244 0.01143
I23 -0.00197 -0.00949 0.00407
I24 0.00211 0.00137 -0.00198
I25 0.00199 -0.00139 -0.00145
I26 -0.00047 -0.00209 0.00019
I27 -0.00060 0.00145 -0.00088
I28 -0.00204 -0.00182 -0.00274
I29 -0.00084 -0.00210 0.00235
I30 0.00000 -0.00111 0.00003
I31 -0.01166 -0.02396 -0.00031
I32 -0.00002 -0.00694 -0.00152
W1 -0.00018 -0.02756 0.02124
W2 0.00443 0.00462 0.00050
W3 0.00217 0.00607 0.00461
Bi1 0.00088 0.00014 -0.00274
Bi2 -0.00155 -0.00005 0.00061
Bi3 0.00013 0.00210 0.00045

I6 moved by 0.00237 0.00542 0.01378
Sb1 -0.00011 -0.00067 -0.00068
I1 -0.00142 -0.00233 -0.00148
I2 -0.00321 0.00404 -0.00263
I3 0.00101 -0.00100 0.00028
I4 -0.00119 -0.00049 0.00081
I5 0.00066 -0.00019 0.00025
I6 -0.00537 0.00256 -0.04684
I7 0.00029 -0.00010 0.00062
I8 0.00001 0.00009 0.00010
I9 0.00048 -0.00004 -0.00165
I10 0.00027 -0.00045 -0.00082
I11 -0.00011 0.00116 -0.00042
I12 -0.00066 0.00253 0.00164
I13 0.00088 0.00008 -0.00006
I14 -0.00064 -0.00019 0.00041
I15 -0.00104 -0.00035 -0.00038
I16 0.00054 -0.00006 0.00081
I17 -0.00060 -0.00213 0.00175
I18 -0.00020 0.00101 0.00160
I19 0.00103 -0.00022 0.00061
I20 0.00010 -0.00031 0.00054
I21 -0.00040 -0.00112 -0.00007
I22 -0.00765 -0.00503 0.00928
I23 0.00095 0.00044 0.00391
I24 0.00199 0.00196 -0.00162
I25 0.00103 -0.00082 -0.00059
I26 -0.00118 -0.00090 -0.00021
I27 0.00940 -0.00756 0.01525
I28 -0.00134 -0.00158 -0.00153
I29 -0.00052 -0.00022 0.00125
I30 0.00022 -0.00043 0.00060
I31 0.00465 0.00865 -0.00144
I32 0.00002 0.00583 0.00554
W1 -0.00034 -0.00781 0.00914
W2 0.00074 0.00387 0.00317
W3 0.00178 0.00047 0.00347
Bi1 0.00150 0.00009 -0.00098
Bi2 -0.00140 -0.00019 0.00022
Bi3 -0.00018 0.00138 0.00015

I6 moved by -0.00237 -0.00542 -0.01378
Sb1 -0.00013 0.00122 -0.00033
I1 -0.00151 -0.00222 -0.00152
I2 0.00268 -0.00259 0.00275
I3 0.00107 -0.00093 -0.00018
I4 -0.00123 0.00069 0.00132
I5 0.00093 -0.00028 0.00000
I6 0.00588 -0.00357 0.04767
I7 0.00009 -0.00072 0.00054
I8 0.00055 -0.00018 0.00142
I9 -0.00106 -0.00033 -0.00117
I10 0.00034 -0.00078 -0.00087
I11 -0.00018 0.00130 -0.00067
I12 -0.00034 -0.00222 -0.00146
I13 -0.00139 0.00094 0.00001
I14 -0.00070 -0.00032 0.00035
I15 -0.00126 -0.00065 -0.00025
I16 0.00020 -0.00029 -0.00087
I17 0.00191 0.00152 -0.00430
I18 0.00045 0.00086 0.00064
I19 -0.00036 0.00071 -0.00158
I20 -0.00078 0.00152 0.00040
I21 0.00046 -0.00044 0.00066
I22 0.00804 0.00467 -0.00989
I23 -0.00116 0.00006 -0.00378
I24 0.00300 0.00170 -0.00150
I25 0.00097 0.00058 -0.00053
I26 -0.00055 -0.00192 0.00058
I27 -0.01096 0.00581 -0.01485
I28 -0.00083 -0.00016 -0.00125
I29 -0.00064 -0.00056 0.00097
I30 0.00051 0.00082 -0.00018
I31 -0.00312 -0.00651 0.00340
I32 -0.00006 -0.00357 -0.00836
W1 -0.00098 0.00734 -0.01217
W2 0.00096 -0.00409 0.00226
W3 0.00074 0.00061 0.00091
Bi1 0.00022 0.00052 -0.00104
Bi2 -0.00238 0.00017 0.00158
Bi3 0.00061 0.00130 0.00130

I7 moved by 0.01500 0.00003 0.00002
Sb1 0.01850 0.01454 0.01450
I1 0.00026 -0.00342 -0.00109
I2 -0.00069 0.00082 0.00080
I3 0.00445 0.00023 0.00028
I4 -0.00172 0.00053 0.00062
I5 -0.00211 -0.00204 -0.00112
I6 0.00005 -0.00097 0.00086
I7 -0.03198 -0.01351 -0.02233
I8 -0.00050 0.00079 -0.00073
I9 -0.00031 -0.00023 -0.00135
I10 0.00091 -0.00116 -0.00013
I11 0.00032 0.00053 0.00024
I12 0.00310 0.00660 0.00338
I13 -0.00015 0.00051 -0.00019
I14 -0.00057 0.00013 0.00001
I15 -0.00133 -0.00041 -0.00019
I16 0.00130 -0.00142 0.00012
I17 0.00146 0.00153 -0.00260
I18 0.00030 0.00159 0.00039
I19 0.00050 0.00021 -0.00047
I20 -0.00040 0.00066 0.00044
I21 0.00008 -0.00071 0.00035
I22 -0.00048 0.00041 0.00412
I23 -0.00005 -0.00006 0.00029
I24 0.00245 0.00200 -0.00186
I25 0.00078 0.00001 -0.00054
I26 -0.00091 -0.00132 0.00020
I27 0.00002 -0.00065 -0.00097
I28 -0.00113 -0.00086 -0.00137
I29 -0.00056 -0.00039 0.00102
I30 0.00041 0.00012 0.00023
I31 0.00110 0.00193 0.00165
I32 -0.00003 0.00100 -0.00154
W1 0.00158 -0.00128 -0.00510
W2 0.00105 -0.00010 0.00231
W3 0.00139 0.00025 0.00204
Bi1 0.00101 -0.00256 0.00102
Bi2 0.00213 -0.00519 0.00614
Bi3 -0.00022 0.00190 0.00057

I7 moved by -0.01500 -0.00003 -0.00002
Sb1 -0.01859 -0.01340 -0.01504
I1 -0.00325 -0.00107 -0.00193
I2 0.00018 0.00054 -0.00072
I3 -0.00221 -0.00210 -0.00017
I4 -0.00069 -0.00034 0.00152
I5 0.00368 0.00155 0.00137
I6 0.00052 -0.00008 0.00021
I7 0.03212 0.01216 0.02298
I8 0.00106 -0.00089 0.00226
I9 -0.00026 -0.00015 -0.00148
I10 -0.00028 -0.00007 -0.00152
I11 -0.00063 0.00198 -0.00138
I12 -0.00411 -0.00620 -0.00308
I13 -0.00038 0.00052 0.00015
I14 -0.00080 -0.00065 0.00075
I15 -0.00097 -0.00059 -0.00043
I16 -0.00055 0.00104 -0.00019
I17 -0.00016 -0.00217 0.00010
I18 -0.00005 0.00026 0.00187
I19 0.00020 0.00026 -0.00045
I20 -0.00028 0.00054 0.00048
I21 -0.00001 -0.00082 0.00023
I22 0.00105 -0.00070 -0.00485
I23 -0.00015 0.00042 -0.00013
I24 0.00256 0.00164 -0.00125
I25 0.00124 -0.00023 -0.00058
I26 -0.00081 -0.00150 0.00018
I27 -0.00181 -0.00090 0.00103
I28 -0.00103 -0.00086 -0.00141
I29 -0.00060 -0.00038 0.00122
I30 0.00032 0.00029 0.00018
I31 0.00047 0.00022 0.00027
I32 0.00000 0.00108 -0.00158
W1 -0.00296 0.00093 0.00228
W2 0.00063 -0.00020 0.00322
W3 0.00113 0.00085 0.00236
Bi1 0.00072 0.00317 -0.00305
Bi2 -0.00597 0.00506 -0.00428
Bi3 0.00066 0.00080 0.00087

I7 moved by 0.00742 0.01303 0.00001
Sb1 0.01829 0.02184 0.01497
I1 -0.00159 -0.00226 -0.00127
I2 -0.00099 0.00074 0.00080
I3 0.00385 -0.00078 -0.00005
I4 -0.00173 0.00051 0.00070
I5 -0.00320 0.00051 0.00354
I6 -0.00003 -0.00107 0.00115
I7 -0.02736 -0.04115 -0.02292
I8 0.00176 0.00407 0.00117
I9 -0.00023 -0.00043 -0.00152
I10 0.00033 -0.00283 -0.00053
I11 -0.00301 0.00888 -0.00708
I12 0.00598 0.01213 0.00568
I13 -0.00080 0.00068 0.00023
I14 -0.00092 0.00072 -0.00034
I15 -0.00113 -0.00068 -0.00035
I16 -0.00075 -0.00028 -0.00014
I17 0.00354 0.00281 -0.00281
I18 0.00127 0.00267 0.00078
I19 0.00040 0.00041 -0.00049
I20 -0.00053 0.00093 0.00061
I21 0.00004 -0.00065 0.00027
I22 -0.00085 -0.00017 0.00341
I23 -0.00012 -0.00024 0.00038
I24 0.00259 0.00182 -0.00166
I25 0.00065 0.00004 -0.00043
I26 -0.00094 -0.00120 0.00014
I27 -0.00022 -0.00064 -0.00032
I28 -0.00120 -0.00072 -0.00152
I29 -0.00060 -0.00049 0.00101
I30 0.00041 0.00046 -0.00007
I31 0.00143 0.00180 0.00146
I32 -0.00014 0.00110 -0.00151
W1 0.00161 -0.00099 -0.00558
W2 0.00152 -0.00082 0.00239
W3 0.00182 0.00064 0.00266
Bi1 0.00014 -0.00656 0.00144
Bi2 0.00014 -0.00364 0.00494
Bi3 0.00060 0.00286 0.00083

I7 moved by -0.00742 -0.01303 -0.00001
Sb1 -0.01754 -0.01991 -0.01463
I1 -0.00133 -0.00229 -0.00173
I2 0.00048 0.00064 -0.00071
I3 -0.00168 -0.00113 0.00017
I4 -0.00069 -0.00031 0.00142
I5 0.00476 -0.00099 -0.00327
I6 0.00060 0.00001 -0.00008
I7 0.02649 0.03906 0.02238
I8 -0.00112 -0.00400 0.00043
I9 -0.00034 0.00006 -0.00130
I10 0.00026 0.00160 -0.00117
I11 0.00275 -0.00649 0.00604
I12 -0.00692 -0.01165 -0.00531
I13 0.00028 0.00034 -0.00028
I14 -0.00045 -0.00123 0.00110
I15 -0.00117 -0.00031 -0.00027
I16 0.00148 -0.00005 0.00006
I17 -0.00225 -0.00345 0.00036
I18 -0.00103 -0.00088 0.00149
I19 0.00030 0.00006 -0.00044
I20 -0.00015 0.00027 0.00031
I21 0.00003 -0.00088 0.00031
I22 0.00139 -0.00009 -0.00405
I23 -0.00008 0.00061 -0.00023
I24 0.00242 0.00183 -0.00146
I25 0.00137 -0.00027 -0.00070
I26 -0.00078 -0.00163 0.00024
I27 -0.00159 -0.00092 0.00041
I28 -0.00096 -0.00101 -0.00126
I29 -0.00056 -0.00028 0.00123
I30 0.00032 -0.00006 0.00048
I31 0.00014 0.00038 0.00048
I32 0.00012 0.00097 -0.00161
W1 -0.00292 0.00058 0.00268
W2 0.00016 0.00053 0.00312
W3 0.00068 0.00045 0.00173
Bi1 0.00159 0.00715 -0.00347
Bi2 -0.00391 0.00346 -0.00306
Bi3 -0.00015 -0.00017 0.00061

I7 moved by 0.00237 0.00542 0.01378
Sb1 0.02091 0.02255 0.02508
I1 -0.00129 -0.00250 -0.00125
I2 -0.00092 0.00129 0.00162
I3 0.00186 -0.00108 -0.00080
I4 -0.00220 0.00088 0.00043
I5 -0.00224 0.00333 0.00585
I6 0.00010 -0.00134 0.00106
I7 -0.03091 -0.02945 -0.04970
I8 -0.00069 0.00209 -0.00170
I9 -0.00036 -0.00019 -0.00136
I10 0.00143 -0.00199 0.00003
I11 -0.00009 0.00186 -0.00089
I12 0.00535 0.01071 0.00529
I13 -0.00017 0.00064 -0.00019
I14 -0.00071 0.00039 -0.00053
I15 -0.00117 -0.00067 -0.00043
I16 -0.00027 0.00022 -0.00073
I17 0.00091 -0.00042 -0.00026
I18 0.00043 0.00226 0.00003
I19 0.00037 0.00056 -0.00079
I20 -0.00056 0.00084 0.00051
I21 0.00010 -0.00070 0.00032
I22 -0.00008 0.00077 0.00811
I23 0.00001 -0.00057 0.00017
I24 0.00251 0.00197 -0.00182
I25 0.00057 0.00003 -0.00028
I26 -0.00085 -0.00122 0.00014
I27 0.00009 0.00013 0.00115
I28 -0.00100 -0.00071 -0.00135
I29 -0.00058 -0.00032 0.00107
I30 0.00042 -0.00010 0.00029
I31 0.00135 0.00273 0.00244
I32 -0.00014 0.00097 -0.00154
W1 0.00107 -0.00291 -0.00799
W2 0.00150 -0.00007 0.00136
W3 0.00173 -0.00019 0.00180
Bi1 0.00143 -0.00461 0.00302
Bi2 0.00187 -0.00712 0.01006
Bi3 0.00023 0.00195 0.00180

I7 moved by -0.00237 -0.00542 -0.01378
Sb1 -0.01984 -0.02030 -0.02479
I1 -0.00162 -0.00205 -0.00177
I2 0.00040 0.00008 -0.00155
I3 0.00020 -0.00085 0.00090
I4 -0.00018 -0.00070 0.00172
I5 0.00380 -0.00367 -0.00544
I6 0.00047 0.00029 0.00000
I7 0.02990 0.02693 0.04951
I8 0.00125 -0.00216 0.00322
I9 -0.00021 -0.00018 -0.00146
I10 -0.00077 0.00074 -0.00165
I11 -0.00024 0.00071 -0.00030
I12 -0.00628 -0.01019 -0.00492
I13 -0.00036 0.00039 0.00016
I14 -0.00065 -0.00090 0.00129
I15 -0.00113 -0.00033 -0.00018
I16 0.00099 -0.00055 0.00067
I17 0.00040 -0.00021 -0.00225
I18 -0.00017 -0.00042 0.00223
I19 0.00033 -0.00008 -0.00014
I20 -0.00011 0.00036 0.00041
I21 -0.00003 -0.00082 0.00026
I22 0.00060 -0.00105 -0.00900
I23 -0.00022 0.00095 -0.00002
I24 0.00249 0.00168 -0.00130
I25 0.00145 -0.00026 -0.00085
I26 -0.00088 -0.00161 0.00023
I27 -0.00194 -0.00171 -0.00107
I28 -0.00118 -0.00102 -0.00143
I29 -0.00058 -0.00046 0.00117
I30 0.00030 0.00051 0.00011
I31 0.00021 -0.00059 -0.00054
I32 0.00012 0.00111 -0.00159
W1 -0.00239 0.00256 0.00515
W2 0.00018 -0.00023 0.00419
W3 0.00076 0.00131 0.00260
Bi1 0.00029 0.00516 -0.00503
Bi2 -0.00557 0.00683 -0.00820
Bi3 0.00022 0.00073 -0.00034

I8 moved by 0.01500 0.00003 0.00002
Sb1 0.00928 -0.01063 0.01073
I1 -0.00154 -0.00233 -0.00139
I2 -0.00026 0.00070 0.00019
I3 0.00173 -0.00220 0.00104
I4 -0.00112 0.00012 0.00100
I5 0.00059 0.00249 -0.00316
I6 0.00030 -0.00094 0.00041
I7 -0.00058 0.00170 -0.00116
I8 -0.02167 0.00023 -0.02023
I9 -0.00021 -0.00013 -0.00131
I10 0.00139 -0.00179 -0.00005
I11 -0.00022 0.00133 -0.00065
I12 0.00017 -0.00093 0.00171
I13 -0.00020 0.00057 -0.00009
I14 -0.00063 -0.00053 -0.00019
I15 -0.00111 -0.00039 -0.00035
I16 0.00137 -0.00059 -0.00039
I17 0.00517 0.00313 0.00107
I18 0.00102 0.00166 0.00169
I19 -0.00065 -0.00050 -0.00059
I20 -0.00097 0.00079 0.00131
I21 0.00032 -0.00088 0.00061
I22 0.00016 -0.00016 -0.00038
I23 -0.00011 0.00019 0.00011
I24 0.00236 0.00186 -0.00175
I25 0.00116 -0.00009 -0.00092
I26 -0.00085 -0.00147 0.00022
I27 -0.00084 -0.00071 0.00018
I28 -0.00096 -0.00078 -0.00094
I29 -0.00062 -0.00050 0.00108
I30 0.00039 0.00030 0.00050
I31 0.00080 0.00104 0.00088
I32 -0.00033 0.00003 -0.00037
W1 -0.00059 0.00000 -0.00183
W2 0.00087 0.00090 0.00061
W3 0.00108 0.00060 0.00200
Bi1 0.00958 0.00671 0.00659
Bi2 -0.00357 -0.00023 0.00272
Bi3 -0.00068 0.00148 0.00109

I8 moved by -0.01500 -0.00003 -0.00002
Sb1 -0.00970 0.01116 -0.01177
I1 -0.00140 -0.00222 -0.00162
I2 -0.00025 0.00066 -0.00009
I3 0.00039 0.00022 -0.00091
I4 -0.00130 0.00008 0.00112
I5 0.00101 -0.00296 0.00344
I6 0.00026 -0.00011 0.00067
I7 0.00098 -0.00253 0.00235
I8 0.02219 -0.00062 0.02141
I9 -0.00036 -0.00024 -0.00152
I10 -0.00080 0.00063 -0.00166
I11 -0.00006 0.00113 -0.00045
I12 -0.00116 0.00135 -0.00136
I13 -0.00033 0.00046 0.00005
I14 -0.00072 0.00003 0.00095
I15 -0.00119 -0.00061 -0.00028
I16 -0.00066 0.00027 0.00032
I17 -0.00387 -0.00375 -0.00357
I18 -0.00071 0.00026 0.00058
I19 0.00134 0.00097 -0.00033
I20 0.00030 0.00041 -0.00041
I21 -0.00025 -0.00065 -0.00004
I22 0.00036 -0.00012 -0.00031
I23 -0.00009 0.00018 0.00004
I24 0.00264 0.00179 -0.00137
I25 0.00085 -0.00014 -0.00020
I26 -0.00087 -0.00135 0.00016
I27 -0.00100 -0.00086 -0.00009
I28 -0.00120 -0.00094 -0.00184
I29 -0.00053 -0.00026 0.00116
I30 0.00034 0.00010 -0.00010
I31 0.00078 0.00113 0.00105
I32 0.00032 0.00206 -0.00273
W1 -0.00071 -0.00037 -0.00103
W2 0.00080 -0.00124 0.00494
W3 0.00143 0.00047 0.00240
Bi1 -0.00775 -0.00581 -0.00834
Bi2 -0.00023 0.00020 -0.00095
Bi3 0.00114 0.00121 0.00033

I8 moved by 0.00742 0.01303 0.00001
Sb1 -0.00128 0.01217 -0.00590
I1 -0.00157 -0.00224 -0.00142
I2 -0.00025 0.00068 0.00021
I3 0.00032 -0.00024 0.00028
I4 -0.00128 0.00017 0.00112
I5 0.00424 0.00022 -0.00426
I6 0.00030 -0.00083 0.00064
I7 0.00054 0.00416 0.00021
I8 -0.01054 -0.03921 0.00055
I9 -0.00024 -0.00009 -0.00140
I10 -0.00234 0.00803 -0.00438
I11 -0.00008 0.00198 -0.00084
I12 -0.00056 -0.00310 0.00127
I13 -0.00048 0.00052 -0.00001
I14 -0.00118 0.00292 0.00077
I15 -0.00114 -0.00027 -0.00030
I16 0.00106 0.00020 -0.00032
I17 0.01039 0.00743 0.00400
I18 0.00197 0.00205 0.00180
I19 -0.00187 0.00162 0.00059
I20 -0.00124 0.00117 0.00153
I21 0.00018 -0.00079 0.00029
I22 -0.00004 -0.00016 -0.00030
I23 -0.00017 0.00034 0.00013
I24 0.00251 0.00193 -0.00175
I25 0.00135 0.00001 -0.00072
I26 -0.00084 -0.00141 0.00019
I27 -0.00083 -0.00081 0.00001
I28 -0.00144 -0.00069 -0.00084
I29 -0.00048 0.00006 0.00107
I30 0.00025 0.00077 0.00004
I31 0.00064 0.00105 0.00096
I32 0.00000 0.00060 0.00060
W1 -0.00016 -0.00006 -0.00200
W2 0.00180 -0.00095 0.00198
W3 0.00116 -0.00005 0.00224
Bi1 0.00579 0.00625 0.00245
Bi2 -0.00754 -0.00259 0.00185
Bi3 0.00302 -0.00084 -0.00037

I8 moved by -0.00742 -0.01303 -0.00001
Sb1 0.00118 -0.01226 0.00541
I1 -0.00137 -0.00231 -0.00159
I2 -0.00026 0.00068 -0.00011
I3 0.00176 -0.00168 -0.00018
I4 -0.00114 0.00004 0.00100
I5 -0.00266 -0.00071 0.00457
I6 0.00026 -0.00023 0.00044
I7 -0.00014 -0.00517 0.00103
I8 0.01031 0.03910 -0.00040
I9 -0.00034 -0.00028 -0.00142
I10 0.00296 -0.00924 0.00271
I11 -0.00020 0.00047 -0.00024
I12 -0.00046 0.00351 -0.00099
I13 -0.00004 0.00051 -0.00003
I14 -0.00015 -0.00331 -0.00001
I15 -0.00116 -0.00073 -0.00033
I16 -0.00031 -0.00054 0.00024
I17 -0.00894 -0.00793 -0.00641
I18 -0.00167 -0.00015 0.00046
I19 0.00254 -0.00114 -0.00151
I20 0.00054 0.00003 -0.00062
I21 -0.00011 -0.00074 0.00030
I22 0.00055 -0.00012 -0.00038
I23 -0.00003 0.00003 0.00002
I24 0.00249 0.00171 -0.00137
I25 0.00066 -0.00024 -0.00040
I26 -0.00088 -0.00142 0.00019
I27 -0.00101 -0.00076 0.00007
I28 -0.00072 -0.00102 -0.00194
I29 -0.00068 -0.00083 0.00116
I30 0.00047 -0.00037 0.00037
I31 0.00094 0.00112 0.00097
I32 -0.00001 0.00148 -0.00366
W1 -0.00114 -0.00030 -0.00087
W2 -0.00010 0.00068 0.00349
W3 0.00135 0.00114 0.00215
Bi1 -0.00358 -0.00511 -0.00387
Bi2 0.00367 0.00259 -0.00006
Bi3 -0.00258 0.00352 0.00182

I8 moved by 0.00237 0.00542 0.01378
Sb1 0.00738 -0.01241 0.01839
I1 -0.00146 -0.00231 -0.00136
I2 -0.00019 0.00064 0.00020
I3 0.00087 0.00023 -0.00108
I4 -0.00119 0.00011 0.00107
I5 -0.00080 -0.00163 0.00271
I6 0.00035 -0.00153 0.00028
I7 -0.00100 0.00258 -0.00217
I8 -0.02252 -0.00522 -0.04588
I9 -0.00030 -0.00005 -0.00140
I10 0.00151 -0.00254 -0.00017
I11 -0.00013 0.00146 -0.00085
I12 0.00062 -0.00130 0.00214
I13 -0.00020 0.00064 -0.00004
I14 -0.00062 -0.00048 -0.00069
I15 -0.00113 -0.00048 -0.00031
I16 0.00134 -0.00014 -0.00093
I17 0.00814 0.00536 0.00247
I18 0.00071 0.00047 0.00005
I19 -0.00086 0.00204 0.00055
I20 -0.00184 0.00130 0.00184
I21 0.00080 -0.00109 0.00117
I22 0.00012 -0.00023 -0.00038
I23 -0.00015 0.00007 0.00020
I24 0.00246 0.00193 -0.00166
I25 0.00092 0.00003 -0.00064
I26 -0.00086 -0.00154 0.00026
I27 -0.00084 -0.00083 -0.00002
I28 -0.00088 -0.00053 -0.00112
I29 -0.00066 -0.00058 0.00124
I30 0.00059 0.00027 0.00093
I31 0.00077 0.00096 0.00088
I32 0.00033 0.00010 0.00666
W1 -0.00067 0.00056 -0.00247
W2 0.00185 0.00162 -0.00237
W3 0.00113 0.00068 0.00144
Bi1 0.01170 0.01123 0.01336
Bi2 -0.00471 0.00029 0.00481
Bi3 -0.00058 0.00034 0.00289

I8 moved by -0.00237 -0.00542 -0.01378
Sb1 -0.00760 0.01258 -0.01928
I1 -0.00147 -0.00223 -0.00165
I2 -0.00032 0.00073 -0.00010
I3 0.00120 -0.00214 0.00119
I4 -0.00124 0.00009 0.00106
I5 0.00241 0.00112 -0.00245
I6 0.00021 0.00051 0.00081
I7 0.00138 -0.00344 0.00337
I8 0.02222 0.00460 0.04661
I9 -0.00027 -0.00032 -0.00142
I10 -0.00093 0.00140 -0.00155
I11 -0.00015 0.00100 -0.00024
I12 -0.00156 0.00170 -0.00176
I13 -0.00033 0.00039 0.00000
I14 -0.00074 -0.00004 0.00144
I15 -0.00117 -0.00052 -0.00031
I16 -0.00060 -0.00021 0.00086
I17 -0.00673 -0.00591 -0.00490
I18 -0.00045 0.00139 0.00218
I19 0.00155 -0.00153 -0.00142
I20 0.00117 -0.00010 -0.00093
I21 -0.00076 -0.00044 -0.00062
I22 0.00039 -0.00005 -0.00030
I23 -0.00006 0.00030 -0.00005
I24 0.00253 0.00172 -0.00147
I25 0.00110 -0.00025 -0.00048
I26 -0.00086 -0.00128 0.00012
I27 -0.00099 -0.00075 0.00010
I28 -0.00128 -0.00119 -0.00165
I29 -0.00049 -0.00018 0.00100
I30 0.00013 0.00014 -0.00055
I31 0.00080 0.00122 0.00105
I32 -0.00036 0.00198 -0.01004
W1 -0.00062 -0.00095 -0.00040
W2 -0.00016 -0.00198 0.00798
W3 0.00139 0.00040 0.00295
Bi1 -0.00924 -0.00979 -0.01466
Bi2 0.00086 -0.00031 -0.00301
Bi3 0.00104 0.00236 -0.00145

I9 moved by 0.01500 0.00003 0.00002
Sb1 -0.00083 0.00053 -0.00020
I1 -0.00159 -0.00172 -0.00314
I2 0.00007 -0.00016 0.00004
I3 0.00016 0.00091 -0.00183
I4 0.00662 -0.00043 -0.00171
I5 0.00109 -0.00027 -0.00011
I6 0.00137 -0.00080 0.00129
I7 0.00017 -0.00033 0.00048
I8 0.00036 -0.00003 0.00074
I9 -0.07819 0.03384 0.04486
I10 -0.00012 -0.00107 -0.00124
I11 -0.00038 0.00166 -0.00183
I12 -0.00058 0.00029 0.00009
I13 -0.00217 0.00059 -0.00013
I14 -0.00086 -0.00018 0.00041
I15 -0.00153 -0.00094 0.00029
I16 0.00047 -0.00008 -0.00009
I17 0.00069 -0.00040 -0.00144
I18 -0.00076 0.00083 0.00112
I19 0.00023 0.00089 -0.00101
I20 0.00096 0.00033 -0.00030
I21 0.00128 -0.00056 0.00140
I22 0.00195 -0.00144 -0.00102
I23 0.00141 -0.00001 0.00091
I24 0.02306 0.00173 0.00104
I25 0.00198 -0.00040 -0.00091
I26 0.00253 -0.01171 -0.00014
I27 0.00054 0.00063 0.00128
I28 0.00212 -0.00216 0.00051
I29 0.00765 0.00460 -0.01145
I30 0.00067 -0.00007 0.00113
I31 0.00117 0.00138 0.00158
I32 0.00309 -0.00040 -0.00007
W1 -0.00463 0.00258 -0.00307
W2 -0.00210 -0.00034 0.00039
W3 0.03269 -0.02767 -0.03091
Bi1 0.00025 0.00030 -0.00072
Bi2 -0.00051 0.00009 0.00234
Bi3 0.00167 0.00000 0.00142

I9 moved by -0.01500 -0.00003 -0.00002
Sb1 0.00057 0.00003 -0.00082
I1 -0.00134 -0.00286 0.00022
I2 -0.00059 0.00152 0.00007
I3 0.00194 -0.00281 0.00191
I4 -0.00901 0.00068 0.00386
I5 0.00049 -0.00020 0.00036
I6 -0.00082 -0.00027 -0.00022
I7 0.00022 -0.00048 0.00069
I8 0.00020 -0.00006 0.00081
I9 0.07584 -0.03261 -0.04534
I10 0.00073 -0.00016 -0.00045
I11 0.00009 0.00080 0.00072
I12 -0.00043 0.00014 0.00021
I13 0.00166 0.00048 0.00014
I14 -0.00049 -0.00033 0.00035
I15 -0.00075 -0.00004 -0.00094
I16 0.00027 -0.00026 0.00002
I17 0.00061 -0.00024 -0.00108
I18 0.00100 0.00103 0.00111
I19 0.00048 -0.00042 0.00009
I20 -0.00166 0.00088 0.00124
I21 -0.00122 -0.00097 -0.00085
I22 -0.00143 0.00114 0.00034
I23 -0.00162 0.00035 -0.00071
I24 -0.01756 0.00194 -0.00413
I25 0.00003 0.00018 -0.00019
I26 -0.00428 0.00880 0.00051
I27 -0.00242 -0.00228 -0.00120
I28 -0.00430 0.00042 -0.00331
I29 -0.00877 -0.00532 0.01350
I30 0.00005 0.00047 -0.00073
I31 0.00041 0.00078 0.00035
I32 -0.00328 0.00254 -0.00312
W1 0.00337 -0.00285 0.00017
W2 0.00376 0.00002 0.00513
W3 -0.02867 0.02708 0.03310
Bi1 0.00148 0.00029 -0.00128
Bi2 -0.00328 -0.00012 -0.00053
Bi3 -0.00125 0.00268 0.00001

I9 moved by 0.00742 0.01303 0.00001
Sb1 0.00028 0.00027 -0.00086
I1 -0.00152 -0.00210 -0.00189
I2 -0.00059 0.00023 -0.00001
I3 0.00101 0.00081 -0.00201
I4 -0.00204 0.00405 0.00212
I5 0.00058 -0.00021 0.00026
I6 0.00093 0.00014 0.00072
I7 0.00014 -0.00060 0.00062
I8 0.00037 0.00004 0.00084
I9 -0.00937 -0.03637 -0.00678
I10 0.00026 -0.00072 -0.00082
I11 -0.00007 0.00114 0.00026
I12 -0.00050 0.00038 0.00010
I13 -0.00162 0.00489 0.00867
I14 -0.00060 -0.00027 0.00044
I15 -0.00112 -0.00061 -0.00009
I16 0.00025 -0.00035 -0.00002
I17 0.00073 -0.00023 -0.00119
I18 0.00033 0.00236 0.00360
I19 0.00043 0.00014 -0.00042
I20 0.00028 0.00062 0.00052
I21 0.00077 -0.00003 0.00077
I22 -0.00015 -0.00036 -0.00021
I23 0.00185 0.00221 -0.00035
I24 0.01105 0.00018 -0.00091
I25 0.00083 -0.00019 -0.00026
I26 -0.00852 0.00963 -0.00036
I27 -0.00065 0.00102 0.00042
I28 -0.00285 0.00202 -0.00118
I29 0.00832 0.00139 -0.01010
I30 0.00070 0.00035 0.00014
I31 0.00078 0.00139 0.00085
I32 0.00234 0.00157 -0.00143
W1 0.00004 -0.00022 -0.00107
W2 -0.00087 -0.00250 0.00209
W3 -0.00041 0.00676 0.00722
Bi1 0.00067 0.00000 -0.00081
Bi2 -0.00201 0.00089 0.00087
Bi3 -0.00005 0.00228 0.00025

I9 moved by -0.00742 -0.01303 -0.00001
Sb1 -0.00053 0.00029 -0.00017
I1 -0.00141 -0.00246 -0.00109
I2 0.00007 0.00114 0.00012
I3 0.00108 -0.00280 0.00222
I4 -0.00048 -0.00382 0.00007
I5 0.00101 -0.00026 0.00000
I6 -0.00037 -0.00119 0.00036
I7 0.00024 -0.00022 0.00055
I8 0.00020 -0.00013 0.00070
I9 0.00892 0.03575 0.00371
I10 0.00035 -0.00051 -0.00087
I11 -0.00022 0.00132 -0.00137
I12 -0.00051 0.00005 0.00020
I13 0.00113 -0.00388 -0.00884
I14 -0.00075 -0.00024 0.00031
I15 -0.00118 -0.00039 -0.00055
I16 0.00049 0.00000 -0.00005
I17 0.00056 -0.00041 -0.00132
I18 -0.00009 -0.00047 -0.00130
I19 0.00027 0.00032 -0.00050
I20 -0.00096 0.00059 0.00041
I21 -0.00071 -0.00150 -0.00020
I22 0.00067 0.00007 -0.00047
I23 -0.00191 -0.00162 0.00049
I24 -0.00603 0.00343 -0.00221
I25 0.00118 -0.00003 -0.00085
I26 0.00692 -0.01258 0.00077
I27 -0.00121 -0.00270 -0.00031
I28 0.00065 -0.00375 -0.00160
I29 -0.00939 -0.00216 0.01218
I30 0.00003 0.00005 0.00027
I31 0.00079 0.00078 0.00106
I32 -0.00242 0.00054 -0.00171
W1 -0.00139 -0.00020 -0.00187
W2 0.00258 0.00215 0.00342
W3 0.00269 -0.00530 -0.00253
Bi1 0.00106 0.00059 -0.00120
Bi2 -0.00178 -0.00091 0.00094
Bi3 0.00045 0.00042 0.00120

I9 moved by 0.00237 0.00542 0.01378
Sb1 0.00004 0.00026 -0.00066
I1 -0.00195 -0.00212 -0.00189
I2 -0.00045 0.00071 -0.00014
I3 0.00149 -0.00435 0.00316
I4 -0.00863 0.00306 0.00591
I5 0.00083 -0.00026 0.00012
I6 0.00026 0.00038 0.00014
I7 0.00023 -0.00063 0.00070
I8 0.00041 -0.00006 0.00081
I9 0.04005 -0.04525 -0.07459
I10 0.00061 -0.00030 -0.00055
I11 0.00017 0.00066 0.00152
I12 -0.00047 0.00022 0.00015
I13 -0.00156 0.01223 0.01651
I14 -0.00053 -0.00034 0.00029
I15 -0.00106 -0.00035 -0.00052
I16 0.00024 -0.00034 0.00000
I17 0.00072 -0.00019 -0.00110
I18 0.00142 0.00444 0.00585
I19 0.00042 -0.00062 0.00047
I20 -0.00157 0.00151 0.00068
I21 -0.00171 -0.00088 -0.00103
I22 0.00038 -0.00035 0.00032
I23 0.00017 0.00095 -0.00057
I24 0.00644 0.00060 -0.00334
I25 0.00038 0.00009 -0.00038
I26 -0.00472 0.00399 -0.00263
I27 -0.00159 -0.00027 -0.00050
I28 -0.00274 -0.00055 -0.00245
I29 -0.00976 -0.00645 0.00987
I30 0.00011 0.00096 -0.00063
I31 0.00013 0.00076 0.00039
I32 0.00120 0.00244 -0.00247
W1 0.00136 -0.00060 0.00101
W2 0.00535 -0.00298 0.00661
W3 -0.02249 0.02968 0.03975
Bi1 0.00118 0.00030 -0.00098
Bi2 -0.00336 0.00098 -0.00020
Bi3 -0.00100 0.00267 0.00037

I9 moved by -0.00237 -0.00542 -0.01378
Sb1 -0.00029 0.00030 -0.00037
I1 -0.00097 -0.00244 -0.00109
I2 -0.00006 0.00066 0.00025
I3 0.00059 0.00238 -0.00302
I4 0.00620 -0.00287 -0.00385
I5 0.00075 -0.00021 0.00014
I6 0.00029 -0.00144 0.00095
I7 0.00015 -0.00018 0.00047
I8 0.00016 -0.00003 0.00073
I9 -0.04290 0.04631 0.07334
I10 0.00001 -0.00091 -0.00112
I11 -0.00046 0.00180 -0.00265
I12 -0.00053 0.00021 0.00016
I13 0.00107 -0.01161 -0.01713
I14 -0.00081 -0.00017 0.00046
I15 -0.00124 -0.00064 -0.00012
I16 0.00049 0.00000 -0.00008
I17 0.00057 -0.00045 -0.00141
I18 -0.00113 -0.00242 -0.00343
I19 0.00028 0.00108 -0.00139
I20 0.00094 -0.00034 0.00020
I21 0.00180 -0.00063 0.00160
I22 0.00011 0.00008 -0.00100
I23 -0.00036 -0.00051 0.00072
I24 -0.00151 0.00304 0.00020
I25 0.00163 -0.00032 -0.00074
I26 0.00299 -0.00676 0.00305
I27 -0.00020 -0.00127 0.00062
I28 0.00057 -0.00120 -0.00036
I29 0.00868 0.00579 -0.00765
I30 0.00061 -0.00057 0.00101
I31 0.00145 0.00142 0.00154
I32 -0.00123 -0.00035 -0.00065
W1 -0.00269 0.00014 -0.00394
W2 -0.00369 0.00272 -0.00099
W3 0.02720 -0.02990 -0.03655
Bi1 0.00055 0.00030 -0.00102
Bi2 -0.00045 -0.00102 0.00200
Bi3 0.00142 0.00002 0.00108

I10 moved by 0.01500 0.00003 0.00002
Sb1 0.00314 0.00195 -0.00064
I1 -0.00159 -0.00283 -0.00084
I2 -0.00036 0.00061 0.00010
I3 -0.00043 0.00133 -0.00155
I4 -0.00121 0.00032 0.00094
I5 0.00205 -0.00166 0.00021
I6 0.00024 -0.00056 0.00052
I7 0.00078 -0.00070 0.00178
I8 0.00139 -0.00375 0.00336
I9 -0.00072 0.00000 -0.00108
I10 -0.02454 -0.00180 -0.00308
I11 -0.00097 0.00212 -0.00188
I12 -0.00078 -0.00020 -0.00035
I13 -0.00058 0.00042 -0.00002
I14 0.00859 -0.00540 -0.00476
I15 -0.00071 0.00048 0.00022
I16 -0.00174 -0.00146 -0.00046
I17 0.00084 0.00000 -0.00082
I18 0.00724 0.00513 0.00467
I19 0.00211 -0.00063 -0.00129
I20 0.00057 0.00002 -0.00046
I21 0.00001 -0.00078 0.00017
I22 0.00012 -0.00014 -0.00022
I23 0.00001 -0.00003 -0.00011
I24 0.00250 0.00201 -0.00195
I25 0.00099 -0.00015 -0.00086
I26 -0.00074 -0.00124 0.00014
I27 -0.00090 -0.00080 0.00004
I28 -0.00167 -0.00130 -0.00239
I29 -0.00056 -0.00073 0.00335
I30 0.00032 0.00036 0.00028
I31 0.00082 0.00119 0.00113
I32 0.00002 0.00083 -0.00156
W1 -0.00039 -0.00004 -0.00170
W2 0.00105 0.00069 0.00390
W3 0.00206 0.00078 0.00225
Bi1 -0.00294 0.00429 -0.00051
Bi2 0.00366 0.00023 0.00293
Bi3 0.00234 0.00143 0.00052

I10 moved by -0.01500 -0.00003 -0.00002
Sb1 -0.00347 -0.00128 -0.00047
I1 -0.00134 -0.00173 -0.00216
I2 -0.00015 0.00075 0.00000
I3 0.00249 -0.00323 0.00165
I4 -0.00121 -0.00012 0.00118
I5 -0.00050 0.00125 0.00002
I6 0.00032 -0.00049 0.00056
I7 -0.00041 -0.00010 -0.00065
I8 -0.00081 0.00358 -0.00179
I9 0.00013 -0.00038 -0.00173
I10 0.02493 0.00085 0.00218
I11 0.00069 0.00036 0.00079
I12 -0.00022 0.00063 0.00066
I13 0.00005 0.00061 -0.00002
I14 -0.00976 0.00479 0.00540
I15 -0.00158 -0.00147 -0.00085
I16 0.00247 0.00111 0.00039
I17 0.00040 -0.00068 -0.00173
I18 -0.00698 -0.00326 -0.00244
I19 -0.00136 0.00108 0.00034
I20 -0.00127 0.00118 0.00140
I21 0.00006 -0.00075 0.00041
I22 0.00039 -0.00015 -0.00047
I23 -0.00021 0.00040 0.00026
I24 0.00250 0.00163 -0.00117
I25 0.00102 -0.00007 -0.00026
I26 -0.00098 -0.00158 0.00024
I27 -0.00094 -0.00078 0.00004
I28 -0.00051 -0.00043 -0.00040
I29 -0.00062 -0.00002 -0.00111
I30 0.00041 0.00004 0.00012
I31 0.00076 0.00097 0.00079
I32 -0.00004 0.00124 -0.00156
W1 -0.00090 -0.00033 -0.00116
W2 0.00063 -0.00098 0.00163
W3 0.00045 0.00030 0.00214
Bi1 0.00465 -0.00362 -0.00150
Bi2 -0.00761 -0.00054 -0.00136
Bi3 -0.00151 0.00121 0.00059

I10 moved by 0.00742 0.01303 0.00001
Sb1 0.00414 0.00294 -0.00127
I1 -0.00149 -0.00256 -0.00118
I2 -0.00045 0.00054 0.00012
I3 0.00083 -0.00006 -0.00130
I4 -0.00111 0.00017 0.00127
I5 -0.00016 -0.00061 0.00157
I6 0.00025 -0.00045 0.00065
I7 0.00002 -0.00250 0.00075
I8 -0.00024 0.00738 -0.00328
I9 -0.00089 0.00003 -0.00095
I10 -0.01273 -0.02491 -0.00446
I11 -0.00018 0.00460 -0.00183
I12 -0.00081 0.00084 -0.00062
I13 -0.00102 0.00040 0.00023
I14 0.00281 -0.00149 -0.00181
I15 -0.00119 -0.00046 -0.00037
I16 -0.00197 -0.00058 0.00105
I17 0.00183 0.00022 -0.00101
I18 0.00988 0.00765 0.00689
I19 0.00080 -0.00013 -0.00033
I20 -0.00002 0.00049 0.00009
I21 -0.00006 -0.00070 0.00007
I22 0.00027 -0.00016 -0.00024
I23 0.00005 -0.00010 0.00015
I24 0.00248 0.00190 -0.00186
I25 0.00095 -0.00023 -0.00060
I26 -0.00086 -0.00111 0.00004
I27 -0.00102 -0.00081 0.00007
I28 -0.00135 -0.00095 -0.00175
I29 -0.00051 -0.00121 0.00252
I30 0.00038 0.00019 0.00019
I31 0.00088 0.00116 0.00113
I32 -0.00002 0.00128 -0.00151
W1 -0.00053 0.00023 -0.00217
W2 0.00109 -0.00011 0.00347
W3 0.00251 0.00076 0.00213
Bi1 -0.00502 -0.00056 -0.00097
Bi2 0.00133 0.00373 0.00398
Bi3 0.00112 0.00520 0.00113

I10 moved by -0.00742 -0.01303 -0.00001
Sb1 -0.00448 -0.00221 0.00014
I1 -0.00144 -0.00198 -0.00183
I2 -0.00006 0.00083 -0.00003
I3 0.00126 -0.00186 0.00138
I4 -0.00131 0.00003 0.00085
I5 0.00176 0.00013 -0.00131
I6 0.00031 -0.00061 0.00043
I7 0.00038 0.00168 0.00044
I8 0.00080 -0.00746 0.00480
I9 0.00032 -0.00040 -0.00188
I10 0.01395 0.02424 0.00369
I11 -0.00013 -0.00224 0.00073
I12 -0.00021 -0.00033 0.00089
I13 0.00050 0.00062 -0.00026
I14 -0.00421 0.00102 0.00258
I15 -0.00111 -0.00055 -0.00028
I16 0.00272 0.00024 -0.00114
I17 -0.00055 -0.00087 -0.00151
I18 -0.00980 -0.00590 -0.00476
I19 -0.00011 0.00061 -0.00059
I20 -0.00066 0.00072 0.00083
I21 0.00014 -0.00083 0.00051
I22 0.00024 -0.00013 -0.00045
I23 -0.00026 0.00047 0.00001
I24 0.00252 0.00174 -0.00127
I25 0.00107 0.00001 -0.00052
I26 -0.00086 -0.00171 0.00034
I27 -0.00082 -0.00076 0.00002
I28 -0.00082 -0.00078 -0.00102
I29 -0.00066 0.00045 -0.00033
I30 0.00035 0.00021 0.00021
I31 0.00070 0.00101 0.00080
I32 0.00000 0.00080 -0.00161
W1 -0.00076 -0.00061 -0.00069
W2 0.00060 -0.00020 0.00204
W3 -0.00002 0.00031 0.00228
Bi1 0.00682 0.00114 -0.00104
Bi2 -0.00556 -0.00431 -0.00269
Bi3 -0.00059 -0.00252 0.00025

I10 moved by 0.00237 0.00542 0.01378
Sb1 0.00311 -0.00553 0.00963
I1 -0.00121 -0.00238 -0.00144
I2 -0.00048 0.00055 0.00013
I3 0.00120 -0.00192 0.00087
I4 -0.00123 0.00037 0.00096
I5 0.00085 0.00057 -0.00083
I6 0.00026 -0.00061 0.00065
I7 0.00071 -0.00127 0.00131
I8 0.00077 -0.00100 0.00119
I9 -0.00089 0.00013 -0.00098
I10 -0.00622 -0.01335 -0.04446
I11 -0.00110 0.00262 -0.00235
I12 -0.00137 0.00159 -0.00140
I13 0.00000 0.00095 -0.00031
I14 -0.00305 0.00123 0.00119
I15 -0.00181 -0.00152 -0.00089
I16 -0.00082 0.00054 0.00144
I17 0.00084 -0.00114 -0.00232
I18 0.00700 0.00579 0.00489
I19 0.00177 -0.00013 -0.00167
I20 -0.00092 0.00101 0.00096
I21 0.00003 -0.00071 0.00032
I22 0.00025 -0.00007 -0.00011
I23 0.00016 -0.00060 -0.00003
I24 0.00225 0.00177 -0.00163
I25 0.00081 -0.00012 -0.00043
I26 -0.00100 -0.00204 0.00037
I27 -0.00103 -0.00077 0.00003
I28 -0.00078 -0.00058 -0.00095
I29 -0.00031 -0.00295 0.00746
I30 0.00042 0.00016 0.00032
I31 0.00096 0.00119 0.00117
I32 0.00000 0.00088 -0.00150
W1 -0.00068 0.00028 -0.00275
W2 0.00067 -0.00043 0.00156
W3 0.00295 0.00357 0.00129
Bi1 -0.00150 -0.00001 0.00371
Bi2 0.00576 0.00916 0.01388
Bi3 -0.00635 0.00477 0.01071

I10 moved by -0.00237 -0.00542 -0.01378
Sb1 -0.00347 0.00628 -0.01069
I1 -0.00171 -0.00216 -0.00158
I2 -0.00003 0.00081 -0.00003
I3 0.00090 0.00000 -0.00077
I4 -0.00119 -0.00016 0.00116
I5 0.00075 -0.00104 0.00106
I6 0.00030 -0.00045 0.00043
I7 -0.00036 0.00049 -0.00018
I8 -0.00019 0.00082 0.00039
I9 0.00031 -0.00050 -0.00185
I10 0.00722 0.01285 0.04347
I11 0.00083 -0.00015 0.00127
I12 0.00036 -0.00113 0.00169
I13 -0.00053 0.00007 0.00026
I14 0.00165 -0.00172 -0.00042
I15 -0.00049 0.00051 0.00027
I16 0.00158 -0.00093 -0.00159
I17 0.00045 0.00051 -0.00018
I18 -0.00686 -0.00399 -0.00274
I19 -0.00108 0.00061 0.00075
I20 0.00023 0.00020 -0.00003
I21 0.00005 -0.00082 0.00026
I22 0.00026 -0.00022 -0.00057
I23 -0.00035 0.00095 0.00018
I24 0.00275 0.00187 -0.00149
I25 0.00121 -0.00011 -0.00069
I26 -0.00073 -0.00081 0.00001
I27 -0.00081 -0.00080 0.00005
I28 -0.00138 -0.00114 -0.00183
I29 -0.00084 0.00211 -0.00502
I30 0.00031 0.00024 0.00009
I31 0.00062 0.00099 0.00077
I32 -0.00002 0.00119 -0.00162
W1 -0.00062 -0.00065 -0.00013
W2 0.00101 0.00013 0.00394
W3 -0.00039 -0.00241 0.00313
Bi1 0.00329 0.00059 -0.00570
Bi2 -0.01014 -0.00996 -0.01263
Bi3 0.00714 -0.00209 -0.00942

I11 moved by 0.01500 0.00003 0.00002
Sb1 0.00085 0.00074 0.00080
I1 -0.00141 -0.00240 -0.00134
I2 -0.00035 0.00084 0.00018
I3 0.00090 -0.00083 0.00003
I4 -0.00186 0.00008 0.00052
I5 0.00162 -0.00079 -0.00007
I6 0.00014 -0.00049 0.00059
I7 0.00067 -0.00402 0.00200
I8 0.00020 0.00007 0.00075
I9 -0.00053 0.00004 -0.00111
I10 -0.00053 -0.00017 -0.00193
I11 -0.01681 0.02020 -0.01193
I12 0.00062 0.00044 0.00030
I13 0.00059 -0.00016 -0.00219
I14 -0.00059 -0.00045 0.00033
I15 -0.00142 -0.00024 -0.00044
I16 -0.00100 0.00166 -0.00143
I17 0.00256 -0.00170 -0.00061
I18 0.00253 0.00044 0.00344
I19 0.00267 0.00047 -0.00137
I20 -0.00019 0.00056 0.00045
I21 0.00001 -0.00081 0.00032
I22 -0.00001 0.00002 -0.00040
I23 -0.00008 0.00019 0.00011
I24 0.00238 0.00182 -0.00178
I25 0.00099 -0.00008 -0.00057
I26 -0.00083 -0.00141 0.00024
I27 -0.00088 -0.00074 0.00002
I28 -0.00094 -0.00087 -0.00126
I29 -0.00054 -0.00029 0.00101
I30 0.00049 -0.00052 0.00111
I31 0.00069 0.00116 0.00107
I32 0.00001 0.00094 -0.00142
W1 -0.00010 -0.00056 -0.00175
W2 0.00060 0.00029 0.00227
W3 0.00107 -0.00017 0.00170
Bi1 -0.00117 0.00052 -0.00048
Bi2 0.00910 -0.01506 0.01159
Bi3 0.00053 0.00128 0.00126

I11 moved by -0.01500 -0.00003 -0.00002
Sb1 -0.00109 -0.00016 -0.00180
I1 -0.00152 -0.00214 -0.00166
I2 -0.00015 0.00052 -0.00008
I3 0.00118 -0.00110 0.00008
I4 -0.00058 0.00012 0.00160
I5 -0.00001 0.00030 0.00032
I6 0.00043 -0.00057 0.00049
I7 -0.00028 0.00315 -0.00082
I8 0.00036 -0.00017 0.00079
I9 -0.00006 -0.00041 -0.00171
I10 0.00113 -0.00107 0.00024
I11 0.01637 -0.01789 0.01099
I12 -0.00169 -0.00005 -0.00001
I13 -0.00109 0.00117 0.00211
I14 -0.00075 -0.00006 0.00042
I15 -0.00089 -0.00076 -0.00019
I16 0.00172 -0.00202 0.00134
I17 -0.00130 0.00111 -0.00192
I18 -0.00228 0.00146 -0.00125
I19 -0.00188 0.00003 0.00043
I20 -0.00049 0.00065 0.00047
I21 0.00006 -0.00072 0.00026
I22 0.00052 -0.00030 -0.00028
I23 -0.00012 0.00018 0.00005
I24 0.00262 0.00183 -0.00134
I25 0.00102 -0.00014 -0.00054
I26 -0.00090 -0.00141 0.00014
I27 -0.00096 -0.00083 0.00006
I28 -0.00122 -0.00086 -0.00151
I29 -0.00062 -0.00048 0.00123
I30 0.00024 0.00089 -0.00069
I31 0.00089 0.00101 0.00086
I32 -0.00003 0.00113 -0.00169
W1 -0.00120 0.00019 -0.00111
W2 0.00108 -0.00056 0.00323
W3 0.00146 0.00125 0.00271
Bi1 0.00288 0.00010 -0.00150
Bi2 -0.01277 0.01520 -0.00989
Bi3 -0.00008 0.00142 0.00020

I11 moved by 0.00742 0.01303 0.00001
Sb1 -0.00084 -0.00270 -0.00302
I1 -0.00145 -0.00214 -0.00129
I2 -0.00009 0.00046 -0.00024
I3 0.00096 -0.00091 0.00014
I4 -0.00123 0.00010 0.00092
I5 -0.00004 0.00007 0.00090
I6 0.00027 -0.00048 0.00047
I7 -0.00022 0.00585 -0.00123
I8 0.00033 0.00072 0.00068
I9 -0.00003 -0.00039 -0.00175
I10 0.00065 0.00265 -0.00139
I11 0.00851 -0.04302 0.02187
I12 0.00094 0.00104 0.00095
I13 -0.00131 0.00139 0.00303
I14 -0.00048 -0.00012 0.00046
I15 -0.00010 0.00218 0.00041
I16 0.00275 0.00133 -0.00272
I17 -0.00052 -0.00047 -0.00029
I18 -0.00067 -0.00187 0.00131
I19 0.00157 0.00058 -0.00053
I20 -0.00044 0.00069 0.00045
I21 0.00010 -0.00069 0.00027
I22 0.00064 -0.00023 -0.00041
I23 0.00002 0.00026 -0.00008
I24 0.00247 0.00182 -0.00180
I25 0.00119 -0.00019 -0.00065
I26 -0.00082 -0.00144 0.00009
I27 -0.00100 -0.00085 0.00005
I28 -0.00119 -0.00083 -0.00146
I29 -0.00064 -0.00050 0.00104
I30 0.00025 0.00121 -0.00066
I31 0.00079 0.00096 0.00080
I32 0.00000 0.00133 -0.00183
W1 -0.00128 0.00020 -0.00040
W2 0.00078 -0.00110 0.00365
W3 0.00117 0.00111 0.00308
Bi1 0.00086 0.00068 -0.00148
Bi2 -0.01027 0.03273 -0.01956
Bi3 -0.00164 0.00057 0.00022

I11 moved by -0.00742 -0.01303 -0.00001
Sb1 0.00060 0.00328 0.00203
I1 -0.00148 -0.00241 -0.00172
I2 -0.00043 0.00090 0.00035
I3 0.00112 -0.00102 -0.00003
I4 -0.00119 0.00010 0.00120
I5 0.00163 -0.00053 -0.00065
I6 0.00029 -0.00058 0.00061
I7 0.00060 -0.00669 0.00240
I8 0.00024 -0.00081 0.00085
I9 -0.00055 0.00001 -0.00108
I10 -0.00005 -0.00376 -0.00033
I11 -0.00826 0.04486 -0.02217
I12 -0.00199 -0.00062 -0.00067
I13 0.00075 -0.00039 -0.00309
I14 -0.00086 -0.00040 0.00029
I15 -0.00222 -0.00328 -0.00107
I16 -0.00202 -0.00167 0.00259
I17 0.00182 -0.00018 -0.00222
I18 0.00092 0.00373 0.00093
I19 -0.00082 -0.00010 -0.00039
I20 -0.00024 0.00051 0.00047
I21 -0.00003 -0.00085 0.00030
I22 -0.00013 -0.00005 -0.00027
I23 -0.00023 0.00011 0.00024
I24 0.00254 0.00182 -0.00132
I25 0.00082 -0.00003 -0.00047
I26 -0.00090 -0.00138 0.00029
I27 -0.00084 -0.00072 0.00003
I28 -0.00098 -0.00090 -0.00131
I29 -0.00051 -0.00026 0.00120
I30 0.00048 -0.00084 0.00109
I31 0.00079 0.00121 0.00113
I32 -0.00002 0.00073 -0.00128
W1 0.00000 -0.00057 -0.00248
W2 0.00091 0.00083 0.00185
W3 0.00136 -0.00001 0.00135
Bi1 0.00087 -0.00010 -0.00053
Bi2 0.00593 -0.03208 0.02064
Bi3 0.00209 0.00215 0.00123

I11 moved by 0.00237 0.00542 0.01378
Sb1 0.00096 0.00146 0.00141
I1 -0.00129 -0.00173 -0.00131
I2 -0.00032 0.00065 0.00023
I3 0.00101 -0.00123 0.00009
I4 -0.00093 -0.00022 -0.00030
I5 0.00086 -0.00012 -0.00022
I6 0.00031 -0.00042 0.00060
I7 0.00076 -0.00503 0.00225
I8 0.00022 0.00000 0.00055
I9 -0.00137 0.00127 0.00014
I10 -0.00074 0.00005 -0.00236
I11 -0.00632 0.01118 -0.02651
I12 -0.00037 0.00008 -0.00004
I13 0.00144 0.00409 0.00960
I14 -0.00066 -0.00029 0.00024
I15 -0.00142 0.00037 0.00014
I16 -0.00147 -0.00253 0.00231
I17 0.00166 -0.00003 -0.00233
I18 0.00362 -0.00038 0.00421
I19 0.00153 0.00018 -0.00112
I20 -0.00032 0.00072 0.00058
I21 0.00007 -0.00069 0.00032
I22 0.00023 -0.00023 -0.00054
I23 0.00000 0.00012 0.00004
I24 0.00251 0.00200 -0.00122
I25 0.00095 -0.00005 -0.00061
I26 -0.00072 -0.00176 0.00012
I27 -0.00053 -0.00036 -0.00024
I28 -0.00096 -0.00083 -0.00145
I29 -0.00050 -0.00012 0.00082
I30 0.00084 -0.00025 0.00130
I31 0.00083 0.00125 0.00118
I32 -0.00016 0.00124 -0.00173
W1 -0.00105 -0.00047 -0.00179
W2 0.00056 -0.00089 0.00288
W3 -0.00187 -0.00195 -0.00153
Bi1 -0.00087 0.00051 -0.00007
Bi2 0.00233 -0.00810 0.01280
Bi3 0.00120 0.00253 0.00157

I11 moved by -0.00237 -0.00542 -0.01378
Sb1 -0.00120 -0.00087 -0.00242
I1 -0.00163 -0.00284 -0.00175
I2 -0.00019 0.00071 -0.00013
I3 0.00107 -0.00069 0.00003
I4 -0.00147 0.00041 0.00239
I5 0.00072 -0.00034 0.00048
I6 0.00025 -0.00063 0.00048
I7 -0.00036 0.00413 -0.00105
I8 0.00035 -0.00010 0.00099
I9 0.00075 -0.00160 -0.00292
I10 0.00134 -0.00128 0.00067
I11 0.00618 -0.00903 0.02525
I12 -0.00064 0.00035 0.00035
I13 -0.00197 -0.00296 -0.00934
I14 -0.00068 -0.00022 0.00052
I15 -0.00088 -0.00141 -0.00075
I16 0.00221 0.00222 -0.00240
I17 -0.00034 -0.00061 -0.00019
I18 -0.00342 0.00231 -0.00204
I19 -0.00082 0.00029 0.00018
I20 -0.00036 0.00049 0.00034
I21 0.00000 -0.00084 0.00026
I22 0.00029 -0.00006 -0.00015
I23 -0.00020 0.00025 0.00011
I24 0.00249 0.00165 -0.00188
I25 0.00106 -0.00018 -0.00051
I26 -0.00100 -0.00107 0.00026
I27 -0.00130 -0.00120 0.00032
I28 -0.00120 -0.00090 -0.00134
I29 -0.00066 -0.00065 0.00141
I30 -0.00010 0.00062 -0.00086
I31 0.00075 0.00092 0.00075
I32 0.00013 0.00084 -0.00139
W1 -0.00027 0.00009 -0.00107
W2 0.00112 0.00059 0.00264
W3 0.00435 0.00299 0.00587
Bi1 0.00258 0.00009 -0.00194
Bi2 -0.00618 0.00836 -0.01103
Bi3 -0.00076 0.00017 -0.00014

I12 moved by 0.01500 0.00003 0.00002
Sb1 0.00583 0.00323 0.00439
I1 -0.00156 -0.00218 -0.00154
I2 -0.00006 0.00035 0.00353
I3 0.00110 -0.00187 -0.00013
I4 -0.00157 0.00020 0.00112
I5 0.00394 0.00100 -0.00021
I6 0.00014 -0.00141 0.00073
I7 0.00380 0.00499 0.00419
I8 0.00094 -0.00049 0.00200
I9 -0.00037 -0.00014 -0.00138
I10 0.00003 -0.00080 -0.00166
I11 0.00105 0.00227 -0.00101
I12 -0.02783 0.00734 -0.01977
I13 -0.00038 0.00047 -0.00003
I14 0.00063 -0.00175 0.00116
I15 -0.00061 -0.00082 -0.00034
I16 0.00058 -0.00011 -0.00023
I17 0.00017 0.00045 -0.00237
I18 -0.00011 0.00265 -0.00015
I19 0.00119 -0.00125 0.00031
I20 -0.00037 0.00064 0.00046
I21 0.00000 -0.00081 0.00033
I22 -0.00051 -0.00008 0.00097
I23 -0.00052 0.00011 0.00037
I24 0.00253 0.00185 -0.00153
I25 0.00055 0.00019 -0.00095
I26 -0.00092 -0.00161 0.00031
I27 -0.00074 -0.00034 0.00024
I28 -0.00112 -0.00092 -0.00146
I29 -0.00074 -0.00041 0.00123
I30 0.00035 0.00040 0.00022
I31 0.00242 0.00226 -0.00134
I32 -0.00007 0.00097 -0.00167
W1 0.00130 -0.00084 -0.00476
W2 0.00122 -0.00043 0.00278
W3 0.00183 0.00064 0.00166
Bi1 0.01065 -0.01398 0.01077
Bi2 -0.00186 -0.00200 0.00259
Bi3 -0.00091 0.00225 0.00115

I12 moved by -0.01500 -0.00003 -0.00002
Sb1 -0.00630 -0.00294 -0.00566
I1 -0.00137 -0.00236 -0.00146
I2 -0.00048 0.00101 -0.00338
I3 0.00099 -0.00006 0.00023
I4 -0.00085 0.00000 0.00100
I5 -0.00247 -0.00153 0.00045
I6 0.00042 0.00034 0.00032
I7 -0.00342 -0.00582 -0.00304
I8 -0.00039 0.00040 -0.00050
I9 -0.00021 -0.00023 -0.00144
I10 0.00058 -0.00043 -0.00002
I11 -0.00127 0.00022 -0.00009
I12 0.02695 -0.00669 0.02045
I13 -0.00015 0.00056 -0.00002
I14 -0.00193 0.00118 -0.00038
I15 -0.00167 -0.00020 -0.00030
I16 0.00015 -0.00023 0.00016
I17 0.00111 -0.00108 -0.00015
I18 0.00035 -0.00077 0.00238
I19 -0.00051 0.00177 -0.00126
I20 -0.00031 0.00057 0.00046
I21 0.00007 -0.00072 0.00025
I22 0.00103 -0.00021 -0.00164
I23 0.00031 0.00025 -0.00021
I24 0.00247 0.00180 -0.00160
I25 0.00146 -0.00041 -0.00018
I26 -0.00081 -0.00122 0.00007
I27 -0.00110 -0.00122 -0.00015
I28 -0.00105 -0.00081 -0.00132
I29 -0.00042 -0.00037 0.00102
I30 0.00038 0.00000 0.00018
I31 -0.00086 -0.00011 0.00329
I32 0.00005 0.00110 -0.00145
W1 -0.00252 0.00045 0.00186
W2 0.00047 0.00011 0.00274
W3 0.00069 0.00046 0.00273
Bi1 -0.00877 0.01474 -0.01289
Bi2 -0.00193 0.00198 -0.00079
Bi3 0.00131 0.00046 0.00032

I12 moved by 0.00742 0.01303 0.00001
Sb1 -0.00051 0.00222 -0.00102
I1 -0.00156 -0.00219 -0.00135
I2 -0.00033 0.00007 0.00022
I3 -0.00022 0.00064 0.00006
I4 -0.00145 0.00039 0.00085
I5 0.00402 0.00014 -0.00119
I6 -0.00004 -0.00049 0.00276
I7 0.00745 0.01090 0.00779
I8 -0.00036 -0.00300 0.00122
I9 -0.00026 -0.00004 -0.00145
I10 -0.00021 0.00006 -0.00022
I11 0.00067 0.00244 -0.00121
I12 -0.00746 -0.03820 0.00899
I13 -0.00043 0.00061 -0.00029
I14 -0.00692 0.00769 -0.00459
I15 -0.00115 0.00017 -0.00014
I16 0.00042 0.00004 -0.00015
I17 0.00214 0.00302 -0.00126
I18 0.00275 0.00300 -0.00101
I19 -0.00130 0.00103 0.00058
I20 -0.00053 0.00055 0.00041
I21 0.00012 -0.00078 0.00031
I22 -0.00092 -0.00049 0.00036
I23 -0.00038 0.00051 0.00002
I24 0.00257 0.00194 -0.00162
I25 0.00103 -0.00007 -0.00062
I26 -0.00065 -0.00063 -0.00035
I27 -0.00038 -0.00103 -0.00028
I28 -0.00153 -0.00094 -0.00128
I29 -0.00036 -0.00010 0.00093
I30 0.00034 0.00055 0.00009
I31 0.00161 0.00129 -0.00171
I32 0.00000 0.00071 -0.00176
W1 0.00119 0.00121 -0.00218
W2 0.00125 -0.00018 0.00297
W3 0.00099 -0.00062 0.00271
Bi1 -0.00122 0.01561 -0.00852
Bi2 -0.00258 -0.00417 0.00309
Bi3 0.00420 -0.00187 -0.00117

I12 moved by -0.00742 -0.01303 -0.00001
Sb1 -0.00011 -0.00202 -0.00032
I1 -0.00137 -0.00235 -0.00166
I2 -0.00019 0.00130 -0.00019
I3 0.00231 -0.00257 0.00004
I4 -0.00096 -0.00019 0.00128
I5 -0.00250 -0.00062 0.00145
I6 0.00060 -0.00055 -0.00166
I7 -0.00718 -0.01190 -0.00677
I8 0.00095 0.00292 0.00033
I9 -0.00032 -0.00034 -0.00137
I10 0.00079 -0.00134 -0.00148
I11 -0.00091 0.00001 0.00013
I12 0.00737 0.03838 -0.00765
I13 -0.00009 0.00042 0.00025
I14 0.00561 -0.00821 0.00534
I15 -0.00115 -0.00117 -0.00048
I16 0.00032 -0.00039 0.00008
I17 -0.00085 -0.00353 -0.00129
I18 -0.00250 -0.00112 0.00320
I19 0.00200 -0.00057 -0.00149
I20 -0.00015 0.00065 0.00051
I21 -0.00005 -0.00075 0.00027
I22 0.00145 0.00021 -0.00103
I23 0.00018 -0.00014 0.00013
I24 0.00243 0.00171 -0.00150
I25 0.00099 -0.00017 -0.00050
I26 -0.00107 -0.00220 0.00074
I27 -0.00146 -0.00054 0.00036
I28 -0.00064 -0.00078 -0.00150
I29 -0.00080 -0.00067 0.00131
I30 0.00039 -0.00016 0.00031
I31 -0.00006 0.00088 0.00368
I32 -0.00003 0.00136 -0.00136
W1 -0.00251 -0.00157 -0.00065
W2 0.00042 -0.00012 0.00254
W3 0.00152 0.00172 0.00168
Bi1 0.00260 -0.01437 0.00600
Bi2 -0.00123 0.00421 -0.00132
Bi3 -0.00378 0.00458 0.00262

I12 moved by 0.00237 0.00542 0.01378
Sb1 0.00399 0.00479 0.00766
I1 -0.00145 -0.00238 -0.00134
I2 0.00039 -0.00012 0.00449
I3 0.00080 0.00035 0.00089
I4 -0.00163 0.00018 0.00096
I5 0.00230 -0.00096 -0.00157
I6 0.00013 -0.00120 0.00333
I7 0.00598 0.00815 0.00636
I8 0.00135 -0.00087 0.00241
I9 -0.00033 -0.00015 -0.00141
I10 -0.00035 -0.00085 -0.00179
I11 0.00027 0.00246 -0.00133
I12 -0.02039 0.00345 -0.03830
I13 -0.00025 0.00054 -0.00002
I14 0.00015 -0.00120 0.00092
I15 -0.00124 -0.00054 -0.00040
I16 0.00051 -0.00007 -0.00020
I17 0.00008 0.00092 -0.00266
I18 -0.00030 0.00004 0.00212
I19 0.00055 0.00124 -0.00168
I20 -0.00038 0.00053 0.00047
I21 0.00008 -0.00077 0.00033
I22 -0.00099 0.00004 0.00117
I23 -0.00017 -0.00021 0.00135
I24 0.00252 0.00190 -0.00168
I25 0.00059 0.00021 -0.00091
I26 -0.00085 -0.00165 0.00029
I27 -0.00034 -0.00083 0.00076
I28 -0.00097 -0.00087 -0.00165
I29 -0.00071 -0.00070 0.00121
I30 0.00040 0.00053 0.00011
I31 0.00108 0.00153 0.00388
I32 -0.00011 0.00063 -0.00182
W1 -0.00029 0.00031 -0.00678
W2 0.00096 -0.00045 0.00256
W3 0.00183 0.00093 0.00148
Bi1 0.00784 -0.01328 0.01491
Bi2 -0.00107 -0.00274 0.00374
Bi3 0.00001 0.00110 0.00214

I12 moved by -0.00237 -0.00542 -0.01378
Sb1 -0.00478 -0.00471 -0.00908
I1 -0.00147 -0.00216 -0.00168
I2 -0.00089 0.00145 -0.00430
I3 0.00129 -0.00233 -0.00083
I4 -0.00079 0.00002 0.00117
I5 -0.00070 0.00052 0.00185
I6 0.00043 0.00015 -0.00217
I7 -0.00567 -0.00907 -0.00529
I8 -0.00085 0.00077 -0.00095
I9 -0.00025 -0.00023 -0.00141
I10 0.00097 -0.00038 0.00011
I11 -0.00055 0.00000 0.00023
I12 0.02006 -0.00268 0.03887
I13 -0.00027 0.00049 -0.00002
I14 -0.00144 0.00062 -0.00012
I15 -0.00107 -0.00046 -0.00022
I16 0.00023 -0.00027 0.00013
I17 0.00121 -0.00153 0.00014
I18 0.00054 0.00184 0.00012
I19 0.00017 -0.00078 0.00074
I20 -0.00030 0.00067 0.00045
I21 -0.00001 -0.00076 0.00024
I22 0.00151 -0.00033 -0.00183
I23 -0.00004 0.00057 -0.00116
I24 0.00248 0.00174 -0.00143
I25 0.00142 -0.00043 -0.00022
I26 -0.00087 -0.00118 0.00009
I27 -0.00149 -0.00075 -0.00068
I28 -0.00120 -0.00086 -0.00114
I29 -0.00045 -0.00008 0.00104
I30 0.00033 -0.00012 0.00029
I31 0.00051 0.00064 -0.00193
I32 0.00008 0.00142 -0.00132
W1 -0.00103 -0.00063 0.00394
W2 0.00073 0.00015 0.00297
W3 0.00069 0.00018 0.00290
Bi1 -0.00618 0.01418 -0.01688
Bi2 -0.00272 0.00275 -0.00196
Bi3 0.00039 0.00160 -0.00067

I13 moved by 0.01500 0.00003 0.00002
Sb1 -0.00027 0.00095 -0.00094
I1 -0.00014 -0.00094 -0.00322
I2 0.00181 0.00083 -0.00111
I3 0.00088 -0.00093 0.00011
I4 0.01929 0.00009 0.00259
I5 0.00088 -0.00020 -0.00006
I6 0.00424 0.00137 0.00031
I7 0.00031 -0.00109 0.00094
I8 0.00035 -0.00034 0.00095
I9 -0.00218 -0.00069 -0.00233
I10 -0.00001 -0.00132 -0.00022
I11 0.00071 -0.00042 0.00182
I12 -0.00062 0.00009 0.00023
I13 -0.11801 -0.03800 -0.07584
I14 -0.00083 -0.00026 0.00052
I15 -0.00198 -0.00144 0.00067
I16 -0.00010 -0.00046 0.00015
I17 0.00103 -0.00029 -0.00142
I18 0.00069 0.00098 0.00139
I19 0.00068 0.00031 -0.00073
I20 0.00295 -0.00457 -0.00080
I21 0.00069 -0.00037 0.00072
I22 0.00123 -0.00084 -0.00104
I23 0.00047 0.00090 -0.00027
I24 0.00726 0.00387 0.00465
I25 0.00196 -0.00099 -0.00160
I26 0.00235 -0.00484 0.00832
I27 0.00168 0.00089 -0.00069
I28 -0.00061 -0.00023 -0.00133
I29 0.00494 0.00779 0.00247
I30 0.00148 0.00096 -0.00090
I31 0.00190 0.00198 0.00120
I32 0.00008 0.00188 -0.00290
W1 -0.00540 -0.00061 0.00074
W2 -0.00475 -0.00158 0.00746
W3 0.07856 0.03229 0.06225
Bi1 0.00021 0.00049 -0.00102
Bi2 -0.00310 0.00308 -0.00175
Bi3 0.00137 0.00168 0.00069

I13 moved by -0.01500 -0.00003 -0.00002
Sb1 0.00000 -0.00038 -0.00009
I1 -0.00278 -0.00360 0.00022
I2 -0.00235 0.00053 0.00123
I3 0.00120 -0.00100 0.00000
I4 -0.02112 0.00006 -0.00044
I5 0.00071 -0.00027 0.00032
I6 -0.00386 -0.00252 0.00078
I7 0.00008 0.00028 0.00023
I8 0.00022 0.00024 0.00060
I9 0.00164 0.00024 -0.00060
I10 0.00062 0.00008 -0.00146
I11 -0.00097 0.00289 -0.00295
I12 -0.00039 0.00035 0.00007
I13 0.11396 0.03699 0.07180
I14 -0.00051 -0.00025 0.00023
I15 -0.00032 0.00044 -0.00130
I16 0.00084 0.00012 -0.00023
I17 0.00025 -0.00035 -0.00111
I18 -0.00045 0.00090 0.00085
I19 0.00002 0.00016 -0.00020
I20 -0.00367 0.00588 0.00172
I21 -0.00063 -0.00116 -0.00014
I22 -0.00072 0.00056 0.00035
I23 -0.00068 -0.00054 0.00044
I24 -0.00220 -0.00022 -0.00775
I25 0.00006 0.00077 0.00047
I26 -0.00412 0.00198 -0.00788
I27 -0.00358 -0.00250 0.00076
I28 -0.00156 -0.00150 -0.00145
I29 -0.00608 -0.00842 -0.00022
I30 -0.00079 -0.00047 0.00128
I31 -0.00035 0.00016 0.00072
I32 -0.00010 0.00019 -0.00019
W1 0.00413 0.00028 -0.00358
W2 0.00652 0.00117 -0.00193
W3 -0.07296 -0.02908 -0.05388
Bi1 0.00152 0.00010 -0.00098
Bi2 -0.00068 -0.00313 0.00357
Bi3 -0.00093 0.00100 0.00075

I13 moved by 0.00742 0.01303 0.00001
Sb1 -0.00028 0.00068 -0.00100
I1 -0.00027 -0.00104 -0.00248
I2 0.00252 0.00275 -0.00064
I3 0.00099 -0.00094 0.00014
I4 0.00778 -0.00146 0.00112
I5 0.00080 -0.00025 0.00004
I6 0.00215 0.00113 -0.00023
I7 0.00024 -0.00057 0.00081
I8 0.00036 -0.00022 0.00098
I9 -0.00124 0.00393 0.00773
I10 0.00006 -0.00103 -0.00008
I11 -0.00031 0.00164 0.00359
I12 -0.00060 0.00027 0.00017
I13 -0.09150 -0.05931 -0.07117
I14 -0.00077 -0.00019 0.00041
I15 -0.00191 -0.00137 0.00037
I16 0.00001 -0.00038 -0.00002
I17 0.00082 -0.00008 -0.00118
I18 0.00048 0.00110 0.00149
I19 0.00054 0.00028 -0.00066
I20 0.00207 0.00159 -0.00211
I21 0.00096 -0.00053 0.00082
I22 0.00143 -0.00063 -0.00057
I23 -0.00006 0.00049 -0.00051
I24 0.00567 0.00322 0.00293
I25 0.00184 -0.00032 -0.00177
I26 -0.00306 -0.00241 -0.00139
I27 0.00115 0.00063 -0.00064
I28 -0.00055 -0.00089 -0.00179
I29 0.00989 0.01191 0.00330
I30 0.00085 0.00020 -0.00038
I31 0.00181 0.00213 0.00112
I32 0.00014 0.00160 -0.00280
W1 -0.00339 -0.00113 0.00063
W2 -0.00681 0.00041 0.00849
W3 0.06883 0.03630 0.05633
Bi1 0.00063 -0.00010 -0.00108
Bi2 -0.00230 0.00087 -0.00070
Bi3 0.00101 0.00172 0.00072

I13 moved by -0.00742 -0.01303 -0.00001
Sb1 0.00001 -0.00011 -0.00003
I1 -0.00266 -0.00350 -0.00051
I2 -0.00316 -0.00154 0.00076
I3 0.00109 -0.00098 -0.00003
I4 -0.01014 0.00158 0.00098
I5 0.00078 -0.00022 0.00022
I6 -0.00161 -0.00221 0.00132
I7 0.00015 -0.00024 0.00036
I8 0.00021 0.00011 0.00056
I9 0.00061 -0.00433 -0.01049
I10 0.00054 -0.00021 -0.00160
I11 0.00003 0.00085 -0.00467
I12 -0.00041 0.00016 0.00012
I13 0.08812 0.05972 0.06799
I14 -0.00057 -0.00032 0.00034
I15 -0.00040 0.00036 -0.00100
I16 0.00073 0.00004 -0.00006
I17 0.00047 -0.00057 -0.00134
I18 -0.00023 0.00078 0.00075
I19 0.00017 0.00019 -0.00027
I20 -0.00268 -0.00044 0.00297
I21 -0.00089 -0.00100 -0.00024
I22 -0.00090 0.00035 -0.00010
I23 -0.00014 -0.00013 0.00067
I24 -0.00068 0.00044 -0.00607
I25 0.00018 0.00009 0.00065
I26 0.00131 -0.00039 0.00172
I27 -0.00303 -0.00223 0.00070
I28 -0.00163 -0.00084 -0.00101
I29 -0.01073 -0.01228 -0.00101
I30 -0.00008 0.00011 0.00079
I31 -0.00025 0.00004 0.00080
I32 -0.00015 0.00048 -0.00033
W1 0.00207 0.00075 -0.00347
W2 0.00840 -0.00063 -0.00287
W3 -0.06354 -0.03463 -0.04891
Bi1 0.00110 0.00069 -0.00092
Bi2 -0.00150 -0.00090 0.00250
Bi3 -0.00057 0.00096 0.00072

I13 moved by 0.00237 0.00542 0.01378
Sb1 0.00005 0.00029 -0.00077
I1 -0.00069 -0.00140 -0.00286
I2 0.00214 0.00211 -0.00059
I3 0.00103 -0.00073 -0.00027
I4 0.00179 -0.00005 -0.00128
I5 0.00073 -0.00023 0.00008
I6 0.00181 0.00116 -0.00037
I7 0.00006 -0.00010 0.00037
I8 0.00025 -0.00005 0.00081
I9 -0.00079 0.01109 0.01586
I10 0.00022 -0.00049 -0.00095
I11 -0.00221 0.00576 0.00899
I12 -0.00054 -0.00004 0.00028
I13 -0.10261 -0.05853 -0.11790
I14 -0.00068 -0.00027 0.00040
I15 -0.00176 -0.00109 0.00004
I16 0.00023 -0.00031 -0.00020
I17 0.00047 -0.00016 -0.00134
I18 0.00027 0.00117 0.00146
I19 0.00037 0.00022 -0.00050
I20 0.00325 -0.00101 -0.00241
I21 0.00125 -0.00024 0.00049
I22 0.00214 -0.00044 -0.00064
I23 0.00041 0.00195 -0.00074
I24 0.00713 0.00435 0.00444
I25 0.00192 -0.00123 -0.00171
I26 0.00525 -0.00794 0.01098
I27 0.00232 0.00084 0.00285
I28 -0.00063 -0.00074 -0.00178
I29 0.00482 0.00652 -0.00005
I30 0.00112 0.00028 -0.00055
I31 0.00208 0.00218 0.00120
I32 0.00009 0.00219 -0.00274
W1 -0.00823 -0.00500 -0.00094
W2 -0.00678 0.00026 0.00850
W3 0.08384 0.03861 0.08102
Bi1 0.00096 0.00058 -0.00141
Bi2 -0.00180 -0.00107 0.00139
Bi3 0.00072 0.00156 0.00083

I13 moved by -0.00237 -0.00542 -0.01378
Sb1 -0.00030 0.00027 -0.00026
I1 -0.00224 -0.00314 -0.00015
I2 -0.00267 -0.00076 0.00073
I3 0.00106 -0.00119 0.00038
I4 -0.00424 0.00023 0.00335
I5 0.00086 -0.00024 0.00018
I6 -0.00124 -0.00224 0.00150
I7 0.00033 -0.00073 0.00080
I8 0.00032 -0.00004 0.00072
I9 0.00012 -0.01106 -0.01814
I10 0.00039 -0.00074 -0.00075
I11 0.00201 -0.00347 -0.01041
I12 -0.00046 0.00047 0.00003
I13 0.09630 0.05739 0.11386
I14 -0.00067 -0.00024 0.00034
I15 -0.00053 0.00009 -0.00066
I16 0.00050 -0.00004 0.00013
I17 0.00082 -0.00048 -0.00118
I18 -0.00002 0.00071 0.00079
I19 0.00033 0.00025 -0.00043
I20 -0.00383 0.00209 0.00330
I21 -0.00117 -0.00129 0.00008
I22 -0.00160 0.00015 -0.00003
I23 -0.00060 -0.00156 0.00090
I24 -0.00213 -0.00067 -0.00748
I25 0.00011 0.00098 0.00059
I26 -0.00687 0.00491 -0.01046
I27 -0.00402 -0.00233 -0.00277
I28 -0.00153 -0.00099 -0.00101
I29 -0.00596 -0.00723 0.00222
I30 -0.00037 0.00008 0.00095
I31 -0.00050 0.00000 0.00073
I32 -0.00012 -0.00010 -0.00040
W1 0.00681 0.00457 -0.00212
W2 0.00838 -0.00053 -0.00292
W3 -0.07570 -0.03539 -0.07281
Bi1 0.00078 0.00003 -0.00060
Bi2 -0.00202 0.00111 0.00036
Bi3 -0.00029 0.00114 0.00062

I14 moved by 0.01500 0.00003 0.00002
Sb1 0.00000 0.00447 -0.00109
I1 -0.00162 -0.00168 -0.00207
I2 -0.00057 0.00096 0.00052
I3 0.00227 -0.00321 0.00197
I4 -0.00134 0.00008 0.00114
I5 0.00124 -0.00064 0.00001
I6 0.00036 -0.00062 0.00060
I7 0.00032 -0.00073 0.00067
I8 0.00032 -0.00065 0.00105
I9 -0.00048 0.00001 -0.00130
I10 0.00943 -0.00179 -0.00448
I11 -0.00006 0.00140 -0.00062
I12 0.00079 -0.00770 0.00391
I13 -0.00042 0.00049 0.00001
I14 -0.04185 0.01547 0.02219
I15 -0.00267 -0.00117 0.00038
I16 0.00653 0.00075 -0.00200
I17 0.00344 -0.00016 -0.00043
I18 0.00205 0.00044 0.00198
I19 -0.00106 0.00257 -0.00186
I20 -0.00014 -0.00013 -0.00045
I21 0.00006 -0.00090 -0.00007
I22 0.00010 -0.00009 -0.00008
I23 -0.00024 0.00015 0.00026
I24 0.00260 0.00183 -0.00125
I25 0.00057 0.00013 -0.00045
I26 -0.00099 -0.00316 0.00268
I27 -0.00095 -0.00057 0.00028
I28 -0.00156 -0.00254 -0.00554
I29 -0.00071 -0.00017 0.00152
I30 0.00031 0.00040 0.00010
I31 0.00078 0.00114 0.00124
I32 0.00000 0.00101 -0.00169
W1 -0.00009 -0.00062 -0.00260
W2 0.00282 0.00091 0.00545
W3 0.00193 -0.00017 0.00205
Bi1 0.00211 0.00279 -0.00397
Bi2 -0.00629 -0.00170 0.00080
Bi3 0.02301 -0.00661 -0.01887

I14 moved by -0.01500 -0.00003 -0.00002
Sb1 -0.00026 -0.00395 0.00006
I1 -0.00131 -0.00288 -0.00094
I2 0.00006 0.00040 -0.00043
I3 -0.00022 0.00131 -0.00185
I4 -0.00108 0.00012 0.00098
I5 0.00035 0.00017 0.00025
I6 0.00021 -0.00044 0.00048
I7 0.00009 -0.00006 0.00051
I8 0.00024 0.00057 0.00046
I9 -0.00010 -0.00038 -0.00152
I10 -0.00890 0.00058 0.00284
I11 -0.00022 0.00106 -0.00047
I12 -0.00179 0.00818 -0.00362
I13 -0.00010 0.00054 -0.00005
I14 0.04177 -0.01646 -0.02266
I15 0.00038 0.00015 -0.00104
I16 -0.00602 -0.00113 0.00199
I17 -0.00215 -0.00050 -0.00205
I18 -0.00175 0.00138 0.00029
I19 0.00176 -0.00209 0.00094
I20 -0.00053 0.00133 0.00136
I21 0.00001 -0.00063 0.00064
I22 0.00042 -0.00019 -0.00061
I23 0.00003 0.00022 -0.00011
I24 0.00240 0.00181 -0.00187
I25 0.00142 -0.00036 -0.00068
I26 -0.00071 0.00035 -0.00231
I27 -0.00089 -0.00100 -0.00020
I28 -0.00064 0.00080 0.00273
I29 -0.00045 -0.00060 0.00071
I30 0.00042 0.00000 0.00031
I31 0.00080 0.00102 0.00069
I32 -0.00002 0.00106 -0.00143
W1 -0.00121 0.00025 -0.00026
W2 -0.00110 -0.00122 0.00007
W3 0.00058 0.00125 0.00235
Bi1 -0.00032 -0.00224 0.00201
Bi2 0.00251 0.00167 0.00097
Bi3 -0.02367 0.00993 0.02146

I14 moved by 0.00742 0.01303 0.00001
Sb1 -0.00072 -0.00107 -0.00097
I1 -0.00148 0.00080 -0.00030
I2 -0.00011 0.00057 -0.00018
I3 0.00027 -0.00077 0.00089
I4 -0.00111 -0.00003 0.00094
I5 0.00080 -0.00028 0.00017
I6 0.00024 -0.00043 0.00059
I7 0.00060 0.00021 0.00087
I8 0.00006 0.00283 -0.00050
I9 -0.00032 -0.00014 -0.00143
I10 0.00045 0.00006 -0.00101
I11 -0.00028 0.00155 -0.00068
I12 -0.00115 0.00496 -0.00203
I13 -0.00035 0.00057 -0.00005
I14 -0.00759 -0.02537 0.02023
I15 -0.00196 0.00275 0.00232
I16 0.00424 0.00002 -0.00163
I17 0.00127 -0.00143 -0.00098
I18 0.00031 0.00091 0.00157
I19 0.00130 0.00035 -0.00217
I20 -0.00026 0.00033 0.00019
I21 0.00002 -0.00074 0.00022
I22 0.00008 -0.00014 -0.00036
I23 -0.00014 0.00027 -0.00005
I24 0.00257 0.00196 -0.00190
I25 0.00097 -0.00006 -0.00036
I26 -0.00177 0.00058 -0.00323
I27 -0.00093 -0.00086 -0.00016
I28 -0.00215 -0.00107 -0.00116
I29 -0.00032 0.00003 0.00088
I30 0.00031 0.00027 0.00007
I31 0.00061 0.00095 0.00112
I32 -0.00001 0.00093 -0.00146
W1 -0.00051 -0.00010 -0.00099
W2 0.00167 0.00058 0.00342
W3 0.00058 0.00011 0.00269
Bi1 -0.00124 0.00930 -0.00944
Bi2 -0.00271 -0.00041 0.00154
Bi3 0.00874 0.00203 -0.00665

I14 moved by -0.00742 -0.01303 -0.00001
Sb1 0.00045 0.00165 -0.00010
I1 -0.00144 -0.00518 -0.00270
I2 -0.00040 0.00079 0.00027
I3 0.00181 -0.00117 -0.00076
I4 -0.00131 0.00023 0.00119
I5 0.00078 -0.00018 0.00009
I6 0.00032 -0.00063 0.00049
I7 -0.00020 -0.00102 0.00030
I8 0.00051 -0.00306 0.00209
I9 -0.00026 -0.00023 -0.00139
I10 0.00023 -0.00130 -0.00070
I11 -0.00001 0.00091 -0.00042
I12 0.00015 -0.00453 0.00234
I13 -0.00018 0.00046 0.00000
I14 0.00599 0.02486 -0.01960
I15 -0.00036 -0.00370 -0.00289
I16 -0.00360 -0.00037 0.00157
I17 0.00002 0.00079 -0.00153
I18 -0.00004 0.00097 0.00068
I19 -0.00061 0.00013 0.00128
I20 -0.00041 0.00087 0.00072
I21 0.00005 -0.00079 0.00035
I22 0.00043 -0.00014 -0.00033
I23 -0.00006 0.00010 0.00020
I24 0.00243 0.00169 -0.00122
I25 0.00104 -0.00017 -0.00077
I26 0.00003 -0.00340 0.00357
I27 -0.00091 -0.00071 0.00024
I28 -0.00005 -0.00065 -0.00161
I29 -0.00084 -0.00078 0.00136
I30 0.00042 0.00013 0.00034
I31 0.00097 0.00122 0.00081
I32 -0.00001 0.00115 -0.00166
W1 -0.00078 -0.00027 -0.00188
W2 0.00004 -0.00087 0.00211
W3 0.00192 0.00095 0.00172
Bi1 0.00314 -0.00878 0.00761
Bi2 -0.00110 0.00037 0.00023
Bi3 -0.00817 0.00070 0.00797

I14 moved by 0.00237 0.00542 0.01378
Sb1 0.00133 -0.00045 0.00258
I1 -0.00155 -0.00191 -0.00019
I2 -0.00038 0.00080 0.00025
I3 0.00118 0.00021 -0.00199
I4 -0.00133 0.00031 0.00105
I5 0.00063 -0.00022 0.00003
I6 0.00026 -0.00066 0.00066
I7 0.00001 -0.00070 0.00007
I8 -0.00033 0.00192 -0.00104
I9 -0.00026 -0.00013 -0.00153
I10 -0.00478 0.00006 0.00076
I11 -0.00024 0.00147 -0.00078
I12 -0.00012 -0.00306 0.00167
I13 -0.00015 0.00050 -0.00001
I14 0.01956 -0.00220 -0.05023
I15 -0.00145 0.00419 0.00294
I16 0.00213 -0.00062 -0.00164
I17 0.00207 -0.00060 -0.00015
I18 -0.00062 0.00124 0.00008
I19 -0.00013 -0.00118 0.00169
I20 -0.00067 0.00143 0.00145
I21 -0.00029 -0.00043 0.00083
I22 0.00011 0.00003 -0.00024
I23 -0.00010 0.00021 0.00013
I24 0.00255 0.00193 -0.00205
I25 0.00082 0.00014 -0.00020
I26 -0.00003 -0.00544 0.00476
I27 -0.00095 -0.00064 0.00015
I28 -0.00242 0.00117 0.00356
I29 -0.00093 -0.00107 0.00130
I30 0.00023 0.00010 -0.00004
I31 0.00105 0.00131 0.00097
I32 -0.00013 0.00084 -0.00167
W1 -0.00040 -0.00065 -0.00233
W2 0.00120 -0.00180 -0.00039
W3 0.00208 0.00104 0.00195
Bi1 0.00345 -0.00803 0.01044
Bi2 -0.00154 0.00145 0.00343
Bi3 -0.01984 0.00944 0.02371

I14 moved by -0.00237 -0.00542 -0.01378
Sb1 -0.00160 0.00100 -0.00362
I1 -0.00138 -0.00263 -0.00282
I2 -0.00013 0.00056 -0.00015
I3 0.00090 -0.00214 0.00209
I4 -0.00109 -0.00011 0.00108
I5 0.00096 -0.00024 0.00023
I6 0.00030 -0.00040 0.00042
I7 0.00037 -0.00011 0.00109
I8 0.00090 -0.00202 0.00258
I9 -0.00031 -0.00025 -0.00129
I10 0.00535 -0.00130 -0.00242
I11 -0.00004 0.00099 -0.00032
I12 -0.00089 0.00355 -0.00140
I13 -0.00037 0.00053 -0.00003
I14 -0.02013 0.00157 0.05053
I15 -0.00088 -0.00505 -0.00344
I16 -0.00137 0.00027 0.00156
I17 -0.00075 -0.00007 -0.00233
I18 0.00088 0.00064 0.00216
I19 0.00081 0.00161 -0.00257
I20 0.00000 -0.00024 -0.00056
I21 0.00037 -0.00111 -0.00027
I22 0.00041 -0.00031 -0.00046
I23 -0.00010 0.00016 0.00003
I24 0.00245 0.00171 -0.00107
I25 0.00120 -0.00038 -0.00094
I26 -0.00171 0.00272 -0.00447
I27 -0.00088 -0.00093 -0.00007
I28 0.00030 -0.00296 -0.00649
I29 -0.00023 0.00032 0.00093
I30 0.00050 0.00030 0.00045
I31 0.00052 0.00086 0.00096
I32 0.00011 0.00124 -0.00145
W1 -0.00091 0.00029 -0.00053
W2 0.00047 0.00154 0.00597
W3 0.00041 0.00004 0.00243
Bi1 -0.00164 0.00833 -0.01235
Bi2 -0.00224 -0.00147 -0.00162
Bi3 0.01943 -0.00652 -0.02188

I15 moved by 0.01500 0.00003 0.00002
Sb1 -0.00058 0.00092 0.00018
I1 0.00516 -0.00422 0.00572
I2 -0.00040 0.00076 0.00023
I3 0.00585 -0.00206 0.00482
I4 -0.00136 -0.00019 0.00084
I5 0.00537 0.00123 0.00050
I6 0.00033 -0.00044 0.00061
I7 0.00001 -0.00028 0.00054
I8 0.00032 -0.00006 0.00079
I9 -0.00068 0.00007 -0.00135
I10 0.00074 -0.00092 -0.00152
I11 -0.00041 0.00260 -0.00134
I12 0.00002 -0.00008 0.00009
I13 -0.00109 0.00012 -0.00039
I14 -0.00218 -0.00029 0.00037
I15 -0.03329 -0.02024 -0.01036
I16 0.00712 0.00505 0.00300
I17 0.00245 -0.00155 -0.00153
I18 0.00044 0.00108 0.00103
I19 -0.00024 0.00088 -0.00128
I20 -0.00028 0.00064 0.00041
I21 -0.00044 -0.00059 -0.00109
I22 0.00029 -0.00001 -0.00049
I23 0.00002 -0.00029 0.00016
I24 0.00034 0.00358 -0.01077
I25 0.00141 -0.00010 -0.00101
I26 -0.00071 -0.00158 0.00032
I27 -0.00073 -0.00049 0.00015
I28 -0.00090 -0.00085 -0.00139
I29 -0.00140 -0.00058 0.00019
I30 0.00037 0.00007 0.00024
I31 0.00081 0.00109 0.00121
I32 -0.00020 0.00139 -0.00192
W1 -0.00102 -0.00021 -0.00199
W2 0.00085 0.00009 0.00400
W3 0.00447 0.00310 0.00274
Bi1 0.00131 0.00011 -0.00106
Bi2 -0.00494 -0.00032 0.00410
Bi3 0.01315 0.01259 0.00523

I15 moved by -0.01500 -0.00003 -0.00002
Sb1 0.00035 -0.00035 -0.00121
I1 -0.00794 -0.00022 -0.00885
I2 -0.00010 0.00060 -0.00013
I3 -0.00387 0.00013 -0.00485
I4 -0.00106 0.00040 0.00129
I5 -0.00361 -0.00163 -0.00021
I6 0.00023 -0.00062 0.00047
I7 0.00037 -0.00053 0.00062
I8 0.00025 -0.00004 0.00075
I9 0.00010 -0.00044 -0.00148
I10 -0.00014 -0.00032 -0.00016
I11 0.00012 -0.00016 0.00024
I12 -0.00105 0.00052 0.00022
I13 0.00057 0.00091 0.00035
I14 0.00087 -0.00020 0.00039
I15 0.03131 0.01983 0.01017
I16 -0.00647 -0.00547 -0.00312
I17 -0.00114 0.00088 -0.00097
I18 -0.00020 0.00079 0.00121
I19 0.00094 -0.00041 0.00036
I20 -0.00040 0.00056 0.00050
I21 0.00054 -0.00092 0.00168
I22 0.00022 -0.00028 -0.00019
I23 -0.00022 0.00066 -0.00001
I24 0.00459 0.00003 0.00772
I25 0.00060 -0.00013 -0.00011
I26 -0.00102 -0.00124 0.00006
I27 -0.00111 -0.00108 -0.00007
I28 -0.00127 -0.00088 -0.00138
I29 0.00025 -0.00018 0.00206
I30 0.00036 0.00033 0.00017
I31 0.00077 0.00108 0.00071
I32 0.00019 0.00068 -0.00119
W1 -0.00027 -0.00016 -0.00087
W2 0.00082 -0.00040 0.00149
W3 -0.00199 -0.00203 0.00164
Bi1 0.00041 0.00049 -0.00095
Bi2 0.00118 0.00030 -0.00232
Bi3 -0.01316 -0.01053 -0.00404

I15 moved by 0.00742 0.01303 0.00001
Sb1 -0.00118 0.00133 0.00087
I1 0.00133 0.00229 0.00612
I2 -0.00022 0.00064 0.00005
I3 0.00403 -0.00349 0.00255
I4 -0.00163 -0.00042 0.00052
I5 0.00553 0.00050 -0.00017
I6 0.00033 -0.00039 0.00067
I7 0.00018 -0.00058 0.00048
I8 0.00040 0.00013 0.00071
I9 -0.00088 0.00005 -0.00122
I10 0.00136 -0.00120 -0.00211
I11 -0.00005 0.00457 -0.00115
I12 -0.00051 0.00089 -0.00019
I13 -0.00148 -0.00009 -0.00046
I14 -0.00199 0.00324 0.00340
I15 -0.03396 -0.04079 -0.00818
I16 0.01007 0.00760 0.00466
I17 0.00130 0.00008 -0.00193
I18 0.00078 0.00090 0.00109
I19 -0.00032 0.00111 -0.00139
I20 -0.00012 0.00078 0.00058
I21 -0.00027 0.00015 -0.00195
I22 0.00030 0.00006 -0.00069
I23 0.00010 -0.00052 0.00027
I24 0.00269 0.00266 -0.01589
I25 0.00157 -0.00003 -0.00099
I26 -0.00075 -0.00159 0.00032
I27 -0.00073 -0.00059 0.00003
I28 -0.00064 -0.00062 -0.00112
I29 -0.00155 -0.00081 0.00020
I30 0.00045 0.00017 0.00022
I31 0.00096 0.00109 0.00129
I32 -0.00020 0.00166 -0.00205
W1 -0.00142 0.00012 -0.00203
W2 -0.00002 -0.00079 0.00369
W3 0.00604 0.00404 0.00308
Bi1 0.00149 -0.00112 -0.00044
Bi2 -0.00626 0.00028 0.00473
Bi3 0.01528 0.01868 0.00641

I15 moved by -0.00742 -0.01303 -0.00001
Sb1 0.00094 -0.00077 -0.00188
I1 -0.00401 -0.00653 -0.00957
I2 -0.00028 0.00072 0.00005
I3 -0.00195 0.00161 -0.00247
I4 -0.00079 0.00062 0.00160
I5 -0.00380 -0.00095 0.00043
I6 0.00023 -0.00067 0.00040
I7 0.00020 -0.00024 0.00069
I8 0.00017 -0.00022 0.00083
I9 0.00030 -0.00043 -0.00160
I10 -0.00077 -0.00003 0.00043
I11 -0.00023 -0.00200 0.00008
I12 -0.00049 -0.00046 0.00050
I13 0.00096 0.00111 0.00042
I14 0.00069 -0.00382 -0.00272
I15 0.03267 0.04084 0.00872
I16 -0.00951 -0.00810 -0.00484
I17 -0.00002 -0.00071 -0.00057
I18 -0.00054 0.00096 0.00115
I19 0.00102 -0.00066 0.00048
I20 -0.00056 0.00042 0.00033
I21 0.00037 -0.00167 0.00259
I22 0.00021 -0.00034 0.00001
I23 -0.00031 0.00090 -0.00011
I24 0.00224 0.00092 0.01279
I25 0.00044 -0.00020 -0.00012
I26 -0.00098 -0.00123 0.00006
I27 -0.00111 -0.00098 0.00005
I28 -0.00154 -0.00110 -0.00167
I29 0.00041 0.00005 0.00205
I30 0.00027 0.00025 0.00019
I31 0.00061 0.00107 0.00063
I32 0.00018 0.00041 -0.00107
W1 0.00013 -0.00050 -0.00083
W2 0.00171 0.00047 0.00183
W3 -0.00354 -0.00297 0.00129
Bi1 0.00023 0.00172 -0.00158
Bi2 0.00255 -0.00029 -0.00297
Bi3 -0.01609 -0.01722 -0.00560

I15 moved by 0.00237 0.00542 0.01378
Sb1 -0.00062 0.00109 0.00066
I1 -0.00119 -0.00267 0.02094
I2 -0.00048 0.00074 -0.00008
I3 0.00454 -0.00149 0.00329
I4 -0.00099 0.00013 0.00094
I5 0.00378 0.00002 -0.00035
I6 0.00039 -0.00064 0.00058
I7 0.00031 -0.00059 0.00044
I8 0.00030 0.00006 0.00074
I9 0.00005 -0.00018 -0.00160
I10 0.00121 -0.00117 -0.00187
I11 -0.00022 0.00340 -0.00064
I12 -0.00055 0.00071 -0.00016
I13 0.00018 0.00049 -0.00007
I14 -0.00052 0.00354 0.00373
I15 -0.02255 -0.01991 -0.05163
I16 0.00519 0.00358 0.00227
I17 0.00142 -0.00041 -0.00186
I18 0.00032 0.00092 0.00104
I19 -0.00039 0.00054 -0.00130
I20 -0.00056 0.00070 0.00049
I21 0.00089 -0.00095 0.00313
I22 0.00032 -0.00025 -0.00014
I23 -0.00021 0.00004 0.00060
I24 -0.00142 -0.00329 0.00574
I25 0.00038 0.00003 -0.00023
I26 -0.00077 -0.00095 0.00015
I27 -0.00087 -0.00064 0.00026
I28 -0.00111 -0.00104 -0.00066
I29 0.00021 -0.00011 0.00167
I30 0.00027 -0.00017 0.00032
I31 0.00092 0.00108 0.00104
I32 0.00028 0.00046 -0.00074
W1 -0.00051 0.00009 -0.00261
W2 0.00032 -0.00007 -0.00102
W3 -0.00060 -0.00073 0.00132
Bi1 0.00109 -0.00023 -0.00021
Bi2 -0.00424 0.00011 0.00336
Bi3 0.01542 0.01777 0.01248

I15 moved by -0.00237 -0.00542 -0.01378
Sb1 0.00034 -0.00051 -0.00164
I1 -0.00151 -0.00148 -0.02482
I2 -0.00004 0.00063 0.00018
I3 -0.00253 -0.00045 -0.00325
I4 -0.00143 0.00007 0.00119
I5 -0.00214 -0.00050 0.00058
I6 0.00018 -0.00042 0.00050
I7 0.00007 -0.00022 0.00073
I8 0.00027 -0.00015 0.00080
I9 -0.00064 -0.00019 -0.00122
I10 -0.00062 -0.00006 0.00019
I11 -0.00008 -0.00090 -0.00047
I12 -0.00045 -0.00027 0.00045
I13 -0.00070 0.00054 0.00003
I14 -0.00083 -0.00418 -0.00310
I15 0.02077 0.01926 0.05237
I16 -0.00443 -0.00392 -0.00235
I17 -0.00013 -0.00022 -0.00065
I18 -0.00008 0.00096 0.00120
I19 0.00110 -0.00007 0.00037
I20 -0.00012 0.00051 0.00042
I21 -0.00079 -0.00058 -0.00247
I22 0.00019 -0.00004 -0.00055
I23 0.00001 0.00032 -0.00044
I24 0.00650 0.00705 -0.00900
I25 0.00163 -0.00026 -0.00089
I26 -0.00095 -0.00188 0.00023
I27 -0.00097 -0.00092 -0.00018
I28 -0.00106 -0.00070 -0.00210
I29 -0.00137 -0.00066 0.00057
I30 0.00046 0.00056 0.00010
I31 0.00066 0.00109 0.00089
I32 -0.00029 0.00160 -0.00236
W1 -0.00078 -0.00046 -0.00028
W2 0.00131 -0.00022 0.00646
W3 0.00311 0.00183 0.00309
Bi1 0.00064 0.00080 -0.00179
Bi2 0.00044 -0.00012 -0.00153
Bi3 -0.01577 -0.01583 -0.01128

I16 moved by 0.01500 0.00003 0.00002
Sb1 0.00082 0.00096 -0.00036
I1 -0.00178 -0.00323 0.00165
I2 -0.00018 0.00061 0.00003
I3 0.00035 0.00080 -0.00012
I4 -0.00120 0.00015 0.00093
I5 0.00119 -0.00036 -0.00014
I6 0.00030 -0.00029 0.00063
I7 0.00110 -0.00220 0.00046
I8 0.00130 0.00016 0.00156
I9 -0.00019 -0.00038 -0.00149
I10 -0.00179 -0.00211 -0.00119
I11 -0.00149 0.00473 -0.00370
I12 -0.00029 0.00015 0.00030
I13 -0.00074 0.00037 -0.00003
I14 0.00571 0.00071 0.00083
I15 0.00566 0.00694 0.00084
I16 -0.04780 -0.00438 0.01631
I17 0.01305 -0.00033 -0.00604
I18 0.00273 0.00148 0.00121
I19 0.00377 -0.00107 0.00112
I20 0.00043 0.00049 0.00012
I21 -0.00002 -0.00090 -0.00017
I22 0.00013 -0.00002 -0.00056
I23 0.00127 0.00000 0.00207
I24 0.00256 0.00206 -0.00312
I25 0.00224 -0.00083 -0.00356
I26 -0.00095 -0.00130 0.00027
I27 -0.00105 -0.00104 -0.00015
I28 -0.00104 -0.00100 -0.00155
I29 -0.00061 -0.00046 0.00080
I30 0.00051 0.00030 0.00015
I31 0.00106 0.00099 0.00137
I32 0.00009 0.00094 -0.00140
W1 -0.00080 0.00040 -0.00187
W2 -0.00056 0.00091 0.00454
W3 0.00197 0.00094 0.00322
Bi1 -0.00422 -0.00185 -0.00375
Bi2 0.01726 -0.00356 -0.01174
Bi3 0.00119 0.00119 0.00255

I16 moved by -0.01500 -0.00003 -0.00002
Sb1 -0.00108 -0.00040 -0.00067
I1 -0.00115 -0.00133 -0.00464
I2 -0.00033 0.00075 0.00007
I3 0.00171 -0.00275 0.00021
I4 -0.00122 0.00005 0.00120
I5 0.00039 -0.00011 0.00040
I6 0.00026 -0.00077 0.00045
I7 -0.00075 0.00143 0.00072
I8 -0.00072 -0.00028 -0.00003
I9 -0.00039 0.00001 -0.00133
I10 0.00242 0.00088 -0.00050
I11 0.00123 -0.00231 0.00262
I12 -0.00072 0.00027 0.00001
I13 0.00021 0.00066 -0.00001
I14 -0.00683 -0.00115 -0.00007
I15 -0.00793 -0.00791 -0.00146
I16 0.04945 0.00348 -0.01779
I17 -0.01190 -0.00029 0.00359
I18 -0.00259 0.00037 0.00107
I19 -0.00307 0.00155 -0.00200
I20 -0.00112 0.00071 0.00079
I21 0.00009 -0.00063 0.00074
I22 0.00039 -0.00027 -0.00013
I23 -0.00150 0.00036 -0.00197
I24 0.00244 0.00158 0.00000
I25 -0.00024 0.00060 0.00241
I26 -0.00077 -0.00152 0.00011
I27 -0.00078 -0.00053 0.00024
I28 -0.00113 -0.00073 -0.00122
I29 -0.00055 -0.00030 0.00144
I30 0.00022 0.00010 0.00026
I31 0.00052 0.00118 0.00055
I32 -0.00011 0.00113 -0.00172
W1 -0.00052 -0.00077 -0.00102
W2 0.00225 -0.00122 0.00097
W3 0.00054 0.00014 0.00117
Bi1 0.00599 0.00248 0.00174
Bi2 -0.02223 0.00369 0.01460
Bi3 -0.00050 0.00184 -0.00081

I16 moved by 0.00742 0.01303 0.00001
Sb1 0.00069 0.00021 -0.00034
I1 -0.00192 -0.00358 0.00244
I2 -0.00032 0.00065 0.00003
I3 0.00131 0.00433 0.00018
I4 -0.00126 0.00012 0.00094
I5 0.00127 -0.00037 -0.00005
I6 0.00035 -0.00041 0.00068
I7 -0.00041 -0.00082 0.00087
I8 0.00041 0.00065 0.00103
I9 -0.00016 -0.00050 -0.00154
I10 -0.00186 -0.00113 -0.00021
I11 0.00077 0.00357 -0.00484
I12 -0.00034 0.00037 0.00023
I13 -0.00075 0.00038 -0.00009
I14 0.00330 -0.00006 0.00015
I15 0.00684 0.00849 0.00097
I16 -0.02741 -0.02605 -0.00760
I17 0.00728 -0.00024 -0.00370
I18 0.00280 0.00085 0.00005
I19 0.00225 -0.00145 -0.00018
I20 -0.00009 0.00059 0.00041
I21 0.00018 -0.00062 0.00014
I22 0.00029 -0.00011 -0.00048
I23 0.00079 -0.00066 0.00204
I24 0.00257 0.00202 -0.00357
I25 0.00121 -0.00052 -0.00133
I26 -0.00090 -0.00130 0.00030
I27 -0.00116 -0.00083 -0.00021
I28 -0.00110 -0.00098 -0.00145
I29 -0.00061 -0.00061 0.00067
I30 0.00044 0.00006 0.00034
I31 0.00116 0.00093 0.00146
I32 0.00005 0.00105 -0.00138
W1 -0.00087 0.00134 -0.00249
W2 0.00046 0.00030 0.00279
W3 0.00198 0.00128 0.00331
Bi1 -0.00243 -0.00082 -0.00178
Bi2 -0.00010 0.00292 0.00207
Bi3 0.00530 0.01095 0.01013

I16 moved by -0.00742 -0.01303 -0.00001
Sb1 -0.00093 0.00036 -0.00068
I1 -0.00102 -0.00099 -0.00539
I2 -0.00019 0.00071 0.00007
I3 0.00080 -0.00609 -0.00006
I4 -0.00116 0.00008 0.00118
I5 0.00031 -0.00010 0.00030
I6 0.00021 -0.00064 0.00040
I7 0.00080 -0.00001 0.00029
I8 0.00016 -0.00073 0.00051
I9 -0.00042 0.00013 -0.00128
I10 0.00246 -0.00010 -0.00146
I11 -0.00108 -0.00110 0.00379
I12 -0.00066 0.00006 0.00007
I13 0.00022 0.00065 0.00004
I14 -0.00455 -0.00044 0.00061
I15 -0.00900 -0.00934 -0.00157
I16 0.02741 0.02466 0.00664
I17 -0.00591 -0.00039 0.00115
I18 -0.00266 0.00103 0.00223
I19 -0.00156 0.00191 -0.00075
I20 -0.00059 0.00061 0.00051
I21 -0.00011 -0.00090 0.00043
I22 0.00022 -0.00018 -0.00021
I23 -0.00100 0.00104 -0.00190
I24 0.00243 0.00162 0.00042
I25 0.00079 0.00029 0.00022
I26 -0.00083 -0.00153 0.00008
I27 -0.00067 -0.00073 0.00029
I28 -0.00107 -0.00075 -0.00133
I29 -0.00055 -0.00016 0.00157
I30 0.00029 0.00034 0.00007
I31 0.00041 0.00124 0.00046
I32 -0.00007 0.00103 -0.00174
W1 -0.00044 -0.00173 -0.00038
W2 0.00121 -0.00060 0.00273
W3 0.00054 -0.00018 0.00109
Bi1 0.00416 0.00139 -0.00027
Bi2 -0.00380 -0.00293 -0.00020
Bi3 -0.00419 -0.00751 -0.00794

I16 moved by 0.00237 0.00542 0.01378
Sb1 0.00017 -0.00003 0.00082
I1 -0.00185 -0.00331 0.00175
I2 -0.00047 0.00077 -0.00005
I3 0.00082 0.00063 -0.00074
I4 -0.00113 0.00009 0.00092
I5 0.00133 -0.00032 -0.00015
I6 0.00083 -0.00064 0.00139
I7 0.00004 -0.00069 0.00006
I8 -0.00004 0.00012 0.00005
I9 -0.00029 -0.00026 -0.00143
I10 -0.00091 0.00065 0.00051
I11 -0.00097 -0.00006 0.00120
I12 -0.00063 0.00026 0.00005
I13 -0.00027 0.00038 -0.00021
I14 -0.00118 -0.00088 -0.00077
I15 0.00466 0.00632 0.00065
I16 0.00693 -0.02746 -0.04730
I17 -0.00305 -0.00021 0.00029
I18 0.00173 -0.00009 -0.00109
I19 0.00221 -0.00075 0.00080
I20 -0.00076 0.00072 0.00087
I21 0.00045 -0.00039 0.00056
I22 0.00022 -0.00012 -0.00048
I23 0.00134 -0.00088 0.00309
I24 0.00271 0.00198 -0.00316
I25 -0.00069 0.00050 0.00365
I26 -0.00071 -0.00136 0.00017
I27 -0.00069 -0.00062 0.00026
I28 -0.00105 -0.00087 -0.00121
I29 -0.00057 -0.00074 0.00076
I30 0.00034 -0.00013 0.00038
I31 0.00143 0.00069 0.00204
I32 0.00002 0.00101 -0.00143
W1 -0.00222 0.00187 -0.00525
W2 0.00097 -0.00034 0.00064
W3 0.00138 0.00114 0.00217
Bi1 0.00080 0.00162 0.00176
Bi2 -0.02026 0.00591 0.02095
Bi3 0.00936 0.01549 0.01747

I16 moved by -0.00237 -0.00542 -0.01378
Sb1 -0.00043 0.00061 -0.00183
I1 -0.00108 -0.00124 -0.00474
I2 -0.00003 0.00059 0.00015
I3 0.00126 -0.00257 0.00084
I4 -0.00130 0.00011 0.00121
I5 0.00026 -0.00015 0.00040
I6 -0.00028 -0.00042 -0.00033
I7 0.00035 -0.00015 0.00111
I8 0.00061 -0.00021 0.00150
I9 -0.00029 -0.00011 -0.00139
I10 0.00148 -0.00183 -0.00212
I11 0.00066 0.00252 -0.00231
I12 -0.00038 0.00017 0.00024
I13 -0.00026 0.00065 0.00017
I14 -0.00019 0.00035 0.00152
I15 -0.00689 -0.00723 -0.00125
I16 -0.00641 0.02619 0.04649
I17 0.00441 -0.00042 -0.00282
I18 -0.00151 0.00195 0.00334
I19 -0.00147 0.00122 -0.00168
I20 0.00009 0.00048 0.00004
I21 -0.00038 -0.00115 0.00001
I22 0.00029 -0.00017 -0.00020
I23 -0.00159 0.00128 -0.00304
I24 0.00228 0.00166 0.00001
I25 0.00276 -0.00073 -0.00493
I26 -0.00101 -0.00146 0.00020
I27 -0.00114 -0.00095 -0.00018
I28 -0.00112 -0.00085 -0.00157
I29 -0.00060 -0.00002 0.00148
I30 0.00039 0.00054 0.00003
I31 0.00013 0.00149 -0.00015
I32 -0.00004 0.00106 -0.00169
W1 0.00096 -0.00230 0.00247
W2 0.00071 0.00003 0.00492
W3 0.00114 -0.00005 0.00223
Bi1 0.00093 -0.00106 -0.00379
Bi2 0.01582 -0.00593 -0.01889
Bi3 -0.00817 -0.01190 -0.01545

I17 moved by 0.01500 0.00003 0.00002
Sb1 -0.00036 -0.00436 0.00164
I1 -0.00140 -0.00229 -0.00142
I2 -0.00011 0.00066 -0.00007
I3 0.00120 -0.00079 0.00022
I4 -0.00107 0.00000 0.00096
I5 0.00141 0.00016 -0.00027
I6 0.00041 0.00073 -0.00134
I7 0.00100 0.00248 -0.00041
I8 0.00479 0.00855 0.00473
I9 -0.00025 -0.00011 -0.00136
I10 0.00054 0.00064 -0.00117
I11 0.00180 -0.00123 0.00117
I12 -0.00097 0.00222 -0.00117
I13 0.00013 0.00049 -0.00027
I14 0.00213 -0.00114 0.00176
I15 0.00064 -0.00074 0.00033
I16 0.01295 0.00031 -0.00649
I17 -0.04440 -0.01018 0.00315
I18 -0.00224 -0.00075 -0.00036
I19 0.00551 0.00096 -0.00018
I20 -0.00017 0.00263 0.00390
I21 0.00010 -0.00144 -0.00068
I22 0.00044 -0.00016 -0.00047
I23 0.00007 0.00060 -0.00035
I24 0.00246 0.00190 -0.00152
I25 0.00173 -0.00054 -0.00136
I26 -0.00089 -0.00158 0.00030
I27 -0.00109 -0.00095 -0.00013
I28 -0.00091 -0.00075 -0.00103
I29 -0.00067 -0.00044 0.00117
I30 0.00045 0.00016 0.00024
I31 0.00061 0.00100 0.00083
I32 0.00007 0.00044 -0.00099
W1 -0.00049 -0.00088 0.00024
W2 0.00086 0.00115 0.00249
W3 0.00070 0.00059 0.00186
Bi1 0.00948 0.00609 0.00325
Bi2 0.00975 -0.00228 -0.00531
Bi3 -0.00422 -0.00114 -0.00189

I17 moved by -0.01500 -0.00003 -0.00002
Sb1 0.00010 0.00489 -0.00265
I1 -0.00154 -0.00226 -0.00158
I2 -0.00040 0.00071 0.00016
I3 0.00088 -0.00113 -0.00012
I4 -0.00135 0.00020 0.00116
I5 0.00018 -0.00062 0.00053
I6 0.00016 -0.00177 0.00241
I7 -0.00061 -0.00327 0.00157
I8 -0.00422 -0.00861 -0.00319
I9 -0.00033 -0.00026 -0.00146
I10 0.00011 -0.00186 -0.00053
I11 -0.00205 0.00365 -0.00226
I12 -0.00003 -0.00178 0.00148
I13 -0.00065 0.00054 0.00023
I14 -0.00347 0.00062 -0.00103
I15 -0.00295 -0.00021 -0.00096
I16 -0.01200 -0.00065 0.00629
I17 0.04509 0.01037 -0.00448
I18 0.00246 0.00262 0.00260
I19 -0.00498 -0.00058 -0.00077
I20 -0.00054 -0.00142 -0.00297
I21 -0.00005 -0.00007 0.00129
I22 0.00008 -0.00012 -0.00021
I23 -0.00027 -0.00023 0.00051
I24 0.00254 0.00175 -0.00160
I25 0.00029 0.00031 0.00023
I26 -0.00084 -0.00125 0.00008
I27 -0.00074 -0.00062 0.00022
I28 -0.00126 -0.00098 -0.00176
I29 -0.00048 -0.00033 0.00107
I30 0.00028 0.00024 0.00017
I31 0.00097 0.00117 0.00110
I32 -0.00009 0.00163 -0.00211
W1 -0.00081 0.00049 -0.00308
W2 0.00081 -0.00143 0.00305
W3 0.00181 0.00049 0.00253
Bi1 -0.00808 -0.00602 -0.00567
Bi2 -0.01261 0.00201 0.00646
Bi3 0.00460 0.00378 0.00331

I17 moved by 0.00742 0.01303 0.00001
Sb1 -0.00075 -0.00552 0.00196
I1 -0.00148 -0.00238 -0.00130
I2 -0.00018 0.00067 -0.00001
I3 0.00110 -0.00074 0.00005
I4 -0.00109 0.00003 0.00100
I5 0.00150 0.00074 -0.00036
I6 0.00125 0.00082 -0.00253
I7 0.00220 0.00323 -0.00118
I8 0.00545 0.01011 0.00514
I9 -0.00034 -0.00002 -0.00130
I10 0.00074 0.00038 -0.00199
I11 -0.00042 0.00058 0.00057
I12 -0.00010 0.00404 -0.00061
I13 -0.00004 0.00073 -0.00009
I14 0.00086 -0.00188 0.00126
I15 -0.00132 0.00036 -0.00029
I16 0.00649 0.00015 -0.00311
I17 -0.02975 -0.03928 -0.02151
I18 -0.00220 0.00071 0.00191
I19 0.00369 0.00000 -0.00117
I20 -0.00107 0.00383 0.00629
I21 -0.00002 -0.00103 -0.00006
I22 0.00040 -0.00016 -0.00041
I23 0.00000 0.00030 -0.00015
I24 0.00257 0.00196 -0.00158
I25 0.00156 -0.00005 -0.00036
I26 -0.00081 -0.00156 0.00027
I27 -0.00101 -0.00099 0.00006
I28 -0.00103 -0.00010 0.00006
I29 -0.00065 -0.00042 0.00120
I30 0.00047 0.00016 0.00018
I31 0.00050 0.00074 0.00092
I32 0.00012 0.00026 -0.00103
W1 -0.00047 0.00016 -0.00087
W2 0.00258 -0.00075 -0.00082
W3 0.00069 0.00038 0.00163
Bi1 0.01557 0.02139 0.01402
Bi2 -0.00324 0.00287 0.00417
Bi3 -0.00176 0.00026 0.00003

I17 moved by -0.00742 -0.01303 -0.00001
Sb1 0.00050 0.00613 -0.00300
I1 -0.00145 -0.00216 -0.00171
I2 -0.00033 0.00069 0.00010
I3 0.00098 -0.00119 0.00006
I4 -0.00133 0.00017 0.00113
I5 0.00010 -0.00115 0.00062
I6 -0.00070 -0.00188 0.00367
I7 -0.00180 -0.00405 0.00229
I8 -0.00495 -0.01033 -0.00369
I9 -0.00024 -0.00035 -0.00152
I10 -0.00007 -0.00161 0.00028
I11 0.00011 0.00189 -0.00167
I12 -0.00094 -0.00372 0.00089
I13 -0.00048 0.00030 0.00005
I14 -0.00221 0.00138 -0.00051
I15 -0.00098 -0.00137 -0.00033
I16 -0.00583 -0.00050 0.00308
I17 0.03219 0.03996 0.02016
I18 0.00246 0.00116 0.00032
I19 -0.00307 0.00045 0.00025
I20 0.00036 -0.00259 -0.00525
I21 0.00008 -0.00050 0.00062
I22 0.00012 -0.00013 -0.00028
I23 -0.00021 0.00007 0.00030
I24 0.00243 0.00169 -0.00154
I25 0.00046 -0.00017 -0.00074
I26 -0.00092 -0.00126 0.00011
I27 -0.00082 -0.00058 0.00002
I28 -0.00114 -0.00161 -0.00281
I29 -0.00051 -0.00035 0.00104
I30 0.00026 0.00024 0.00022
I31 0.00108 0.00143 0.00101
I32 -0.00014 0.00182 -0.00209
W1 -0.00082 -0.00056 -0.00200
W2 -0.00085 0.00041 0.00629
W3 0.00183 0.00071 0.00277
Bi1 -0.01486 -0.02201 -0.01719
Bi2 -0.00049 -0.00289 -0.00239
Bi3 0.00220 0.00246 0.00143

I17 moved by 0.00237 0.00542 0.01378
Sb1 -0.00044 -0.00356 0.00304
I1 -0.00167 -0.00235 -0.00118
I2 -0.00014 0.00057 -0.00003
I3 0.00098 -0.00088 -0.00017
I4 -0.00118 0.00009 0.00105
I5 0.00167 0.00043 -0.00046
I6 -0.00062 -0.00316 0.00384
I7 -0.00026 -0.00001 0.00150
I8 0.00432 0.00802 0.00401
I9 -0.00048 0.00004 -0.00125
I10 0.00090 -0.00024 -0.00245
I11 0.00024 0.00176 -0.00162
I12 -0.00132 0.00233 -0.00154
I13 -0.00033 0.00077 -0.00015
I14 0.00055 -0.00102 0.00168
I15 -0.00156 -0.00072 -0.00067
I16 -0.00216 -0.00011 0.00134
I17 -0.00614 -0.03963 -0.05238
I18 -0.00166 0.00262 0.00390
I19 0.00090 -0.00077 -0.00200
I20 -0.00057 0.00537 0.00775
I21 0.00000 -0.00055 0.00077
I22 -0.00018 -0.00027 0.00009
I23 -0.00034 -0.00020 0.00058
I24 0.00263 0.00198 -0.00171
I25 0.00126 0.00040 0.00047
I26 -0.00075 -0.00149 0.00016
I27 -0.00073 -0.00082 -0.00005
I28 -0.00108 0.00017 0.00045
I29 -0.00065 -0.00039 0.00120
I30 0.00049 0.00003 0.00014
I31 0.00068 0.00095 0.00092
I32 0.00006 0.00042 -0.00128
W1 -0.00032 0.00128 -0.00320
W2 0.00272 -0.00217 -0.00235
W3 0.00105 0.00009 0.00158
Bi1 0.01721 0.02399 0.02171
Bi2 -0.01404 0.00459 0.01387
Bi3 0.00094 0.00241 0.00244

I17 moved by -0.00237 -0.00542 -0.01378
Sb1 0.00018 0.00419 -0.00408
I1 -0.00126 -0.00219 -0.00184
I2 -0.00037 0.00079 0.00013
I3 0.00110 -0.00105 0.00028
I4 -0.00124 0.00011 0.00108
I5 -0.00008 -0.00089 0.00072
I6 0.00115 0.00206 -0.00271
I7 0.00064 -0.00082 -0.00033
I8 -0.00382 -0.00825 -0.00256
I9 -0.00010 -0.00042 -0.00157
I10 -0.00026 -0.00100 0.00076
I11 -0.00055 0.00072 0.00050
I12 0.00033 -0.00191 0.00186
I13 -0.00019 0.00026 0.00012
I14 -0.00195 0.00051 -0.00096
I15 -0.00074 -0.00031 0.00005
I16 0.00277 -0.00025 -0.00136
I17 0.00814 0.04045 0.05077
I18 0.00197 -0.00083 -0.00178
I19 -0.00018 0.00127 0.00109
I20 -0.00011 -0.00400 -0.00659
I21 0.00006 -0.00097 -0.00018
I22 0.00069 -0.00001 -0.00077
I23 0.00013 0.00056 -0.00042
I24 0.00238 0.00167 -0.00141
I25 0.00076 -0.00061 -0.00156
I26 -0.00097 -0.00133 0.00021
I27 -0.00110 -0.00075 0.00013
I28 -0.00108 -0.00186 -0.00318
I29 -0.00051 -0.00038 0.00104
I30 0.00024 0.00037 0.00026
I31 0.00089 0.00122 0.00101
I32 -0.00008 0.00166 -0.00184
W1 -0.00095 -0.00166 0.00030
W2 -0.00099 0.00178 0.00776
W3 0.00146 0.00099 0.00282
Bi1 -0.01660 -0.02476 -0.02457
Bi2 0.01075 -0.00469 -0.01221
Bi3 -0.00049 0.00033 -0.00097

I18 moved by 0.01500 0.00003 0.00002
Sb1 -0.00020 -0.00327 0.00037
I1 -0.00054 -0.00343 -0.00147
I2 0.00016 0.00086 -0.00049
I3 0.00177 -0.00159 0.00053
I4 -0.00090 -0.00043 0.00042
I5 0.00086 -0.00009 0.00008
I6 0.00051 -0.00017 0.00001
I7 0.00037 0.00081 0.00039
I8 0.00112 0.00155 0.00062
I9 -0.00117 0.00058 -0.00014
I10 0.00740 0.00668 0.00262
I11 0.00227 -0.00106 0.00379
I12 -0.00073 0.00336 -0.00151
I13 0.00030 0.00060 0.00000
I14 0.00121 -0.00112 -0.00042
I15 -0.00082 0.00008 -0.00038
I16 0.00307 0.00149 0.00065
I17 -0.00169 -0.00166 -0.00230
I18 -0.04192 -0.01064 0.00384
I19 0.01261 -0.00620 -0.00714
I20 -0.00025 0.00055 0.00029
I21 -0.00001 -0.00076 0.00031
I22 0.00034 0.00001 -0.00024
I23 0.00109 0.00198 -0.00425
I24 0.00220 0.00193 -0.00137
I25 0.00107 -0.00021 -0.00072
I26 -0.00066 -0.00148 0.00006
I27 -0.00104 -0.00083 -0.00005
I28 -0.00051 -0.00085 -0.00087
I29 -0.00078 -0.00089 0.00147
I30 0.00036 -0.00012 0.00041
I31 0.00064 0.00099 0.00088
I32 0.00000 0.00106 -0.00150
W1 -0.00082 -0.00160 0.00056
W2 0.00046 0.00032 0.00272
W3 0.00069 0.00151 0.00191
Bi1 0.01087 -0.00061 -0.00554
Bi2 0.00757 0.00796 0.00689
Bi3 -0.00491 0.00470 -0.00045

I18 moved by -0.01500 -0.00003 -0.00002
Sb1 -0.00006 0.00385 -0.00139
I1 -0.00238 -0.00115 -0.00153
I2 -0.00067 0.00050 0.00059
I3 0.00030 -0.00032 -0.00043
I4 -0.00153 0.00064 0.00170
I5 0.00072 -0.00038 0.00018
I6 0.00005 -0.00088 0.00107
I7 0.00001 -0.00164 0.00077
I8 -0.00061 -0.00166 0.00093
I9 0.00060 -0.00093 -0.00265
I10 -0.00681 -0.00792 -0.00430
I11 -0.00254 0.00353 -0.00485
I12 -0.00026 -0.00296 0.00182
I13 -0.00083 0.00043 -0.00004
I14 -0.00260 0.00064 0.00119
I15 -0.00147 -0.00107 -0.00025
I16 -0.00224 -0.00176 -0.00067
I17 0.00300 0.00102 -0.00022
I18 0.04277 0.01178 -0.00299
I19 -0.01210 0.00676 0.00633
I20 -0.00043 0.00066 0.00062
I21 0.00008 -0.00077 0.00027
I22 0.00017 -0.00029 -0.00045
I23 -0.00129 -0.00160 0.00437
I24 0.00280 0.00172 -0.00176
I25 0.00095 -0.00002 -0.00040
I26 -0.00106 -0.00134 0.00032
I27 -0.00080 -0.00075 0.00013
I28 -0.00167 -0.00087 -0.00193
I29 -0.00038 0.00012 0.00076
I30 0.00036 0.00052 -0.00001
I31 0.00094 0.00118 0.00105
I32 -0.00002 0.00101 -0.00162
W1 -0.00048 0.00125 -0.00343
W2 0.00122 -0.00063 0.00280
W3 0.00184 -0.00044 0.00247
Bi1 -0.01003 0.00132 0.00423
Bi2 -0.01095 -0.00748 -0.00456
Bi3 0.00536 -0.00207 0.00190

I18 moved by 0.00742 0.01303 0.00001
Sb1 -0.00006 -0.00397 0.00045
I1 -0.00175 -0.00197 -0.00118
I2 -0.00008 0.00074 -0.00013
I3 0.00141 -0.00082 0.00012
I4 -0.00112 -0.00002 0.00092
I5 0.00077 -0.00008 0.00013
I6 0.00043 -0.00042 0.00036
I7 0.00087 0.00168 0.00111
I8 0.00129 0.00150 -0.00013
I9 -0.00081 0.00164 0.00185
I10 0.00749 0.00774 0.00305
I11 0.00061 -0.00247 0.00140
I12 0.00085 0.00300 -0.00223
I13 0.00005 0.00070 0.00014
I14 -0.00013 -0.00049 0.00025
I15 -0.00087 -0.00032 -0.00035
I16 0.00219 0.00028 -0.00061
I17 -0.00198 -0.00037 -0.00013
I18 -0.03097 -0.03193 -0.02022
I19 0.00726 -0.00327 -0.00417
I20 -0.00038 0.00072 0.00047
I21 0.00009 -0.00072 0.00041
I22 0.00038 -0.00020 -0.00021
I23 0.00179 0.00091 -0.00399
I24 0.00241 0.00179 -0.00178
I25 0.00117 -0.00018 -0.00063
I26 -0.00076 -0.00151 0.00014
I27 -0.00109 -0.00094 -0.00007
I28 -0.00062 -0.00052 -0.00086
I29 -0.00073 -0.00103 0.00127
I30 0.00047 -0.00008 0.00048
I31 0.00072 0.00090 0.00094
I32 0.00004 0.00108 -0.00149
W1 -0.00073 -0.00005 -0.00064
W2 0.00015 -0.00029 0.00189
W3 0.00148 0.00112 0.00138
Bi1 -0.00045 0.00322 0.00265
Bi2 0.01435 0.02119 0.01816
Bi3 -0.00370 0.00347 0.00125

I18 moved by -0.00742 -0.01303 -0.00001
Sb1 -0.00020 0.00452 -0.00149
I1 -0.00118 -0.00257 -0.00182
I2 -0.00043 0.00062 0.00023
I3 0.00067 -0.00115 -0.00001
I4 -0.00129 0.00022 0.00119
I5 0.00082 -0.00039 0.00014
I6 0.00013 -0.00064 0.00071
I7 -0.00045 -0.00242 0.00009
I8 -0.00078 -0.00160 0.00169
I9 0.00025 -0.00204 -0.00474
I10 -0.00680 -0.00888 -0.00467
I11 -0.00090 0.00489 -0.00250
I12 -0.00188 -0.00256 0.00258
I13 -0.00058 0.00033 -0.00019
I14 -0.00120 -0.00002 0.00049
I15 -0.00143 -0.00068 -0.00028
I16 -0.00140 -0.00060 0.00055
I17 0.00328 -0.00026 -0.00237
I18 0.03024 0.03291 0.02127
I19 -0.00653 0.00372 0.00324
I20 -0.00030 0.00049 0.00044
I21 -0.00001 -0.00081 0.00017
I22 0.00014 -0.00008 -0.00047
I23 -0.00198 -0.00055 0.00409
I24 0.00260 0.00186 -0.00134
I25 0.00084 -0.00005 -0.00049
I26 -0.00097 -0.00132 0.00024
I27 -0.00075 -0.00063 0.00015
I28 -0.00154 -0.00120 -0.00192
I29 -0.00043 0.00026 0.00096
I30 0.00025 0.00047 -0.00007
I31 0.00086 0.00127 0.00099
I32 -0.00006 0.00099 -0.00163
W1 -0.00057 -0.00030 -0.00224
W2 0.00154 -0.00001 0.00362
W3 0.00102 -0.00002 0.00303
Bi1 0.00212 -0.00264 -0.00463
Bi2 -0.01720 -0.02034 -0.01520
Bi3 0.00408 -0.00076 0.00020

I18 moved by 0.00237 0.00542 0.01378
Sb1 0.00084 -0.00265 0.00206
I1 -0.00178 -0.00191 -0.00111
I2 -0.00094 0.00040 0.00092
I3 0.00080 -0.00026 -0.00054
I4 -0.00143 0.00043 0.00157
I5 0.00080 -0.00017 -0.00002
I6 -0.00004 -0.00072 0.00112
I7 -0.00022 0.00040 -0.00019
I8 0.00117 0.00094 -0.00091
I9 -0.00048 0.00306 0.00342
I10 0.00624 0.00685 0.00219
I11 0.00223 -0.00123 0.00324
I12 -0.00109 -0.00034 0.00104
I13 0.00009 0.00083 0.00023
I14 0.00025 -0.00029 -0.00082
I15 -0.00113 -0.00044 -0.00039
I16 0.00106 -0.00127 -0.00208
I17 -0.00173 0.00138 0.00176
I18 -0.00781 -0.03644 -0.05940
I19 -0.00146 0.00150 0.00051
I20 -0.00049 0.00083 0.00059
I21 0.00018 -0.00070 0.00055
I22 0.00054 -0.00040 -0.00046
I23 -0.00201 -0.00214 0.00490
I24 0.00263 0.00175 -0.00202
I25 0.00110 -0.00011 -0.00046
I26 -0.00090 -0.00162 0.00023
I27 -0.00088 -0.00073 -0.00003
I28 -0.00034 -0.00041 -0.00035
I29 -0.00074 -0.00120 0.00104
I30 0.00055 -0.00003 0.00045
I31 0.00097 0.00114 0.00091
I32 -0.00001 0.00103 -0.00151
W1 -0.00024 0.00180 -0.00414
W2 0.00016 -0.00070 0.00114
W3 0.00215 0.00029 0.00035
Bi1 -0.01357 0.00495 0.01390
Bi2 0.01743 0.02510 0.02799
Bi3 -0.00191 0.00107 0.00431

I18 moved by -0.00237 -0.00542 -0.01378
Sb1 -0.00110 0.00319 -0.00308
I1 -0.00115 -0.00264 -0.00190
I2 0.00045 0.00097 -0.00084
I3 0.00129 -0.00168 0.00066
I4 -0.00098 -0.00025 0.00053
I5 0.00078 -0.00030 0.00028
I6 0.00062 -0.00034 -0.00005
I7 0.00060 -0.00121 0.00135
I8 -0.00063 -0.00104 0.00246
I9 -0.00011 -0.00358 -0.00645
I10 -0.00554 -0.00798 -0.00381
I11 -0.00247 0.00367 -0.00428
I12 0.00008 0.00078 -0.00074
I13 -0.00062 0.00019 -0.00029
I14 -0.00157 -0.00023 0.00157
I15 -0.00117 -0.00056 -0.00023
I16 -0.00032 0.00090 0.00198
I17 0.00297 -0.00193 -0.00415
I18 0.00711 0.03696 0.06035
I19 0.00227 -0.00107 -0.00148
I20 -0.00018 0.00037 0.00033
I21 -0.00012 -0.00083 0.00003
I22 -0.00003 0.00013 -0.00023
I23 0.00186 0.00255 -0.00482
I24 0.00237 0.00190 -0.00110
I25 0.00092 -0.00012 -0.00066
I26 -0.00082 -0.00120 0.00014
I27 -0.00096 -0.00084 0.00011
I28 -0.00186 -0.00131 -0.00247
I29 -0.00042 0.00043 0.00120
I30 0.00017 0.00043 -0.00005
I31 0.00060 0.00103 0.00102
I32 -0.00001 0.00104 -0.00160
W1 -0.00108 -0.00220 0.00132
W2 0.00153 0.00041 0.00439
W3 0.00034 0.00084 0.00410
Bi1 0.01479 -0.00434 -0.01572
Bi2 -0.01990 -0.02380 -0.02500
Bi3 0.00229 0.00167 -0.00287

I19 moved by 0.01500 0.00003 0.00002
Sb1 -0.00141 0.00185 -0.00016
I1 -0.00129 -0.00228 -0.00181
I2 -0.00021 0.00092 -0.00016
I3 0.00463 -0.00626 0.00342
I4 -0.00046 -0.00063 -0.00218
I5 0.00109 -0.00004 -0.00002
I6 0.00108 -0.00067 0.00123
I7 0.00034 -0.00043 0.00059
I8 -0.00072 -0.00201 0.00041
I9 -0.00041 -0.00003 -0.00137
I10 0.00201 -0.00105 0.00058
I11 0.00208 0.00129 0.00030
I12 0.00037 -0.00218 0.00115
I13 0.00007 0.00054 -0.00007
I14 -0.00209 0.00165 -0.00064
I15 -0.00174 -0.00094 -0.00085
I16 0.00378 0.00008 0.00126
I17 0.00599 0.00060 -0.00195
I18 0.01253 0.00183 -0.00342
I19 -0.04677 0.00852 0.02460
I20 -0.00055 0.00057 0.00048
I21 -0.00020 -0.00035 0.00046
I22 0.00062 -0.00023 -0.00007
I23 -0.00013 0.00060 -0.00020
I24 0.00241 0.00174 -0.00140
I25 0.00109 -0.00012 -0.00062
I26 -0.00045 -0.00110 -0.00025
I27 -0.00075 -0.00070 0.00029
I28 -0.00123 -0.00084 -0.00134
I29 -0.00088 -0.00056 0.00157
I30 0.00031 0.00004 0.00014
I31 0.00080 0.00109 0.00105
I32 -0.00003 0.00103 -0.00170
W1 -0.00126 -0.00095 -0.00154
W2 0.00163 -0.00010 0.00307
W3 -0.00029 0.00146 0.00324
Bi1 0.02684 -0.00522 -0.01867
Bi2 -0.00769 -0.00230 -0.00141
Bi3 0.00088 0.00519 -0.00401

I19 moved by -0.01500 -0.00003 -0.00002
Sb1 0.00114 -0.00131 -0.00084
I1 -0.00164 -0.00227 -0.00120
I2 -0.00031 0.00044 0.00026
I3 -0.00251 0.00428 -0.00327
I4 -0.00194 0.00083 0.00430
I5 0.00049 -0.00042 0.00028
I6 -0.00049 -0.00038 -0.00012
I7 0.00004 -0.00038 0.00058
I8 0.00127 0.00192 0.00112
I9 -0.00017 -0.00035 -0.00144
I10 -0.00145 -0.00012 -0.00229
I11 -0.00246 0.00113 -0.00140
I12 -0.00134 0.00258 -0.00085
I13 -0.00059 0.00049 0.00002
I14 0.00074 -0.00215 0.00138
I15 -0.00056 -0.00006 0.00023
I16 -0.00305 -0.00041 -0.00138
I17 -0.00450 -0.00120 -0.00060
I18 -0.01215 0.00005 0.00558
I19 0.04593 -0.00757 -0.02423
I20 -0.00014 0.00063 0.00043
I21 0.00025 -0.00118 0.00011
I22 -0.00010 -0.00005 -0.00062
I23 -0.00007 -0.00023 0.00036
I24 0.00259 0.00190 -0.00172
I25 0.00092 -0.00011 -0.00050
I26 -0.00127 -0.00173 0.00063
I27 -0.00109 -0.00087 -0.00020
I28 -0.00094 -0.00089 -0.00144
I29 -0.00028 -0.00021 0.00067
I30 0.00041 0.00035 0.00026
I31 0.00078 0.00107 0.00088
I32 0.00001 0.00104 -0.00142
W1 -0.00004 0.00056 -0.00131
W2 0.00007 -0.00019 0.00246
W3 0.00283 -0.00038 0.00114
Bi1 -0.02374 0.00533 0.01551
Bi2 0.00387 0.00227 0.00321
Bi3 -0.00051 -0.00246 0.00543

I19 moved by 0.00742 0.01303 0.00001
Sb1 0.00149 -0.00077 -0.00231
I1 -0.00178 -0.00249 -0.00098
I2 -0.00020 0.00063 0.00005
I3 -0.00243 0.00452 -0.00354
I4 -0.00070 -0.00083 -0.00084
I5 0.00043 0.00146 0.00063
I6 0.00045 -0.00010 0.00028
I7 0.00025 -0.00024 0.00082
I8 -0.00085 0.00072 0.00170
I9 0.00022 -0.00052 -0.00213
I10 0.00042 -0.00079 -0.00038
I11 0.00115 0.00150 -0.00030
I12 -0.00139 0.00058 0.00121
I13 -0.00004 0.00053 -0.00007
I14 0.00066 -0.00035 -0.00140
I15 -0.00089 -0.00014 -0.00062
I16 0.00092 -0.00109 0.00029
I17 0.00396 -0.00047 -0.00244
I18 0.00056 0.00109 0.00121
I19 -0.01548 -0.01613 0.02010
I20 -0.00022 0.00044 0.00031
I21 0.00067 0.00046 0.00142
I22 0.00050 -0.00025 -0.00028
I23 -0.00017 0.00024 -0.00007
I24 0.00255 0.00186 -0.00186
I25 0.00104 -0.00009 -0.00047
I26 -0.00082 -0.00099 0.00007
I27 -0.00104 -0.00067 -0.00022
I28 -0.00108 -0.00084 -0.00129
I29 -0.00044 -0.00032 0.00086
I30 0.00033 0.00001 0.00030
I31 0.00083 0.00096 0.00101
I32 0.00000 0.00101 -0.00144
W1 -0.00047 -0.00074 -0.00024
W2 0.00065 0.00001 0.00257
W3 -0.00038 0.00116 0.00392
Bi1 0.01421 0.00112 -0.01101
Bi2 -0.00274 0.00013 0.00085
Bi3 -0.00018 0.00937 -0.00571

I19 moved by -0.00742 -0.01303 -0.00001
Sb1 -0.00175 0.00132 0.00130
I1 -0.00115 -0.00205 -0.00202
I2 -0.00032 0.00073 0.00005
I3 0.00450 -0.00642 0.00362
I4 -0.00172 0.00105 0.00295
I5 0.00115 -0.00200 -0.00038
I6 0.00011 -0.00096 0.00080
I7 0.00014 -0.00058 0.00034
I8 0.00143 -0.00081 -0.00017
I9 -0.00080 0.00015 -0.00069
I10 0.00019 -0.00044 -0.00131
I11 -0.00148 0.00095 -0.00080
I12 0.00039 -0.00015 -0.00092
I13 -0.00049 0.00049 0.00003
I14 -0.00199 -0.00015 0.00212
I15 -0.00142 -0.00085 -0.00002
I16 -0.00019 0.00073 -0.00037
I17 -0.00257 -0.00016 -0.00009
I18 -0.00040 0.00078 0.00107
I19 0.01639 0.01650 -0.02073
I20 -0.00046 0.00077 0.00060
I21 -0.00058 -0.00195 -0.00080
I22 0.00001 -0.00004 -0.00041
I23 -0.00003 0.00012 0.00023
I24 0.00245 0.00178 -0.00126
I25 0.00098 -0.00013 -0.00065
I26 -0.00091 -0.00183 0.00032
I27 -0.00080 -0.00090 0.00030
I28 -0.00109 -0.00088 -0.00149
I29 -0.00072 -0.00044 0.00138
I30 0.00039 0.00039 0.00010
I31 0.00075 0.00121 0.00092
I32 -0.00002 0.00106 -0.00168
W1 -0.00083 0.00037 -0.00263
W2 0.00104 -0.00031 0.00295
W3 0.00292 -0.00009 0.00045
Bi1 -0.01253 -0.00068 0.00901
Bi2 -0.00102 -0.00013 0.00099
Bi3 0.00045 -0.00645 0.00691

I19 moved by 0.00237 0.00542 0.01378
Sb1 -0.00084 -0.00062 0.00116
I1 -0.00159 -0.00221 -0.00125
I2 -0.00036 0.00065 0.00021
I3 0.00216 -0.00276 0.00140
I4 -0.00299 0.00012 0.00766
I5 0.00130 0.00007 -0.00023
I6 0.00059 -0.00095 0.00171
I7 0.00020 -0.00035 0.00037
I8 -0.00024 0.00152 0.00169
I9 -0.00059 0.00000 -0.00082
I10 -0.00049 -0.00010 -0.00203
I11 -0.00053 0.00174 -0.00115
I12 -0.00019 0.00117 -0.00106
I13 -0.00043 0.00046 -0.00001
I14 -0.00133 -0.00146 0.00245
I15 -0.00177 -0.00090 -0.00089
I16 0.00185 -0.00107 0.00121
I17 0.00203 -0.00133 -0.00295
I18 -0.00645 0.00056 0.00358
I19 0.01813 0.00183 -0.03794
I20 -0.00026 0.00059 0.00041
I21 0.00120 0.00053 0.00198
I22 -0.00008 0.00001 -0.00049
I23 -0.00001 -0.00009 0.00052
I24 0.00253 0.00186 -0.00175
I25 0.00090 -0.00003 -0.00032
I26 -0.00102 -0.00199 0.00039
I27 -0.00077 -0.00095 0.00025
I28 -0.00082 -0.00054 -0.00099
I29 -0.00046 -0.00041 0.00099
I30 0.00047 0.00028 0.00013
I31 0.00073 0.00105 0.00095
I32 0.00002 0.00079 -0.00155
W1 -0.00055 0.00090 -0.00287
W2 0.00001 -0.00074 0.00133
W3 0.00253 0.00009 0.00041
Bi1 -0.01407 0.00482 0.01471
Bi2 -0.00056 0.00128 0.00409
Bi3 0.00174 -0.00381 0.00871

I19 moved by -0.00237 -0.00542 -0.01378
Sb1 0.00057 0.00117 -0.00217
I1 -0.00134 -0.00233 -0.00176
I2 -0.00016 0.00072 -0.00011
I3 -0.00004 0.00078 -0.00125
I4 0.00052 0.00006 -0.00534
I5 0.00028 -0.00053 0.00049
I6 -0.00001 -0.00011 -0.00059
I7 0.00019 -0.00046 0.00080
I8 0.00085 -0.00166 -0.00021
I9 0.00000 -0.00037 -0.00198
I10 0.00108 -0.00113 0.00033
I11 0.00025 0.00072 0.00005
I12 -0.00082 -0.00073 0.00136
I13 -0.00010 0.00057 -0.00003
I14 0.00001 0.00098 -0.00175
I15 -0.00054 -0.00011 0.00027
I16 -0.00115 0.00074 -0.00133
I17 -0.00074 0.00070 0.00044
I18 0.00670 0.00131 -0.00135
I19 -0.01798 -0.00147 0.03709
I20 -0.00042 0.00062 0.00051
I21 -0.00110 -0.00200 -0.00135
I22 0.00059 -0.00029 -0.00020
I23 -0.00019 0.00046 -0.00036
I24 0.00247 0.00179 -0.00137
I25 0.00111 -0.00020 -0.00079
I26 -0.00071 -0.00084 -0.00001
I27 -0.00106 -0.00062 -0.00016
I28 -0.00135 -0.00117 -0.00178
I29 -0.00070 -0.00035 0.00125
I30 0.00026 0.00012 0.00027
I31 0.00085 0.00111 0.00098
I32 -0.00004 0.00128 -0.00157
W1 -0.00075 -0.00127 -0.00002
W2 0.00167 0.00041 0.00418
W3 0.00000 0.00099 0.00394
Bi1 0.01635 -0.00429 -0.01688
Bi2 -0.00324 -0.00129 -0.00229
Bi3 -0.00133 0.00669 -0.00729

I20 moved by 0.01500 0.00003 0.00002
Sb1 -0.00154 0.00090 0.00060
I1 -0.00127 -0.00234 -0.00118
I2 0.00066 0.00018 -0.00096
I3 0.00113 -0.00084 -0.00034
I4 -0.00016 0.00015 0.00033
I5 0.00187 0.00011 -0.00176
I6 0.00117 -0.00016 0.00071
I7 0.00013 -0.00059 0.00042
I8 -0.00035 -0.00070 -0.00049
I9 0.00102 -0.00022 -0.00298
I10 0.00124 -0.00077 -0.00159
I11 0.00001 0.00103 -0.00047
I12 -0.00054 0.00002 0.00019
I13 0.00303 0.00140 0.00293
I14 -0.00047 -0.00028 -0.00002
I15 -0.00109 -0.00028 -0.00064
I16 0.00114 -0.00032 -0.00057
I17 0.00086 -0.00123 -0.00115
I18 0.00021 0.00084 0.00098
I19 0.00015 0.00049 -0.00044
I20 -0.09094 0.02256 0.03814
I21 0.02460 0.00067 0.00303
I22 0.00063 -0.00075 -0.00044
I23 0.00122 -0.00007 0.00148
I24 0.00272 0.00186 -0.00130
I25 0.00956 -0.00348 -0.00655
I26 -0.00080 -0.00178 0.00111
I27 0.00019 0.00035 0.00017
I28 -0.00426 -0.00210 -0.00365
I29 0.00179 0.00017 0.00087
I30 0.00519 -0.01286 0.00019
I31 0.00562 0.00753 0.00190
I32 0.00507 0.00716 -0.01411
W1 -0.00646 -0.00204 -0.00241
W2 0.04071 -0.01469 -0.01743
W3 -0.00070 -0.00413 0.00230
Bi1 0.00275 0.00249 0.00025
Bi2 -0.00383 0.00062 0.00188
Bi3 -0.00030 0.00112 0.00102

I20 moved by -0.01500 -0.00003 -0.00002
Sb1 0.00130 -0.00036 -0.00163
I1 -0.00166 -0.00220 -0.00183
I2 -0.00119 0.00119 0.00105
I3 0.00094 -0.00109 0.00045
I4 -0.00225 0.00004 0.00179
I5 -0.00031 -0.00059 0.00204
I6 -0.00061 -0.00083 0.00032
I7 0.00025 -0.00022 0.00075
I8 0.00092 0.00062 0.00204
I9 -0.00160 -0.00016 0.00017
I10 -0.00060 -0.00046 -0.00014
I11 -0.00030 0.00143 -0.00063
I12 -0.00047 0.00041 0.00011
I13 -0.00356 -0.00031 -0.00295
I14 -0.00085 -0.00024 0.00075
I15 -0.00121 -0.00073 0.00002
I16 -0.00041 -0.00002 0.00049
I17 0.00046 0.00060 -0.00135
I18 0.00004 0.00104 0.00126
I19 0.00056 -0.00002 -0.00049
I20 0.09358 -0.02297 -0.03987
I21 -0.02529 -0.00228 -0.00256
I22 -0.00011 0.00047 -0.00025
I23 -0.00141 0.00045 -0.00131
I24 0.00228 0.00178 -0.00183
I25 -0.00772 0.00322 0.00538
I26 -0.00094 -0.00106 -0.00070
I27 -0.00203 -0.00189 -0.00010
I28 0.00209 0.00029 0.00074
I29 -0.00288 -0.00100 0.00141
I30 -0.00446 0.01343 0.00024
I31 -0.00402 -0.00523 -0.00003
I32 -0.00507 -0.00513 0.01113
W1 0.00514 0.00149 -0.00037
W2 -0.04166 0.01608 0.02570
W3 0.00333 0.00522 0.00208
Bi1 -0.00106 -0.00192 -0.00227
Bi2 0.00006 -0.00064 -0.00007
Bi3 0.00070 0.00158 0.00044

I20 moved by 0.00742 0.01303 0.00001
Sb1 0.00015 -0.00003 -0.00078
I1 -0.00143 -0.00239 -0.00118
I2 -0.00182 0.00058 0.00023
I3 0.00093 -0.00090 0.00001
I4 -0.00165 0.00009 0.00113
I5 0.00044 0.00109 -0.00096
I6 0.00034 -0.00092 0.00004
I7 0.00021 -0.00020 0.00060
I8 0.00013 0.00010 0.00059
I9 0.00011 -0.00005 -0.00134
I10 0.00026 -0.00052 -0.00080
I11 -0.00011 0.00124 -0.00044
I12 -0.00049 0.00006 0.00012
I13 -0.00312 0.00451 -0.00065
I14 -0.00121 -0.00018 0.00105
I15 -0.00109 -0.00023 -0.00046
I16 0.00066 -0.00020 -0.00019
I17 0.00248 0.00142 0.00200
I18 0.00012 0.00103 0.00122
I19 0.00022 0.00021 -0.00040
I20 -0.02634 -0.03180 0.00148
I21 0.01193 -0.00302 0.00170
I22 -0.00013 -0.00106 -0.00068
I23 0.00065 0.00041 0.00064
I24 0.00282 0.00224 -0.00140
I25 0.00377 0.00215 -0.00153
I26 -0.00066 -0.00118 -0.00028
I27 -0.00042 0.00052 0.00001
I28 -0.00288 0.00382 0.01011
I29 0.00105 0.00033 0.00073
I30 -0.00697 0.00804 -0.00021
I31 0.00416 0.00924 0.00040
I32 0.00693 0.00435 -0.01313
W1 0.00063 -0.00178 -0.00028
W2 0.01006 0.00172 -0.00128
W3 0.00083 -0.00077 0.00296
Bi1 0.00112 0.00109 -0.00075
Bi2 -0.00262 -0.00006 0.00142
Bi3 0.00090 0.00106 0.00029

I20 moved by -0.00742 -0.01303 -0.00001
Sb1 -0.00042 0.00060 -0.00025
I1 -0.00151 -0.00215 -0.00182
I2 0.00128 0.00077 -0.00014
I3 0.00115 -0.00103 0.00009
I4 -0.00076 0.00012 0.00099
I5 0.00115 -0.00153 0.00116
I6 0.00019 -0.00015 0.00102
I7 0.00017 -0.00061 0.00057
I8 0.00044 -0.00020 0.00095
I9 -0.00070 -0.00033 -0.00149
I10 0.00035 -0.00072 -0.00089
I11 -0.00018 0.00122 -0.00066
I12 -0.00052 0.00037 0.00017
I13 0.00270 -0.00354 0.00063
I14 -0.00013 -0.00033 -0.00030
I15 -0.00121 -0.00077 -0.00017
I16 0.00008 -0.00015 0.00011
I17 -0.00120 -0.00209 -0.00461
I18 0.00013 0.00084 0.00102
I19 0.00048 0.00026 -0.00053
I20 0.02527 0.03269 -0.00039
I21 -0.01200 0.00155 -0.00117
I22 0.00066 0.00075 -0.00002
I23 -0.00084 -0.00004 -0.00046
I24 0.00218 0.00140 -0.00173
I25 -0.00170 -0.00247 0.00033
I26 -0.00107 -0.00165 0.00067
I27 -0.00140 -0.00206 0.00005
I28 0.00067 -0.00556 -0.01280
I29 -0.00219 -0.00110 0.00150
I30 0.00762 -0.00762 0.00061
I31 -0.00237 -0.00666 0.00149
I32 -0.00702 -0.00227 0.01017
W1 -0.00193 0.00133 -0.00246
W2 -0.00799 -0.00191 0.00668
W3 0.00167 0.00185 0.00141
Bi1 0.00061 -0.00049 -0.00126
Bi2 -0.00117 0.00005 0.00038
Bi3 -0.00047 0.00163 0.00116

I20 moved by 0.00237 0.00542 0.01378
Sb1 0.00030 -0.00009 -0.00088
I1 -0.00165 -0.00237 -0.00136
I2 -0.00117 0.00069 0.00052
I3 0.00106 -0.00081 -0.00017
I4 -0.00170 0.00006 0.00118
I5 0.00047 -0.00186 0.00219
I6 -0.00011 -0.00104 0.00059
I7 0.00018 -0.00015 0.00058
I8 0.00102 0.00071 0.00172
I9 -0.00090 0.00033 -0.00109
I10 -0.00061 -0.00047 -0.00019
I11 -0.00015 0.00124 -0.00038
I12 -0.00049 0.00010 0.00017
I13 -0.00279 0.00016 -0.00228
I14 -0.00175 -0.00003 0.00176
I15 -0.00117 -0.00024 -0.00037
I16 0.00014 -0.00005 0.00034
I17 0.00447 0.00465 0.00491
I18 -0.00003 0.00108 0.00128
I19 0.00033 0.00005 -0.00042
I20 0.03004 -0.03358 -0.05901
I21 0.00500 -0.00119 -0.00184
I22 0.00023 -0.00101 -0.00082
I23 -0.00007 0.00033 -0.00013
I24 0.00201 0.00168 -0.00190
I25 0.00041 0.00236 0.00536
I26 -0.00084 -0.00050 -0.00082
I27 -0.00146 -0.00090 -0.00025
I28 -0.00261 0.01456 0.02183
I29 0.00077 0.00033 0.00074
I30 -0.00343 0.00441 -0.00224
I31 0.00047 0.00343 -0.00051
I32 -0.00717 -0.00518 0.00661
W1 0.00253 0.00128 0.00074
W2 -0.02474 0.01227 0.01929
W3 0.00397 -0.00082 0.00540
Bi1 -0.00056 -0.00040 -0.00172
Bi2 -0.00163 0.00005 0.00112
Bi3 0.00164 0.00095 0.00005

I20 moved by -0.00237 -0.00542 -0.01378
Sb1 -0.00056 0.00067 -0.00015
I1 -0.00128 -0.00218 -0.00163
I2 0.00064 0.00068 -0.00043
I3 0.00102 -0.00111 0.00027
I4 -0.00072 0.00015 0.00094
I5 0.00112 0.00143 -0.00197
I6 0.00067 -0.00004 0.00049
I7 0.00020 -0.00067 0.00058
I8 -0.00048 -0.00085 -0.00022
I9 0.00031 -0.00071 -0.00167
I10 0.00122 -0.00076 -0.00151
I11 -0.00014 0.00122 -0.00071
I12 -0.00051 0.00032 0.00014
I13 0.00225 0.00094 0.00225
I14 0.00039 -0.00048 -0.00099
I15 -0.00113 -0.00076 -0.00025
I16 0.00059 -0.00030 -0.00042
I17 -0.00333 -0.00551 -0.00770
I18 0.00029 0.00079 0.00095
I19 0.00037 0.00043 -0.00050
I20 -0.02918 0.03430 0.05944
I21 -0.00490 -0.00032 0.00245
I22 0.00030 0.00071 0.00012
I23 -0.00013 0.00003 0.00029
I24 0.00298 0.00196 -0.00123
I25 0.00181 -0.00260 -0.00641
I26 -0.00088 -0.00233 0.00121
I27 -0.00038 -0.00068 0.00033
I28 0.00041 -0.01582 -0.02393
I29 -0.00193 -0.00109 0.00147
I30 0.00418 -0.00410 0.00261
I31 0.00110 -0.00124 0.00237
I32 0.00709 0.00717 -0.00972
W1 -0.00380 -0.00159 -0.00358
W2 0.02487 -0.01225 -0.01362
W3 -0.00145 0.00187 -0.00103
Bi1 0.00232 0.00105 -0.00030
Bi2 -0.00215 -0.00007 0.00066
Bi3 -0.00119 0.00173 0.00140

I21 moved by 0.01500 0.00003 0.00002
Sb1 -0.00066 0.00078 -0.00060
I1 -0.00050 -0.00107 -0.00427
I2 0.00082 0.00033 -0.00111
I3 0.00132 -0.00095 -0.00027
I4 0.00063 0.00141 0.00036
I5 0.00079 -0.00032 0.00035
I6 0.00145 0.00080 -0.00067
I7 0.00023 -0.00043 0.00066
I8 0.00057 -0.00004 0.00157
I9 0.00095 -0.00006 -0.00357
I10 0.00028 -0.00072 -0.00081
I11 -0.00017 0.00132 -0.00054
I12 -0.00054 0.00033 0.00016
I13 0.00040 0.00121 0.00091
I14 -0.00064 -0.00028 0.00001
I15 -0.00165 -0.00060 0.00074
I16 0.00031 0.00003 0.00035
I17 0.00072 -0.00043 -0.00127
I18 0.00008 0.00102 0.00126
I19 0.00013 0.00108 0.00049
I20 0.02499 0.00015 0.00172
I21 -0.07287 -0.02670 -0.04192
I22 0.00095 -0.00048 -0.00098
I23 0.00055 0.00050 0.00001
I24 0.00204 0.00118 0.00048
I25 -0.00107 -0.00103 -0.00105
I26 -0.00005 -0.00110 -0.00144
I27 -0.00064 -0.00018 -0.00034
I28 0.00669 0.00183 0.00222
I29 0.00630 0.00140 -0.00189
I30 0.00317 0.01361 0.00126
I31 0.00238 0.00263 0.00189
I32 0.00326 -0.00305 0.01036
W1 -0.00463 -0.00345 -0.00023
W2 0.02887 0.01326 0.03031
W3 -0.00368 -0.00233 0.00688
Bi1 0.00123 -0.00041 -0.00174
Bi2 -0.00144 -0.00013 0.00068
Bi3 -0.00057 0.00087 0.00004

I21 moved by -0.01500 -0.00003 -0.00002
Sb1 0.00042 -0.00022 -0.00043
I1 -0.00242 -0.00347 0.00126
I2 -0.00138 0.00110 0.00122
I3 0.00076 -0.00098 0.00039
I4 -0.00307 -0.00124 0.00178
I5 0.00079 -0.00015 -0.00008
I6 -0.00089 -0.00179 0.00169
I7 0.00015 -0.00039 0.00051
I8 0.00000 -0.00005 -0.00003
I9 -0.00156 -0.00033 0.00080
I10 0.00033 -0.00052 -0.00088
I11 -0.00012 0.00114 -0.00056
I12 -0.00047 0.00010 0.00014
I13 -0.00092 -0.00017 -0.00096
I14 -0.00069 -0.00023 0.00072
I15 -0.00066 -0.00042 -0.00134
I16 0.00042 -0.00037 -0.00042
I17 0.00058 -0.00023 -0.00126
I18 0.00017 0.00085 0.00098
I19 0.00058 -0.00062 -0.00143
I20 -0.02491 0.00105 -0.00080
I21 0.07140 0.02392 0.04021
I22 -0.00043 0.00020 0.00029
I23 -0.00075 -0.00013 0.00015
I24 0.00296 0.00246 -0.00359
I25 0.00312 0.00077 -0.00012
I26 -0.00170 -0.00174 0.00186
I27 -0.00120 -0.00139 0.00042
I28 -0.00877 -0.00361 -0.00513
I29 -0.00774 -0.00224 0.00426
I30 -0.00252 -0.01312 -0.00085
I31 -0.00078 -0.00043 0.00003
I32 -0.00334 0.00513 -0.01339
W1 0.00332 0.00297 -0.00259
W2 -0.02610 -0.01232 -0.02250
W3 0.00630 0.00353 -0.00262
Bi1 0.00049 0.00100 -0.00026
Bi2 -0.00234 0.00011 0.00111
Bi3 0.00098 0.00183 0.00141

I21 moved by 0.00742 0.01303 0.00001
Sb1 -0.00055 0.00037 -0.00052
I1 -0.00066 -0.00137 -0.00383
I2 0.00094 0.00136 -0.00065
I3 0.00129 -0.00089 -0.00022
I4 0.00086 0.00292 0.00054
I5 0.00069 -0.00021 0.00042
I6 0.00000 0.00221 -0.00105
I7 0.00026 -0.00033 0.00064
I8 0.00032 -0.00001 0.00086
I9 0.00050 0.00051 -0.00287
I10 0.00028 -0.00059 -0.00081
I11 -0.00019 0.00138 -0.00051
I12 -0.00056 0.00028 0.00015
I13 0.00041 0.00090 0.00086
I14 -0.00077 -0.00017 0.00050
I15 -0.00126 0.00028 -0.00033
I16 0.00022 0.00013 0.00045
I17 0.00008 -0.00029 -0.00099
I18 0.00010 0.00102 0.00123
I19 0.00059 0.00164 0.00073
I20 0.01334 -0.00268 0.00164
I21 -0.05851 -0.05415 -0.04012
I22 0.00081 0.00022 -0.00093
I23 -0.00009 0.00140 -0.00033
I24 0.00198 0.00149 0.00009
I25 -0.00061 0.00263 0.00750
I26 -0.00032 -0.00092 -0.00174
I27 -0.00036 -0.00076 -0.00009
I28 0.00462 0.00436 0.00147
I29 0.00297 0.00179 -0.00106
I30 0.01172 0.02488 0.00186
I31 0.00196 0.00185 0.00171
I32 -0.00192 -0.00069 -0.00148
W1 -0.00423 -0.00270 -0.00012
W2 0.02858 0.01797 0.03202
W3 -0.00196 -0.00398 0.00619
Bi1 0.00113 0.00017 -0.00143
Bi2 -0.00116 -0.00031 0.00052
Bi3 -0.00052 0.00028 -0.00031

I21 moved by -0.00742 -0.01303 -0.00001
Sb1 0.00030 0.00018 -0.00051
I1 -0.00225 -0.00316 0.00079
I2 -0.00140 -0.00002 0.00071
I3 0.00079 -0.00104 0.00034
I4 -0.00344 -0.00282 0.00167
I5 0.00089 -0.00025 -0.00015
I6 0.00062 -0.00336 0.00213
I7 0.00012 -0.00048 0.00053
I8 0.00025 -0.00008 0.00068
I9 -0.00111 -0.00088 0.00008
I10 0.00033 -0.00064 -0.00089
I11 -0.00009 0.00108 -0.00060
I12 -0.00045 0.00015 0.00014
I13 -0.00093 0.00013 -0.00091
I14 -0.00057 -0.00034 0.00025
I15 -0.00105 -0.00129 -0.00031
I16 0.00051 -0.00048 -0.00052
I17 0.00120 -0.00035 -0.00152
I18 0.00014 0.00085 0.00100
I19 0.00010 -0.00121 -0.00170
I20 -0.01392 0.00379 -0.00071
I21 0.05661 0.05167 0.03850
I22 -0.00029 -0.00051 0.00026
I23 -0.00010 -0.00103 0.00047
I24 0.00302 0.00215 -0.00319
I25 0.00261 -0.00290 -0.00859
I26 -0.00143 -0.00191 0.00214
I27 -0.00148 -0.00082 0.00016
I28 -0.00679 -0.00597 -0.00437
I29 -0.00415 -0.00255 0.00332
I30 -0.01068 -0.02371 -0.00144
I31 -0.00037 0.00032 0.00021
I32 0.00185 0.00281 -0.00172
W1 0.00285 0.00237 -0.00269
W2 -0.02519 -0.01789 -0.02413
W3 0.00462 0.00506 -0.00192
Bi1 0.00059 0.00042 -0.00057
Bi2 -0.00262 0.00029 0.00128
Bi3 0.00093 0.00242 0.00176

I21 moved by 0.00237 0.00542 0.01378
Sb1 -0.00076 0.00110 -0.00086
I1 0.00025 -0.00075 -0.00558
I2 0.00099 0.00109 -0.00059
I3 0.00128 -0.00088 -0.00034
I4 0.00010 0.00091 0.00051
I5 0.00098 -0.00015 0.00016
I6 0.00058 0.00160 -0.00094
I7 0.00027 -0.00043 0.00065
I8 0.00059 -0.00020 0.00169
I9 0.00102 0.00002 -0.00339
I10 0.00018 -0.00077 -0.00071
I11 -0.00013 0.00125 -0.00049
I12 -0.00049 0.00024 0.00019
I13 0.00037 0.00098 0.00029
I14 -0.00104 -0.00010 0.00102
I15 -0.00242 -0.00183 0.00328
I16 -0.00011 0.00003 0.00046
I17 -0.00047 -0.00015 -0.00058
I18 0.00014 0.00108 0.00137
I19 0.00061 0.00184 0.00117
I20 0.00666 -0.00067 -0.00174
I21 -0.05991 -0.04268 -0.07934
I22 0.00096 -0.00020 -0.00095
I23 -0.00028 0.00167 -0.00034
I24 0.00225 0.00136 0.00141
I25 -0.00090 0.01093 0.01671
I26 -0.00040 -0.00079 -0.00150
I27 -0.00102 -0.00088 -0.00050
I28 0.00519 0.00343 0.00627
I29 -0.00018 0.00203 -0.00019
I30 0.00623 0.01194 -0.00202
I31 0.00145 0.00163 0.00158
I32 0.00996 -0.00670 0.01496
W1 -0.00314 -0.00271 0.00127
W2 0.03479 0.02033 0.04172
W3 -0.00394 -0.00406 0.00743
Bi1 0.00089 0.00000 -0.00192
Bi2 -0.00085 -0.00025 0.00012
Bi3 0.00030 0.00075 -0.00030

I21 moved by -0.00237 -0.00542 -0.01378
Sb1 0.00051 -0.00054 -0.00018
I1 -0.00321 -0.00382 0.00267
I2 -0.00146 0.00025 0.00065
I3 0.00080 -0.00105 0.00045
I4 -0.00249 -0.00068 0.00160
I5 0.00060 -0.00032 0.00011
I6 -0.00002 -0.00266 0.00199
I7 0.00011 -0.00038 0.00052
I8 -0.00001 0.00011 -0.00014
I9 -0.00160 -0.00040 0.00057
I10 0.00042 -0.00047 -0.00097
I11 -0.00015 0.00120 -0.00061
I12 -0.00052 0.00019 0.00011
I13 -0.00090 0.00005 -0.00035
I14 -0.00030 -0.00040 -0.00025
I15 0.00015 0.00086 -0.00396
I16 0.00085 -0.00037 -0.00054
I17 0.00181 -0.00049 -0.00195
I18 0.00011 0.00080 0.00086
I19 0.00007 -0.00143 -0.00216
I20 -0.00745 0.00187 0.00261
I21 0.05630 0.03915 0.07667
I22 -0.00045 -0.00008 0.00026
I23 0.00008 -0.00130 0.00048
I24 0.00276 0.00231 -0.00461
I25 0.00284 -0.01085 -0.01738
I26 -0.00133 -0.00204 0.00189
I27 -0.00082 -0.00070 0.00058
I28 -0.00737 -0.00512 -0.00889
I29 -0.00093 -0.00278 0.00240
I30 -0.00544 -0.01146 0.00234
I31 0.00012 0.00053 0.00034
I32 -0.00976 0.00856 -0.01777
W1 0.00182 0.00237 -0.00408
W2 -0.02958 -0.01880 -0.03360
W3 0.00646 0.00514 -0.00302
Bi1 0.00082 0.00059 -0.00009
Bi2 -0.00295 0.00024 0.00168
Bi3 0.00012 0.00193 0.00174

I22 moved by 0.01500 0.00003 0.00002
Sb1 0.00189 0.00320 0.00144
I1 -0.00166 -0.00218 -0.00109
I2 0.00898 -0.00185 -0.00517
I3 0.00101 -0.00096 0.00011
I4 0.00650 -0.00522 0.00372
I5 0.00100 -0.00045 -0.00030
I6 0.00509 0.00355 -0.01049
I7 -0.00060 -0.00127 0.00068
I8 0.00018 -0.00033 0.00075
I9 0.00138 -0.00160 -0.00099
I10 0.00017 -0.00052 -0.00087
I11 -0.00042 0.00183 -0.00078
I12 -0.00127 -0.00073 -0.00071
I13 0.00070 0.00129 0.00155
I14 -0.00083 -0.00037 0.00029
I15 -0.00112 -0.00047 -0.00026
I16 0.00023 -0.00006 -0.00010
I17 0.00082 -0.00025 -0.00178
I18 0.00021 0.00102 0.00139
I19 0.00071 0.00031 -0.00092
I20 0.00003 -0.00007 0.00062
I21 0.00073 -0.00052 0.00085
I22 -0.09412 0.03385 0.03492
I23 0.00614 -0.01520 0.00159
I24 0.00456 -0.00030 -0.00151
I25 0.00236 -0.00088 -0.00174
I26 0.00187 -0.00189 -0.00041
I27 0.02433 0.00163 0.00134
I28 0.00239 0.00291 0.00057
I29 -0.00070 -0.00337 0.00107
I30 0.00122 -0.00083 0.00099
I31 -0.00141 0.00016 -0.00090
I32 0.00171 0.00047 -0.00137
W1 0.03887 -0.01869 -0.02821
W2 -0.00459 0.00178 0.00029
W3 -0.00591 0.00605 0.00346
Bi1 0.00081 0.00051 -0.00051
Bi2 -0.00162 -0.00179 0.00165
Bi3 0.00034 0.00127 0.00080

I22 moved by -0.01500 -0.00003 -0.00002
Sb1 -0.00211 -0.00259 -0.00245
I1 -0.00127 -0.00236 -0.00192
I2 -0.00939 0.00328 0.00534
I3 0.00107 -0.00098 0.00001
I4 -0.00895 0.00547 -0.00154
I5 0.00059 -0.00002 0.00055
I6 -0.00453 -0.00459 0.01144
I7 0.00092 0.00043 0.00046
I8 0.00039 0.00024 0.00079
I9 -0.00199 0.00127 -0.00183
I10 0.00044 -0.00071 -0.00083
I11 0.00012 0.00064 -0.00034
I12 0.00026 0.00113 0.00101
I13 -0.00123 -0.00028 -0.00158
I14 -0.00051 -0.00015 0.00047
I15 -0.00119 -0.00054 -0.00036
I16 0.00050 -0.00029 0.00002
I17 0.00047 -0.00038 -0.00073
I18 0.00004 0.00085 0.00086
I19 -0.00001 0.00016 -0.00001
I20 -0.00071 0.00127 0.00030
I21 -0.00065 -0.00101 -0.00026
I22 0.09159 -0.03237 -0.03301
I23 -0.00636 0.01539 -0.00143
I24 0.00042 0.00399 -0.00161
I25 -0.00035 0.00064 0.00062
I26 -0.00375 -0.00085 0.00075
I27 -0.02544 -0.00307 -0.00119
I28 -0.00460 -0.00476 -0.00336
I29 -0.00047 0.00265 0.00115
I30 -0.00050 0.00125 -0.00060
I31 0.00298 0.00210 0.00294
I32 -0.00173 0.00155 -0.00171
W1 -0.03768 0.01638 0.02261
W2 0.00633 -0.00197 0.00521
W3 0.00847 -0.00507 0.00090
Bi1 0.00091 0.00011 -0.00150
Bi2 -0.00215 0.00174 0.00017
Bi3 0.00008 0.00144 0.00065

I22 moved by 0.00742 0.01303 0.00001
Sb1 0.00052 0.00088 -0.00015
I1 -0.00144 -0.00242 -0.00109
I2 0.00182 0.00416 -0.00019
I3 0.00108 -0.00100 0.00011
I4 -0.00070 -0.00094 0.00054
I5 0.00085 -0.00026 0.00012
I6 0.00625 0.00175 -0.01026
I7 0.00031 -0.00115 0.00156
I8 0.00021 -0.00019 0.00068
I9 -0.00059 -0.00046 -0.00138
I10 0.00025 -0.00059 -0.00078
I11 -0.00013 0.00135 -0.00069
I12 -0.00082 -0.00062 0.00004
I13 -0.00039 0.00076 0.00063
I14 -0.00071 -0.00034 0.00050
I15 -0.00101 -0.00035 -0.00046
I16 0.00041 -0.00014 -0.00005
I17 0.00072 -0.00029 -0.00163
I18 0.00030 0.00085 0.00103
I19 0.00045 0.00021 -0.00051
I20 -0.00069 -0.00032 0.00006
I21 0.00008 -0.00012 0.00035
I22 -0.01672 -0.02584 -0.00038
I23 -0.00887 0.00806 -0.00087
I24 0.00107 0.00450 -0.00140
I25 0.00053 -0.00015 -0.00059
I26 0.00054 -0.00074 -0.00060
I27 0.01207 -0.00187 0.00087
I28 0.00014 0.00337 -0.00092
I29 0.00026 -0.00069 0.00045
I30 0.00118 0.00047 0.00010
I31 -0.00092 0.00772 0.01178
I32 0.00165 0.00243 -0.00251
W1 0.00201 0.00071 -0.00258
W2 0.00142 -0.00065 0.00363
W3 -0.00003 0.00003 0.00371
Bi1 0.00061 0.00091 -0.00089
Bi2 -0.00199 -0.00033 0.00129
Bi3 0.00032 0.00130 0.00049

I22 moved by -0.00742 -0.01303 -0.00001
Sb1 -0.00079 -0.00036 -0.00089
I1 -0.00148 -0.00213 -0.00191
I2 -0.00243 -0.00271 0.00040
I3 0.00100 -0.00093 -0.00001
I4 -0.00176 0.00117 0.00164
I5 0.00074 -0.00020 0.00014
I6 -0.00565 -0.00283 0.01121
I7 0.00009 0.00033 -0.00035
I8 0.00035 0.00011 0.00086
I9 -0.00001 0.00010 -0.00144
I10 0.00037 -0.00064 -0.00091
I11 -0.00015 0.00110 -0.00040
I12 -0.00017 0.00106 0.00026
I13 -0.00014 0.00027 -0.00068
I14 -0.00064 -0.00018 0.00026
I15 -0.00129 -0.00065 -0.00017
I16 0.00032 -0.00020 -0.00002
I17 0.00058 -0.00035 -0.00088
I18 -0.00004 0.00102 0.00121
I19 0.00025 0.00026 -0.00042
I20 0.00000 0.00154 0.00087
I21 -0.00001 -0.00143 0.00023
I22 0.01753 0.02553 -0.00041
I23 0.00875 -0.00767 0.00104
I24 0.00390 -0.00082 -0.00172
I25 0.00149 -0.00008 -0.00052
I26 -0.00230 -0.00205 0.00098
I27 -0.01375 0.00026 -0.00075
I28 -0.00243 -0.00535 -0.00187
I29 -0.00143 -0.00003 0.00178
I30 -0.00045 -0.00005 0.00030
I31 0.00253 -0.00554 -0.00994
I32 -0.00158 -0.00022 -0.00061
W1 -0.00369 -0.00106 -0.00015
W2 0.00026 0.00036 0.00183
W3 0.00264 0.00095 0.00066
Bi1 0.00111 -0.00031 -0.00111
Bi2 -0.00180 0.00033 0.00050
Bi3 0.00010 0.00140 0.00096

I22 moved by 0.00237 0.00542 0.01378
Sb1 -0.00042 -0.00131 -0.00036
I1 -0.00111 -0.00202 -0.00239
I2 -0.00378 0.00384 0.00584
I3 0.00098 -0.00100 0.00020
I4 0.00000 -0.00222 0.00867
I5 0.00065 -0.00024 0.00015
I6 -0.00768 -0.00624 0.01047
I7 0.00446 0.00092 0.00835
I8 0.00023 -0.00003 0.00066
I9 -0.00111 0.00026 -0.00085
I10 0.00040 -0.00056 -0.00062
I11 -0.00018 0.00121 -0.00076
I12 0.00059 -0.00002 0.00142
I13 -0.00099 0.00069 -0.00007
I14 -0.00044 -0.00043 0.00056
I15 -0.00123 -0.00073 -0.00003
I16 0.00019 -0.00019 -0.00013
I17 0.00055 -0.00031 -0.00093
I18 0.00029 0.00098 0.00091
I19 0.00063 0.00015 -0.00062
I20 -0.00059 -0.00005 -0.00005
I21 -0.00056 -0.00080 -0.00010
I22 0.02809 -0.02992 -0.06466
I23 -0.00426 0.00472 -0.00381
I24 0.00038 0.00433 -0.00121
I25 0.00025 0.00007 0.00000
I26 -0.00091 -0.00010 -0.00058
I27 0.00325 -0.00103 -0.00198
I28 -0.00227 0.00007 -0.00246
I29 -0.00061 0.00072 0.00061
I30 0.00088 0.00127 -0.00041
I31 -0.00043 0.01609 0.01942
I32 -0.00009 0.00221 -0.00186
W1 -0.02259 0.01114 0.01960
W2 0.00366 -0.00096 0.00537
W3 0.00510 -0.00284 0.00138
Bi1 -0.00017 0.00105 -0.00154
Bi2 -0.00159 -0.00014 0.00113
Bi3 0.00046 0.00143 0.00069

I22 moved by -0.00237 -0.00542 -0.01378
Sb1 0.00017 0.00185 -0.00063
I1 -0.00182 -0.00253 -0.00062
I2 0.00316 -0.00249 -0.00580
I3 0.00110 -0.00093 -0.00010
I4 -0.00241 0.00249 -0.00669
I5 0.00094 -0.00022 0.00011
I6 0.00839 0.00531 -0.00949
I7 -0.00392 -0.00174 -0.00687
I8 0.00034 -0.00006 0.00086
I9 0.00054 -0.00063 -0.00198
I10 0.00021 -0.00067 -0.00106
I11 -0.00010 0.00124 -0.00032
I12 -0.00160 0.00049 -0.00112
I13 0.00048 0.00033 0.00001
I14 -0.00091 -0.00007 0.00019
I15 -0.00107 -0.00027 -0.00059
I16 0.00054 -0.00015 0.00006
I17 0.00075 -0.00032 -0.00158
I18 -0.00004 0.00090 0.00133
I19 0.00007 0.00033 -0.00030
I20 -0.00009 0.00126 0.00097
I21 0.00063 -0.00072 0.00068
I22 -0.02918 0.03017 0.06467
I23 0.00402 -0.00430 0.00401
I24 0.00460 -0.00065 -0.00193
I25 0.00179 -0.00031 -0.00111
I26 -0.00080 -0.00273 0.00095
I27 -0.00515 -0.00056 0.00203
I28 0.00012 -0.00180 -0.00028
I29 -0.00055 -0.00150 0.00162
I30 -0.00016 -0.00085 0.00081
I31 0.00204 -0.01438 -0.01802
I32 0.00008 -0.00009 -0.00128
W1 0.02280 -0.01189 -0.02279
W2 -0.00201 0.00059 0.00016
W3 -0.00266 0.00396 0.00312
Bi1 0.00190 -0.00048 -0.00046
Bi2 -0.00220 0.00014 0.00067
Bi3 -0.00003 0.00126 0.00076

I23 moved by 0.01500 0.00003 0.00002
Sb1 0.00020 0.00044 -0.00071
I1 -0.00162 -0.00231 -0.00097
I2 0.00378 0.00400 -0.00967
I3 0.00100 -0.00101 0.00004
I4 -0.00046 0.00048 0.00030
I5 0.00073 -0.00013 0.00034
I6 0.00455 -0.00094 0.00114
I7 0.00025 -0.00046 0.00072
I8 0.00027 -0.00012 0.00075
I9 0.00122 0.00109 -0.00189
I10 0.00041 -0.00050 -0.00063
I11 -0.00012 0.00136 -0.00050
I12 -0.00092 0.00013 0.00019
I13 0.00031 0.00023 0.00054
I14 -0.00081 -0.00022 0.00039
I15 -0.00103 -0.00033 -0.00052
I16 0.00177 0.00007 0.00125
I17 0.00082 -0.00029 -0.00154
I18 0.00131 0.00242 -0.00174
I19 0.00032 0.00017 -0.00033
I20 0.00099 0.00072 0.00023
I21 0.00068 -0.00113 0.00011
I22 0.00650 -0.01375 -0.00053
I23 -0.03249 0.00351 -0.00038
I24 0.00374 0.00010 -0.00147
I25 0.00482 0.00052 -0.00091
I26 -0.00122 -0.00168 0.00013
I27 0.00310 0.01168 0.00091
I28 0.00060 -0.00150 -0.00088
I29 -0.00119 -0.00144 -0.00069
I30 -0.00052 0.00013 0.00039
I31 0.00470 -0.00207 0.01130
I32 -0.00049 0.00182 -0.00178
W1 0.00048 -0.00310 0.00001
W2 0.00024 -0.00069 0.00318
W3 -0.00074 0.00137 0.00281
Bi1 0.00116 0.00032 -0.00122
Bi2 -0.00269 -0.00032 0.00095
Bi3 0.00036 0.00143 0.00067

I23 moved by -0.01500 -0.00003 -0.00002
Sb1 -0.00045 0.00012 -0.00031
I1 -0.00131 -0.00223 -0.00203
I2 -0.00430 -0.00261 0.00969
I3 0.00108 -0.00092 0.00007
I4 -0.00193 -0.00031 0.00183
I5 0.00086 -0.00034 -0.00008
I6 -0.00401 -0.00024 0.00004
I7 0.00014 -0.00035 0.00045
I8 0.00030 0.00003 0.00079
I9 -0.00181 -0.00151 -0.00092
I10 0.00020 -0.00073 -0.00105
I11 -0.00017 0.00110 -0.00060
I12 -0.00009 0.00031 0.00012
I13 -0.00084 0.00079 -0.00059
I14 -0.00054 -0.00029 0.00037
I15 -0.00127 -0.00067 -0.00011
I16 -0.00100 -0.00041 -0.00127
I17 0.00047 -0.00034 -0.00095
I18 -0.00107 -0.00056 0.00404
I19 0.00038 0.00030 -0.00059
I20 -0.00164 0.00049 0.00070
I21 -0.00062 -0.00041 0.00045
I22 -0.00600 0.01361 -0.00013
I23 0.03211 -0.00286 0.00032
I24 0.00127 0.00352 -0.00166
I25 -0.00254 -0.00075 -0.00021
I26 -0.00050 -0.00116 0.00025
I27 -0.00496 -0.01314 -0.00081
I28 -0.00292 -0.00022 -0.00190
I29 -0.00001 0.00063 0.00298
I30 0.00125 0.00026 0.00003
I31 -0.00312 0.00426 -0.00948
I32 0.00045 0.00027 -0.00133
W1 -0.00164 0.00235 -0.00275
W2 0.00143 0.00036 0.00226
W3 0.00326 -0.00015 0.00158
Bi1 0.00057 0.00026 -0.00080
Bi2 -0.00110 0.00029 0.00084
Bi3 0.00007 0.00126 0.00078

I23 moved by 0.00742 0.01303 0.00001
Sb1 0.00025 0.00045 -0.00007
I1 -0.00131 -0.00229 -0.00156
I2 0.00436 0.00247 -0.00997
I3 0.00107 -0.00103 -0.00010
I4 -0.00409 0.00282 0.00119
I5 0.00082 -0.00029 -0.00015
I6 0.00247 0.00896 -0.00274
I7 0.00001 -0.00075 0.00009
I8 0.00028 0.00007 0.00060
I9 0.00029 0.00237 -0.00174
I10 0.00017 -0.00074 -0.00137
I11 -0.00013 0.00137 -0.00063
I12 -0.00078 0.00053 -0.00033
I13 0.00065 0.00033 0.00183
I14 -0.00077 -0.00014 0.00037
I15 -0.00150 -0.00090 -0.00029
I16 0.00090 -0.00082 -0.00011
I17 0.00109 -0.00040 -0.00178
I18 0.00227 0.00152 -0.00272
I19 0.00070 0.00006 -0.00066
I20 0.00009 0.00101 0.00037
I21 0.00063 0.00011 0.00115
I22 -0.01000 0.00850 0.00003
I23 -0.01301 -0.08931 0.04180
I24 0.00177 0.00415 -0.00168
I25 0.00081 0.00183 0.00076
I26 -0.00194 0.00052 0.00057
I27 0.01408 0.02443 0.00072
I28 0.00079 -0.00014 -0.00016
I29 0.00009 0.00859 0.00365
I30 -0.00005 0.00100 0.00045
I31 0.00028 -0.00110 0.00089
I32 -0.00048 0.00324 -0.00294
W1 -0.00200 0.03554 -0.03133
W2 0.00112 -0.00633 0.00108
W3 0.00272 -0.00916 0.00195
Bi1 0.00010 0.00028 -0.00030
Bi2 -0.00256 0.00056 0.00209
Bi3 0.00082 0.00270 0.00103

I23 moved by -0.00742 -0.01303 -0.00001
Sb1 -0.00049 0.00012 -0.00095
I1 -0.00162 -0.00225 -0.00145
I2 -0.00487 -0.00114 0.00998
I3 0.00100 -0.00090 0.00022
I4 0.00171 -0.00265 0.00091
I5 0.00076 -0.00018 0.00041
I6 -0.00177 -0.00997 0.00393
I7 0.00037 -0.00008 0.00107
I8 0.00029 -0.00016 0.00094
I9 -0.00089 -0.00293 -0.00112
I10 0.00044 -0.00050 -0.00032
I11 -0.00016 0.00109 -0.00049
I12 -0.00024 -0.00011 0.00063
I13 -0.00117 0.00070 -0.00186
I14 -0.00058 -0.00037 0.00039
I15 -0.00080 -0.00011 -0.00034
I16 -0.00016 0.00045 0.00004
I17 0.00020 -0.00024 -0.00072
I18 -0.00203 0.00036 0.00498
I19 0.00001 0.00041 -0.00026
I20 -0.00076 0.00019 0.00052
I21 -0.00056 -0.00165 -0.00057
I22 0.01043 -0.00883 -0.00072
I23 0.01317 0.08713 -0.03941
I24 0.00326 -0.00056 -0.00144
I25 0.00115 -0.00202 -0.00183
I26 0.00023 -0.00338 -0.00019
I27 -0.01546 -0.02527 -0.00057
I28 -0.00307 -0.00158 -0.00263
I29 -0.00126 -0.00938 -0.00134
I30 0.00076 -0.00061 -0.00003
I31 0.00135 0.00327 0.00113
I32 0.00043 -0.00113 -0.00018
W1 -0.00009 -0.03383 0.02596
W2 0.00065 0.00600 0.00443
W3 -0.00028 0.01033 0.00243
Bi1 0.00161 0.00032 -0.00172
Bi2 -0.00121 -0.00058 -0.00026
Bi3 -0.00038 0.00002 0.00042

I23 moved by 0.00237 0.00542 0.01378
Sb1 0.00004 -0.00051 -0.00095
I1 -0.00108 -0.00210 -0.00237
I2 -0.00806 -0.00420 0.00976
I3 0.00099 -0.00087 0.00003
I4 -0.00180 -0.00020 0.00104
I5 0.00074 -0.00011 0.00047
I6 0.00134 -0.00113 0.00468
I7 0.00031 -0.00033 0.00036
I8 0.00032 0.00004 0.00080
I9 0.00062 -0.00002 -0.00195
I10 0.00007 -0.00050 -0.00121
I11 -0.00011 0.00110 -0.00055
I12 -0.00033 0.00014 0.00124
I13 -0.00024 0.00002 0.00013
I14 -0.00054 -0.00044 0.00048
I15 -0.00122 -0.00051 0.00015
I16 0.00242 0.00059 0.00227
I17 0.00043 -0.00037 -0.00088
I18 -0.00304 -0.00094 0.00603
I19 0.00024 0.00016 -0.00007
I20 0.00105 0.00062 0.00007
I21 0.00019 -0.00078 0.00040
I22 -0.00287 0.00227 -0.00363
I23 -0.00436 0.00650 -0.05020
I24 0.00215 0.00180 -0.00142
I25 0.00108 -0.00026 -0.00070
I26 -0.00116 -0.00146 0.00095
I27 0.00408 0.00742 -0.00273
I28 -0.00068 -0.00146 -0.00161
I29 -0.00151 0.00529 0.00967
I30 0.00029 0.00058 -0.00008
I31 0.00994 -0.00426 0.01510
I32 -0.00023 0.00119 -0.00131
W1 -0.00037 -0.01079 0.01075
W2 -0.00060 0.00007 0.00435
W3 0.00235 0.00175 0.00141
Bi1 0.00129 0.00065 -0.00205
Bi2 -0.00166 0.00000 0.00077
Bi3 -0.00006 0.00105 0.00079

I23 moved by -0.00237 -0.00542 -0.01378
Sb1 -0.00030 0.00108 -0.00008
I1 -0.00186 -0.00244 -0.00063
I2 0.00769 0.00565 -0.00975
I3 0.00109 -0.00105 0.00007
I4 -0.00059 0.00040 0.00108
I5 0.00085 -0.00036 -0.00021
I6 -0.00078 -0.00005 -0.00358
I7 0.00008 -0.00048 0.00082
I8 0.00026 -0.00014 0.00074
I9 -0.00121 -0.00036 -0.00088
I10 0.00054 -0.00073 -0.00047
I11 -0.00017 0.00136 -0.00055
I12 -0.00068 0.00028 -0.00094
I13 -0.00029 0.00102 -0.00017
I14 -0.00081 -0.00007 0.00027
I15 -0.00107 -0.00048 -0.00078
I16 -0.00159 -0.00091 -0.00223
I17 0.00086 -0.00027 -0.00162
I18 0.00322 0.00276 -0.00371
I19 0.00047 0.00032 -0.00086
I20 -0.00174 0.00058 0.00085
I21 -0.00012 -0.00077 0.00016
I22 0.00343 -0.00264 0.00292
I23 0.00407 -0.00606 0.05063
I24 0.00287 0.00184 -0.00172
I25 0.00093 0.00003 -0.00042
I26 -0.00056 -0.00136 -0.00059
I27 -0.00590 -0.00897 0.00276
I28 -0.00148 -0.00027 -0.00117
I29 0.00041 -0.00626 -0.00776
I30 0.00044 -0.00019 0.00049
I31 -0.00862 0.00659 -0.01347
I32 0.00021 0.00089 -0.00179
W1 -0.00087 0.01056 -0.01344
W2 0.00229 -0.00035 0.00120
W3 0.00013 -0.00068 0.00310
Bi1 0.00045 -0.00006 0.00004
Bi2 -0.00212 -0.00002 0.00103
Bi3 0.00048 0.00162 0.00065

I24 moved by 0.01500 0.00003 0.00002
Sb1 -0.00049 0.00013 -0.00043
I1 0.01159 0.00483 -0.00833
I2 0.00010 0.00043 -0.00034
I3 0.00111 -0.00095 0.00011
I4 -0.00260 -0.00015 0.00062
I5 0.00099 -0.00026 -0.00001
I6 0.00093 -0.00044 -0.00016
I7 0.00014 -0.00028 0.00055
I8 0.00014 0.00005 0.00073
I9 0.01967 -0.00191 0.00007
I10 0.00030 -0.00064 -0.00110
I11 -0.00026 0.00125 -0.00051
I12 -0.00048 0.00028 0.00014
I13 0.00444 0.00149 0.00384
I14 -0.00057 -0.00023 0.00041
I15 -0.00326 0.00097 -0.00482
I16 0.00043 -0.00013 0.00018
I17 0.00061 -0.00022 -0.00115
I18 -0.00017 0.00100 0.00129
I19 0.00026 0.00034 -0.00046
I20 -0.00011 0.00085 -0.00022
I21 -0.00043 -0.00110 0.00022
I22 0.00234 -0.00298 -0.00190
I23 0.00113 -0.00138 0.00009
I24 -0.04215 -0.01265 0.01029
I25 0.00269 0.00093 -0.00196
I26 0.00216 0.00695 0.00055
I27 -0.00055 -0.00052 0.00028
I28 -0.00111 -0.00051 -0.00114
I29 -0.00174 -0.00372 0.00463
I30 0.00083 0.00003 -0.00022
I31 0.00090 0.00132 0.00077
I32 0.00316 0.00132 -0.00278
W1 -0.00301 -0.00014 0.00039
W2 0.00019 0.00079 0.00453
W3 0.00399 0.00453 -0.00419
Bi1 0.00099 0.00014 -0.00125
Bi2 -0.00152 0.00002 0.00061
Bi3 -0.00066 0.00053 0.00068

I24 moved by -0.01500 -0.00003 -0.00002
Sb1 0.00022 0.00045 -0.00060
I1 -0.01446 -0.00946 0.00535
I2 -0.00062 0.00092 0.00044
I3 0.00098 -0.00097 0.00000
I4 0.00016 0.00037 0.00155
I5 0.00061 -0.00021 0.00026
I6 -0.00036 -0.00062 0.00123
I7 0.00025 -0.00054 0.00062
I8 0.00043 -0.00014 0.00083
I9 -0.02097 0.00160 -0.00296
I10 0.00031 -0.00060 -0.00057
I11 -0.00003 0.00120 -0.00056
I12 -0.00053 0.00015 0.00016
I13 -0.00503 -0.00045 -0.00388
I14 -0.00078 -0.00027 0.00035
I15 0.00101 -0.00194 0.00420
I16 0.00032 -0.00021 -0.00024
I17 0.00069 -0.00042 -0.00136
I18 0.00042 0.00088 0.00095
I19 0.00044 0.00013 -0.00047
I20 -0.00056 0.00036 0.00112
I21 0.00048 -0.00043 0.00034
I22 -0.00181 0.00263 0.00119
I23 -0.00133 0.00173 0.00008
I24 0.04809 0.01677 -0.01276
I25 -0.00065 -0.00114 0.00081
I26 -0.00389 -0.00991 -0.00019
I27 -0.00128 -0.00106 -0.00020
I28 -0.00106 -0.00122 -0.00163
I29 0.00059 0.00293 -0.00237
I30 -0.00010 0.00039 0.00061
I31 0.00067 0.00085 0.00115
I32 -0.00306 0.00082 -0.00043
W1 0.00170 -0.00017 -0.00326
W2 0.00148 -0.00113 0.00108
W3 -0.00185 -0.00382 0.00800
Bi1 0.00073 0.00044 -0.00076
Bi2 -0.00229 -0.00003 0.00118
Bi3 0.00107 0.00213 0.00075

I24 moved by 0.00742 0.01303 0.00001
Sb1 -0.00064 0.00011 -0.00072
I1 0.01206 0.01328 -0.01567
I2 -0.00012 0.00111 -0.00038
I3 0.00110 -0.00103 0.00023
I4 -0.00317 0.00183 0.00482
I5 0.00101 -0.00023 0.00005
I6 0.00034 0.00012 0.00013
I7 0.00032 -0.00043 0.00072
I8 0.00025 0.00009 0.00081
I9 0.00963 -0.00258 -0.00118
I10 0.00047 -0.00064 -0.00104
I11 -0.00021 0.00124 -0.00037
I12 -0.00047 0.00035 0.00018
I13 0.00384 0.00136 0.00380
I14 -0.00061 -0.00012 0.00044
I15 -0.00064 0.00023 -0.00766
I16 0.00061 -0.00006 0.00016
I17 0.00069 -0.00017 -0.00110
I18 0.00007 0.00088 0.00116
I19 0.00024 0.00037 -0.00044
I20 -0.00019 0.00112 -0.00017
I21 -0.00075 -0.00094 -0.00009
I22 -0.00059 0.00219 0.00011
I23 -0.00100 0.00264 -0.00094
I24 -0.03205 -0.04066 0.02187
I25 0.00307 0.00253 -0.00194
I26 0.00711 0.01306 0.00131
I27 -0.00043 -0.00071 0.00026
I28 -0.00120 -0.00063 -0.00124
I29 -0.00262 -0.00082 -0.00125
I30 0.00070 0.00039 -0.00034
I31 0.00117 0.00116 0.00099
I32 0.00143 0.00234 -0.00303
W1 -0.00194 -0.00221 -0.00003
W2 0.00156 -0.00158 0.00514
W3 0.00329 0.00659 -0.00397
Bi1 0.00101 -0.00015 -0.00138
Bi2 -0.00186 0.00010 0.00056
Bi3 -0.00144 -0.00011 0.00023

I24 moved by -0.00742 -0.01303 -0.00001
Sb1 0.00037 0.00046 -0.00031
I1 -0.01516 -0.01791 0.01318
I2 -0.00039 0.00026 0.00047
I3 0.00100 -0.00089 -0.00012
I4 0.00077 -0.00161 -0.00269
I5 0.00058 -0.00024 0.00020
I6 0.00022 -0.00118 0.00095
I7 0.00007 -0.00038 0.00046
I8 0.00033 -0.00018 0.00074
I9 -0.01031 0.00229 -0.00165
I10 0.00014 -0.00059 -0.00064
I11 -0.00008 0.00121 -0.00072
I12 -0.00054 0.00008 0.00012
I13 -0.00439 -0.00036 -0.00385
I14 -0.00073 -0.00039 0.00031
I15 -0.00162 -0.00120 0.00710
I16 0.00014 -0.00027 -0.00021
I17 0.00061 -0.00047 -0.00140
I18 0.00018 0.00100 0.00109
I19 0.00046 0.00011 -0.00048
I20 -0.00048 0.00008 0.00108
I21 0.00081 -0.00058 0.00066
I22 0.00111 -0.00248 -0.00078
I23 0.00076 -0.00222 0.00109
I24 0.03805 0.04492 -0.02497
I25 -0.00097 -0.00269 0.00075
I26 -0.00914 -0.01642 -0.00098
I27 -0.00141 -0.00087 -0.00017
I28 -0.00098 -0.00109 -0.00154
I29 0.00144 -0.00001 0.00354
I30 0.00004 0.00002 0.00073
I31 0.00041 0.00101 0.00095
I32 -0.00144 -0.00025 -0.00012
W1 0.00070 0.00181 -0.00286
W2 0.00011 0.00126 0.00044
W3 -0.00127 -0.00564 0.00787
Bi1 0.00072 0.00073 -0.00063
Bi2 -0.00193 -0.00010 0.00123
Bi3 0.00185 0.00277 0.00119

I24 moved by 0.00237 0.00542 0.01378
Sb1 -0.00009 0.00058 -0.00021
I1 -0.00452 -0.00756 0.02368
I2 -0.00031 0.00099 -0.00007
I3 0.00060 -0.00056 -0.00055
I4 -0.00256 0.00644 0.01105
I5 0.00085 -0.00038 -0.00019
I6 0.00049 0.00005 0.00018
I7 -0.00003 -0.00037 0.00041
I8 0.00010 -0.00009 0.00077
I9 0.00531 -0.00179 -0.00328
I10 0.00001 -0.00073 -0.00087
I11 -0.00036 0.00109 -0.00006
I12 -0.00046 0.00019 0.00006
I13 0.00685 0.00232 0.00571
I14 -0.00036 -0.00072 0.00006
I15 -0.00941 -0.01071 0.00984
I16 -0.00097 -0.00143 -0.00080
I17 0.00070 -0.00031 -0.00134
I18 0.00030 0.00057 0.00077
I19 0.00046 -0.00012 -0.00051
I20 -0.00005 0.00084 -0.00016
I21 0.00160 -0.00015 0.00256
I22 -0.00015 0.00111 0.00022
I23 -0.00043 0.00107 -0.00013
I24 0.00136 0.00414 -0.05754
I25 0.00053 0.00017 -0.00042
I26 0.00266 0.00563 -0.00014
I27 -0.00107 -0.00091 0.00030
I28 -0.00116 -0.00081 -0.00095
I29 0.00239 -0.00634 0.01060
I30 0.00081 0.00056 -0.00016
I31 0.00087 0.00121 0.00092
I32 0.00013 0.00100 -0.00097
W1 -0.00053 -0.00128 -0.00099
W2 -0.00151 -0.00247 0.00085
W3 -0.00605 0.00178 -0.00306
Bi1 0.00046 0.00047 -0.00065
Bi2 -0.00135 0.00044 0.00077
Bi3 0.00490 0.00606 0.00429

I24 moved by -0.00237 -0.00542 -0.01378
Sb1 -0.00017 -0.00001 -0.00082
I1 0.00130 0.00239 -0.02538
I2 -0.00020 0.00037 0.00017
I3 0.00147 -0.00136 0.00064
I4 0.00017 -0.00648 -0.00931
I5 0.00074 -0.00009 0.00045
I6 0.00008 -0.00112 0.00091
I7 0.00042 -0.00045 0.00076
I8 0.00047 0.00000 0.00078
I9 -0.00580 0.00141 0.00050
I10 0.00059 -0.00050 -0.00081
I11 0.00008 0.00137 -0.00104
I12 -0.00055 0.00024 0.00024
I13 -0.00748 -0.00134 -0.00587
I14 -0.00098 0.00021 0.00069
I15 0.00696 0.00950 -0.01024
I16 0.00170 0.00108 0.00073
I17 0.00059 -0.00033 -0.00117
I18 -0.00005 0.00130 0.00147
I19 0.00025 0.00058 -0.00041
I20 -0.00063 0.00036 0.00108
I21 -0.00152 -0.00137 -0.00198
I22 0.00065 -0.00139 -0.00088
I23 0.00024 -0.00074 0.00030
I24 0.00493 0.00084 0.05419
I25 0.00144 -0.00041 -0.00068
I26 -0.00440 -0.00845 0.00059
I27 -0.00077 -0.00066 -0.00021
I28 -0.00101 -0.00092 -0.00183
I29 -0.00368 0.00571 -0.00860
I30 -0.00008 -0.00017 0.00057
I31 0.00071 0.00096 0.00100
I32 -0.00017 0.00105 -0.00212
W1 -0.00075 0.00092 -0.00192
W2 0.00322 0.00220 0.00459
W3 0.00783 -0.00105 0.00672
Bi1 0.00126 0.00013 -0.00135
Bi2 -0.00243 -0.00046 0.00103
Bi3 -0.00442 -0.00332 -0.00278

I25 moved by 0.01500 0.00003 0.00002
Sb1 -0.00065 0.00053 0.00029
I1 -0.00157 -0.00217 0.00024
I2 0.00527 -0.00276 0.00074
I3 0.00126 -0.00107 -0.00014
I4 -0.00028 -0.00066 0.00109
I5 0.00159 -0.00048 -0.00031
I6 0.00114 -0.00214 0.00105
I7 -0.00003 -0.00069 0.00027
I8 0.00044 0.00027 0.00053
I9 0.00068 -0.00095 -0.00196
I10 0.00029 -0.00068 -0.00103
I11 -0.00016 0.00145 -0.00069
I12 -0.00096 0.00051 -0.00033
I13 0.00068 0.00093 0.00063
I14 -0.00110 -0.00004 0.00018
I15 -0.00075 -0.00008 -0.00122
I16 0.00160 -0.00064 -0.00193
I17 0.00137 -0.00009 -0.00118
I18 0.00018 0.00109 0.00115
I19 0.00044 0.00022 -0.00059
I20 0.00833 -0.00112 -0.00101
I21 -0.00206 -0.00138 -0.00104
I22 0.00160 -0.00145 -0.00088
I23 0.00349 -0.00205 0.00041
I24 0.00416 0.00319 -0.00287
I25 -0.08545 0.02945 0.04323
I26 0.00027 -0.00197 0.00104
I27 0.00007 -0.00030 0.00071
I28 0.02707 0.00055 0.00105
I29 -0.00056 -0.00038 0.00120
I30 0.00433 0.00474 -0.01072
I31 0.00195 0.00227 0.00228
I32 0.00492 -0.01264 -0.00189
W1 -0.00591 0.00253 -0.00142
W2 0.03293 -0.01821 -0.02952
W3 -0.00267 0.00311 0.00104
Bi1 0.00076 -0.00044 -0.00082
Bi2 -0.00312 -0.00006 0.00148
Bi3 0.00047 0.00160 0.00095

I25 moved by -0.01500 -0.00003 -0.00002
Sb1 0.00039 0.00000 -0.00131
I1 -0.00135 -0.00238 -0.00325
I2 -0.00580 0.00413 -0.00058
I3 0.00083 -0.00085 0.00025
I4 -0.00216 0.00086 0.00104
I5 0.00000 0.00001 0.00056
I6 -0.00057 0.00111 0.00001
I7 0.00042 -0.00012 0.00091
I8 0.00013 -0.00035 0.00101
I9 -0.00127 0.00057 -0.00086
I10 0.00031 -0.00055 -0.00065
I11 -0.00013 0.00101 -0.00041
I12 -0.00004 -0.00007 0.00064
I13 -0.00121 0.00009 -0.00067
I14 -0.00025 -0.00045 0.00060
I15 -0.00156 -0.00092 0.00061
I16 -0.00087 0.00029 0.00187
I17 -0.00007 -0.00054 -0.00132
I18 0.00007 0.00078 0.00109
I19 0.00027 0.00025 -0.00034
I20 -0.00894 0.00240 0.00207
I21 0.00213 -0.00011 0.00170
I22 -0.00111 0.00119 0.00022
I23 -0.00387 0.00252 -0.00028
I24 0.00082 0.00043 -0.00022
I25 0.08520 -0.02826 -0.04198
I26 -0.00200 -0.00089 -0.00064
I27 -0.00191 -0.00127 -0.00063
I28 -0.02848 -0.00220 -0.00372
I29 -0.00062 -0.00041 0.00102
I30 -0.00361 -0.00430 0.01101
I31 -0.00034 -0.00008 -0.00034
I32 -0.00497 0.01459 -0.00125
W1 0.00453 -0.00294 -0.00152
W2 -0.02946 0.01628 0.03241
W3 0.00523 -0.00196 0.00330
Bi1 0.00096 0.00102 -0.00118
Bi2 -0.00066 0.00005 0.00032
Bi3 -0.00003 0.00110 0.00050

I25 moved by 0.00742 0.01303 0.00001
Sb1 -0.00109 0.00040 -0.00007
I1 -0.00137 -0.00190 -0.00133
I2 -0.00057 0.00051 -0.00081
I3 0.00130 -0.00110 -0.00015
I4 -0.00148 -0.00028 0.00116
I5 0.00175 -0.00035 -0.00043
I6 0.00114 -0.00029 -0.00034
I7 0.00019 -0.00045 0.00051
I8 0.00038 0.00022 0.00073
I9 -0.00006 -0.00050 -0.00147
I10 0.00026 -0.00074 -0.00090
I11 -0.00012 0.00124 -0.00052
I12 -0.00047 0.00026 0.00021
I13 -0.00057 0.00094 -0.00072
I14 -0.00067 -0.00022 0.00051
I15 -0.00095 -0.00022 -0.00065
I16 0.00036 -0.00046 -0.00028
I17 0.00063 0.00007 -0.00078
I18 0.00007 0.00100 0.00116
I19 0.00039 0.00025 -0.00045
I20 0.00094 0.00372 0.00104
I21 -0.00179 0.00215 0.00875
I22 0.00027 -0.00045 -0.00045
I23 0.00226 0.00068 -0.00062
I24 0.00418 0.00453 -0.00289
I25 -0.01601 -0.02380 0.00586
I26 0.00074 0.00082 -0.00008
I27 -0.00039 0.00055 0.00064
I28 0.01321 -0.00265 0.00014
I29 -0.00043 0.00022 0.00089
I30 0.00618 0.00296 -0.01170
I31 0.00129 0.00246 0.00173
I32 -0.00977 0.01226 -0.00166
W1 -0.00316 -0.00303 -0.00163
W2 0.00316 0.00008 0.00086
W3 0.00093 -0.00032 0.00345
Bi1 0.00068 0.00006 -0.00119
Bi2 -0.00151 0.00001 0.00090
Bi3 0.00009 0.00137 0.00060

I25 moved by -0.00742 -0.01303 -0.00001
Sb1 0.00084 0.00015 -0.00096
I1 -0.00157 -0.00266 -0.00169
I2 0.00002 0.00085 0.00095
I3 0.00078 -0.00082 0.00026
I4 -0.00095 0.00048 0.00097
I5 -0.00018 -0.00012 0.00070
I6 -0.00058 -0.00073 0.00142
I7 0.00020 -0.00036 0.00067
I8 0.00018 -0.00031 0.00081
I9 -0.00052 0.00012 -0.00135
I10 0.00034 -0.00049 -0.00079
I11 -0.00016 0.00121 -0.00058
I12 -0.00054 0.00017 0.00009
I13 0.00002 0.00007 0.00064
I14 -0.00067 -0.00028 0.00026
I15 -0.00136 -0.00079 0.00004
I16 0.00038 0.00011 0.00019
I17 0.00066 -0.00070 -0.00172
I18 0.00018 0.00088 0.00108
I19 0.00032 0.00022 -0.00047
I20 -0.00177 -0.00247 -0.00001
I21 0.00189 -0.00365 -0.00821
I22 0.00024 0.00018 -0.00022
I23 -0.00249 -0.00028 0.00077
I24 0.00073 -0.00102 -0.00017
I25 0.01820 0.02350 -0.00713
I26 -0.00239 -0.00350 0.00046
I27 -0.00146 -0.00211 -0.00055
I28 -0.01529 0.00086 -0.00290
I29 -0.00073 -0.00097 0.00133
I30 -0.00540 -0.00258 0.01196
I31 0.00027 -0.00030 0.00020
I32 0.00985 -0.01023 -0.00144
W1 0.00195 0.00259 -0.00125
W2 -0.00172 -0.00026 0.00474
W3 0.00160 0.00141 0.00098
Bi1 0.00104 0.00053 -0.00082
Bi2 -0.00226 -0.00003 0.00090
Bi3 0.00034 0.00133 0.00084

I25 moved by 0.00237 0.00542 0.01378
Sb1 0.00145 0.00003 -0.00123
I1 -0.00111 -0.00202 -0.00310
I2 -0.00179 0.00075 0.00466
I3 0.00073 -0.00078 0.00026
I4 -0.00149 0.00026 0.00103
I5 -0.00060 0.00003 0.00104
I6 -0.00010 0.00099 -0.00030
I7 0.00022 -0.00028 0.00079
I8 -0.00001 0.00007 0.00073
I9 -0.00057 0.00022 -0.00136
I10 0.00001 -0.00055 -0.00073
I11 -0.00015 0.00113 -0.00054
I12 -0.00082 0.00036 -0.00014
I13 -0.00138 -0.00005 -0.00104
I14 -0.00053 -0.00009 0.00075
I15 -0.00149 -0.00062 0.00007
I16 -0.00249 0.00048 0.00449
I17 -0.00013 0.00044 -0.00017
I18 -0.00005 0.00096 0.00125
I19 0.00031 0.00037 -0.00026
I20 -0.00571 0.00410 0.00670
I21 -0.00108 0.00907 0.01732
I22 -0.00088 0.00037 0.00014
I23 0.00039 0.00206 -0.00094
I24 0.00188 0.00222 -0.00145
I25 0.03643 -0.02647 -0.05621
I26 -0.00046 0.00021 -0.00086
I27 -0.00182 0.00007 0.00025
I28 0.00330 -0.00191 -0.00386
I29 0.00034 0.00092 0.00074
I30 -0.00778 -0.00712 0.01065
I31 -0.00037 0.00162 0.00088
I32 -0.00614 0.00949 -0.00490
W1 0.00526 -0.00551 -0.00253
W2 -0.01695 0.01062 0.02376
W3 0.00238 -0.00234 0.00491
Bi1 0.00078 -0.00021 -0.00133
Bi2 0.00013 -0.00003 0.00006
Bi3 0.00031 0.00115 0.00045

I25 moved by -0.00237 -0.00542 -0.01378
Sb1 -0.00172 0.00053 0.00020
I1 -0.00182 -0.00253 0.00012
I2 0.00134 0.00061 -0.00467
I3 0.00135 -0.00115 -0.00016
I4 -0.00093 -0.00006 0.00110
I5 0.00220 -0.00050 -0.00079
I6 0.00068 -0.00206 0.00137
I7 0.00017 -0.00053 0.00037
I8 0.00058 -0.00017 0.00081
I9 -0.00001 -0.00059 -0.00145
I10 0.00060 -0.00068 -0.00096
I11 -0.00014 0.00132 -0.00055
I12 -0.00018 0.00007 0.00044
I13 0.00085 0.00110 0.00098
I14 -0.00078 -0.00041 0.00004
I15 -0.00080 -0.00038 -0.00070
I16 0.00314 -0.00081 -0.00444
I17 0.00141 -0.00109 -0.00235
I18 0.00030 0.00091 0.00098
I19 0.00039 0.00010 -0.00067
I20 0.00497 -0.00293 -0.00586
I21 0.00119 -0.01093 -0.01722
I22 0.00141 -0.00065 -0.00084
I23 -0.00059 -0.00166 0.00106
I24 0.00314 0.00144 -0.00169
I25 -0.03599 0.02686 0.05617
I26 -0.00126 -0.00301 0.00123
I27 -0.00002 -0.00166 -0.00019
I28 -0.00560 0.00018 0.00105
I29 -0.00151 -0.00168 0.00149
I30 0.00865 0.00767 -0.01030
I31 0.00196 0.00054 0.00102
I32 0.00613 -0.00739 0.00186
W1 -0.00665 0.00517 -0.00013
W2 0.02025 -0.01139 -0.01891
W3 0.00013 0.00338 -0.00050
Bi1 0.00096 0.00083 -0.00068
Bi2 -0.00391 0.00001 0.00174
Bi3 0.00012 0.00154 0.00100

I26 moved by 0.01500 0.00003 0.00002
Sb1 -0.00012 0.00026 -0.00063
I1 -0.00115 -0.00175 -0.00110
I2 0.00036 0.00064 0.00003
I3 0.00198 -0.00189 -0.00071
I4 0.00563 0.00648 -0.01223
I5 0.00076 -0.00024 0.00018
I6 -0.00038 -0.00060 0.00035
I7 0.00014 -0.00047 0.00063
I8 0.00029 -0.00003 0.00076
I9 0.00312 -0.01091 -0.00191
I10 0.00043 -0.00068 -0.00099
I11 -0.00011 0.00126 -0.00042
I12 -0.00056 0.00049 0.00007
I13 0.00297 -0.00383 0.00768
I14 -0.00082 -0.00120 0.00167
I15 -0.00099 -0.00045 -0.00027
I16 0.00028 -0.00016 0.00014
I17 0.00062 -0.00024 -0.00116
I18 0.00032 0.00095 0.00104
I19 0.00076 0.00006 -0.00064
I20 -0.00027 0.00080 0.00039
I21 0.00086 -0.00060 0.00059
I22 0.00319 -0.00011 -0.00090
I23 -0.00046 -0.00085 0.00022
I24 0.00553 0.00952 -0.00124
I25 0.00214 0.00102 -0.00079
I26 -0.03375 0.00259 0.00098
I27 0.00305 -0.00234 0.00013
I28 0.00039 -0.00200 -0.00086
I29 0.00175 -0.00357 0.00218
I30 0.00065 0.00035 0.00030
I31 0.00109 0.00089 0.00090
I32 0.00015 0.00083 -0.00148
W1 -0.00055 0.00233 -0.00061
W2 -0.00166 -0.00050 0.00172
W3 0.00600 0.00226 0.00540
Bi1 0.00045 -0.00008 -0.00054
Bi2 -0.00170 0.00012 0.00059
Bi3 -0.00037 0.00167 0.00053

I26 moved by -0.01500 -0.00003 -0.00002
Sb1 -0.00013 0.00030 -0.00040
I1 -0.00178 -0.00278 -0.00186
I2 -0.00085 0.00070 0.00007
I3 0.00007 -0.00002 0.00088
I4 -0.00801 -0.00619 0.01417
I5 0.00082 -0.00023 0.00009
I6 0.00095 -0.00047 0.00075
I7 0.00024 -0.00034 0.00054
I8 0.00028 -0.00007 0.00078
I9 -0.00370 0.01069 -0.00086
I10 0.00018 -0.00055 -0.00070
I11 -0.00018 0.00120 -0.00069
I12 -0.00045 -0.00006 0.00024
I13 -0.00350 0.00491 -0.00785
I14 -0.00054 0.00071 -0.00096
I15 -0.00131 -0.00054 -0.00037
I16 0.00046 -0.00019 -0.00021
I17 0.00067 -0.00040 -0.00135
I18 -0.00007 0.00093 0.00120
I19 -0.00006 0.00042 -0.00029
I20 -0.00041 0.00040 0.00053
I21 -0.00079 -0.00093 -0.00001
I22 -0.00243 -0.00018 0.00021
I23 0.00026 0.00123 -0.00008
I24 -0.00053 -0.00580 -0.00188
I25 -0.00013 -0.00131 -0.00035
I26 0.03198 -0.00508 -0.00078
I27 -0.00508 0.00082 -0.00001
I28 -0.00255 0.00026 -0.00191
I29 -0.00299 0.00268 0.00011
I30 0.00008 0.00004 0.00011
I31 0.00047 0.00129 0.00103
I32 -0.00016 0.00124 -0.00163
W1 -0.00079 -0.00278 -0.00236
W2 0.00330 0.00024 0.00379
W3 -0.00332 -0.00173 -0.00059
Bi1 0.00128 0.00068 -0.00147
Bi2 -0.00209 -0.00015 0.00122
Bi3 0.00079 0.00103 0.00092

I26 moved by 0.00742 0.01303 0.00001
Sb1 -0.00126 0.00009 0.00008
I1 -0.00103 -0.00174 -0.00201
I2 -0.00083 0.00148 0.00102
I3 0.00220 -0.00106 -0.00177
I4 0.00714 0.00414 -0.01205
I5 0.00139 -0.00035 -0.00031
I6 -0.00019 0.00019 0.00065
I7 0.00025 -0.00027 0.00071
I8 0.00023 0.00000 0.00064
I9 -0.00760 0.01070 -0.00142
I10 0.00051 -0.00043 -0.00161
I11 -0.00013 0.00121 -0.00080
I12 -0.00070 0.00122 -0.00043
I13 -0.00161 -0.00099 -0.00200
I14 -0.00225 0.00213 -0.00367
I15 -0.00121 -0.00056 0.00020
I16 0.00042 -0.00010 0.00006
I17 0.00050 -0.00035 -0.00123
I18 0.00016 0.00088 0.00091
I19 0.00083 0.00041 -0.00125
I20 -0.00063 0.00111 0.00118
I21 0.00071 -0.00035 0.00084
I22 0.00117 0.00079 0.00037
I23 -0.00051 0.00175 -0.00067
I24 0.01143 0.01637 -0.00017
I25 0.00109 0.00281 -0.00004
I26 -0.01350 -0.10030 0.05706
I27 0.00361 -0.00045 0.00145
I28 -0.00105 0.00110 -0.00084
I29 0.00419 0.00703 -0.00154
I30 0.00018 0.00225 -0.00031
I31 0.00128 0.00152 0.00142
I32 0.00020 0.00198 -0.00178
W1 -0.00096 -0.00450 -0.00338
W2 0.00000 -0.00287 0.00212
W3 -0.00333 0.05616 -0.03483
Bi1 0.00130 -0.00126 0.00039
Bi2 -0.00162 -0.00014 0.00114
Bi3 -0.00038 0.00041 0.00187

I26 moved by -0.00742 -0.01303 -0.00001
Sb1 0.00101 0.00047 -0.00110
I1 -0.00193 -0.00282 -0.00089
I2 0.00030 -0.00014 -0.00094
I3 -0.00010 -0.00087 0.00187
I4 -0.00952 -0.00394 0.01402
I5 0.00019 -0.00012 0.00057
I6 0.00075 -0.00127 0.00044
I7 0.00014 -0.00055 0.00046
I8 0.00033 -0.00009 0.00090
I9 0.00689 -0.01097 -0.00140
I10 0.00010 -0.00080 -0.00009
I11 -0.00016 0.00124 -0.00030
I12 -0.00031 -0.00081 0.00074
I13 0.00110 0.00199 0.00197
I14 0.00093 -0.00264 0.00446
I15 -0.00107 -0.00042 -0.00085
I16 0.00032 -0.00024 -0.00013
I17 0.00080 -0.00029 -0.00128
I18 0.00009 0.00099 0.00133
I19 -0.00012 0.00006 0.00031
I20 -0.00006 0.00009 -0.00026
I21 -0.00066 -0.00118 -0.00028
I22 -0.00071 -0.00107 -0.00101
I23 0.00030 -0.00138 0.00083
I24 -0.00616 -0.01235 -0.00296
I25 0.00091 -0.00319 -0.00112
I26 0.01212 0.09420 -0.05399
I27 -0.00557 -0.00111 -0.00138
I28 -0.00114 -0.00284 -0.00196
I29 -0.00533 -0.00775 0.00378
I30 0.00054 -0.00188 0.00074
I31 0.00028 0.00066 0.00052
I32 -0.00021 0.00006 -0.00133
W1 -0.00020 0.00414 0.00049
W2 0.00171 0.00261 0.00340
W3 0.00538 -0.05209 0.03660
Bi1 0.00042 0.00188 -0.00240
Bi2 -0.00218 0.00014 0.00067
Bi3 0.00080 0.00226 -0.00043

I26 moved by 0.00237 0.00542 0.01378
Sb1 -0.00013 0.00046 -0.00061
I1 -0.00031 -0.00057 -0.00039
I2 0.00009 0.00034 -0.00028
I3 -0.00044 -0.00003 0.00148
I4 -0.01182 -0.00593 0.01193
I5 0.00087 -0.00026 0.00013
I6 0.00015 -0.00025 0.00020
I7 0.00023 -0.00040 0.00061
I8 0.00029 -0.00004 0.00079
I9 -0.00376 0.00438 -0.00403
I10 0.00034 -0.00067 -0.00092
I11 -0.00009 0.00109 -0.00068
I12 -0.00047 -0.00001 0.00024
I13 0.00637 -0.00570 0.01042
I14 0.00097 -0.00416 0.00478
I15 -0.00106 -0.00047 -0.00018
I16 0.00047 -0.00007 -0.00006
I17 0.00069 -0.00031 -0.00130
I18 0.00001 0.00093 0.00110
I19 0.00012 0.00042 -0.00055
I20 0.00037 -0.00017 -0.00001
I21 -0.00123 -0.00178 -0.00046
I22 -0.00001 -0.00030 -0.00050
I23 -0.00031 0.00131 0.00037
I24 0.00637 0.00846 -0.00182
I25 0.00176 0.00034 -0.00123
I26 -0.00382 0.01612 -0.04798
I27 -0.00072 -0.00128 -0.00034
I28 -0.00170 -0.00057 -0.00160
I29 -0.00230 -0.00185 0.00430
I30 0.00067 -0.00084 0.00081
I31 0.00054 0.00099 0.00075
I32 0.00035 0.00092 -0.00170
W1 0.00000 -0.00060 0.00033
W2 0.00016 0.00386 0.00535
W3 0.00846 -0.01507 0.02016
Bi1 0.00102 0.00029 -0.00116
Bi2 -0.00193 0.00011 0.00077
Bi3 -0.00020 0.00131 0.00127

I26 moved by -0.00237 -0.00542 -0.01378
Sb1 -0.00011 0.00010 -0.00042
I1 -0.00255 -0.00387 -0.00247
I2 -0.00060 0.00101 0.00037
I3 0.00246 -0.00187 -0.00129
I4 0.00957 0.00619 -0.00986
I5 0.00071 -0.00021 0.00013
I6 0.00042 -0.00082 0.00088
I7 0.00016 -0.00041 0.00056
I8 0.00028 -0.00005 0.00075
I9 0.00318 -0.00481 0.00117
I10 0.00027 -0.00056 -0.00077
I11 -0.00020 0.00137 -0.00041
I12 -0.00054 0.00045 0.00006
I13 -0.00706 0.00690 -0.01070
I14 -0.00230 0.00359 -0.00401
I15 -0.00123 -0.00053 -0.00045
I16 0.00027 -0.00027 -0.00001
I17 0.00061 -0.00033 -0.00121
I18 0.00024 0.00094 0.00115
I19 0.00058 0.00006 -0.00038
I20 -0.00106 0.00139 0.00092
I21 0.00131 0.00026 0.00104
I22 0.00054 0.00000 -0.00020
I23 0.00011 -0.00095 -0.00020
I24 -0.00133 -0.00478 -0.00131
I25 0.00025 -0.00060 0.00009
I26 0.00211 -0.01915 0.04806
I27 -0.00110 -0.00029 0.00042
I28 -0.00047 -0.00117 -0.00120
I29 0.00114 0.00096 -0.00206
I30 0.00005 0.00125 -0.00049
I31 0.00104 0.00117 0.00117
I32 -0.00037 0.00115 -0.00142
W1 -0.00131 0.00028 -0.00318
W2 0.00152 -0.00422 0.00023
W3 -0.00601 0.01628 -0.01535
Bi1 0.00071 0.00030 -0.00083
Bi2 -0.00186 -0.00013 0.00103
Bi3 0.00060 0.00138 0.00020

I27 moved by 0.01500 0.00003 0.00002
Sb1 -0.00060 -0.00059 -0.00168
I1 -0.00147 -0.00233 -0.00119
I2 -0.00320 -0.00108 -0.00133
I3 0.00216 -0.00024 0.00388
I4 -0.00052 -0.00006 -0.00004
I5 0.00085 0.00004 0.00079
I6 0.00479 -0.00349 0.01196
I7 0.00110 -0.00014 0.00143
I8 0.00036 0.00001 0.00082
I9 0.00121 -0.00069 -0.00222
I10 0.00032 -0.00074 -0.00092
I11 -0.00011 0.00112 -0.00010
I12 -0.00033 0.00073 0.00054
I13 0.00237 0.00141 0.00265
I14 -0.00070 -0.00025 0.00034
I15 -0.00096 -0.00039 -0.00033
I16 0.00023 -0.00038 0.00032
I17 0.00047 -0.00033 -0.00102
I18 0.00001 0.00080 0.00124
I19 0.00052 0.00000 -0.00024
I20 0.00077 0.00054 -0.00029
I21 0.00032 -0.00028 -0.00005
I22 0.02476 0.00054 -0.00032
I23 0.00396 0.01488 -0.00098
I24 0.00286 0.00218 -0.00193
I25 0.00201 -0.00009 -0.00174
I26 0.00330 0.00162 -0.00151
I27 -0.08973 -0.03956 -0.04452
I28 0.00041 0.00014 -0.00049
I29 0.00000 0.00096 0.00014
I30 0.00058 0.00058 -0.00003
I31 0.00937 0.00418 0.00487
I32 0.00174 0.00177 -0.00279
W1 0.03498 0.02015 0.02692
W2 -0.00377 -0.00412 0.00541
W3 0.00297 0.00036 0.00289
Bi1 0.00084 0.00014 -0.00125
Bi2 -0.00159 0.00070 0.00037
Bi3 -0.00029 0.00194 0.00039

I27 moved by -0.01500 -0.00003 -0.00002
Sb1 0.00037 0.00117 0.00067
I1 -0.00145 -0.00221 -0.00182
I2 0.00264 0.00248 0.00151
I3 -0.00009 -0.00169 -0.00371
I4 -0.00190 0.00027 0.00217
I5 0.00074 -0.00051 -0.00052
I6 -0.00420 0.00244 -0.01100
I7 -0.00072 -0.00068 -0.00027
I8 0.00020 -0.00010 0.00072
I9 -0.00177 0.00035 -0.00060
I10 0.00028 -0.00049 -0.00077
I11 -0.00018 0.00135 -0.00101
I12 -0.00068 -0.00032 -0.00024
I13 -0.00288 -0.00041 -0.00265
I14 -0.00064 -0.00026 0.00041
I15 -0.00134 -0.00061 -0.00029
I16 0.00050 0.00003 -0.00039
I17 0.00082 -0.00031 -0.00149
I18 0.00024 0.00107 0.00100
I19 0.00019 0.00047 -0.00069
I20 -0.00146 0.00067 0.00122
I21 -0.00024 -0.00125 0.00065
I22 -0.02502 -0.00082 -0.00035
I23 -0.00410 -0.01463 0.00114
I24 0.00213 0.00147 -0.00119
I25 0.00003 -0.00021 0.00061
I26 -0.00481 -0.00434 0.00182
I27 0.08982 0.03967 0.04687
I28 -0.00260 -0.00189 -0.00231
I29 -0.00118 -0.00169 0.00205
I30 0.00014 -0.00018 0.00043
I31 -0.00797 -0.00196 -0.00287
I32 -0.00176 0.00023 -0.00027
W1 -0.03780 -0.02232 -0.03216
W2 0.00549 0.00394 0.00006
W3 -0.00020 0.00075 0.00152
Bi1 0.00088 0.00047 -0.00075
Bi2 -0.00219 -0.00073 0.00145
Bi3 0.00071 0.00077 0.00107

I27 moved by 0.00742 0.01303 0.00001
Sb1 -0.00070 -0.00071 -0.00153
I1 -0.00152 -0.00234 -0.00119
I2 -0.00302 0.00648 0.01155
I3 0.00294 -0.00045 0.00492
I4 -0.00064 0.00051 0.00049
I5 0.00083 -0.00007 0.00048
I6 -0.00103 -0.00223 0.00063
I7 0.00075 -0.00020 0.00180
I8 0.00039 -0.00008 0.00077
I9 0.00178 0.00074 -0.00203
I10 0.00030 -0.00070 -0.00086
I11 -0.00008 0.00109 0.00010
I12 -0.00004 0.00000 0.00042
I13 0.00251 0.00156 0.00232
I14 -0.00050 -0.00044 0.00054
I15 -0.00080 -0.00040 -0.00025
I16 0.00008 -0.00020 0.00031
I17 0.00042 -0.00045 -0.00110
I18 0.00003 0.00074 0.00129
I19 0.00051 0.00020 -0.00055
I20 0.00118 0.00131 -0.00048
I21 0.00069 -0.00080 0.00005
I22 0.01455 -0.00199 -0.00004
I23 0.01246 0.02579 -0.00186
I24 0.00292 0.00195 -0.00188
I25 0.00189 0.00102 -0.00080
I26 -0.00022 0.00117 -0.00131
I27 -0.07823 -0.06774 -0.04750
I28 0.00021 -0.00020 -0.00069
I29 -0.00034 0.00111 -0.00051
I30 -0.00012 0.00133 -0.00014
I31 0.00598 0.00876 0.00502
I32 -0.00255 0.00641 -0.00432
W1 0.03893 0.02207 0.02902
W2 -0.00224 -0.00495 0.00560
W3 0.00408 -0.00165 0.00219
Bi1 0.00056 0.00073 -0.00098
Bi2 -0.00153 0.00080 0.00024
Bi3 -0.00043 0.00182 0.00028

I27 moved by -0.00742 -0.01303 -0.00001
Sb1 0.00048 0.00129 0.00052
I1 -0.00141 -0.00220 -0.00182
I2 0.00254 -0.00509 -0.01152
I3 -0.00085 -0.00149 -0.00472
I4 -0.00177 -0.00034 0.00160
I5 0.00076 -0.00039 -0.00020
I6 0.00161 0.00112 0.00050
I7 -0.00036 -0.00062 -0.00067
I8 0.00018 -0.00001 0.00077
I9 -0.00222 -0.00103 -0.00083
I10 0.00030 -0.00054 -0.00083
I11 -0.00020 0.00138 -0.00120
I12 -0.00098 0.00042 -0.00012
I13 -0.00302 -0.00053 -0.00233
I14 -0.00084 -0.00007 0.00022
I15 -0.00150 -0.00061 -0.00037
I16 0.00066 -0.00015 -0.00038
I17 0.00088 -0.00019 -0.00142
I18 0.00022 0.00113 0.00095
I19 0.00020 0.00027 -0.00038
I20 -0.00187 -0.00010 0.00139
I21 -0.00063 -0.00074 0.00053
I22 -0.01417 0.00179 -0.00066
I23 -0.01300 -0.02623 0.00211
I24 0.00208 0.00170 -0.00124
I25 0.00008 -0.00122 -0.00027
I26 -0.00148 -0.00401 0.00168
I27 0.07913 0.06766 0.05019
I28 -0.00240 -0.00153 -0.00209
I29 -0.00082 -0.00189 0.00276
I30 0.00083 -0.00093 0.00056
I31 -0.00442 -0.00675 -0.00300
I32 0.00242 -0.00424 0.00120
W1 -0.04286 -0.02330 -0.03472
W2 0.00407 0.00457 -0.00012
W3 -0.00142 0.00293 0.00218
Bi1 0.00115 -0.00012 -0.00103
Bi2 -0.00226 -0.00084 0.00158
Bi3 0.00087 0.00089 0.00118

I27 moved by 0.00237 0.00542 0.01378
Sb1 -0.00029 -0.00064 -0.00165
I1 -0.00144 -0.00216 -0.00158
I2 -0.00330 0.01506 0.01933
I3 0.00560 0.00153 0.00964
I4 -0.00051 0.00036 0.00059
I5 0.00084 -0.00007 0.00086
I6 0.00998 -0.00610 0.01511
I7 -0.00055 -0.00020 0.00230
I8 0.00045 -0.00017 0.00073
I9 0.00162 -0.00007 -0.00229
I10 0.00031 -0.00062 -0.00086
I11 -0.00014 0.00120 -0.00059
I12 -0.00014 -0.00033 0.00110
I13 0.00007 0.00058 0.00383
I14 -0.00038 -0.00067 0.00064
I15 -0.00091 -0.00053 -0.00006
I16 0.00007 -0.00034 0.00041
I17 0.00040 -0.00027 -0.00130
I18 0.00001 0.00079 0.00116
I19 0.00063 -0.00017 -0.00019
I20 0.00037 0.00081 -0.00018
I21 -0.00005 -0.00074 -0.00030
I22 0.00625 -0.00076 -0.00248
I23 0.00580 0.01054 -0.00363
I24 0.00288 0.00196 -0.00150
I25 0.00194 0.00063 -0.00060
I26 -0.00075 0.00100 -0.00133
I27 -0.06950 -0.05378 -0.07908
I28 -0.00020 -0.00038 -0.00098
I29 -0.00038 0.00054 0.00027
I30 -0.00003 0.00154 -0.00030
I31 0.00326 0.00570 0.00842
I32 -0.00084 0.00457 -0.00337
W1 0.04083 0.02348 0.02937
W2 -0.00089 -0.00426 0.00566
W3 0.00020 -0.00197 0.00383
Bi1 0.00045 0.00134 -0.00178
Bi2 -0.00131 0.00009 0.00054
Bi3 -0.00035 0.00248 0.00029

I27 moved by -0.00237 -0.00542 -0.01378
Sb1 0.00003 0.00121 0.00064
I1 -0.00149 -0.00239 -0.00142
I2 0.00292 -0.01411 -0.01973
I3 -0.00336 -0.00335 -0.00921
I4 -0.00192 -0.00014 0.00152
I5 0.00074 -0.00040 -0.00060
I6 -0.00964 0.00521 -0.01432
I7 0.00091 -0.00063 -0.00108
I8 0.00012 0.00007 0.00081
I9 -0.00218 -0.00033 -0.00057
I10 0.00030 -0.00061 -0.00082
I11 -0.00015 0.00126 -0.00051
I12 -0.00087 0.00077 -0.00082
I13 -0.00064 0.00045 -0.00396
I14 -0.00097 0.00016 0.00011
I15 -0.00138 -0.00047 -0.00057
I16 0.00066 -0.00001 -0.00047
I17 0.00089 -0.00038 -0.00120
I18 0.00024 0.00108 0.00108
I19 0.00007 0.00065 -0.00074
I20 -0.00104 0.00040 0.00108
I21 0.00012 -0.00079 0.00088
I22 -0.00566 0.00049 0.00183
I23 -0.00600 -0.01015 0.00386
I24 0.00213 0.00169 -0.00163
I25 0.00006 -0.00085 -0.00050
I26 -0.00101 -0.00380 0.00169
I27 0.07107 0.05431 0.08147
I28 -0.00198 -0.00135 -0.00179
I29 -0.00077 -0.00131 0.00195
I30 0.00075 -0.00114 0.00071
I31 -0.00161 -0.00359 -0.00669
I32 0.00081 -0.00253 0.00026
W1 -0.04576 -0.02578 -0.03404
W2 0.00260 0.00394 -0.00014
W3 0.00238 0.00307 0.00069
Bi1 0.00128 -0.00076 -0.00021
Bi2 -0.00248 -0.00011 0.00126
Bi3 0.00079 0.00021 0.00117

I28 moved by 0.01500 0.00003 0.00002
Sb1 0.00019 0.00048 -0.00101
I1 -0.00139 -0.00223 -0.00101
I2 0.00055 0.00034 -0.00124
I3 0.00095 -0.00068 -0.00002
I4 -0.00034 -0.00037 0.00050
I5 0.00058 -0.00020 0.00031
I6 0.00075 0.00032 -0.00017
I7 0.00015 -0.00052 0.00074
I8 0.00040 -0.00052 0.00115
I9 0.00294 -0.00407 -0.00225
I10 -0.00028 -0.00059 -0.00043
I11 -0.00001 0.00103 -0.00037
I12 -0.00054 -0.00027 0.00048
I13 0.00021 0.00085 0.00025
I14 -0.00112 -0.00119 -0.00064
I15 -0.00097 -0.00009 -0.00053
I16 0.00041 -0.00021 0.00001
I17 0.00083 -0.00034 -0.00126
I18 0.00071 0.00114 0.00178
I19 0.00021 0.00033 -0.00018
I20 -0.00354 0.00044 -0.00042
I21 0.00770 0.00144 0.00500
I22 0.00378 -0.00066 -0.00205
I23 0.00171 0.00145 -0.00029
I24 0.00248 0.00171 -0.00159
I25 0.02837 0.00047 -0.00072
I26 0.00061 -0.00222 -0.00041
I27 0.00059 -0.00014 0.00051
I28 -0.07659 -0.02514 -0.03265
I29 0.00062 0.00031 -0.00007
I30 0.00413 -0.00427 0.01070
I31 0.00414 0.00330 0.00159
I32 0.00430 0.01294 -0.00153
W1 -0.00460 0.00065 -0.00036
W2 0.02608 0.01385 0.02299
W3 -0.00404 0.00082 0.00520
Bi1 0.00068 0.00119 -0.00228
Bi2 -0.00238 -0.00002 0.00065
Bi3 0.00172 0.00066 -0.00039

I28 moved by -0.01500 -0.00003 -0.00002
Sb1 -0.00044 0.00005 -0.00001
I1 -0.00153 -0.00231 -0.00202
I2 -0.00106 0.00102 0.00135
I3 0.00113 -0.00125 0.00014
I4 -0.00209 0.00057 0.00163
I5 0.00100 -0.00027 -0.00005
I6 -0.00019 -0.00136 0.00121
I7 0.00024 -0.00029 0.00044
I8 0.00016 0.00045 0.00038
I9 -0.00349 0.00361 -0.00055
I10 0.00089 -0.00064 -0.00126
I11 -0.00028 0.00143 -0.00073
I12 -0.00047 0.00071 -0.00018
I13 -0.00074 0.00016 -0.00029
I14 -0.00019 0.00069 0.00140
I15 -0.00134 -0.00092 -0.00009
I16 0.00032 -0.00013 -0.00009
I17 0.00047 -0.00028 -0.00124
I18 -0.00045 0.00074 0.00048
I19 0.00050 0.00015 -0.00074
I20 0.00282 0.00084 0.00146
I21 -0.00775 -0.00292 -0.00434
I22 -0.00325 0.00036 0.00135
I23 -0.00180 -0.00099 0.00041
I24 0.00252 0.00193 -0.00152
I25 -0.02720 -0.00068 -0.00037
I26 -0.00233 -0.00066 0.00082
I27 -0.00242 -0.00142 -0.00041
I28 0.07640 0.02465 0.03192
I29 -0.00178 -0.00108 0.00230
I30 -0.00338 0.00470 -0.01038
I31 -0.00252 -0.00110 0.00035
I32 -0.00430 -0.01098 -0.00162
W1 0.00341 -0.00103 -0.00253
W2 -0.02572 -0.01560 -0.01966
W3 0.00652 0.00040 -0.00085
Bi1 0.00105 -0.00062 0.00029
Bi2 -0.00140 -0.00001 0.00114
Bi3 -0.00132 0.00205 0.00184

I28 moved by 0.00742 0.01303 0.00001
Sb1 0.00023 0.00013 -0.00087
I1 -0.00145 -0.00245 -0.00103
I2 0.00055 0.00104 -0.00061
I3 0.00112 -0.00083 -0.00004
I4 -0.00052 0.00045 0.00014
I5 0.00041 -0.00022 0.00044
I6 0.00008 0.00109 -0.00087
I7 0.00017 -0.00031 0.00075
I8 0.00041 -0.00016 0.00122
I9 0.00016 0.00146 -0.00269
I10 -0.00036 -0.00047 -0.00036
I11 -0.00008 0.00117 -0.00044
I12 -0.00057 -0.00008 0.00034
I13 0.00052 0.00035 0.00028
I14 -0.00234 -0.00011 0.00180
I15 -0.00105 -0.00007 -0.00067
I16 0.00027 -0.00024 0.00002
I17 0.00083 0.00036 -0.00059
I18 0.00042 0.00137 0.00174
I19 0.00030 0.00029 -0.00004
I20 -0.00296 0.00580 0.01239
I21 0.00620 0.00407 0.00477
I22 0.00542 0.00212 -0.00187
I23 0.00022 0.00184 -0.00097
I24 0.00280 0.00182 -0.00160
I25 0.01588 -0.00221 -0.00088
I26 -0.00115 0.00077 -0.00066
I27 0.00072 -0.00030 0.00052
I28 -0.05945 -0.05456 -0.03895
I29 -0.00029 0.00033 0.00042
I30 -0.00152 -0.00214 -0.00044
I31 0.00382 0.00327 0.00208
I32 0.01175 0.02167 -0.00101
W1 -0.00337 -0.00161 0.00066
W2 0.02469 0.01719 0.02322
W3 -0.00241 -0.00194 0.00570
Bi1 0.00061 0.00040 -0.00224
Bi2 -0.00179 -0.00050 0.00046
Bi3 0.00173 0.00122 -0.00011

I28 moved by -0.00742 -0.01303 -0.00001
Sb1 -0.00048 0.00041 -0.00015
I1 -0.00147 -0.00208 -0.00199
I2 -0.00105 0.00032 0.00069
I3 0.00097 -0.00111 0.00016
I4 -0.00191 -0.00025 0.00197
I5 0.00117 -0.00025 -0.00019
I6 0.00049 -0.00217 0.00195
I7 0.00022 -0.00050 0.00043
I8 0.00015 0.00007 0.00033
I9 -0.00077 -0.00179 -0.00009
I10 0.00097 -0.00075 -0.00133
I11 -0.00021 0.00129 -0.00065
I12 -0.00044 0.00051 -0.00004
I13 -0.00105 0.00068 -0.00031
I14 0.00102 -0.00041 -0.00109
I15 -0.00126 -0.00094 0.00006
I16 0.00046 -0.00010 -0.00009
I17 0.00046 -0.00100 -0.00192
I18 -0.00017 0.00050 0.00051
I19 0.00040 0.00019 -0.00089
I20 0.00233 -0.00456 -0.01157
I21 -0.00615 -0.00572 -0.00411
I22 -0.00471 -0.00229 0.00114
I23 -0.00040 -0.00145 0.00112
I24 0.00220 0.00182 -0.00151
I25 -0.01402 0.00209 -0.00024
I26 -0.00062 -0.00352 0.00104
I27 -0.00253 -0.00126 -0.00042
I28 0.05925 0.05383 0.03831
I29 -0.00087 -0.00110 0.00183
I30 0.00230 0.00247 0.00096
I31 -0.00223 -0.00107 -0.00012
I32 -0.01211 -0.02024 -0.00213
W1 0.00211 0.00135 -0.00358
W2 -0.02486 -0.01804 -0.01986
W3 0.00500 0.00294 -0.00136
Bi1 0.00113 0.00019 0.00025
Bi2 -0.00200 0.00049 0.00133
Bi3 -0.00132 0.00147 0.00156

I28 moved by 0.00237 0.00542 0.01378
Sb1 0.00049 -0.00001 -0.00076
I1 -0.00113 -0.00214 -0.00167
I2 0.00123 0.00091 -0.00090
I3 0.00099 -0.00079 -0.00005
I4 -0.00008 -0.00016 0.00015
I5 0.00052 -0.00014 0.00011
I6 0.00065 0.00126 -0.00070
I7 0.00020 -0.00051 0.00074
I8 0.00074 0.00027 0.00099
I9 0.00148 -0.00007 -0.00293
I10 -0.00087 -0.00043 -0.00011
I11 -0.00001 0.00107 -0.00053
I12 -0.00060 0.00027 -0.00009
I13 0.00010 -0.00001 -0.00013
I14 -0.00523 0.00230 0.00584
I15 -0.00112 -0.00004 0.00014
I16 0.00017 -0.00018 0.00017
I17 0.00104 0.00127 0.00024
I18 0.00072 0.00139 0.00222
I19 0.00038 0.00034 0.00005
I20 -0.00330 0.01579 0.02315
I21 0.00564 0.00232 0.00839
I22 0.00402 0.00026 -0.00211
I23 0.00040 0.00185 -0.00106
I24 0.00285 0.00186 -0.00119
I25 0.00811 -0.00067 -0.00364
I26 -0.00056 -0.00016 -0.00054
I27 0.00052 -0.00035 0.00038
I28 -0.05005 -0.04533 -0.07372
I29 -0.00044 0.00031 0.00058
I30 0.00873 -0.00746 0.01408
I31 0.00222 0.00239 0.00458
I32 0.00601 0.01202 -0.00415
W1 -0.00673 -0.00341 0.00153
W2 0.02505 0.01636 0.02740
W3 -0.00340 -0.00054 0.00608
Bi1 0.00004 -0.00063 -0.00231
Bi2 -0.00126 -0.00031 0.00005
Bi3 0.00248 0.00108 -0.00029

I28 moved by -0.00237 -0.00542 -0.01378
Sb1 -0.00074 0.00056 -0.00026
I1 -0.00181 -0.00242 -0.00131
I2 -0.00177 0.00045 0.00098
I3 0.00109 -0.00114 0.00015
I4 -0.00235 0.00038 0.00197
I5 0.00106 -0.00033 0.00015
I6 -0.00008 -0.00233 0.00176
I7 0.00018 -0.00030 0.00042
I8 -0.00018 -0.00038 0.00055
I9 -0.00212 -0.00023 0.00015
I10 0.00145 -0.00080 -0.00156
I11 -0.00028 0.00139 -0.00056
I12 -0.00041 0.00015 0.00040
I13 -0.00062 0.00105 0.00009
I14 0.00375 -0.00272 -0.00493
I15 -0.00117 -0.00095 -0.00078
I16 0.00057 -0.00017 -0.00025
I17 0.00025 -0.00195 -0.00279
I18 -0.00044 0.00048 0.00005
I19 0.00031 0.00014 -0.00098
I20 0.00274 -0.01510 -0.02293
I21 -0.00549 -0.00388 -0.00794
I22 -0.00347 -0.00057 0.00137
I23 -0.00063 -0.00147 0.00119
I24 0.00215 0.00179 -0.00194
I25 -0.00606 0.00045 0.00256
I26 -0.00117 -0.00265 0.00093
I27 -0.00236 -0.00121 -0.00029
I28 0.05109 0.04536 0.07356
I29 -0.00071 -0.00107 0.00165
I30 -0.00817 0.00806 -0.01388
I31 -0.00073 -0.00027 -0.00273
I32 -0.00608 -0.01003 0.00111
W1 0.00551 0.00313 -0.00421
W2 -0.02643 -0.01815 -0.02380
W3 0.00598 0.00157 -0.00174
Bi1 0.00172 0.00125 0.00033
Bi2 -0.00255 0.00029 0.00176
Bi3 -0.00200 0.00161 0.00174

I29 moved by 0.01500 0.00003 0.00002
Sb1 -0.00054 -0.00002 0.00004
I1 -0.00007 -0.00208 -0.00327
I2 0.00060 0.00217 -0.00092
I3 0.00100 -0.00012 -0.00111
I4 0.00147 -0.01401 0.00071
I5 0.00104 -0.00030 -0.00003
I6 0.00022 -0.00019 0.00048
I7 0.00022 -0.00045 0.00059
I8 0.00024 0.00010 0.00063
I9 0.00788 0.00528 -0.01490
I10 0.00034 -0.00055 -0.00060
I11 -0.00010 0.00113 -0.00043
I12 -0.00067 0.00057 -0.00010
I13 0.00522 0.00919 0.00145
I14 -0.00080 0.00012 -0.00013
I15 -0.00198 -0.00117 0.00096
I16 0.00034 -0.00020 -0.00001
I17 0.00055 -0.00035 -0.00130
I18 -0.00008 0.00088 0.00100
I19 0.00005 0.00056 -0.00041
I20 0.00199 0.00112 0.00129
I21 0.00722 -0.00065 -0.00058
I22 0.00012 0.00090 -0.00075
I23 -0.00068 0.00134 -0.00132
I24 0.00131 0.00015 0.00258
I25 0.00104 0.00005 0.00039
I26 0.00146 0.00279 -0.00373
I27 -0.00032 -0.00084 0.00017
I28 0.00012 -0.00121 -0.00131
I29 -0.03494 -0.01664 0.01878
I30 -0.00018 -0.00002 0.00043
I31 0.00272 0.00019 0.00173
I32 -0.00054 0.00119 -0.00166
W1 -0.00365 -0.00329 -0.00035
W2 -0.00150 -0.00082 0.00049
W3 0.01056 0.01355 -0.00070
Bi1 0.00123 -0.00016 -0.00085
Bi2 -0.00141 0.00075 0.00101
Bi3 0.00054 0.00101 0.00170

I29 moved by -0.01500 -0.00003 -0.00002
Sb1 0.00029 0.00056 -0.00107
I1 -0.00286 -0.00246 0.00024
I2 -0.00114 -0.00086 0.00100
I3 0.00108 -0.00181 0.00122
I4 -0.00397 0.01420 0.00140
I5 0.00054 -0.00017 0.00028
I6 0.00036 -0.00086 0.00059
I7 0.00017 -0.00037 0.00058
I8 0.00033 -0.00019 0.00091
I9 -0.00854 -0.00574 0.01232
I10 0.00027 -0.00069 -0.00111
I11 -0.00018 0.00133 -0.00066
I12 -0.00034 -0.00013 0.00040
I13 -0.00579 -0.00833 -0.00152
I14 -0.00054 -0.00063 0.00088
I15 -0.00033 0.00015 -0.00157
I16 0.00040 -0.00015 -0.00006
I17 0.00074 -0.00029 -0.00121
I18 0.00032 0.00099 0.00124
I19 0.00065 -0.00009 -0.00051
I20 -0.00268 0.00005 -0.00042
I21 -0.00682 -0.00085 0.00110
I22 0.00036 -0.00117 0.00008
I23 0.00050 -0.00095 0.00141
I24 0.00365 0.00351 -0.00575
I25 0.00099 -0.00028 -0.00149
I26 -0.00326 -0.00551 0.00409
I27 -0.00150 -0.00071 -0.00010
I28 -0.00228 -0.00051 -0.00148
I29 0.03357 0.01615 -0.01647
I30 0.00089 0.00041 -0.00003
I31 -0.00116 0.00208 0.00019
I32 0.00052 0.00090 -0.00148
W1 0.00234 0.00280 -0.00250
W2 0.00307 0.00051 0.00505
W3 -0.00767 -0.01260 0.00509
Bi1 0.00051 0.00074 -0.00116
Bi2 -0.00237 -0.00075 0.00079
Bi3 -0.00013 0.00169 -0.00025

I29 moved by 0.00742 0.01303 0.00001
Sb1 -0.00001 -0.00104 0.00032
I1 -0.00086 -0.00231 -0.00275
I2 -0.00020 0.00572 -0.00016
I3 0.00088 -0.00009 -0.00088
I4 -0.01461 0.01746 0.00283
I5 0.00086 -0.00026 0.00002
I6 0.00018 0.00138 -0.00001
I7 0.00020 -0.00053 0.00070
I8 0.00016 0.00052 0.00034
I9 0.00803 0.00186 -0.01429
I10 0.00002 -0.00125 -0.00276
I11 -0.00004 0.00101 -0.00019
I12 -0.00061 0.00069 -0.00039
I13 0.00932 0.01274 0.00278
I14 -0.00055 0.00023 -0.00068
I15 -0.00173 -0.00115 0.00072
I16 0.00029 -0.00037 -0.00028
I17 0.00055 -0.00035 -0.00127
I18 -0.00041 0.00051 0.00052
I19 0.00005 0.00054 -0.00050
I20 0.00137 0.00127 0.00128
I21 0.00510 0.00055 0.00137
I22 -0.00242 0.00153 0.00050
I23 -0.00132 0.01025 0.00124
I24 -0.00094 0.00227 -0.00523
I25 0.00105 0.00055 0.00091
I26 -0.00241 0.00950 -0.00609
I27 0.00053 0.00002 0.00045
I28 0.00011 -0.00067 -0.00096
I29 -0.03095 -0.11875 0.04154
I30 0.00044 0.00149 -0.00011
I31 0.00215 0.00276 0.00200
I32 -0.00034 0.00243 -0.00187
W1 -0.00050 -0.00696 0.00081
W2 -0.00311 -0.00581 -0.00053
W3 0.02974 0.06098 -0.02256
Bi1 0.00141 -0.00057 -0.00066
Bi2 -0.00078 0.00231 0.00161
Bi3 -0.00068 0.00154 0.00221

I29 moved by -0.00742 -0.01303 -0.00001
Sb1 -0.00026 0.00164 -0.00136
I1 -0.00212 -0.00225 -0.00021
I2 -0.00031 -0.00421 0.00025
I3 0.00121 -0.00186 0.00101
I4 0.01244 -0.01742 -0.00074
I5 0.00073 -0.00021 0.00023
I6 0.00039 -0.00242 0.00107
I7 0.00019 -0.00028 0.00048
I8 0.00041 -0.00063 0.00121
I9 -0.00874 -0.00223 0.01169
I10 0.00060 0.00000 0.00114
I11 -0.00025 0.00144 -0.00091
I12 -0.00041 -0.00025 0.00067
I13 -0.01017 -0.01209 -0.00290
I14 -0.00080 -0.00073 0.00143
I15 -0.00055 0.00016 -0.00137
I16 0.00045 0.00003 0.00021
I17 0.00074 -0.00030 -0.00125
I18 0.00067 0.00137 0.00172
I19 0.00066 -0.00007 -0.00043
I20 -0.00195 -0.00010 -0.00040
I21 -0.00500 -0.00210 -0.00080
I22 0.00294 -0.00182 -0.00118
I23 0.00110 -0.00988 -0.00115
I24 0.00598 0.00145 0.00202
I25 0.00100 -0.00079 -0.00201
I26 0.00071 -0.01248 0.00652
I27 -0.00235 -0.00161 -0.00038
I28 -0.00228 -0.00107 -0.00184
I29 0.03109 0.12327 -0.04243
I30 0.00029 -0.00110 0.00051
I31 -0.00056 -0.00057 -0.00006
I32 0.00032 -0.00035 -0.00127
W1 -0.00083 0.00677 -0.00358
W2 0.00466 0.00556 0.00615
W3 -0.02840 -0.06485 0.02991
Bi1 0.00032 0.00117 -0.00133
Bi2 -0.00303 -0.00233 0.00019
Bi3 0.00112 0.00114 -0.00079

I29 moved by 0.00237 0.00542 0.01378
Sb1 0.00082 -0.00007 -0.00028
I1 0.00050 -0.00241 -0.00293
I2 -0.00005 0.00096 -0.00043
I3 0.00083 -0.00142 0.00090
I4 -0.00698 0.00906 -0.00130
I5 0.00043 -0.00014 0.00039
I6 -0.00001 -0.00092 0.00096
I7 0.00010 -0.00052 0.00062
I8 0.00020 0.00016 0.00073
I9 -0.00872 -0.00489 0.00663
I10 0.00218 -0.00054 0.00396
I11 -0.00020 0.00112 -0.00068
I12 -0.00044 0.00014 0.00010
I13 0.00471 0.00678 -0.00086
I14 -0.00025 -0.00053 0.00026
I15 -0.00222 -0.00124 0.00096
I16 0.00004 -0.00056 -0.00033
I17 0.00066 -0.00027 -0.00121
I18 0.00024 0.00074 0.00075
I19 0.00065 -0.00016 -0.00048
I20 -0.00001 0.00060 0.00056
I21 -0.00103 -0.00093 0.00026
I22 -0.00089 -0.00018 -0.00020
I23 -0.00232 0.00811 0.00840
I24 0.00435 -0.00234 0.00756
I25 0.00110 -0.00012 -0.00027
I26 -0.00067 -0.00035 0.00203
I27 -0.00121 -0.00168 0.00000
I28 -0.00173 -0.00089 -0.00150
I29 0.00448 -0.01511 -0.03590
I30 0.00051 0.00005 0.00016
I31 0.00103 -0.00033 0.00108
I32 0.00017 0.00128 -0.00133
W1 0.00069 0.00305 -0.00119
W2 0.00121 -0.00022 0.00246
W3 0.00306 -0.00024 0.00800
Bi1 0.00037 0.00046 -0.00107
Bi2 -0.00137 0.00051 0.00164
Bi3 -0.00022 0.00300 0.00154

I29 moved by -0.00237 -0.00542 -0.01378
Sb1 -0.00109 0.00063 -0.00075
I1 -0.00340 -0.00214 -0.00008
I2 -0.00047 0.00035 0.00052
I3 0.00125 -0.00051 -0.00080
I4 0.00459 -0.00882 0.00348
I5 0.00116 -0.00033 -0.00013
I6 0.00058 -0.00015 0.00013
I7 0.00028 -0.00030 0.00055
I8 0.00037 -0.00025 0.00081
I9 0.00803 0.00445 -0.00945
I10 -0.00166 -0.00069 -0.00590
I11 -0.00008 0.00134 -0.00043
I12 -0.00057 0.00030 0.00019
I13 -0.00535 -0.00586 0.00085
I14 -0.00111 0.00004 0.00048
I15 -0.00010 0.00022 -0.00156
I16 0.00069 0.00022 0.00025
I17 0.00063 -0.00037 -0.00131
I18 0.00002 0.00113 0.00149
I19 0.00005 0.00063 -0.00045
I20 -0.00068 0.00060 0.00037
I21 0.00108 -0.00060 0.00034
I22 0.00139 -0.00010 -0.00049
I23 0.00204 -0.00737 -0.00790
I24 0.00070 0.00590 -0.01055
I25 0.00092 -0.00010 -0.00084
I26 -0.00105 -0.00238 -0.00177
I27 -0.00060 0.00010 0.00008
I28 -0.00043 -0.00084 -0.00127
I29 -0.00539 0.01366 0.03801
I30 0.00022 0.00035 0.00025
I31 0.00055 0.00250 0.00086
I32 -0.00020 0.00080 -0.00178
W1 -0.00203 -0.00343 -0.00165
W2 0.00047 -0.00009 0.00303
W3 -0.00045 0.00184 -0.00372
Bi1 0.00136 0.00012 -0.00093
Bi2 -0.00243 -0.00053 0.00015
Bi3 0.00068 -0.00030 -0.00010

I30 moved by 0.01500 0.00003 0.00002
Sb1 0.00037 0.00020 -0.00149
I1 -0.00126 -0.00220 -0.00141
I2 0.00364 0.00153 -0.00045
I3 0.00120 -0.00106 0.00004
I4 0.00007 0.00261 0.00125
I5 0.00198 -0.00092 -0.00140
I6 -0.00001 0.00006 0.00020
I7 0.00024 -0.00038 0.00063
I8 0.00031 -0.00019 0.00107
I9 0.00003 0.00002 -0.00182
I10 0.00026 -0.00057 -0.00079
I11 -0.00001 0.00102 0.00002
I12 -0.00052 0.00020 0.00020
I13 0.00088 0.00042 0.00064
I14 -0.00073 -0.00029 0.00025
I15 -0.00115 -0.00040 -0.00046
I16 0.00051 -0.00017 -0.00009
I17 0.00073 -0.00025 -0.00116
I18 0.00012 0.00107 0.00128
I19 0.00030 0.00023 -0.00034
I20 0.00451 -0.01062 -0.00014
I21 0.00291 0.01053 0.00170
I22 0.00110 0.00031 -0.00010
I23 -0.00098 0.00023 0.00012
I24 0.00296 0.00194 -0.00120
I25 0.00498 0.00426 -0.01185
I26 -0.00058 -0.00178 0.00061
I27 -0.00069 -0.00145 -0.00016
I28 0.00266 -0.00524 0.00893
I29 -0.00112 0.00002 0.00121
I30 -0.03207 0.00178 0.00177
I31 0.00268 0.00028 0.00144
I32 0.00373 0.00073 -0.00087
W1 -0.00039 -0.00118 -0.00149
W2 0.00497 -0.00191 0.00307
W3 -0.00073 -0.00004 0.00053
Bi1 0.00107 0.00016 -0.00125
Bi2 -0.00216 -0.00037 0.00105
Bi3 0.00019 0.00142 0.00049

I30 moved by -0.01500 -0.00003 -0.00002
Sb1 -0.00064 0.00036 0.00046
I1 -0.00167 -0.00235 -0.00159
I2 -0.00440 -0.00019 0.00055
I3 0.00088 -0.00087 0.00007
I4 -0.00248 -0.00235 0.00087
I5 -0.00035 0.00043 0.00159
I6 0.00058 -0.00113 0.00088
I7 0.00015 -0.00043 0.00054
I8 0.00026 0.00009 0.00046
I9 -0.00060 -0.00039 -0.00101
I10 0.00035 -0.00066 -0.00089
I11 -0.00027 0.00144 -0.00112
I12 -0.00049 0.00023 0.00010
I13 -0.00139 0.00064 -0.00067
I14 -0.00062 -0.00023 0.00051
I15 -0.00115 -0.00060 -0.00017
I16 0.00022 -0.00017 0.00002
I17 0.00056 -0.00040 -0.00135
I18 0.00013 0.00081 0.00096
I19 0.00040 0.00024 -0.00059
I20 -0.00514 0.01163 0.00104
I21 -0.00279 -0.01212 -0.00115
I22 -0.00061 -0.00059 -0.00058
I23 0.00079 0.00015 0.00001
I24 0.00204 0.00171 -0.00192
I25 -0.00296 -0.00453 0.01086
I26 -0.00115 -0.00104 -0.00025
I27 -0.00114 -0.00011 0.00024
I28 -0.00484 0.00347 -0.01161
I29 -0.00005 -0.00077 0.00102
I30 0.03291 -0.00157 -0.00122
I31 -0.00095 0.00187 0.00048
I32 -0.00371 0.00146 -0.00234
W1 -0.00094 0.00083 -0.00131
W2 -0.00343 0.00196 0.00229
W3 0.00324 0.00110 0.00388
Bi1 0.00066 0.00044 -0.00076
Bi2 -0.00163 0.00036 0.00075
Bi3 0.00024 0.00128 0.00095

I30 moved by 0.00742 0.01303 0.00001
Sb1 -0.00264 0.00025 0.00045
I1 -0.00129 -0.00236 -0.00118
I2 -0.00041 0.00243 0.00145
I3 0.00200 -0.00146 -0.00055
I4 -0.00152 0.00455 0.00272
I5 0.00325 -0.00084 -0.00120
I6 0.00001 0.00115 -0.00074
I7 0.00014 -0.00008 0.00021
I8 0.00038 0.00040 0.00075
I9 -0.00038 0.00020 -0.00095
I10 0.00042 -0.00068 -0.00084
I11 -0.00070 0.00251 -0.00112
I12 -0.00034 0.00047 0.00035
I13 0.00093 0.00015 0.00042
I14 -0.00052 -0.00030 0.00020
I15 -0.00126 -0.00043 -0.00073
I16 0.00053 -0.00036 -0.00032
I17 0.00065 -0.00030 -0.00136
I18 -0.00016 0.00089 0.00107
I19 0.00019 0.00012 -0.00026
I20 -0.00934 0.00943 0.00052
I21 0.01280 0.02218 0.00304
I22 -0.00022 0.00086 0.00064
I23 -0.00059 0.00105 0.00014
I24 0.00257 0.00215 -0.00112
I25 0.00690 0.00260 -0.01398
I26 -0.00059 0.00039 -0.00140
I27 -0.00048 -0.00017 0.00077
I28 -0.00313 -0.00309 -0.00297
I29 -0.00104 0.00123 0.00049
I30 -0.01426 -0.08351 0.03514
I31 0.00205 0.00170 0.00201
I32 0.00286 0.00990 -0.00549
W1 0.00075 -0.00605 -0.00411
W2 0.00099 0.03432 -0.01583
W3 0.00191 -0.00015 0.00295
Bi1 0.00113 -0.00023 -0.00110
Bi2 -0.00162 -0.00101 0.00148
Bi3 0.00001 0.00209 0.00046

I30 moved by -0.00742 -0.01303 -0.00001
Sb1 0.00240 0.00028 -0.00148
I1 -0.00164 -0.00218 -0.00182
I2 -0.00002 -0.00109 -0.00142
I3 0.00007 -0.00046 0.00067
I4 -0.00094 -0.00417 -0.00052
I5 -0.00169 0.00039 0.00148
I6 0.00057 -0.00224 0.00183
I7 0.00025 -0.00072 0.00096
I8 0.00019 -0.00050 0.00077
I9 -0.00021 -0.00057 -0.00186
I10 0.00019 -0.00055 -0.00085
I11 0.00040 -0.00003 0.00001
I12 -0.00067 -0.00003 -0.00005
I13 -0.00143 0.00088 -0.00045
I14 -0.00082 -0.00021 0.00056
I15 -0.00104 -0.00057 0.00009
I16 0.00021 0.00002 0.00025
I17 0.00064 -0.00034 -0.00115
I18 0.00040 0.00099 0.00116
I19 0.00051 0.00035 -0.00067
I20 0.00876 -0.00823 0.00041
I21 -0.01315 -0.02439 -0.00259
I22 0.00074 -0.00114 -0.00131
I23 0.00040 -0.00067 0.00000
I24 0.00243 0.00149 -0.00200
I25 -0.00490 -0.00280 0.01300
I26 -0.00114 -0.00321 0.00176
I27 -0.00135 -0.00140 -0.00070
I28 0.00092 0.00138 0.00012
I29 -0.00013 -0.00196 0.00173
I30 0.01474 0.08687 -0.03686
I31 -0.00038 0.00047 -0.00008
I32 -0.00301 -0.00793 0.00227
W1 -0.00218 0.00572 0.00129
W2 0.00135 -0.03710 0.02362
W3 0.00072 0.00127 0.00143
Bi1 0.00060 0.00084 -0.00090
Bi2 -0.00217 0.00097 0.00032
Bi3 0.00041 0.00060 0.00099

I30 moved by 0.00237 0.00542 0.01378
Sb1 -0.00075 0.00101 -0.00006
I1 -0.00147 -0.00232 -0.00201
I2 -0.00011 0.00068 -0.00008
I3 0.00072 -0.00079 0.00018
I4 0.00005 0.00159 0.00086
I5 -0.00105 0.00055 0.00194
I6 0.00025 0.00029 0.00034
I7 0.00019 -0.00058 0.00063
I8 0.00059 -0.00018 0.00158
I9 0.00051 -0.00059 -0.00195
I10 0.00043 -0.00070 -0.00072
I11 0.00044 0.00038 0.00067
I12 -0.00041 0.00019 0.00019
I13 -0.00082 0.00032 -0.00043
I14 -0.00070 -0.00036 0.00011
I15 -0.00117 -0.00048 -0.00038
I16 0.00037 -0.00008 -0.00004
I17 0.00068 -0.00035 -0.00136
I18 0.00020 0.00109 0.00124
I19 0.00023 0.00033 -0.00050
I20 -0.00436 0.00442 -0.00173
I21 0.00625 0.00955 -0.00139
I22 0.00074 -0.00027 -0.00047
I23 -0.00010 0.00071 -0.00027
I24 0.00212 0.00161 -0.00156
I25 -0.00678 -0.00607 0.00928
I26 -0.00068 -0.00122 0.00043
I27 -0.00095 -0.00074 -0.00001
I28 0.00766 -0.00792 0.01235
I29 -0.00053 -0.00019 0.00095
I30 -0.00279 0.00198 -0.03557
I31 0.00080 0.00080 0.00105
I32 0.00069 0.00163 0.00258
W1 -0.00046 -0.00123 -0.00041
W2 0.00145 -0.00730 0.00952
W3 -0.00020 0.00332 0.00502
Bi1 0.00081 -0.00001 -0.00139
Bi2 -0.00199 -0.00004 0.00073
Bi3 0.00015 0.00098 0.00068

I30 moved by -0.00237 -0.00542 -0.01378
Sb1 0.00050 -0.00045 -0.00098
I1 -0.00146 -0.00223 -0.00100
I2 -0.00040 0.00070 0.00018
I3 0.00138 -0.00114 -0.00008
I4 -0.00246 -0.00136 0.00126
I5 0.00272 -0.00105 -0.00175
I6 0.00031 -0.00135 0.00072
I7 0.00019 -0.00024 0.00054
I8 -0.00002 0.00009 -0.00003
I9 -0.00110 0.00022 -0.00087
I10 0.00018 -0.00053 -0.00096
I11 -0.00074 0.00211 -0.00178
I12 -0.00059 0.00024 0.00011
I13 0.00030 0.00070 0.00038
I14 -0.00064 -0.00015 0.00064
I15 -0.00114 -0.00053 -0.00026
I16 0.00036 -0.00026 -0.00004
I17 0.00062 -0.00029 -0.00116
I18 0.00005 0.00079 0.00100
I19 0.00047 0.00015 -0.00043
I20 0.00367 -0.00315 0.00268
I21 -0.00621 -0.01113 0.00203
I22 -0.00024 -0.00001 -0.00020
I23 -0.00011 -0.00033 0.00043
I24 0.00287 0.00204 -0.00157
I25 0.00867 0.00576 -0.01034
I26 -0.00105 -0.00154 0.00004
I27 -0.00088 -0.00081 0.00010
I28 -0.00964 0.00605 -0.01493
I29 -0.00063 -0.00057 0.00128
I30 0.00343 -0.00159 0.03602
I31 0.00078 0.00137 0.00087
I32 -0.00071 0.00059 -0.00573
W1 -0.00082 0.00080 -0.00249
W2 0.00023 0.00698 -0.00429
W3 0.00274 -0.00221 -0.00062
Bi1 0.00092 0.00060 -0.00062
Bi2 -0.00180 0.00002 0.00107
Bi3 0.00028 0.00172 0.00076

I31 moved by 0.01500 0.00003 0.00002
Sb1 -0.00038 -0.00058 -0.00203
I1 -0.00136 -0.00224 -0.00147
I2 0.02819 0.00205 -0.00087
I3 0.00091 -0.00088 0.00024
I4 -0.00036 0.00047 -0.00023
I5 0.00223 0.00041 0.00349
I6 0.00321 0.01194 -0.00063
I7 0.00051 0.00016 0.00093
I8 0.00030 -0.00022 0.00082
I9 0.00010 -0.00041 -0.00211
I10 0.00033 -0.00052 -0.00070
I11 -0.00024 0.00128 -0.00051
I12 0.00114 0.00024 0.00018
I13 0.00087 0.00106 0.00097
I14 -0.00068 -0.00046 0.00075
I15 -0.00113 -0.00032 -0.00025
I16 0.00064 0.00011 0.00051
I17 0.00047 -0.00055 -0.00125
I18 -0.00003 0.00094 0.00135
I19 0.00036 0.00028 -0.00055
I20 0.00450 0.00162 -0.00111
I21 0.00161 -0.00032 0.00056
I22 -0.00192 -0.00086 -0.00099
I23 0.00379 -0.00267 0.01069
I24 0.00262 0.00220 -0.00165
I25 0.00216 -0.00018 -0.00201
I26 -0.00055 -0.00101 -0.00030
I27 0.00781 0.00022 0.00074
I28 0.00223 0.00071 -0.00099
I29 0.00137 0.00009 0.00084
I30 0.00210 0.00054 -0.00023
I31 -0.07881 -0.03861 -0.04084
I32 0.00057 0.00225 -0.00246
W1 0.02501 0.02250 0.03175
W2 -0.00435 0.00045 0.00442
W3 -0.00214 -0.00218 0.00384
Bi1 0.00056 0.00193 -0.00191
Bi2 -0.00179 -0.00039 0.00061
Bi3 0.00015 0.00098 0.00036

I31 moved by -0.01500 -0.00003 -0.00002
Sb1 0.00009 0.00113 0.00098
I1 -0.00157 -0.00230 -0.00154
I2 -0.02789 -0.00070 0.00091
I3 0.00115 -0.00104 -0.00016
I4 -0.00208 -0.00020 0.00237
I5 -0.00065 -0.00088 -0.00329
I6 -0.00271 -0.01296 0.00171
I7 -0.00012 -0.00097 0.00024
I8 0.00028 0.00013 0.00072
I9 -0.00067 0.00004 -0.00072
I10 0.00028 -0.00071 -0.00099
I11 -0.00005 0.00118 -0.00059
I12 -0.00214 0.00019 0.00012
I13 -0.00139 -0.00002 -0.00102
I14 -0.00066 -0.00005 0.00001
I15 -0.00118 -0.00069 -0.00038
I16 0.00010 -0.00045 -0.00058
I17 0.00083 -0.00009 -0.00126
I18 0.00027 0.00093 0.00090
I19 0.00034 0.00020 -0.00038
I20 -0.00518 -0.00042 0.00205
I21 -0.00156 -0.00122 0.00000
I22 0.00247 0.00055 0.00026
I23 -0.00402 0.00304 -0.01044
I24 0.00239 0.00145 -0.00148
I25 -0.00014 -0.00005 0.00087
I26 -0.00117 -0.00181 0.00068
I27 -0.00954 -0.00191 -0.00077
I28 -0.00444 -0.00246 -0.00182
I29 -0.00251 -0.00083 0.00136
I30 -0.00152 -0.00021 0.00067
I31 0.07885 0.03930 0.04072
I32 -0.00058 -0.00020 -0.00063
W1 -0.02525 -0.02119 -0.03241
W2 0.00591 -0.00073 0.00115
W3 0.00463 0.00318 0.00058
Bi1 0.00115 -0.00130 -0.00012
Bi2 -0.00200 0.00037 0.00118
Bi3 0.00029 0.00170 0.00110

I31 moved by 0.00742 0.01303 0.00001
Sb1 -0.00074 -0.00141 -0.00224
I1 -0.00138 -0.00226 -0.00151
I2 0.01567 -0.00116 -0.00033
I3 0.00116 -0.00113 0.00051
I4 0.00019 0.00074 0.00080
I5 0.00161 0.00017 0.00266
I6 0.01208 0.02481 -0.00210
I7 0.00109 0.00016 0.00209
I8 0.00025 -0.00014 0.00069
I9 0.00016 -0.00015 -0.00217
I10 0.00041 -0.00056 -0.00070
I11 -0.00013 0.00110 -0.00032
I12 0.00135 -0.00017 0.00057
I13 0.00108 0.00137 0.00112
I14 -0.00062 -0.00053 0.00083
I15 -0.00114 -0.00040 -0.00029
I16 0.00042 -0.00014 -0.00009
I17 0.00048 -0.00074 -0.00124
I18 -0.00004 0.00080 0.00136
I19 0.00037 0.00012 -0.00049
I20 0.00745 0.00580 -0.00094
I21 0.00212 -0.00054 0.00070
I22 -0.00172 0.00662 0.01114
I23 -0.00093 -0.00182 0.00084
I24 0.00276 0.00196 -0.00151
I25 0.00258 0.00066 -0.00124
I26 -0.00089 -0.00068 -0.00032
I27 0.00604 0.00606 0.00184
I28 0.00245 0.00100 -0.00070
I29 -0.00043 0.00195 -0.00104
I30 0.00057 0.00140 -0.00056
I31 -0.07308 -0.06579 -0.04533
I32 -0.00023 0.00327 -0.00363
W1 0.02912 0.02189 0.03345
W2 -0.00442 -0.00308 0.00493
W3 -0.00201 -0.00333 0.00385
Bi1 0.00047 0.00215 -0.00176
Bi2 -0.00230 0.00039 0.00071
Bi3 0.00017 0.00160 0.00040

I31 moved by -0.00742 -0.01303 -0.00001
Sb1 0.00043 0.00195 0.00120
I1 -0.00156 -0.00229 -0.00150
I2 -0.01609 0.00242 0.00046
I3 0.00092 -0.00081 -0.00043
I4 -0.00258 -0.00054 0.00129
I5 -0.00002 -0.00063 -0.00247
I6 -0.01126 -0.02518 0.00307
I7 -0.00069 -0.00097 -0.00091
I8 0.00032 0.00005 0.00086
I9 -0.00075 -0.00023 -0.00064
I10 0.00020 -0.00068 -0.00099
I11 -0.00016 0.00136 -0.00078
I12 -0.00233 0.00056 -0.00024
I13 -0.00160 -0.00036 -0.00118
I14 -0.00072 0.00001 -0.00007
I15 -0.00117 -0.00061 -0.00034
I16 0.00031 -0.00020 0.00001
I17 0.00081 0.00010 -0.00126
I18 0.00028 0.00107 0.00089
I19 0.00034 0.00035 -0.00045
I20 -0.00840 -0.00479 0.00189
I21 -0.00210 -0.00100 -0.00015
I22 0.00220 -0.00691 -0.01171
I23 0.00068 0.00224 -0.00079
I24 0.00225 0.00168 -0.00162
I25 -0.00060 -0.00087 0.00014
I26 -0.00085 -0.00214 0.00069
I27 -0.00785 -0.00747 -0.00186
I28 -0.00466 -0.00274 -0.00211
I29 -0.00070 -0.00277 0.00328
I30 0.00016 -0.00099 0.00097
I31 0.07232 0.06659 0.04457
I32 0.00021 -0.00118 0.00051
W1 -0.02800 -0.02136 -0.03342
W2 0.00614 0.00267 0.00064
W3 0.00450 0.00448 0.00057
Bi1 0.00123 -0.00152 -0.00027
Bi2 -0.00148 -0.00040 0.00109
Bi3 0.00026 0.00110 0.00106

I31 moved by 0.00237 0.00542 0.01378
Sb1 -0.00022 -0.00151 -0.00215
I1 -0.00136 -0.00225 -0.00148
I2 0.00664 0.00030 -0.00294
I3 0.00142 -0.00107 0.00146
I4 0.00004 0.00062 0.00093
I5 0.00291 0.00073 0.00505
I6 0.00572 0.01018 -0.00341
I7 0.00118 -0.00004 0.00253
I8 0.00019 -0.00004 0.00065
I9 0.00045 -0.00059 -0.00220
I10 0.00050 -0.00052 -0.00066
I11 -0.00003 0.00094 -0.00016
I12 -0.00192 -0.00156 0.00420
I13 0.00046 0.00088 0.00058
I14 -0.00040 -0.00034 0.00050
I15 -0.00091 -0.00025 -0.00035
I16 0.00075 0.00014 0.00083
I17 0.00046 -0.00046 -0.00128
I18 -0.00001 0.00090 0.00116
I19 0.00044 0.00019 -0.00049
I20 0.00360 0.00171 -0.00118
I21 0.00169 -0.00038 0.00080
I22 -0.00232 0.01545 0.01882
I23 0.00902 -0.00619 0.01489
I24 0.00243 0.00198 -0.00159
I25 0.00283 0.00033 -0.00109
I26 -0.00095 -0.00062 -0.00040
I27 0.00510 0.00422 0.00693
I28 0.00086 0.00072 0.00213
I29 0.00008 0.00127 -0.00006
I30 0.00082 0.00153 -0.00040
I31 -0.06479 -0.05209 -0.08141
I32 0.00017 0.00327 -0.00286
W1 0.03423 0.02580 0.03585
W2 -0.00593 -0.00459 0.00311
W3 -0.00116 -0.00217 0.00484
Bi1 0.00052 0.00124 -0.00119
Bi2 -0.00196 0.00068 0.00005
Bi3 -0.00057 0.00157 0.00001

I31 moved by -0.00237 -0.00542 -0.01378
Sb1 -0.00004 0.00205 0.00109
I1 -0.00157 -0.00230 -0.00153
I2 -0.00724 0.00104 0.00300
I3 0.00066 -0.00086 -0.00134
I4 -0.00244 -0.00042 0.00117
I5 -0.00144 -0.00121 -0.00495
I6 -0.00515 -0.01124 0.00442
I7 -0.00079 -0.00078 -0.00133
I8 0.00038 -0.00005 0.00089
I9 -0.00102 0.00021 -0.00062
I10 0.00011 -0.00073 -0.00104
I11 -0.00025 0.00152 -0.00093
I12 0.00096 0.00203 -0.00396
I13 -0.00099 0.00014 -0.00064
I14 -0.00094 -0.00017 0.00025
I15 -0.00138 -0.00075 -0.00027
I16 -0.00001 -0.00049 -0.00089
I17 0.00083 -0.00017 -0.00122
I18 0.00026 0.00097 0.00108
I19 0.00027 0.00028 -0.00043
I20 -0.00431 -0.00043 0.00218
I21 -0.00162 -0.00114 -0.00023
I22 0.00273 -0.01525 -0.01897
I23 -0.00901 0.00637 -0.01444
I24 0.00257 0.00166 -0.00153
I25 -0.00079 -0.00056 -0.00001
I26 -0.00078 -0.00221 0.00077
I27 -0.00694 -0.00574 -0.00667
I28 -0.00290 -0.00238 -0.00487
I29 -0.00126 -0.00202 0.00228
I30 -0.00006 -0.00114 0.00083
I31 0.06283 0.05171 0.08046
I32 -0.00019 -0.00119 -0.00022
W1 -0.03204 -0.02404 -0.03644
W2 0.00751 0.00420 0.00219
W3 0.00368 0.00327 -0.00041
Bi1 0.00121 -0.00065 -0.00082
Bi2 -0.00182 -0.00067 0.00174
Bi3 0.00099 0.00112 0.00143

I32 moved by 0.01500 0.00003 0.00002
Sb1 -0.00084 0.00047 -0.00007
I1 -0.00092 -0.00190 -0.00256
I2 0.00099 0.00092 -0.00066
I3 0.00115 -0.00099 0.00004
I4 -0.00099 0.00020 0.00127
I5 0.00140 -0.00013 -0.00059
I6 -0.00017 -0.00028 0.00060
I7 0.00018 -0.00055 0.00051
I8 -0.00004 0.00015 0.00114
I9 0.00298 0.00075 -0.00099
I10 0.00034 -0.00065 -0.00082
I11 -0.00012 0.00122 -0.00071
I12 -0.00056 0.00026 0.00004
I13 -0.00019 0.00063 0.00002
I14 -0.00066 -0.00026 0.00025
I15 -0.00135 -0.00061 0.00008
I16 0.00047 -0.00016 -0.00003
I17 0.00073 -0.00022 -0.00123
I18 0.00013 0.00099 0.00110
I19 0.00033 0.00026 -0.00043
I20 0.00473 0.00578 -0.01027
I21 0.00336 -0.00482 0.01203
I22 0.00198 0.00072 -0.00107
I23 -0.00057 -0.00008 0.00002
I24 0.00554 0.00169 -0.00186
I25 0.00597 -0.01414 -0.00253
I26 -0.00071 -0.00126 0.00050
I27 0.00083 -0.00467 0.00036
I28 0.00320 0.01050 0.00003
I29 -0.00112 -0.00046 0.00145
I30 0.00410 0.00140 -0.00012
I31 0.00136 0.00049 0.00129
I32 -0.02910 -0.00033 0.00045
W1 -0.00364 0.00065 0.00070
W2 0.00189 0.00260 -0.00041
W3 0.00025 0.00033 0.00179
Bi1 0.00095 0.00027 -0.00102
Bi2 -0.00204 -0.00004 0.00102
Bi3 0.00014 0.00125 0.00070

I32 moved by -0.01500 -0.00003 -0.00002
Sb1 0.00058 0.00011 -0.00097
I1 -0.00202 -0.00264 -0.00044
I2 -0.00147 0.00041 0.00076
I3 0.00093 -0.00094 0.00007
I4 -0.00140 0.00000 0.00084
I5 0.00018 -0.00033 0.00085
I6 0.00074 -0.00083 0.00054
I7 0.00021 -0.00027 0.00067
I8 0.00062 -0.00025 0.00042
I9 -0.00338 -0.00111 -0.00181
I10 0.00027 -0.00059 -0.00086
I11 -0.00017 0.00123 -0.00039
I12 -0.00045 0.00017 0.00026
I13 -0.00036 0.00039 -0.00009
I14 -0.00068 -0.00025 0.00051
I15 -0.00096 -0.00040 -0.00069
I16 0.00027 -0.00018 -0.00005
I17 0.00058 -0.00042 -0.00128
I18 0.00012 0.00088 0.00114
I19 0.00037 0.00022 -0.00050
I20 -0.00540 -0.00450 0.01104
I21 -0.00325 0.00331 -0.01151
I22 -0.00146 -0.00104 0.00040
I23 0.00036 0.00043 0.00014
I24 -0.00069 0.00193 -0.00121
I25 -0.00393 0.01403 0.00142
I26 -0.00102 -0.00156 -0.00012
I27 -0.00268 0.00303 -0.00027
I28 -0.00540 -0.01215 -0.00279
I29 -0.00006 -0.00032 0.00080
I30 -0.00334 -0.00114 0.00061
I31 0.00020 0.00165 0.00063
I32 0.02912 0.00264 -0.00377
W1 0.00233 -0.00089 -0.00360
W2 -0.00029 -0.00319 0.00606
W3 0.00224 0.00079 0.00264
Bi1 0.00076 0.00030 -0.00099
Bi2 -0.00176 0.00004 0.00078
Bi3 0.00028 0.00144 0.00075

I32 moved by 0.00742 0.01303 0.00001
Sb1 -0.00055 -0.00095 0.00098
I1 -0.00121 -0.00282 -0.00060
I2 -0.00139 0.00135 0.00051
I3 0.00114 -0.00098 -0.00003
I4 -0.00165 0.00078 0.00158
I5 0.00144 0.00004 -0.00069
I6 0.00024 0.00747 0.00188
I7 0.00016 -0.00039 0.00046
I8 -0.00077 0.00012 0.00017
I9 -0.00002 0.00153 -0.00014
I10 0.00014 -0.00029 -0.00109
I11 -0.00021 0.00157 -0.00056
I12 -0.00059 -0.00004 -0.00016
I13 0.00052 0.00071 0.00091
I14 -0.00069 -0.00035 0.00016
I15 -0.00094 -0.00011 -0.00089
I16 0.00034 -0.00011 -0.00006
I17 0.00017 -0.00076 -0.00155
I18 0.00015 0.00100 0.00109
I19 0.00034 0.00022 -0.00067
I20 0.00755 0.00341 -0.01177
I21 -0.00184 -0.00252 -0.00054
I22 0.00063 0.00181 -0.00017
I23 0.00034 0.00185 -0.00062
I24 0.00424 0.00293 -0.00223
I25 -0.00847 0.01092 0.00140
I26 -0.00097 -0.00027 -0.00016
I27 0.00060 0.00224 0.00148
I28 0.01157 0.02007 0.00210
I29 -0.00073 0.00089 0.00098
I30 0.00193 0.00997 -0.00296
I31 0.00212 0.00241 0.00241
I32 -0.01548 -0.10214 0.03715
W1 -0.00317 -0.00490 -0.00029
W2 0.00204 0.04755 -0.02973
W3 0.00251 -0.00475 -0.00031
Bi1 0.00203 0.00184 0.00016
Bi2 -0.00172 -0.00033 0.00107
Bi3 0.00020 0.00100 0.00068

I32 moved by -0.00742 -0.01303 -0.00001
Sb1 0.00028 0.00147 -0.00200
I1 -0.00172 -0.00172 -0.00241
I2 0.00091 0.00000 -0.00044
I3 0.00095 -0.00095 0.00015
I4 -0.00078 -0.00058 0.00054
I5 0.00015 -0.00050 0.00093
I6 0.00036 -0.00858 -0.00076
I7 0.00024 -0.00043 0.00073
I8 0.00132 -0.00020 0.00133
I9 -0.00061 -0.00187 -0.00264
I10 0.00046 -0.00094 -0.00060
I11 -0.00007 0.00088 -0.00053
I12 -0.00042 0.00049 0.00046
I13 -0.00103 0.00032 -0.00094
I14 -0.00066 -0.00015 0.00059
I15 -0.00136 -0.00090 0.00027
I16 0.00040 -0.00023 -0.00001
I17 0.00112 0.00012 -0.00096
I18 0.00010 0.00088 0.00116
I19 0.00036 0.00025 -0.00025
I20 -0.00815 -0.00221 0.01250
I21 0.00197 0.00095 0.00123
I22 -0.00012 -0.00224 -0.00053
I23 -0.00054 -0.00149 0.00080
I24 0.00072 0.00071 -0.00087
I25 0.01035 -0.01110 -0.00252
I26 -0.00076 -0.00255 0.00053
I27 -0.00245 -0.00383 -0.00143
I28 -0.01337 -0.02121 -0.00475
I29 -0.00045 -0.00167 0.00128
I30 -0.00109 -0.00949 0.00346
I31 -0.00056 -0.00025 -0.00049
I32 0.01559 0.10080 -0.03761
W1 0.00184 0.00440 -0.00266
W2 -0.00094 -0.04475 0.03254
W3 0.00008 0.00580 0.00461
Bi1 -0.00029 -0.00124 -0.00216
Bi2 -0.00207 0.00032 0.00071
Bi3 0.00023 0.00169 0.00076

I32 moved by 0.00237 0.00542 0.01378
Sb1 0.00113 0.00022 -0.00002
I1 -0.00092 -0.00151 -0.00305
I2 0.00039 -0.00035 -0.00029
I3 0.00084 -0.00072 0.00010
I4 -0.00042 0.00038 0.00115
I5 -0.00007 -0.00021 0.00098
I6 0.00060 0.00243 0.00791
I7 0.00020 -0.00035 0.00054
I8 0.00095 0.00168 0.00821
I9 0.00110 -0.00018 -0.00182
I10 0.00023 -0.00042 -0.00090
I11 -0.00005 0.00101 -0.00060
I12 -0.00063 -0.00005 -0.00014
I13 -0.00119 0.00000 -0.00037
I14 -0.00080 -0.00012 0.00014
I15 -0.00139 -0.00066 0.00043
I16 0.00049 -0.00005 0.00002
I17 0.00096 -0.00023 -0.00129
I18 0.00019 0.00100 0.00113
I19 0.00022 0.00044 -0.00060
I20 -0.00886 -0.00416 0.00833
I21 0.00985 -0.00730 0.01610
I22 0.00050 -0.00044 -0.00012
I23 -0.00010 -0.00044 0.00058
I24 0.00201 0.00136 -0.00071
I25 -0.00343 0.00515 -0.00302
I26 -0.00084 -0.00122 -0.00001
I27 -0.00153 -0.00157 -0.00010
I28 0.00398 0.00780 -0.00291
I29 -0.00069 -0.00012 0.00138
I30 0.00148 -0.00038 0.00472
I31 0.00047 -0.00004 0.00105
I32 -0.00314 -0.00255 -0.04652
W1 -0.00064 0.00682 -0.00340
W2 0.00007 -0.00594 0.00898
W3 0.00041 0.00053 0.00317
Bi1 0.00069 -0.00048 -0.00036
Bi2 -0.00217 -0.00001 0.00081
Bi3 0.00007 0.00068 0.00054

I32 moved by -0.00237 -0.00542 -0.01378
Sb1 -0.00139 0.00036 -0.00099
I1 -0.00201 -0.00304 0.00005
I2 -0.00090 0.00172 0.00038
I3 0.00124 -0.00121 0.00001
I4 -0.00200 -0.00018 0.00097
I5 0.00165 -0.00027 -0.00072
I6 -0.00002 -0.00372 -0.00716
I7 0.00019 -0.00046 0.00064
I8 -0.00035 -0.00172 -0.00631
I9 -0.00165 -0.00021 -0.00103
I10 0.00037 -0.00081 -0.00078
I11 -0.00024 0.00144 -0.00050
I12 -0.00037 0.00049 0.00045
I13 0.00067 0.00103 0.00030
I14 -0.00054 -0.00039 0.00062
I15 -0.00092 -0.00035 -0.00104
I16 0.00024 -0.00030 -0.00009
I17 0.00034 -0.00040 -0.00122
I18 0.00006 0.00087 0.00111
I19 0.00048 0.00004 -0.00033
I20 0.00829 0.00542 -0.00741
I21 -0.01004 0.00594 -0.01581
I22 0.00003 0.00015 -0.00058
I23 -0.00010 0.00082 -0.00044
I24 0.00300 0.00228 -0.00243
I25 0.00544 -0.00545 0.00185
I26 -0.00088 -0.00160 0.00039
I27 -0.00033 0.00005 0.00018
I28 -0.00607 -0.00944 0.00009
I29 -0.00046 -0.00066 0.00085
I30 -0.00077 0.00064 -0.00425
I31 0.00108 0.00222 0.00087
I32 0.00311 0.00486 0.04338
W1 -0.00065 -0.00726 0.00062
W2 0.00169 0.00545 -0.00322
W3 0.00207 0.00060 0.00129
Bi1 0.00101 0.00106 -0.00166
Bi2 -0.00162 -0.00001 0.00099
Bi3 0.00036 0.00202 0.00091

W1 moved by 0.01500 0.00003 0.00002
Sb1 -0.00422 -0.00282 0.00089
I1 -0.00122 -0.00181 -0.00346
I2 0.02438 -0.01291 -0.01488
I3 0.00157 -0.00047 -0.00034
I4 -0.00740 0.00092 0.00664
I5 0.00130 -0.00072 -0.00122
I6 0.00119 -0.00181 0.00137
I7 0.00244 0.00089 0.00153
I8 0.00035 0.00049 0.00054
I9 -0.00435 0.00293 0.00028
I10 0.00056 -0.00063 -0.00093
I11 0.00040 0.00019 -0.00068
I12 0.00141 0.00124 -0.00017
I13 -0.00499 0.00009 -0.00720
I14 -0.00011 -0.00042 0.00062
I15 -0.00153 -0.00118 0.00016
I16 0.00023 -0.00035 -0.00167
I17 0.00079 -0.00021 -0.00096
I18 -0.00004 0.00094 0.00159
I19 -0.00025 0.00079 -0.00047
I20 -0.00609 0.00545 0.00301
I21 -0.00399 -0.00260 -0.00105
I22 0.03727 -0.01786 -0.02324
I23 0.00090 -0.00080 0.00041
I24 0.00016 0.00164 -0.00097
I25 -0.00416 -0.00012 0.00672
I26 -0.00074 -0.00201 0.00113
I27 0.03618 0.02638 0.03152
I28 -0.00518 -0.00182 -0.00707
I29 -0.00360 0.00154 0.00236
I30 0.00058 0.00179 -0.00029
I31 0.02533 0.01902 0.02463
I32 -0.00301 -0.00019 -0.00051
W1 -0.13258 -0.01402 -0.01803
W2 0.02641 -0.00142 -0.00173
W3 0.02305 -0.00297 -0.00011
Bi1 0.00143 0.00059 -0.00130
Bi2 -0.00352 0.00159 0.00073
Bi3 0.00109 0.00065 0.00216

W1 moved by -0.01500 -0.00003 -0.00002
Sb1 0.00396 0.00339 -0.00192
I1 -0.00171 -0.00273 0.00047
I2 -0.02318 0.01318 0.01336
I3 0.00049 -0.00147 0.00042
I4 0.00476 -0.00063 -0.00438
I5 0.00032 0.00026 0.00151
I6 -0.00056 -0.00058 0.00048
I7 -0.00207 -0.00173 -0.00039
I8 0.00023 -0.00058 0.00102
I9 0.00365 -0.00328 -0.00307
I10 0.00005 -0.00061 -0.00078
I11 -0.00070 0.00228 -0.00046
I12 -0.00238 -0.00085 0.00052
I13 0.00450 0.00095 0.00721
I14 -0.00122 -0.00010 0.00014
I15 -0.00078 0.00017 -0.00079
I16 0.00050 0.00000 0.00161
I17 0.00047 -0.00044 -0.00150
I18 0.00031 0.00093 0.00062
I19 0.00097 -0.00032 -0.00046
I20 0.00555 -0.00412 -0.00213
I21 0.00395 0.00103 0.00156
I22 -0.03930 0.01918 0.02469
I23 -0.00122 0.00252 -0.00108
I24 0.00486 0.00201 -0.00217
I25 0.00630 -0.00017 -0.00799
I26 -0.00100 -0.00096 -0.00067
I27 -0.03660 -0.02646 -0.02958
I28 0.00280 -0.00007 0.00420
I29 0.00241 -0.00223 -0.00017
I30 0.00004 -0.00124 0.00061
I31 -0.02500 -0.01823 -0.02438
I32 0.00295 0.00220 -0.00252
W1 0.13209 0.01300 0.01434
W2 -0.02451 0.00119 0.00780
W3 -0.02028 0.00406 0.00425
Bi1 0.00024 0.00004 -0.00075
Bi2 -0.00022 -0.00163 0.00110
Bi3 -0.00065 0.00205 -0.00070

W1 moved by 0.00742 0.01303 0.00001
Sb1 -0.00191 0.00148 0.00245
I1 -0.00147 -0.00204 -0.00275
I2 0.00438 0.00129 -0.00104
I3 0.00112 -0.00011 -0.00069
I4 0.00057 -0.00462 0.00170
I5 0.00152 -0.00085 -0.00093
I6 -0.00142 0.02745 -0.01769
I7 0.00036 0.00000 -0.00126
I8 0.00048 0.00025 0.00133
I9 0.00005 0.00003 -0.00077
I10 0.00055 -0.00028 -0.00060
I11 -0.00020 0.00128 -0.00104
I12 -0.00012 0.00244 -0.00016
I13 -0.00295 -0.00040 -0.00774
I14 -0.00077 -0.00004 0.00000
I15 -0.00136 -0.00052 0.00006
I16 0.00080 0.00099 0.00055
I17 0.00012 0.00043 0.00012
I18 -0.00119 0.00177 0.00311
I19 -0.00060 0.00033 0.00074
I20 -0.00466 0.00233 0.00358
I21 -0.00475 -0.00267 -0.00194
I22 0.00458 0.00006 -0.00285
I23 -0.00176 0.03447 -0.02252
I24 0.00136 -0.00029 -0.00153
I25 0.00076 -0.00425 -0.00069
I26 0.00139 -0.00732 0.00204
I27 0.03662 0.02497 0.03163
I28 -0.00244 -0.00326 -0.00670
I29 -0.00473 -0.00492 0.00741
I30 -0.00036 -0.00439 0.00126
I31 0.03107 0.02057 0.02802
I32 -0.00085 -0.00449 0.00740
W1 -0.07779 -0.12018 -0.01629
W2 0.01448 0.02226 -0.00305
W3 0.00628 0.02370 0.00174
Bi1 0.00366 -0.00241 -0.00386
Bi2 -0.00108 -0.00230 -0.00078
Bi3 0.00027 -0.00077 0.00172

W1 moved by -0.00742 -0.01303 -0.00001
Sb1 0.00164 -0.00090 -0.00348
I1 -0.00147 -0.00250 -0.00023
I2 -0.00595 0.00065 0.00189
I3 0.00094 -0.00182 0.00078
I4 -0.00295 0.00474 0.00036
I5 0.00009 0.00038 0.00119
I6 0.00157 -0.02702 0.01721
I7 0.00003 -0.00082 0.00244
I8 0.00010 -0.00034 0.00022
I9 -0.00071 -0.00034 -0.00199
I10 0.00005 -0.00096 -0.00109
I11 -0.00010 0.00118 -0.00007
I12 -0.00088 -0.00202 0.00046
I13 0.00251 0.00146 0.00774
I14 -0.00056 -0.00049 0.00076
I15 -0.00095 -0.00049 -0.00069
I16 -0.00007 -0.00134 -0.00061
I17 0.00116 -0.00108 -0.00259
I18 0.00147 0.00011 -0.00092
I19 0.00132 0.00014 -0.00167
I20 0.00416 -0.00104 -0.00273
I21 0.00474 0.00103 0.00245
I22 -0.00283 -0.00075 0.00138
I23 0.00201 -0.03598 0.02446
I24 0.00365 0.00393 -0.00162
I25 0.00115 0.00405 -0.00035
I26 -0.00319 0.00437 -0.00164
I27 -0.03617 -0.02555 -0.02924
I28 0.00003 0.00141 0.00381
I29 0.00352 0.00394 -0.00510
I30 0.00110 0.00489 -0.00091
I31 -0.03166 -0.01952 -0.02829
I32 0.00078 0.00675 -0.01061
W1 0.07619 0.12012 0.01304
W2 -0.01262 -0.02257 0.00905
W3 -0.00364 -0.02235 0.00244
Bi1 -0.00199 0.00303 0.00182
Bi2 -0.00266 0.00226 0.00260
Bi3 0.00016 0.00345 -0.00027

W1 moved by 0.00237 0.00542 0.01378
Sb1 0.00078 0.00882 0.00783
I1 -0.00219 -0.00291 0.00016
I2 -0.01528 0.01292 0.01642
I3 0.00036 0.00030 -0.00400
I4 -0.00018 -0.00123 0.00019
I5 0.00262 -0.00137 -0.00300
I6 0.00110 -0.01324 0.01318
I7 -0.00321 -0.00272 -0.00517
I8 0.00000 -0.00033 0.00020
I9 -0.00148 0.00101 0.00100
I10 0.00015 -0.00111 -0.00176
I11 -0.00049 0.00257 -0.00156
I12 -0.00348 0.00201 -0.00526
I13 0.00076 0.00116 -0.00302
I14 -0.00181 0.00093 -0.00093
I15 -0.00174 -0.00081 -0.00112
I16 0.00017 -0.00058 -0.00316
I17 0.00194 -0.00029 -0.00258
I18 0.00144 0.00109 -0.00106
I19 -0.00011 0.00157 -0.00189
I20 -0.00278 0.00281 0.00329
I21 -0.00071 -0.00074 0.00160
I22 -0.02387 0.01310 0.02058
I23 0.00032 -0.01578 0.01410
I24 0.00383 0.00149 -0.00162
I25 0.00117 -0.00205 -0.00208
I26 0.00082 -0.00636 0.00352
I27 0.04112 0.02771 0.03216
I28 -0.00040 -0.00012 -0.00130
I29 -0.00119 -0.00058 0.00296
I30 -0.00003 -0.00458 0.00283
I31 0.04039 0.02609 0.03414
I32 0.00176 -0.00106 -0.00018
W1 -0.04088 -0.05658 -0.12016
W2 0.00388 0.00899 -0.00268
W3 -0.00483 0.00616 -0.00463
Bi1 0.00188 -0.00394 0.00331
Bi2 -0.00298 -0.00144 0.00537
Bi3 0.00318 -0.00092 0.00435

W1 moved by -0.00237 -0.00542 -0.01378
Sb1 -0.00104 -0.00829 -0.00891
I1 -0.00075 -0.00163 -0.00315
I2 0.01547 -0.01167 -0.01645
I3 0.00168 -0.00225 0.00405
I4 -0.00219 0.00140 0.00192
I5 -0.00101 0.00094 0.00334
I6 -0.00053 0.01138 -0.01169
I7 0.00362 0.00194 0.00652
I8 0.00058 0.00024 0.00136
I9 0.00081 -0.00140 -0.00381
I10 0.00046 -0.00012 0.00007
I11 0.00020 -0.00011 0.00044
I12 0.00246 -0.00160 0.00536
I13 -0.00138 -0.00019 0.00305
I14 0.00048 -0.00144 0.00169
I15 -0.00057 -0.00019 0.00050
I16 0.00056 0.00022 0.00309
I17 -0.00067 -0.00036 0.00013
I18 -0.00115 0.00079 0.00325
I19 0.00084 -0.00111 0.00096
I20 0.00222 -0.00151 -0.00240
I21 0.00069 -0.00086 -0.00109
I22 0.02349 -0.01304 -0.02094
I23 -0.00061 0.01680 -0.01445
I24 0.00121 0.00215 -0.00152
I25 0.00074 0.00187 0.00099
I26 -0.00268 0.00348 -0.00314
I27 -0.03985 -0.02731 -0.02997
I28 -0.00173 -0.00161 -0.00156
I29 -0.00001 -0.00023 -0.00086
I30 0.00076 0.00504 -0.00243
I31 -0.04214 -0.02598 -0.03450
I32 -0.00180 0.00325 -0.00279
W1 0.04001 0.05623 0.11733
W2 -0.00203 -0.00939 0.00841
W3 0.00760 -0.00499 0.00901
Bi1 -0.00020 0.00450 -0.00533
Bi2 -0.00079 0.00144 -0.00356
Bi3 -0.00274 0.00360 -0.00289

W2 moved by 0.01500 0.00003 0.00002
Sb1 0.00305 -0.00165 -0.00226
I1 -0.00316 -0.00372 -0.00104
I2 -0.00391 0.00094 0.00522
I3 0.00038 -0.00104 0.00100
I4 -0.00673 0.00015 0.00272
I5 -0.00170 -0.00046 0.00293
I6 -0.00268 -0.00289 0.00185
I7 0.00041 0.00025 0.00102
I8 0.00030 0.00103 0.00142
I9 -0.00320 -0.00052 0.00416
I10 0.00051 -0.00045 -0.00113
I11 -0.00038 0.00127 -0.00084
I12 -0.00012 0.00048 0.00011
I13 -0.00595 -0.00497 -0.00514
I14 0.00131 -0.00043 0.00050
I15 -0.00114 -0.00152 -0.00043
I16 -0.00103 0.00019 0.00018
I17 0.00068 0.00163 -0.00002
I18 -0.00026 0.00035 0.00067
I19 0.00114 -0.00043 -0.00124
I20 0.04208 -0.01316 -0.02959
I21 0.02695 0.01410 0.02386
I22 -0.00528 0.00364 0.00224
I23 -0.00069 0.00075 -0.00158
I24 0.00186 0.00302 -0.00449
I25 0.03122 -0.01444 -0.01930
I26 -0.00336 -0.00103 -0.00026
I27 -0.00552 -0.00178 -0.00066
I28 0.02539 0.01347 0.01756
I29 -0.00287 -0.00353 0.00314
I30 0.00469 -0.00292 0.00149
I31 -0.00425 -0.00203 -0.00423
I32 0.00117 0.00287 -0.00349
W1 0.02486 0.00083 -0.00324
W2 -0.13324 0.00649 0.00626
W3 0.02021 0.00493 0.00076
Bi1 -0.00184 -0.00150 -0.00002
Bi2 0.00182 -0.00020 -0.00015
Bi3 -0.00069 0.00229 0.00200

W2 moved by -0.01500 -0.00003 -0.00002
Sb1 -0.00330 0.00218 0.00123
I1 0.00024 -0.00081 -0.00200
I2 0.00319 0.00057 -0.00498
I3 0.00170 -0.00090 -0.00087
I4 0.00433 0.00009 -0.00066
I5 0.00331 -0.00002 -0.00270
I6 0.00319 0.00196 -0.00085
I7 -0.00001 -0.00107 0.00018
I8 0.00025 -0.00112 0.00010
I9 0.00268 0.00013 -0.00695
I10 0.00008 -0.00078 -0.00056
I11 0.00011 0.00114 -0.00025
I12 -0.00088 -0.00004 0.00019
I13 0.00528 0.00611 0.00504
I14 -0.00263 -0.00008 0.00026
I15 -0.00117 0.00049 -0.00013
I16 0.00178 -0.00055 -0.00028
I17 0.00063 -0.00228 -0.00249
I18 0.00050 0.00152 0.00158
I19 -0.00043 0.00091 0.00032
I20 -0.04032 0.01298 0.02824
I21 -0.02803 -0.01662 -0.02482
I22 0.00567 -0.00394 -0.00284
I23 0.00051 -0.00044 0.00182
I24 0.00313 0.00062 0.00139
I25 -0.03114 0.01545 0.02006
I26 0.00160 -0.00188 0.00067
I27 0.00373 0.00022 0.00078
I28 -0.02644 -0.01417 -0.01881
I29 0.00170 0.00284 -0.00096
I30 -0.00371 0.00216 -0.00038
I31 0.00598 0.00429 0.00616
I32 -0.00102 0.00056 -0.00045
W1 -0.02604 -0.00145 -0.00003
W2 0.13407 -0.00697 -0.00017
W3 -0.01760 -0.00384 0.00374
Bi1 0.00359 0.00210 -0.00197
Bi2 -0.00563 0.00023 0.00194
Bi3 0.00111 0.00043 -0.00056

W2 moved by 0.00742 0.01303 0.00001
Sb1 0.00439 0.00115 -0.00338
I1 -0.00319 -0.00250 -0.00080
I2 0.00094 -0.00240 -0.00043
I3 -0.00061 -0.00058 0.00140
I4 -0.00097 -0.00211 0.00042
I5 -0.00297 0.00027 0.00171
I6 -0.00086 -0.00676 0.00691
I7 0.00035 -0.00077 0.00115
I8 0.00122 -0.00086 0.00316
I9 -0.00195 -0.00255 -0.00044
I10 0.00113 -0.00090 -0.00123
I11 0.00011 0.00008 -0.00100
I12 -0.00056 0.00046 -0.00016
I13 -0.00423 -0.00106 -0.00245
I14 0.00124 -0.00015 -0.00140
I15 -0.00093 -0.00177 -0.00003
I16 0.00062 -0.00007 -0.00024
I17 0.00179 -0.00057 -0.00224
I18 0.00035 0.00027 0.00045
I19 0.00078 0.00006 -0.00145
I20 0.00607 0.00371 -0.00324
I21 0.02395 0.01817 0.02352
I22 -0.00087 0.00030 0.00052
I23 -0.00087 -0.00547 0.00188
I24 0.00303 0.00050 -0.00462
I25 0.00200 0.00084 -0.00111
I26 -0.00241 -0.00374 0.00483
I27 -0.00671 -0.00398 -0.00248
I28 0.02521 0.01659 0.01841
I29 -0.00226 -0.00733 0.00426
I30 0.00057 0.03672 -0.02109
I31 -0.00112 -0.00359 -0.00456
I32 0.00316 0.04482 -0.02465
W1 0.01074 0.02355 -0.00269
W2 -0.05921 -0.11856 0.00754
W3 0.00785 0.01601 -0.00155
Bi1 -0.00080 -0.00179 0.00058
Bi2 -0.00348 0.00218 0.00093
Bi3 -0.00148 0.00183 0.00354

W2 moved by -0.00742 -0.01303 -0.00001
Sb1 -0.00461 -0.00062 0.00233
I1 0.00025 -0.00205 -0.00221
I2 -0.00132 0.00367 0.00047
I3 0.00269 -0.00136 -0.00127
I4 -0.00137 0.00221 0.00161
I5 0.00449 -0.00071 -0.00142
I6 0.00144 0.00542 -0.00569
I7 0.00005 -0.00003 0.00005
I8 -0.00066 0.00076 -0.00163
I9 0.00127 0.00224 -0.00236
I10 -0.00054 -0.00032 -0.00045
I11 -0.00039 0.00236 -0.00010
I12 -0.00046 -0.00001 0.00045
I13 0.00372 0.00201 0.00237
I14 -0.00256 -0.00037 0.00212
I15 -0.00138 0.00074 -0.00056
I16 0.00015 -0.00029 0.00014
I17 -0.00048 -0.00007 -0.00030
I18 -0.00010 0.00160 0.00180
I19 -0.00007 0.00043 0.00054
I20 -0.00794 -0.00221 0.00500
I21 -0.02539 -0.02025 -0.02458
I22 0.00129 -0.00059 -0.00109
I23 0.00062 0.00574 -0.00164
I24 0.00198 0.00310 0.00150
I25 0.00111 -0.00177 -0.00074
I26 0.00070 0.00095 -0.00447
I27 0.00485 0.00252 0.00260
I28 -0.02593 -0.01776 -0.01967
I29 0.00114 0.00654 -0.00206
I30 -0.00013 -0.03412 0.01975
I31 0.00289 0.00588 0.00658
I32 -0.00284 -0.04578 0.02369
W1 -0.01210 -0.02371 -0.00073
W2 0.06092 0.11951 -0.00227
W3 -0.00540 -0.01473 0.00604
Bi1 0.00255 0.00235 -0.00257
Bi2 -0.00034 -0.00220 0.00086
Bi3 0.00190 0.00090 -0.00210

W2 moved by 0.00237 0.00542 0.01378
Sb1 -0.00288 -0.00025 0.00319
I1 -0.00375 -0.00462 0.00569
I2 0.00127 -0.00202 0.00010
I3 0.00115 -0.00155 -0.00015
I4 -0.00434 -0.00027 0.00252
I5 0.00402 -0.00064 -0.00265
I6 0.00060 -0.00100 0.00256
I7 -0.00017 -0.00075 -0.00048
I8 -0.00129 -0.00011 -0.00319
I9 -0.00304 -0.00062 0.00270
I10 0.00168 -0.00059 -0.00242
I11 -0.00046 0.00193 -0.00100
I12 -0.00053 0.00053 -0.00028
I13 0.00262 0.00372 0.00277
I14 0.00253 -0.00092 -0.00371
I15 0.00009 -0.00067 -0.00421
I16 0.00221 -0.00106 -0.00223
I17 0.00089 -0.00414 -0.00533
I18 0.00020 -0.00021 -0.00041
I19 0.00079 -0.00016 -0.00216
I20 -0.01889 0.00945 0.01713
I21 0.03162 0.02147 0.03504
I22 -0.00223 0.00206 0.00202
I23 0.00003 -0.00419 0.00320
I24 0.00435 0.00282 -0.00546
I25 -0.02930 0.01548 0.02121
I26 -0.00236 -0.00256 0.00496
I27 -0.00062 -0.00042 0.00090
I28 0.02921 0.01792 0.02436
I29 -0.00326 -0.00548 0.00332
I30 0.00069 -0.00649 0.00715
I31 0.00164 0.00067 -0.00144
I32 -0.00175 -0.01084 0.00706
W1 -0.00152 0.00573 -0.00516
W2 -0.01439 -0.04641 -0.10574
W3 0.01025 0.00662 -0.01467
Bi1 0.00363 0.00290 0.00450
Bi2 -0.00616 0.00075 0.00499
Bi3 -0.00255 0.00391 0.00531

W2 moved by -0.00237 -0.00542 -0.01378
Sb1 0.00263 0.00086 -0.00423
I1 0.00085 0.00010 -0.00873
I2 -0.00174 0.00334 -0.00001
I3 0.00094 -0.00041 0.00030
I4 0.00198 0.00050 -0.00044
I5 -0.00242 0.00017 0.00287
I6 0.00001 -0.00028 -0.00162
I7 0.00056 -0.00009 0.00167
I8 0.00188 0.00000 0.00481
I9 0.00238 0.00027 -0.00549
I10 -0.00107 -0.00066 0.00074
I11 0.00019 0.00049 -0.00011
I12 -0.00049 -0.00008 0.00056
I13 -0.00321 -0.00263 -0.00285
I14 -0.00381 0.00041 0.00440
I15 -0.00241 -0.00039 0.00369
I16 -0.00141 0.00070 0.00209
I17 0.00045 0.00348 0.00277
I18 0.00004 0.00208 0.00264
I19 -0.00007 0.00066 0.00125
I20 0.01889 -0.00841 -0.01637
I21 -0.03468 -0.02484 -0.03713
I22 0.00268 -0.00242 -0.00263
I23 -0.00025 0.00456 -0.00301
I24 0.00069 0.00085 0.00235
I25 0.03031 -0.01536 -0.02185
I26 0.00060 -0.00029 -0.00451
I27 -0.00116 -0.00105 -0.00073
I28 -0.02870 -0.01831 -0.02508
I29 0.00212 0.00467 -0.00111
I30 0.00005 0.00594 -0.00603
I31 -0.00017 0.00148 0.00340
I32 0.00173 0.01405 -0.01078
W1 0.00014 -0.00601 0.00201
W2 0.01672 0.04634 0.11168
W3 -0.00758 -0.00541 0.01903
Bi1 -0.00190 -0.00238 -0.00649
Bi2 0.00230 -0.00073 -0.00318
Bi3 0.00292 -0.00117 -0.00388

W3 moved by 0.01500 0.00003 0.00002
Sb1 0.00175 -0.00058 -0.00138
I1 -0.00602 -0.00780 0.00624
I2 -0.00532 0.00354 0.00259
I3 0.00209 -0.00401 0.00338
I4 0.05483 -0.02777 -0.02733
I5 -0.00023 -0.00006 0.00092
I6 -0.00133 -0.00072 0.00144
I7 0.00032 0.00018 0.00086
I8 0.00011 -0.00005 0.00066
I9 0.02941 -0.01863 -0.02506
I10 0.00111 0.00038 0.00044
I11 -0.00034 0.00124 -0.00393
I12 0.00006 -0.00040 0.00091
I13 0.07386 0.03266 0.05895
I14 0.00000 -0.00138 0.00158
I15 0.00211 0.00321 -0.00438
I16 0.00109 0.00026 -0.00019
I17 0.00009 -0.00067 -0.00125
I18 -0.00046 0.00152 0.00195
I19 -0.00122 -0.00077 0.00159
I20 -0.00241 0.00129 0.00350
I21 -0.00497 -0.00173 -0.00419
I22 -0.00690 0.00240 0.00406
I23 -0.00211 0.00299 0.00055
I24 0.00546 0.00280 -0.01000
I25 -0.00298 0.00174 0.00062
I26 0.00370 -0.00865 0.00989
I27 0.00061 0.00143 -0.00234
I28 -0.00635 -0.00218 -0.00511
I29 0.00823 0.02766 -0.00965
I30 -0.00164 0.00207 -0.00177
I31 -0.00263 -0.00073 -0.00038
I32 -0.00102 0.00299 -0.00304
W1 0.02107 -0.00675 -0.00923
W2 0.01987 -0.00328 0.01044
W3 -0.17637 -0.00371 0.00181
Bi1 0.00432 0.00094 -0.00265
Bi2 -0.00321 -0.00326 0.00232
Bi3 -0.00459 0.00384 -0.00285

W3 moved by -0.01500 -0.00003 -0.00002
Sb1 -0.00201 0.00114 0.00036
I1 0.00309 0.00322 -0.00904
I2 0.00480 -0.00220 -0.00251
I3 0.00001 0.00211 -0.00327
I4 -0.05438 0.02617 0.02719
I5 0.00182 -0.00041 -0.00067
I6 0.00185 -0.00029 -0.00042
I7 0.00007 -0.00099 0.00031
I8 0.00046 -0.00004 0.00089
I9 -0.03192 0.01981 0.02420
I10 -0.00049 -0.00161 -0.00214
I11 0.00004 0.00123 0.00281
I12 -0.00108 0.00086 -0.00063
I13 -0.07765 -0.03365 -0.06290
I14 -0.00135 0.00093 -0.00091
I15 -0.00436 -0.00416 0.00368
I16 -0.00034 -0.00059 0.00012
I17 0.00120 0.00003 -0.00127
I18 0.00069 0.00034 0.00025
I19 0.00190 0.00124 -0.00248
I20 0.00165 -0.00005 -0.00257
I21 0.00499 0.00018 0.00467
I22 0.00748 -0.00271 -0.00483
I23 0.00190 -0.00270 -0.00033
I24 -0.00041 0.00088 0.00689
I25 0.00493 -0.00198 -0.00173
I26 -0.00564 0.00656 -0.01021
I27 -0.00256 -0.00308 0.00236
I28 0.00418 0.00035 0.00229
I29 -0.00996 -0.02908 0.01197
I30 0.00233 -0.00156 0.00215
I31 0.00413 0.00292 0.00229
I32 0.00098 -0.00092 -0.00005
W1 -0.02229 0.00641 0.00658
W2 -0.01795 0.00296 -0.00487
W3 0.18211 0.00703 0.00738
Bi1 -0.00254 -0.00040 0.00067
Bi2 -0.00058 0.00323 -0.00051
Bi3 0.00493 -0.00116 0.00427

W3 moved by 0.00742 0.01303 0.00001
Sb1 0.00182 0.00152 -0.00194
I1 -0.00760 -0.00648 0.00652
I2 -0.00070 0.00060 0.00097
I3 -0.00020 -0.00222 0.00373
I4 0.01238 -0.00547 -0.00279
I5 -0.00022 0.00005 0.00115
I6 -0.00077 -0.00599 0.00307
I7 0.00000 0.00012 -0.00004
I8 0.00026 -0.00068 0.00108
I9 -0.00863 0.00959 0.01049
I10 0.00091 -0.00002 0.00256
I11 -0.00086 0.00215 -0.00479
I12 -0.00015 -0.00131 0.00134
I13 0.06234 0.03679 0.05100
I14 -0.00096 -0.00088 0.00159
I15 0.00271 0.00359 -0.00481
I16 0.00107 0.00057 0.00018
I17 0.00042 -0.00068 -0.00161
I18 0.00068 0.00130 0.00108
I19 0.00038 -0.00010 -0.00009
I20 -0.00540 0.00190 0.00100
I21 -0.00502 -0.00432 -0.00463
I22 0.00145 -0.00207 -0.00089
I23 -0.00041 -0.00847 0.00524
I24 0.00759 0.00638 -0.00668
I25 0.00123 -0.00131 -0.00222
I26 0.00320 0.04630 -0.02960
I27 -0.00038 -0.00189 -0.00265
I28 -0.00353 -0.00401 -0.00324
I29 0.01566 0.07252 -0.03074
I30 -0.00112 0.00061 0.00212
I31 -0.00323 -0.00246 -0.00087
I32 -0.00073 -0.00317 -0.00026
W1 0.00714 0.02134 -0.00916
W2 0.01405 0.01156 0.00636
W3 -0.09054 -0.16420 0.01074
Bi1 -0.00013 0.00361 -0.00215
Bi2 -0.00249 -0.00511 0.00285
Bi3 -0.00022 0.00033 -0.00391

W3 moved by -0.00742 -0.01303 -0.00001
Sb1 -0.00207 -0.00095 0.00091
I1 0.00462 0.00187 -0.00929
I2 0.00018 0.00069 -0.00090
I3 0.00229 0.00023 -0.00357
I4 -0.01594 0.00615 0.00532
I5 0.00180 -0.00052 -0.00089
I6 0.00133 0.00492 -0.00202
I7 0.00039 -0.00094 0.00121
I8 0.00032 0.00058 0.00046
I9 0.00866 -0.01055 -0.01419
I10 -0.00029 -0.00122 -0.00422
I11 0.00056 0.00031 0.00371
I12 -0.00086 0.00173 -0.00105
I13 -0.06576 -0.03659 -0.05409
I14 -0.00039 0.00039 -0.00086
I15 -0.00494 -0.00453 0.00412
I16 -0.00033 -0.00091 -0.00024
I17 0.00088 0.00004 -0.00091
I18 -0.00044 0.00055 0.00112
I19 0.00033 0.00056 -0.00085
I20 0.00473 -0.00077 -0.00007
I21 0.00498 0.00276 0.00516
I22 -0.00110 0.00182 0.00028
I23 0.00023 0.00895 -0.00522
I24 -0.00255 -0.00268 0.00344
I25 0.00073 0.00108 0.00112
I26 -0.00477 -0.05245 0.03248
I27 -0.00162 0.00027 0.00266
I28 0.00131 0.00232 0.00048
I29 -0.01590 -0.06847 0.03026
I30 0.00184 -0.00033 -0.00167
I31 0.00475 0.00452 0.00276
I32 0.00065 0.00522 -0.00284
W1 -0.00814 -0.02167 0.00655
W2 -0.01223 -0.01176 -0.00090
W3 0.09561 0.16491 -0.00269
Bi1 0.00184 -0.00301 0.00016
Bi2 -0.00129 0.00512 -0.00104
Bi3 0.00060 0.00234 0.00532

W3 moved by 0.00237 0.00542 0.01378
Sb1 -0.00161 0.00054 0.00157
I1 -0.00324 -0.00463 0.00793
I2 -0.00233 0.00076 0.00246
I3 0.00094 0.00117 -0.00281
I4 -0.01766 0.01128 0.02084
I5 0.00171 -0.00038 -0.00043
I6 -0.00050 -0.00513 0.00382
I7 -0.00004 0.00037 -0.00030
I8 0.00010 -0.00015 0.00012
I9 -0.03591 0.02734 0.04000
I10 0.00056 -0.00053 -0.00044
I11 -0.00091 0.00281 -0.00628
I12 -0.00088 0.00046 -0.00035
I13 0.07312 0.03832 0.07455
I14 -0.00097 0.00016 0.00032
I15 0.00082 0.00170 -0.00325
I16 0.00157 0.00076 -0.00038
I17 0.00027 -0.00089 -0.00180
I18 0.00012 0.00030 -0.00052
I19 0.00142 0.00144 -0.00286
I20 -0.00224 0.00187 0.00346
I21 0.00250 -0.00042 0.00220
I22 0.00225 -0.00010 -0.00226
I23 0.00043 -0.00410 0.00156
I24 -0.00093 0.00070 -0.00580
I25 0.00024 0.00119 0.00083
I26 0.00323 -0.01976 0.01923
I27 -0.00006 -0.00167 0.00061
I28 0.00094 0.00001 0.00060
I29 0.00273 0.00090 0.00566
I30 -0.00171 0.00196 0.00352
I31 0.00076 0.00061 0.00230
I32 -0.00065 -0.00319 0.00101
W1 -0.00049 0.00984 -0.01113
W2 0.00411 0.00166 -0.01144
W3 -0.02760 -0.05793 -0.15250
Bi1 -0.00064 0.00114 0.00183
Bi2 -0.00012 -0.00384 0.00586
Bi3 0.00064 -0.00457 0.00225

W3 moved by -0.00237 -0.00542 -0.01378
Sb1 0.00135 0.00000 -0.00258
I1 0.00037 0.00010 -0.01067
I2 0.00180 0.00057 -0.00236
I3 0.00112 -0.00309 0.00295
I4 0.01604 -0.01162 -0.01937
I5 -0.00012 -0.00009 0.00069
I6 0.00106 0.00399 -0.00272
I7 0.00043 -0.00118 0.00146
I8 0.00047 0.00007 0.00141
I9 0.03322 -0.02674 -0.04181
I10 0.00003 -0.00072 -0.00136
I11 0.00058 -0.00032 0.00510
I12 -0.00014 0.00001 0.00063
I13 -0.07939 -0.03963 -0.07895
I14 -0.00039 -0.00060 0.00032
I15 -0.00306 -0.00264 0.00254
I16 -0.00082 -0.00109 0.00031
I17 0.00102 0.00024 -0.00072
I18 0.00010 0.00150 0.00266
I19 -0.00069 -0.00095 0.00189
I20 0.00159 -0.00071 -0.00249
I21 -0.00253 -0.00118 -0.00168
I22 -0.00185 -0.00012 0.00154
I23 -0.00063 0.00457 -0.00132
I24 0.00631 0.00317 0.00305
I25 0.00174 -0.00144 -0.00194
I26 -0.00521 0.01714 -0.01950
I27 -0.00168 0.00015 -0.00061
I28 -0.00309 -0.00179 -0.00338
I29 -0.00426 -0.00258 -0.00327
I30 0.00243 -0.00163 -0.00309
I31 0.00078 0.00158 -0.00037
I32 0.00061 0.00525 -0.00409
W1 -0.00078 -0.01024 0.00820
W2 -0.00235 -0.00187 0.01696
W3 0.03747 0.06146 0.16112
Bi1 0.00235 -0.00059 -0.00377
Bi2 -0.00359 0.00381 -0.00398
Bi3 -0.00032 0.00719 -0.00080

Bi1 moved by 0.01500 0.00003 0.00002
Sb1 -0.00459 0.00689 -0.01081
I1 -0.00177 -0.00201 -0.00072
I2 -0.00037 0.00008 0.00100
I3 -0.00205 0.00318 -0.00259
I4 -0.00216 0.00164 0.00209
I5 0.00045 -0.00078 0.00065
I6 -0.00043 -0.00014 0.00120
I7 0.00033 -0.00135 0.00153
I8 0.00886 0.00028 0.01039
I9 -0.00091 -0.00006 -0.00101
I10 -0.00349 -0.00529 -0.00097
I11 -0.00218 0.00238 -0.00254
I12 0.00918 -0.00756 0.00918
I13 -0.00092 0.00062 0.00015
I14 0.00053 -0.00344 0.00418
I15 -0.00071 -0.00003 -0.00032
I16 -0.00474 -0.00106 0.00113
I17 0.00958 0.01252 0.01098
I18 0.01109 -0.00658 -0.01356
I19 0.02488 0.00145 -0.02112
I20 0.00156 -0.00019 -0.00113
I21 0.00040 -0.00067 0.00022
I22 0.00021 -0.00040 -0.00136
I23 0.00019 -0.00086 0.00090
I24 0.00263 0.00191 -0.00205
I25 0.00091 -0.00026 -0.00058
I26 -0.00128 -0.00067 0.00014
I27 -0.00093 -0.00111 -0.00027
I28 -0.00127 -0.00105 -0.00220
I29 -0.00022 0.00004 0.00035
I30 0.00056 0.00039 0.00003
I31 0.00050 0.00082 0.00074
I32 0.00009 0.00232 -0.00225
W1 -0.00005 0.00272 -0.00156
W2 -0.00187 -0.00054 0.00640
W3 0.00470 -0.00254 0.00119
Bi1 -0.07839 0.00347 -0.00056
Bi2 0.02034 0.00871 0.00523
Bi3 0.01134 -0.01282 0.00790

Bi1 moved by -0.01500 -0.00003 -0.00002
Sb1 0.00436 -0.00629 0.00981
I1 -0.00115 -0.00253 -0.00230
I2 -0.00015 0.00129 -0.00089
I3 0.00414 -0.00512 0.00270
I4 -0.00025 -0.00144 0.00002
I5 0.00113 0.00032 -0.00039
I6 0.00099 -0.00091 -0.00013
I7 0.00005 0.00050 -0.00037
I8 -0.00850 -0.00064 -0.00913
I9 0.00032 -0.00031 -0.00180
I10 0.00407 0.00403 -0.00074
I11 0.00188 0.00008 0.00142
I12 -0.01023 0.00786 -0.00880
I13 0.00039 0.00041 -0.00019
I14 -0.00191 0.00298 -0.00347
I15 -0.00160 -0.00098 -0.00030
I16 0.00548 0.00071 -0.00119
I17 -0.00794 -0.01264 -0.01307
I18 -0.00986 0.00827 0.01502
I19 -0.02569 -0.00052 0.02141
I20 -0.00226 0.00139 0.00204
I21 -0.00034 -0.00087 0.00034
I22 0.00030 0.00012 0.00068
I23 -0.00040 0.00121 -0.00072
I24 0.00237 0.00173 -0.00107
I25 0.00111 0.00004 -0.00054
I26 -0.00044 -0.00216 0.00024
I27 -0.00090 -0.00045 0.00036
I28 -0.00090 -0.00066 -0.00057
I29 -0.00094 -0.00081 0.00189
I30 0.00016 0.00001 0.00037
I31 0.00109 0.00135 0.00118
I32 -0.00011 -0.00025 -0.00086
W1 -0.00124 -0.00309 -0.00133
W2 0.00358 0.00022 -0.00088
W3 -0.00217 0.00363 0.00319
Bi1 0.08044 -0.00349 -0.00210
Bi2 -0.02396 -0.00861 -0.00336
Bi3 -0.01093 0.01560 -0.00649

Bi1 moved by 0.00742 0.01303 0.00001
Sb1 0.00401 0.02331 -0.00479
I1 -0.00136 -0.00187 -0.00219
I2 -0.00166 0.00135 0.00130
I3 0.00140 -0.00170 -0.00021
I4 -0.00164 0.00032 0.00159
I5 -0.00092 -0.00095 0.00144
I6 0.00007 -0.00024 0.00060
I7 -0.00221 -0.00632 -0.00098
I8 0.00971 0.00244 0.01322
I9 -0.00059 -0.00042 -0.00110
I10 0.00186 -0.00571 -0.00068
I11 -0.00097 0.00209 -0.00148
I12 -0.00801 0.01818 -0.01465
I13 -0.00042 0.00007 0.00049
I14 0.00205 0.00605 -0.00899
I15 -0.00109 -0.00160 -0.00026
I16 -0.00406 -0.00064 0.00214
I17 0.01072 0.02530 0.02008
I18 0.00449 0.00066 -0.00277
I19 0.00829 0.00427 -0.00727
I20 0.00251 -0.00009 -0.00122
I21 -0.00040 -0.00049 -0.00001
I22 0.00040 0.00024 -0.00035
I23 0.00007 -0.00037 0.00082
I24 0.00244 0.00150 -0.00147
I25 0.00032 -0.00006 -0.00100
I26 -0.00140 -0.00242 0.00076
I27 -0.00107 -0.00044 0.00070
I28 -0.00039 -0.00130 -0.00267
I29 -0.00079 -0.00082 0.00122
I30 0.00034 -0.00017 0.00003
I31 0.00204 0.00200 0.00109
I32 0.00002 0.00322 -0.00322
W1 -0.00010 -0.00162 -0.00440
W2 -0.00205 -0.00152 0.00777
W3 0.00354 0.00199 0.00125
Bi1 -0.03572 -0.07013 0.00163
Bi2 0.01713 0.00223 -0.00547
Bi3 -0.00658 0.00368 0.00905

Bi1 moved by -0.00742 -0.01303 -0.00001
Sb1 -0.00428 -0.02297 0.00382
I1 -0.00157 -0.00267 -0.00083
I2 0.00114 0.00002 -0.00123
I3 0.00066 -0.00020 0.00032
I4 -0.00079 -0.00011 0.00053
I5 0.00252 0.00049 -0.00120
I6 0.00050 -0.00081 0.00046
I7 0.00259 0.00549 0.00217
I8 -0.00972 -0.00318 -0.01240
I9 0.00001 0.00005 -0.00172
I10 -0.00127 0.00452 -0.00103
I11 0.00067 0.00038 0.00038
I12 0.00734 -0.01838 0.01549
I13 -0.00011 0.00095 -0.00053
I14 -0.00351 -0.00638 0.00956
I15 -0.00121 0.00059 -0.00036
I16 0.00477 0.00030 -0.00221
I17 -0.00835 -0.02457 -0.02137
I18 -0.00418 0.00120 0.00498
I19 -0.00756 -0.00373 0.00634
I20 -0.00321 0.00129 0.00214
I21 0.00046 -0.00104 0.00058
I22 0.00011 -0.00052 -0.00033
I23 -0.00027 0.00074 -0.00067
I24 0.00257 0.00215 -0.00164
I25 0.00169 -0.00016 -0.00011
I26 -0.00032 -0.00040 -0.00038
I27 -0.00076 -0.00112 -0.00062
I28 -0.00178 -0.00041 -0.00009
I29 -0.00037 0.00005 0.00102
I30 0.00038 0.00057 0.00037
I31 -0.00046 0.00018 0.00083
I32 -0.00005 -0.00115 0.00014
W1 -0.00119 0.00122 0.00153
W2 0.00377 0.00121 -0.00228
W3 -0.00101 -0.00091 0.00314
Bi1 0.03657 0.07063 -0.00446
Bi2 -0.02081 -0.00227 0.00724
Bi3 0.00704 -0.00103 -0.00757

Bi1 moved by 0.00237 0.00542 0.01378
Sb1 -0.00631 0.01157 -0.01759
I1 -0.00101 -0.00184 -0.00261
I2 0.00010 0.00079 0.00042
I3 0.00233 -0.00360 0.00232
I4 -0.00105 -0.00017 0.00105
I5 -0.00077 -0.00031 0.00179
I6 0.00038 0.00131 -0.00015
I7 0.00104 -0.00130 0.00299
I8 0.01042 0.00018 0.01830
I9 -0.00013 -0.00023 -0.00135
I10 0.00158 -0.00273 0.00393
I11 0.00008 0.00077 0.00031
I12 0.00671 -0.00578 0.01292
I13 -0.00032 0.00025 -0.00019
I14 -0.00235 -0.00490 0.01109
I15 -0.00120 -0.00035 0.00026
I16 -0.00376 0.00031 0.00377
I17 0.00879 0.02432 0.02416
I18 -0.00296 0.00758 0.01317
I19 -0.01354 0.00027 0.01699
I20 0.00191 -0.00002 -0.00090
I21 -0.00085 -0.00073 -0.00061
I22 0.00077 -0.00011 -0.00086
I23 -0.00024 0.00087 -0.00100
I24 0.00225 0.00142 -0.00101
I25 0.00089 -0.00037 -0.00098
I26 -0.00064 -0.00063 -0.00029
I27 -0.00121 -0.00046 -0.00048
I28 -0.00196 -0.00167 -0.00274
I29 -0.00054 -0.00031 0.00100
I30 0.00012 0.00006 -0.00022
I31 0.00051 0.00116 0.00111
I32 -0.00002 0.00312 -0.00206
W1 -0.00070 -0.00381 0.00283
W2 0.00067 0.00043 0.00954
W3 0.00051 0.00094 0.00505
Bi1 -0.00968 -0.02665 -0.07237
Bi2 0.00781 -0.00714 -0.01665
Bi3 0.00237 0.00776 -0.01094

Bi1 moved by -0.00237 -0.00542 -0.01378
Sb1 0.00612 -0.01109 0.01672
I1 -0.00192 -0.00270 -0.00040
I2 -0.00062 0.00058 -0.00031
I3 -0.00026 0.00169 -0.00221
I4 -0.00138 0.00037 0.00108
I5 0.00236 -0.00016 -0.00155
I6 0.00018 -0.00235 0.00121
I7 -0.00067 0.00046 -0.00181
I8 -0.01052 -0.00098 -0.01754
I9 -0.00045 -0.00014 -0.00147
I10 -0.00098 0.00153 -0.00565
I11 -0.00037 0.00170 -0.00142
I12 -0.00771 0.00603 -0.01264
I13 -0.00021 0.00078 0.00015
I14 0.00095 0.00454 -0.01043
I15 -0.00110 -0.00066 -0.00088
I16 0.00448 -0.00066 -0.00384
I17 -0.00640 -0.02359 -0.02566
I18 0.00347 -0.00574 -0.01109
I19 0.01371 0.00033 -0.01767
I20 -0.00261 0.00126 0.00186
I21 0.00091 -0.00081 0.00118
I22 -0.00026 -0.00017 0.00018
I23 0.00003 -0.00049 0.00116
I24 0.00276 0.00223 -0.00211
I25 0.00112 0.00015 -0.00013
I26 -0.00108 -0.00219 0.00067
I27 -0.00063 -0.00110 0.00056
I28 -0.00020 -0.00004 -0.00001
I29 -0.00062 -0.00045 0.00124
I30 0.00061 0.00034 0.00062
I31 0.00108 0.00102 0.00082
I32 0.00000 -0.00104 -0.00106
W1 -0.00058 0.00337 -0.00571
W2 0.00106 -0.00077 -0.00407
W3 0.00201 0.00013 -0.00066
Bi1 0.01122 0.02661 0.07002
Bi2 -0.01159 0.00711 0.01845
Bi3 -0.00191 -0.00509 0.01241

Bi2 moved by 0.01500 0.00003 0.00002
Sb1 -0.00638 0.00473 -0.00845
I1 -0.00153 -0.00200 -0.00267
I2 -0.00004 0.00061 -0.00071
I3 0.00157 -0.00256 0.00024
I4 -0.00123 0.00006 0.00148
I5 0.00104 -0.00034 0.00033
I6 0.00092 -0.00128 0.00125
I7 0.00424 -0.00038 0.00392
I8 -0.00136 -0.00553 0.00021
I9 0.00110 -0.00110 -0.00287
I10 0.00603 0.00028 0.00668
I11 0.01077 -0.01437 0.00838
I12 -0.00046 -0.00058 0.00136
I13 -0.00146 0.00074 0.00021
I14 -0.00506 0.00133 0.00091
I15 -0.00420 -0.00383 -0.00102
I16 0.02081 -0.00938 -0.02001
I17 0.01133 -0.00811 -0.01315
I18 0.00915 0.01363 0.01457
I19 -0.00545 0.00254 0.00109
I20 -0.00228 0.00086 0.00095
I21 0.00048 -0.00018 0.00112
I22 0.00052 -0.00040 0.00004
I23 -0.00090 -0.00014 0.00060
I24 0.00289 0.00164 -0.00097
I25 -0.00024 0.00102 0.00141
I26 -0.00067 -0.00120 0.00003
I27 -0.00061 -0.00054 0.00053
I28 -0.00157 -0.00047 -0.00076
I29 -0.00010 0.00065 0.00121
I30 0.00010 0.00066 -0.00004
I31 0.00090 0.00055 0.00108
I32 -0.00015 0.00131 -0.00194
W1 -0.00230 0.00166 -0.00306
W2 0.00457 -0.00406 -0.00093
W3 -0.00007 0.00060 0.00429
Bi1 0.02293 0.00944 0.00203
Bi2 -0.08160 0.00313 -0.00155
Bi3 0.01832 0.01102 0.00420

Bi2 moved by -0.01500 -0.00003 -0.00002
Sb1 0.00611 -0.00421 0.00743
I1 -0.00140 -0.00253 -0.00035
I2 -0.00047 0.00075 0.00080
I3 0.00051 0.00062 -0.00013
I4 -0.00119 0.00013 0.00063
I5 0.00054 -0.00012 -0.00007
I6 -0.00036 0.00024 -0.00019
I7 -0.00385 -0.00042 -0.00276
I8 0.00195 0.00549 0.00135
I9 -0.00169 0.00074 0.00006
I10 -0.00522 -0.00126 -0.00816
I11 -0.01111 0.01665 -0.00932
I12 -0.00054 0.00103 -0.00106
I13 0.00095 0.00028 -0.00027
I14 0.00375 -0.00184 -0.00014
I15 0.00189 0.00282 0.00040
I16 -0.01873 0.00882 0.01881
I17 -0.01107 0.00777 0.01139
I18 -0.00932 -0.01228 -0.01286
I19 0.00614 -0.00208 -0.00203
I20 0.00160 0.00032 -0.00006
I21 -0.00041 -0.00136 -0.00055
I22 0.00000 0.00011 -0.00073
I23 0.00070 0.00050 -0.00042
I24 0.00212 0.00200 -0.00215
I25 0.00224 -0.00125 -0.00253
I26 -0.00105 -0.00163 0.00035
I27 -0.00122 -0.00104 -0.00044
I28 -0.00059 -0.00126 -0.00202
I29 -0.00106 -0.00141 0.00102
I30 0.00063 -0.00027 0.00045
I31 0.00068 0.00161 0.00084
I32 0.00013 0.00076 -0.00117
W1 0.00100 -0.00203 0.00020
W2 -0.00290 0.00379 0.00646
W3 0.00258 0.00049 0.00010
Bi1 -0.02137 -0.00897 -0.00412
Bi2 0.07783 -0.00271 0.00398
Bi3 -0.01780 -0.00826 -0.00277

Bi2 moved by 0.00742 0.01303 0.00001
Sb1 0.00026 0.01760 0.00033
I1 -0.00138 -0.00215 -0.00230
I2 -0.00008 0.00121 -0.00010
I3 0.00077 -0.00133 0.00048
I4 -0.00156 0.00012 0.00041
I5 0.00208 -0.00088 -0.00123
I6 0.00052 -0.00082 0.00070
I7 -0.00228 -0.00134 -0.00325
I8 -0.00072 -0.00528 0.00179
I9 0.00049 0.00021 -0.00154
I10 0.00365 0.00389 0.01060
I11 -0.00766 0.03305 -0.01698
I12 -0.00220 -0.00340 -0.00029
I13 0.00184 -0.00003 -0.00116
I14 -0.00432 0.00097 0.00210
I15 -0.00293 -0.00171 -0.00068
I16 0.00703 0.00004 -0.00539
I17 0.00430 -0.00030 -0.00416
I18 0.01081 0.02377 0.02259
I19 -0.00451 0.00264 0.00137
I20 -0.00076 0.00036 0.00081
I21 0.00015 -0.00071 0.00058
I22 -0.00115 0.00027 -0.00022
I23 -0.00076 0.00074 0.00011
I24 0.00271 0.00182 -0.00088
I25 0.00035 0.00049 0.00039
I26 -0.00065 -0.00151 0.00029
I27 -0.00015 -0.00020 0.00008
I28 -0.00133 -0.00116 -0.00117
I29 0.00031 0.00209 0.00076
I30 -0.00008 -0.00038 0.00043
I31 0.00051 0.00141 0.00149
I32 -0.00011 0.00087 -0.00162
W1 -0.00005 -0.00235 -0.00263
W2 0.00249 0.00020 0.00075
W3 -0.00222 -0.00294 0.00149
Bi1 0.01934 0.00284 -0.00671
Bi2 -0.03865 -0.07056 0.00548
Bi3 0.01596 0.00247 -0.00273

Bi2 moved by -0.00742 -0.01303 -0.00001
Sb1 -0.00053 -0.01684 -0.00137
I1 -0.00155 -0.00240 -0.00071
I2 -0.00043 0.00015 0.00019
I3 0.00131 -0.00060 -0.00037
I4 -0.00085 0.00007 0.00169
I5 -0.00048 0.00041 0.00148
I6 0.00004 -0.00024 0.00038
I7 0.00260 0.00066 0.00429
I8 0.00129 0.00514 -0.00022
I9 -0.00106 -0.00058 -0.00129
I10 -0.00256 -0.00453 -0.01169
I11 0.00788 -0.03139 0.01666
I12 0.00120 0.00381 0.00058
I13 -0.00236 0.00104 0.00108
I14 0.00298 -0.00149 -0.00133
I15 0.00063 0.00071 0.00006
I16 -0.00621 -0.00039 0.00526
I17 -0.00304 -0.00033 0.00167
I18 -0.01163 -0.02295 -0.02156
I19 0.00521 -0.00217 -0.00230
I20 0.00007 0.00083 0.00010
I21 -0.00008 -0.00082 0.00000
I22 0.00166 -0.00055 -0.00044
I23 0.00056 -0.00038 0.00006
I24 0.00229 0.00183 -0.00224
I25 0.00167 -0.00072 -0.00151
I26 -0.00107 -0.00132 0.00009
I27 -0.00169 -0.00138 0.00000
I28 -0.00083 -0.00057 -0.00160
I29 -0.00146 -0.00283 0.00144
I30 0.00081 0.00077 -0.00001
I31 0.00106 0.00076 0.00044
I32 0.00009 0.00120 -0.00149
W1 -0.00123 0.00198 -0.00024
W2 -0.00083 -0.00049 0.00476
W3 0.00471 0.00401 0.00292
Bi1 -0.01765 -0.00220 0.00470
Bi2 0.03491 0.07156 -0.00360
Bi3 -0.01542 0.00020 0.00411

Bi2 moved by 0.00237 0.00542 0.01378
Sb1 -0.00637 0.00624 -0.01238
I1 -0.00142 -0.00211 -0.00204
I2 0.00043 0.00073 -0.00076
I3 0.00112 -0.00071 0.00109
I4 -0.00128 0.00011 0.00115
I5 0.00057 -0.00039 0.00077
I6 0.00022 -0.00022 -0.00023
I7 0.00376 0.00069 0.00657
I8 0.00163 -0.00191 0.00483
I9 0.00129 -0.00078 -0.00242
I10 0.00355 0.00384 0.01573
I11 0.00601 -0.01163 0.01283
I12 0.00034 0.00021 0.00192
I13 -0.00178 -0.00003 0.00055
I14 -0.00207 0.00092 0.00332
I15 0.00120 0.00155 0.00057
I16 -0.00974 0.00844 0.01738
I17 -0.00391 0.00664 0.00957
I18 0.00891 0.02402 0.02884
I19 -0.00352 0.00226 0.00333
I20 0.00048 0.00053 0.00064
I21 -0.00013 -0.00106 -0.00026
I22 0.00034 0.00007 -0.00021
I23 -0.00029 0.00164 -0.00054
I24 0.00231 0.00163 -0.00131
I25 0.00133 -0.00022 -0.00108
I26 -0.00108 -0.00105 -0.00001
I27 -0.00111 -0.00098 -0.00007
I28 -0.00139 -0.00134 -0.00201
I29 -0.00013 0.00128 0.00143
I30 0.00033 0.00046 -0.00010
I31 0.00041 0.00119 0.00039
I32 0.00007 0.00108 -0.00173
W1 -0.00050 -0.00285 0.00330
W2 0.00037 0.00078 0.00613
W3 0.00117 0.00042 0.00599
Bi1 0.01148 -0.00806 -0.01820
Bi2 -0.01560 -0.02305 -0.07032
Bi3 0.00300 -0.00832 -0.01263

Bi2 moved by -0.00237 -0.00542 -0.01378
Sb1 0.00607 -0.00564 0.01130
I1 -0.00151 -0.00243 -0.00097
I2 -0.00094 0.00063 0.00086
I3 0.00097 -0.00122 -0.00097
I4 -0.00114 0.00008 0.00097
I5 0.00102 -0.00008 -0.00051
I6 0.00035 -0.00083 0.00132
I7 -0.00337 -0.00148 -0.00540
I8 -0.00106 0.00180 -0.00327
I9 -0.00186 0.00039 -0.00042
I10 -0.00239 -0.00440 -0.01678
I11 -0.00626 0.01388 -0.01392
I12 -0.00134 0.00024 -0.00163
I13 0.00125 0.00104 -0.00061
I14 0.00071 -0.00143 -0.00255
I15 -0.00350 -0.00255 -0.00119
I16 0.01092 -0.00881 -0.01769
I17 0.00497 -0.00723 -0.01197
I18 -0.00996 -0.02350 -0.02788
I19 0.00423 -0.00180 -0.00427
I20 -0.00115 0.00067 0.00027
I21 0.00021 -0.00047 0.00084
I22 0.00018 -0.00036 -0.00047
I23 0.00008 -0.00129 0.00072
I24 0.00269 0.00202 -0.00181
I25 0.00069 -0.00001 -0.00005
I26 -0.00065 -0.00178 0.00039
I27 -0.00073 -0.00059 0.00016
I28 -0.00077 -0.00039 -0.00076
I29 -0.00103 -0.00205 0.00081
I30 0.00040 -0.00007 0.00051
I31 0.00117 0.00097 0.00153
I32 -0.00009 0.00099 -0.00139
W1 -0.00080 0.00251 -0.00618
W2 0.00128 -0.00106 -0.00061
W3 0.00133 0.00068 -0.00157
Bi1 -0.00976 0.00867 0.01624
Bi2 0.01231 0.02387 0.07294
Bi3 -0.00254 0.01101 0.01404

Bi3 moved by 0.01500 0.00003 0.00002
Sb1 0.00801 -0.01108 0.00103
I1 0.00297 0.00304 -0.01362
I2 0.00012 0.00043 -0.00037
I3 0.00831 -0.01275 0.00972
I4 -0.00044 0.00002 0.00064
I5 -0.00203 0.00121 0.00205
I6 0.00007 -0.00031 0.00006
I7 -0.00025 0.00028 0.00040
I8 -0.00063 0.00369 -0.00142
I9 0.00117 -0.00131 -0.00253
I10 0.00199 -0.00067 -0.00824
I11 0.00016 -0.00110 0.00138
I12 -0.00162 0.00543 -0.00191
I13 0.00088 0.00077 0.00023
I14 0.02329 -0.00412 -0.02416
I15 0.01229 0.01045 0.01045
I16 0.00104 0.00467 0.00730
I17 -0.00378 -0.00008 0.00019
I18 -0.00498 -0.00060 0.00035
I19 0.00106 -0.00053 0.00139
I20 -0.00084 0.00167 0.00166
I21 -0.00074 -0.00116 0.00067
I22 0.00039 -0.00009 -0.00012
I23 0.00005 0.00080 -0.00048
I24 0.00162 0.00042 0.00423
I25 0.00125 -0.00040 -0.00038
I26 -0.00144 -0.00177 0.00000
I27 -0.00141 -0.00125 -0.00031
I28 0.00042 0.00002 0.00043
I29 -0.00024 -0.00160 0.00105
I30 0.00034 -0.00001 0.00022
I31 0.00072 0.00107 0.00013
I32 -0.00008 0.00106 -0.00171
W1 0.00021 -0.00062 0.00182
W2 -0.00004 -0.00158 0.00053
W3 -0.00351 0.00277 0.00266
Bi1 0.01200 -0.01389 0.00498
Bi2 0.01612 0.00769 -0.00232
Bi3 -0.07247 0.00945 0.00398

Bi3 moved by -0.01500 -0.00003 -0.00002
Sb1 -0.00831 0.01173 -0.00208
I1 -0.00588 -0.00756 0.01059
I2 -0.00063 0.00093 0.00046
I3 -0.00626 0.01107 -0.00979
I4 -0.00197 0.00019 0.00148
I5 0.00364 -0.00168 -0.00181
I6 0.00049 -0.00074 0.00102
I7 0.00064 -0.00110 0.00077
I8 0.00120 -0.00379 0.00298
I9 -0.00175 0.00093 -0.00028
I10 -0.00187 -0.00048 0.00698
I11 -0.00045 0.00356 -0.00249
I12 0.00061 -0.00501 0.00221
I13 -0.00141 0.00026 -0.00027
I14 -0.02338 0.00299 0.02372
I15 -0.01401 -0.01074 -0.01074
I16 -0.00061 -0.00536 -0.00765
I17 0.00507 -0.00055 -0.00271
I18 0.00527 0.00250 0.00192
I19 -0.00033 0.00097 -0.00230
I20 0.00017 -0.00048 -0.00075
I21 0.00082 -0.00037 -0.00010
I22 0.00013 -0.00020 -0.00057
I23 -0.00025 -0.00042 0.00064
I24 0.00337 0.00323 -0.00736
I25 0.00075 0.00018 -0.00073
I26 -0.00028 -0.00107 0.00039
I27 -0.00041 -0.00032 0.00039
I28 -0.00261 -0.00175 -0.00321
I29 -0.00092 0.00085 0.00117
I30 0.00039 0.00041 0.00018
I31 0.00085 0.00110 0.00179
I32 0.00006 0.00102 -0.00141
W1 -0.00151 0.00025 -0.00467
W2 0.00174 0.00129 0.00501
W3 0.00602 -0.00170 0.00175
Bi1 -0.01028 0.01444 -0.00698
Bi2 -0.02003 -0.00783 0.00406
Bi3 0.07195 -0.00674 -0.00162

Bi3 moved by 0.00742 0.01303 0.00001
Sb1 -0.00504 -0.00201 0.00491
I1 0.00379 0.00580 -0.01798
I2 0.00008 0.00090 0.00023
I3 -0.00197 0.01687 -0.01492
I4 -0.00166 0.00062 0.00174
I5 0.00148 -0.00021 -0.00055
I6 0.00006 -0.00109 0.00062
I7 0.00045 0.00117 0.00050
I8 -0.00005 -0.00043 -0.00041
I9 -0.00073 0.00085 -0.00115
I10 0.00131 0.00313 -0.00287
I11 -0.00005 -0.00068 0.00182
I12 -0.00027 -0.00088 0.00021
I13 0.00060 0.00085 0.00017
I14 0.00363 0.00274 -0.00451
I15 0.01601 0.01766 0.01465
I16 0.00010 0.01126 0.01258
I17 -0.00366 -0.00008 0.00076
I18 0.00051 0.00061 -0.00023
I19 0.00404 0.00575 -0.00733
I20 -0.00079 0.00096 0.00078
I21 -0.00076 -0.00179 0.00031
I22 0.00025 -0.00012 -0.00013
I23 0.00005 0.00178 -0.00098
I24 0.00136 0.00008 0.00629
I25 0.00134 -0.00036 -0.00065
I26 -0.00087 -0.00267 0.00044
I27 -0.00065 -0.00084 0.00079
I28 -0.00095 -0.00021 -0.00072
I29 -0.00070 -0.00062 0.00255
I30 0.00041 0.00080 -0.00043
I31 0.00044 0.00150 0.00065
I32 -0.00013 0.00075 -0.00213
W1 -0.00083 -0.00216 -0.00116
W2 0.00122 -0.00085 0.00391
W3 0.00106 -0.00059 -0.00262
Bi1 -0.00598 0.00269 0.00642
Bi2 0.01537 0.00020 -0.00979
Bi3 -0.02847 -0.06139 0.00824

Bi3 moved by -0.00742 -0.01303 -0.00001
Sb1 0.00482 0.00255 -0.00594
I1 -0.00663 -0.01023 0.01485
I2 -0.00059 0.00046 -0.00013
I3 0.00371 -0.01842 0.01463
I4 -0.00074 -0.00042 0.00037
I5 0.00011 -0.00026 0.00081
I6 0.00050 0.00004 0.00045
I7 -0.00006 -0.00200 0.00067
I8 0.00061 0.00036 0.00195
I9 0.00016 -0.00123 -0.00169
I10 -0.00077 -0.00438 0.00121
I11 -0.00023 0.00314 -0.00293
I12 -0.00072 0.00129 0.00010
I13 -0.00112 0.00018 -0.00021
I14 -0.00508 -0.00326 0.00537
I15 -0.01700 -0.01729 -0.01453
I16 -0.00009 -0.01249 -0.01342
I17 0.00499 -0.00054 -0.00329
I18 -0.00028 0.00126 0.00248
I19 -0.00327 -0.00555 0.00665
I20 0.00011 0.00024 0.00013
I21 0.00083 0.00027 0.00025
I22 0.00027 -0.00016 -0.00055
I23 -0.00024 -0.00141 0.00115
I24 0.00362 0.00355 -0.00938
I25 0.00066 0.00013 -0.00046
I26 -0.00085 -0.00016 -0.00005
I27 -0.00117 -0.00073 -0.00069
I28 -0.00124 -0.00152 -0.00206
I29 -0.00045 -0.00014 -0.00032
I30 0.00032 -0.00041 0.00083
I31 0.00114 0.00066 0.00128
I32 0.00011 0.00132 -0.00098
W1 -0.00048 0.00179 -0.00170
W2 0.00050 0.00056 0.00162
W3 0.00141 0.00168 0.00703
Bi1 0.00771 -0.00207 -0.00851
Bi2 -0.01930 -0.00021 0.01165
Bi3 0.02873 0.06340 -0.00665

Bi3 moved by 0.00237 0.00542 0.01378
Sb1 0.00340 0.00348 -0.01047
I1 0.00096 0.00240 -0.01548
I2 0.00008 0.00065 0.00001
I3 0.00432 -0.01249 0.01572
I4 -0.00071 0.00024 0.00131
I5 -0.00230 0.00048 0.00236
I6 0.00013 -0.00044 -0.00009
I7 0.00018 0.00041 0.00157
I8 0.00054 -0.00174 0.00303
I9 0.00011 -0.00057 -0.00137
I10 0.00049 0.00146 0.00863
I11 0.00037 -0.00026 0.00143
I12 0.00003 -0.00271 0.00248
I13 0.00002 0.00066 0.00015
I14 -0.01814 0.00386 0.02411
I15 0.00966 0.01054 0.01502
I16 0.00155 0.01280 0.01748
I17 -0.00332 0.00039 0.00138
I18 -0.00055 0.00205 0.00392
I19 -0.00249 -0.00161 0.00695
I20 -0.00024 0.00009 0.00005
I21 -0.00089 -0.00192 -0.00034
I22 0.00032 -0.00043 -0.00020
I23 -0.00010 0.00117 -0.00040
I24 0.00204 0.00068 0.00515
I25 0.00134 -0.00045 -0.00082
I26 -0.00102 -0.00060 0.00035
I27 -0.00109 -0.00108 0.00010
I28 -0.00212 -0.00094 -0.00193
I29 0.00025 0.00066 0.00196
I30 0.00018 0.00030 0.00000
I31 0.00031 0.00110 0.00028
I32 -0.00008 0.00089 -0.00196
W1 0.00054 -0.00068 0.00180
W2 0.00223 0.00195 0.00683
W3 -0.00187 -0.00305 0.00345
Bi1 0.00409 0.00700 -0.01297
Bi2 0.00765 -0.00573 -0.01512
Bi3 -0.00585 -0.01851 -0.06435

Bi3 moved by -0.00237 -0.00542 -0.01378
Sb1 -0.00363 -0.00293 0.00943
I1 -0.00388 -0.00693 0.01246
I2 -0.00059 0.00071 0.00008
I3 -0.00230 0.01078 -0.01563
I4 -0.00171 -0.00003 0.00082
I5 0.00388 -0.00094 -0.00211
I6 0.00043 -0.00061 0.00117
I7 0.00020 -0.00123 -0.00040
I8 0.00003 0.00166 -0.00149
I9 -0.00068 0.00019 -0.00146
I10 -0.00009 -0.00265 -0.01016
I11 -0.00066 0.00274 -0.00255
I12 -0.00103 0.00314 -0.00219
I13 -0.00054 0.00037 -0.00019
I14 0.01760 -0.00461 -0.02382
I15 -0.01129 -0.01083 -0.01532
I16 -0.00147 -0.01396 -0.01819
I17 0.00464 -0.00103 -0.00391
I18 0.00081 -0.00017 -0.00167
I19 0.00322 0.00202 -0.00786
I20 -0.00045 0.00111 0.00086
I21 0.00095 0.00038 0.00091
I22 0.00020 0.00014 -0.00048
I23 -0.00010 -0.00080 0.00056
I24 0.00297 0.00297 -0.00828
I25 0.00066 0.00022 -0.00029
I26 -0.00070 -0.00223 0.00003
I27 -0.00074 -0.00049 -0.00001
I28 -0.00006 -0.00080 -0.00087
I29 -0.00140 -0.00142 0.00028
I30 0.00055 0.00009 0.00041
I31 0.00127 0.00106 0.00164
I32 0.00006 0.00118 -0.00116
W1 -0.00185 0.00031 -0.00466
W2 -0.00049 -0.00222 -0.00130
W3 0.00437 0.00415 0.00096
Bi1 -0.00239 -0.00639 0.01096
Bi2 -0.01151 0.00573 0.01699
Bi3 0.00573 0.02134 0.06643
```

### The stretched cell

Its vectors, as rows in Å, are:

```
11.7645   0.0286   0.0398
 5.8564  10.2590   0.0380
 2.3380   5.2979  13.4460
```

It returned this stress in GPa, positive in tension:

```
 0.1416  -0.0004   0.0001
-0.0004   0.1410   0.0005
 0.0001   0.0005   0.1416
```

So its pressure is -0.1421 GPa from the relaxed cell's 0.0007, at a volume +1.20% from it. The largest force left on an atom is 3.6 meV/Å. Its displaced cells returned these forces in eV/Å, with the shifts in Å:

```
at rest
Sb1 -0.00015 0.00029 -0.00054
I1 -0.00139 -0.00222 -0.00141
I2 -0.00027 0.00063 0.00002
I3 0.00102 -0.00096 0.00004
I4 -0.00116 0.00007 0.00105
I5 0.00074 -0.00018 0.00016
I6 0.00030 -0.00057 0.00051
I7 0.00016 -0.00039 0.00060
I8 0.00026 -0.00009 0.00068
I9 -0.00032 -0.00014 -0.00137
I10 0.00031 -0.00055 -0.00082
I11 -0.00010 0.00117 -0.00054
I12 -0.00044 0.00015 0.00014
I13 -0.00033 0.00047 -0.00001
I14 -0.00065 -0.00023 0.00038
I15 -0.00115 -0.00062 -0.00018
I16 0.00035 -0.00018 -0.00006
I17 0.00062 -0.00032 -0.00123
I18 0.00007 0.00091 0.00104
I19 0.00033 0.00023 -0.00041
I20 -0.00030 0.00061 0.00037
I21 -0.00001 -0.00077 0.00021
I22 0.00022 -0.00018 -0.00034
I23 -0.00007 0.00022 0.00010
I24 0.00262 0.00193 -0.00161
I25 0.00098 -0.00012 -0.00050
I26 -0.00086 -0.00136 0.00023
I27 -0.00085 -0.00069 0.00007
I28 -0.00101 -0.00082 -0.00131
I29 -0.00054 -0.00039 0.00103
I30 0.00035 0.00020 0.00012
I31 0.00072 0.00100 0.00091
I32 0.00001 0.00102 -0.00147
W1 -0.00064 -0.00017 -0.00142
W2 0.00082 -0.00015 0.00272
W3 0.00117 0.00053 0.00226
Bi1 0.00084 0.00034 -0.00098
Bi2 -0.00184 -0.00005 0.00086
Bi3 0.00021 0.00137 0.00069

Sb1 moved by 0.01500 0.00004 0.00005
Sb1 -0.08881 0.00267 0.01241
I1 -0.00189 -0.00223 -0.00246
I2 0.00083 0.00026 -0.00071
I3 0.00184 0.00474 -0.00505
I4 -0.00146 -0.00077 0.00198
I5 0.05419 -0.01148 -0.03087
I6 0.00064 0.00039 0.00011
I7 0.01930 0.00997 0.01615
I8 0.00983 -0.00699 0.00984
I9 -0.00099 0.00070 -0.00142
I10 0.00361 0.00269 0.00086
I11 0.00086 -0.00022 0.00103
I12 0.00514 -0.00392 0.00492
I13 -0.00048 0.00038 0.00025
I14 -0.00057 -0.00085 0.00221
I15 -0.00172 -0.00155 -0.00018
I16 0.00135 0.00026 -0.00002
I17 0.00037 -0.00096 -0.00129
I18 -0.00002 0.00103 0.00211
I19 -0.00092 0.00266 -0.00192
I20 -0.00172 0.00179 0.00063
I21 -0.00053 -0.00094 -0.00031
I22 0.00212 -0.00057 -0.00086
I23 0.00022 0.00040 0.00016
I24 0.00229 0.00157 -0.00134
I25 0.00041 -0.00089 0.00156
I26 -0.00084 -0.00262 0.00067
I27 -0.00130 -0.00105 0.00012
I28 -0.00068 -0.00061 -0.00077
I29 -0.00096 -0.00004 0.00196
I30 0.00088 -0.00284 0.00056
I31 0.00052 0.00049 0.00103
I32 -0.00071 0.00089 0.00004
W1 -0.00447 0.00015 0.00014
W2 0.00400 0.00305 -0.00221
W3 0.00303 0.00165 -0.00008
Bi1 -0.00345 0.00740 -0.00980
Bi2 -0.00807 0.00404 -0.00639
Bi3 0.00816 -0.00869 0.00694

Sb1 moved by -0.01500 -0.00004 -0.00005
Sb1 0.09088 -0.00230 -0.01517
I1 -0.00089 -0.00220 -0.00039
I2 -0.00137 0.00101 0.00074
I3 0.00042 -0.00662 0.00488
I4 -0.00086 0.00090 0.00014
I5 -0.05541 0.01183 0.03351
I6 -0.00003 -0.00152 0.00089
I7 -0.01934 -0.01134 -0.01549
I8 -0.00922 0.00685 -0.00849
I9 0.00034 -0.00098 -0.00131
I10 -0.00288 -0.00382 -0.00248
I11 -0.00104 0.00255 -0.00211
I12 -0.00579 0.00435 -0.00444
I13 -0.00017 0.00056 -0.00026
I14 -0.00073 0.00040 -0.00143
I15 -0.00059 0.00031 -0.00016
I16 -0.00063 -0.00060 -0.00009
I17 0.00089 0.00034 -0.00116
I18 0.00015 0.00079 -0.00003
I19 0.00155 -0.00217 0.00108
I20 0.00113 -0.00056 0.00006
I21 0.00049 -0.00060 0.00070
I22 -0.00165 0.00020 0.00019
I23 -0.00037 0.00004 0.00004
I24 0.00295 0.00229 -0.00187
I25 0.00153 0.00064 -0.00252
I26 -0.00089 -0.00011 -0.00019
I27 -0.00040 -0.00033 0.00004
I28 -0.00133 -0.00104 -0.00185
I29 -0.00013 -0.00074 0.00010
I30 -0.00017 0.00320 -0.00033
I31 0.00091 0.00149 0.00078
I32 0.00073 0.00115 -0.00296
W1 0.00317 -0.00047 -0.00297
W2 -0.00236 -0.00330 0.00764
W3 -0.00068 -0.00057 0.00455
Bi1 0.00508 -0.00672 0.00772
Bi2 0.00437 -0.00409 0.00809
Bi3 -0.00764 0.01121 -0.00542

Sb1 moved by 0.00744 0.01303 0.00005
Sb1 -0.04189 -0.06412 0.00343
I1 -0.00128 -0.00206 -0.00193
I2 0.00131 -0.00015 -0.00196
I3 0.00236 0.00183 -0.00267
I4 -0.00062 -0.00059 0.00148
I5 0.01837 0.00275 -0.00983
I6 0.00067 0.00043 -0.00076
I7 0.02149 0.01864 0.02070
I8 -0.00465 0.01473 -0.01233
I9 -0.00046 0.00014 -0.00137
I10 0.00349 0.00240 -0.00603
I11 0.00075 -0.00274 0.00250
I12 0.00469 -0.00154 0.00604
I13 0.00015 0.00050 0.00002
I14 0.00315 -0.00400 0.00126
I15 -0.00091 -0.00042 0.00013
I16 0.00140 -0.00039 -0.00030
I17 -0.00363 -0.00421 -0.00288
I18 -0.00315 -0.00152 0.00029
I19 0.00116 -0.00044 -0.00152
I20 -0.00047 0.00059 0.00034
I21 0.00013 -0.00100 0.00067
I22 0.00355 -0.00117 -0.00215
I23 0.00020 0.00040 -0.00064
I24 0.00232 0.00165 -0.00118
I25 0.00089 -0.00049 0.00024
I26 -0.00087 -0.00212 0.00067
I27 -0.00181 -0.00140 -0.00043
I28 -0.00069 -0.00095 -0.00124
I29 -0.00096 -0.00133 0.00158
I30 0.00054 -0.00126 0.00101
I31 -0.00008 -0.00047 -0.00010
I32 -0.00017 -0.00026 -0.00032
W1 -0.00502 0.00255 0.00669
W2 0.00081 0.00318 -0.00059
W3 0.00140 0.00258 0.00084
Bi1 0.00435 0.02358 -0.00338
Bi2 -0.00072 0.01671 -0.00351
Bi3 -0.00575 -0.00004 0.00722

Sb1 moved by -0.00744 -0.01303 -0.00005
Sb1 0.04250 0.06502 -0.00294
I1 -0.00149 -0.00238 -0.00091
I2 -0.00185 0.00142 0.00196
I3 -0.00030 -0.00378 0.00275
I4 -0.00170 0.00072 0.00063
I5 -0.01688 -0.00300 0.01019
I6 -0.00007 -0.00156 0.00175
I7 -0.02238 -0.02087 -0.02098
I8 0.00498 -0.01418 0.01306
I9 -0.00017 -0.00043 -0.00138
I10 -0.00281 -0.00373 0.00456
I11 -0.00097 0.00509 -0.00359
I12 -0.00517 0.00219 -0.00534
I13 -0.00080 0.00044 -0.00003
I14 -0.00441 0.00351 -0.00045
I15 -0.00139 -0.00082 -0.00048
I16 -0.00071 0.00004 0.00019
I17 0.00487 0.00358 0.00041
I18 0.00328 0.00333 0.00181
I19 -0.00049 0.00087 0.00071
I20 -0.00013 0.00062 0.00039
I21 -0.00016 -0.00054 -0.00026
I22 -0.00309 0.00082 0.00152
I23 -0.00034 0.00004 0.00083
I24 0.00291 0.00221 -0.00204
I25 0.00106 0.00025 -0.00122
I26 -0.00085 -0.00059 -0.00021
I27 0.00009 0.00002 0.00059
I28 -0.00133 -0.00070 -0.00138
I29 -0.00012 0.00055 0.00046
I30 0.00016 0.00164 -0.00077
I31 0.00152 0.00247 0.00191
I32 0.00019 0.00230 -0.00259
W1 0.00372 -0.00288 -0.00950
W2 0.00083 -0.00343 0.00601
W3 0.00093 -0.00152 0.00368
Bi1 -0.00272 -0.02264 0.00127
Bi2 -0.00293 -0.01691 0.00522
Bi3 0.00616 0.00283 -0.00584

Sb1 moved by 0.00240 0.00543 0.01378
Sb1 0.00032 -0.02994 -0.07786
I1 -0.00088 -0.00156 -0.00214
I2 0.00103 -0.00027 -0.00143
I3 0.00041 -0.00498 0.00673
I4 -0.00039 -0.00005 0.00103
I5 -0.02490 0.00867 0.02450
I6 0.00037 0.00046 -0.00045
I7 0.02176 0.01489 0.02810
I8 0.00801 -0.00567 0.01686
I9 -0.00004 -0.00059 -0.00138
I10 0.00127 0.00019 0.00687
I11 0.00139 -0.00368 0.00366
I12 0.00566 -0.00367 0.01088
I13 -0.00050 0.00020 -0.00011
I14 0.00047 -0.00181 0.00383
I15 -0.00039 0.00051 0.00051
I16 0.00088 -0.00023 0.00105
I17 0.00087 -0.00043 0.00072
I18 -0.00049 0.00045 0.00287
I19 0.00107 -0.00216 0.00158
I20 0.00077 -0.00034 0.00011
I21 0.00000 -0.00080 0.00009
I22 0.00321 -0.00118 -0.00113
I23 -0.00015 0.00081 -0.00082
I24 0.00255 0.00157 -0.00107
I25 0.00168 -0.00017 -0.00114
I26 -0.00096 -0.00093 0.00007
I27 -0.00227 -0.00144 -0.00089
I28 -0.00135 -0.00101 -0.00148
I29 -0.00021 -0.00021 0.00109
I30 -0.00045 0.00125 0.00042
I31 -0.00095 -0.00064 -0.00051
I32 0.00037 0.00180 -0.00135
W1 -0.00108 0.00332 0.00887
W2 -0.00097 -0.00102 0.00640
W3 0.00038 0.00032 0.00435
Bi1 -0.00690 0.01041 -0.01729
Bi2 -0.00829 0.01180 -0.01288
Bi3 -0.00130 0.00612 -0.00866

Sb1 moved by -0.00240 -0.00543 -0.01378
Sb1 0.00126 0.03154 0.07748
I1 -0.00190 -0.00287 -0.00070
I2 -0.00157 0.00153 0.00146
I3 0.00175 0.00304 -0.00676
I4 -0.00194 0.00018 0.00108
I5 0.02536 -0.00889 -0.02368
I6 0.00023 -0.00159 0.00146
I7 -0.02283 -0.01737 -0.02837
I8 -0.00751 0.00573 -0.01559
I9 -0.00059 0.00030 -0.00136
I10 -0.00059 -0.00137 -0.00843
I11 -0.00159 0.00602 -0.00475
I12 -0.00614 0.00432 -0.01013
I13 -0.00015 0.00074 0.00010
I14 -0.00174 0.00132 -0.00304
I15 -0.00189 -0.00174 -0.00085
I16 -0.00018 -0.00012 -0.00116
I17 0.00039 -0.00019 -0.00319
I18 0.00062 0.00137 -0.00078
I19 -0.00041 0.00261 -0.00240
I20 -0.00136 0.00156 0.00062
I21 -0.00003 -0.00074 0.00032
I22 -0.00275 0.00082 0.00044
I23 0.00000 -0.00036 0.00101
I24 0.00269 0.00229 -0.00215
I25 0.00027 -0.00008 0.00017
I26 -0.00076 -0.00178 0.00039
I27 0.00056 0.00006 0.00106
I28 -0.00067 -0.00064 -0.00115
I29 -0.00087 -0.00058 0.00096
I30 0.00114 -0.00088 -0.00016
I31 0.00237 0.00262 0.00231
I32 -0.00034 0.00024 -0.00158
W1 -0.00022 -0.00363 -0.01169
W2 0.00261 0.00077 -0.00097
W3 0.00195 0.00075 0.00016
Bi1 0.00851 -0.00964 0.01519
Bi2 0.00463 -0.01191 0.01461
Bi3 0.00170 -0.00340 0.01008

I1 moved by 0.01500 0.00004 0.00005
Sb1 -0.00065 0.00069 -0.00007
I1 -0.03261 -0.01074 0.00359
I2 -0.00031 0.00072 0.00005
I3 0.00828 0.00174 -0.00150
I4 -0.00146 0.00031 0.00113
I5 0.00115 -0.00037 0.00001
I6 0.00032 -0.00060 0.00057
I7 0.00177 -0.00141 0.00094
I8 0.00013 -0.00019 0.00069
I9 -0.00045 -0.00012 -0.00184
I10 0.00017 -0.00050 -0.00055
I11 -0.00003 0.00116 -0.00035
I12 -0.00052 0.00008 0.00019
I13 0.00099 0.00109 0.00037
I14 -0.00078 -0.00019 0.00029
I15 0.00544 -0.00132 -0.00050
I16 0.00004 -0.00052 -0.00029
I17 0.00071 -0.00038 -0.00145
I18 0.00077 0.00031 0.00089
I19 0.00049 -0.00024 -0.00038
I20 -0.00013 0.00055 0.00017
I21 0.00087 -0.00040 0.00148
I22 0.00002 -0.00004 0.00003
I23 -0.00022 0.00046 0.00043
I24 0.01597 0.01024 -0.01030
I25 0.00088 0.00004 -0.00018
I26 -0.00053 -0.00102 0.00131
I27 -0.00086 -0.00075 0.00013
I28 -0.00095 -0.00083 -0.00098
I29 0.00082 -0.00046 0.00290
I30 0.00052 0.00026 0.00006
I31 0.00082 0.00104 0.00098
I32 0.00047 0.00102 -0.00103
W1 -0.00039 -0.00028 -0.00216
W2 -0.00066 -0.00105 0.00114
W3 -0.00336 -0.00386 0.00282
Bi1 0.00054 0.00068 -0.00059
Bi2 -0.00193 0.00009 0.00087
Bi3 0.00465 0.00479 0.00114

I1 moved by -0.01500 -0.00004 -0.00005
Sb1 0.00036 -0.00012 -0.00103
I1 0.03032 0.00653 -0.00661
I2 -0.00023 0.00055 -0.00001
I3 -0.00658 -0.00376 0.00161
I4 -0.00087 -0.00017 0.00099
I5 0.00031 0.00002 0.00033
I6 0.00028 -0.00053 0.00045
I7 -0.00140 0.00059 0.00028
I8 0.00039 0.00000 0.00066
I9 -0.00020 -0.00016 -0.00092
I10 0.00045 -0.00060 -0.00108
I11 -0.00016 0.00118 -0.00073
I12 -0.00035 0.00023 0.00009
I13 -0.00164 -0.00014 -0.00039
I14 -0.00051 -0.00025 0.00048
I15 -0.00784 0.00001 0.00024
I16 0.00067 0.00016 0.00018
I17 0.00054 -0.00026 -0.00101
I18 -0.00064 0.00154 0.00119
I19 0.00016 0.00069 -0.00043
I20 -0.00047 0.00066 0.00057
I21 -0.00089 -0.00113 -0.00107
I22 0.00041 -0.00031 -0.00070
I23 0.00007 -0.00002 -0.00023
I24 -0.01084 -0.00636 0.00716
I25 0.00108 -0.00028 -0.00081
I26 -0.00119 -0.00171 -0.00086
I27 -0.00085 -0.00064 0.00001
I28 -0.00107 -0.00082 -0.00163
I29 -0.00190 -0.00031 -0.00084
I30 0.00017 0.00014 0.00018
I31 0.00063 0.00096 0.00085
I32 -0.00044 0.00101 -0.00191
W1 -0.00088 -0.00006 -0.00067
W2 0.00228 0.00076 0.00428
W3 0.00568 0.00487 0.00165
Bi1 0.00114 0.00000 -0.00138
Bi2 -0.00175 -0.00017 0.00084
Bi3 -0.00422 -0.00208 0.00029

I1 moved by 0.00744 0.01303 0.00005
Sb1 -0.00041 0.00066 0.00025
I1 -0.02424 -0.03198 0.01142
I2 -0.00042 0.00079 0.00004
I3 0.00615 0.00067 -0.00146
I4 -0.00069 0.00090 0.00213
I5 0.00114 -0.00033 -0.00007
I6 0.00037 -0.00064 0.00050
I7 0.00004 -0.00039 0.00050
I8 0.00013 -0.00009 0.00063
I9 0.00006 -0.00024 -0.00149
I10 -0.00023 -0.00055 -0.00069
I11 -0.00016 0.00126 -0.00010
I12 -0.00041 0.00012 0.00006
I13 0.00149 0.00136 0.00060
I14 -0.00019 0.00202 -0.00047
I15 0.00038 0.00426 -0.00241
I16 -0.00064 -0.00119 -0.00068
I17 0.00065 -0.00044 -0.00136
I18 -0.00033 0.00124 0.00110
I19 0.00043 -0.00023 -0.00026
I20 -0.00027 0.00050 0.00022
I21 0.00136 -0.00026 0.00181
I22 0.00018 -0.00027 0.00014
I23 -0.00017 0.00032 0.00043
I24 0.01556 0.01801 -0.01656
I25 0.00100 0.00024 -0.00022
I26 -0.00025 -0.00093 0.00216
I27 -0.00091 -0.00076 0.00024
I28 -0.00096 -0.00102 -0.00097
I29 0.00024 -0.00055 0.00180
I30 0.00049 0.00010 0.00008
I31 0.00080 0.00102 0.00096
I32 0.00052 0.00033 -0.00038
W1 -0.00011 -0.00022 -0.00247
W2 -0.00103 -0.00008 -0.00006
W3 -0.00582 -0.00293 0.00177
Bi1 0.00085 0.00081 -0.00056
Bi2 -0.00163 0.00003 0.00096
Bi3 0.00704 0.00845 0.00241

I1 moved by -0.00744 -0.01303 -0.00005
Sb1 0.00012 -0.00007 -0.00134
I1 0.02187 0.02797 -0.01419
I2 -0.00012 0.00047 0.00000
I3 -0.00431 -0.00260 0.00156
I4 -0.00164 -0.00076 -0.00001
I5 0.00031 -0.00002 0.00039
I6 0.00023 -0.00049 0.00053
I7 0.00026 -0.00039 0.00070
I8 0.00040 -0.00009 0.00073
I9 -0.00071 -0.00004 -0.00126
I10 0.00086 -0.00055 -0.00094
I11 -0.00004 0.00107 -0.00097
I12 -0.00047 0.00018 0.00023
I13 -0.00215 -0.00042 -0.00063
I14 -0.00111 -0.00263 0.00125
I15 -0.00286 -0.00574 0.00244
I16 0.00136 0.00085 0.00057
I17 0.00060 -0.00020 -0.00110
I18 0.00047 0.00059 0.00098
I19 0.00023 0.00068 -0.00055
I20 -0.00033 0.00071 0.00051
I21 -0.00138 -0.00127 -0.00141
I22 0.00025 -0.00009 -0.00081
I23 0.00003 0.00012 -0.00023
I24 -0.01024 -0.01414 0.01290
I25 0.00096 -0.00048 -0.00077
I26 -0.00149 -0.00182 -0.00175
I27 -0.00080 -0.00063 -0.00010
I28 -0.00105 -0.00064 -0.00165
I29 -0.00132 -0.00024 0.00028
I30 0.00020 0.00030 0.00015
I31 0.00065 0.00098 0.00086
I32 -0.00050 0.00171 -0.00256
W1 -0.00117 -0.00012 -0.00038
W2 0.00264 -0.00022 0.00550
W3 0.00810 0.00399 0.00270
Bi1 0.00082 -0.00014 -0.00142
Bi2 -0.00206 -0.00011 0.00075
Bi3 -0.00663 -0.00574 -0.00095

I1 moved by 0.00240 0.00543 0.01378
Sb1 -0.00120 0.00044 -0.00076
I1 -0.00475 -0.00350 -0.04583
I2 0.00024 0.00046 -0.00018
I3 0.00488 -0.00133 0.00056
I4 -0.00133 -0.00002 0.00161
I5 0.00117 -0.00009 0.00052
I6 0.00036 -0.00026 0.00040
I7 0.00045 -0.00033 0.00074
I8 0.00032 -0.00005 0.00080
I9 -0.00158 0.00027 -0.00174
I10 0.00071 -0.00056 -0.00083
I11 0.00000 0.00126 -0.00041
I12 -0.00046 0.00035 0.00017
I13 -0.00122 0.00064 -0.00086
I14 -0.00099 0.00232 0.00087
I15 0.00567 0.00586 0.01881
I16 0.00289 0.00190 0.00143
I17 0.00069 -0.00019 -0.00104
I18 -0.00011 0.00141 0.00138
I19 0.00007 0.00085 -0.00031
I20 0.00003 0.00071 0.00033
I21 -0.00170 -0.00154 -0.00180
I22 0.00060 -0.00004 -0.00118
I23 0.00036 -0.00004 -0.00059
I24 0.00119 -0.00278 0.02181
I25 0.00250 -0.00068 -0.00192
I26 -0.00030 -0.00203 0.00223
I27 -0.00059 -0.00054 -0.00006
I28 -0.00051 -0.00066 -0.00147
I29 -0.00183 -0.00089 0.00033
I30 0.00049 0.00050 -0.00050
I31 0.00078 0.00098 0.00096
I32 -0.00061 0.00215 -0.00283
W1 -0.00221 -0.00051 0.00021
W2 0.00017 0.00015 0.00791
W3 0.00542 0.00362 0.00840
Bi1 0.00164 -0.00068 -0.00159
Bi2 -0.00283 -0.00027 0.00069
Bi3 -0.00842 -0.00683 -0.00627

I1 moved by -0.00240 -0.00543 -0.01378
Sb1 0.00088 0.00016 -0.00027
I1 0.00186 -0.00125 0.04376
I2 -0.00078 0.00080 0.00022
I3 -0.00280 -0.00058 -0.00048
I4 -0.00101 0.00015 0.00047
I5 0.00033 -0.00027 -0.00018
I6 0.00024 -0.00087 0.00063
I7 -0.00014 -0.00043 0.00045
I8 0.00019 -0.00013 0.00055
I9 0.00095 -0.00055 -0.00100
I10 -0.00009 -0.00054 -0.00081
I11 -0.00021 0.00111 -0.00065
I12 -0.00042 -0.00003 0.00010
I13 0.00054 0.00027 0.00084
I14 -0.00031 -0.00277 -0.00012
I15 -0.00818 -0.00743 -0.01832
I16 -0.00218 -0.00225 -0.00155
I17 0.00055 -0.00045 -0.00143
I18 0.00026 0.00042 0.00069
I19 0.00059 -0.00039 -0.00051
I20 -0.00063 0.00050 0.00041
I21 0.00168 0.00000 0.00222
I22 -0.00018 -0.00031 0.00050
I23 -0.00050 0.00048 0.00079
I24 0.00438 0.00725 -0.02640
I25 -0.00055 0.00043 0.00093
I26 -0.00146 -0.00071 -0.00188
I27 -0.00111 -0.00084 0.00020
I28 -0.00150 -0.00099 -0.00114
I29 0.00073 0.00010 0.00170
I30 0.00020 -0.00009 0.00073
I31 0.00067 0.00102 0.00087
I32 0.00063 -0.00011 -0.00011
W1 0.00094 0.00017 -0.00307
W2 0.00144 -0.00046 -0.00251
W3 -0.00303 -0.00248 -0.00403
Bi1 0.00004 0.00135 -0.00035
Bi2 -0.00086 0.00017 0.00105
Bi3 0.00884 0.00957 0.00769

I2 moved by 0.01500 0.00004 0.00005
Sb1 0.00092 0.00147 0.00021
I1 -0.00143 -0.00237 -0.00079
I2 -0.07702 0.02520 0.02736
I3 0.00088 -0.00092 -0.00031
I4 0.00073 -0.00077 0.00001
I5 0.00053 -0.00017 0.00004
I6 0.00617 -0.01509 0.00193
I7 -0.00022 -0.00089 0.00026
I8 0.00025 -0.00008 0.00072
I9 -0.00003 -0.00068 -0.00142
I10 0.00021 -0.00072 -0.00098
I11 -0.00023 0.00145 -0.00071
I12 -0.00026 0.00009 0.00059
I13 0.00162 0.00231 0.00140
I14 -0.00095 0.00008 0.00017
I15 -0.00129 -0.00050 -0.00042
I16 0.00042 -0.00028 -0.00026
I17 0.00075 -0.00031 -0.00113
I18 0.00047 0.00086 0.00024
I19 0.00038 0.00025 -0.00053
I20 0.00066 -0.00156 0.00017
I21 0.00099 0.00011 0.00109
I22 0.00912 -0.00281 -0.00439
I23 0.00392 0.00340 -0.01049
I24 0.00298 0.00189 -0.00173
I25 0.00626 -0.00335 -0.00200
I26 -0.00030 -0.00228 0.00084
I27 -0.00384 -0.00215 -0.00211
I28 -0.00010 -0.00032 0.00004
I29 0.00032 -0.00094 0.00130
I30 0.00357 -0.00217 0.00059
I31 0.02819 0.00323 0.00265
I32 0.00124 -0.00094 -0.00020
W1 0.02226 -0.00725 -0.01800
W2 -0.00317 0.00314 0.00336
W3 -0.00370 0.00268 0.00006
Bi1 0.00070 -0.00112 -0.00002
Bi2 -0.00157 0.00000 0.00155
Bi3 0.00057 0.00153 0.00092

I2 moved by -0.01500 -0.00004 -0.00005
Sb1 -0.00126 -0.00090 -0.00129
I1 -0.00136 -0.00207 -0.00203
I2 0.07893 -0.02515 -0.02936
I3 0.00116 -0.00100 0.00040
I4 -0.00307 0.00092 0.00208
I5 0.00096 -0.00018 0.00027
I6 -0.00555 0.01411 -0.00090
I7 0.00054 0.00013 0.00093
I8 0.00027 -0.00010 0.00064
I9 -0.00060 0.00040 -0.00134
I10 0.00041 -0.00038 -0.00066
I11 0.00003 0.00090 -0.00038
I12 -0.00058 0.00020 -0.00030
I13 -0.00226 -0.00131 -0.00141
I14 -0.00034 -0.00056 0.00061
I15 -0.00101 -0.00074 0.00006
I16 0.00029 -0.00007 0.00015
I17 0.00049 -0.00033 -0.00134
I18 -0.00033 0.00097 0.00185
I19 0.00028 0.00020 -0.00028
I20 -0.00122 0.00275 0.00055
I21 -0.00100 -0.00166 -0.00066
I22 -0.00881 0.00238 0.00364
I23 -0.00405 -0.00297 0.01080
I24 0.00227 0.00195 -0.00150
I25 -0.00428 0.00310 0.00095
I26 -0.00143 -0.00044 -0.00037
I27 0.00214 0.00068 0.00214
I28 -0.00192 -0.00134 -0.00267
I29 -0.00139 0.00022 0.00072
I30 -0.00275 0.00247 -0.00031
I31 -0.02758 -0.00136 -0.00091
I32 -0.00120 0.00294 -0.00271
W1 -0.02539 0.00837 0.01737
W2 0.00487 -0.00339 0.00213
W3 0.00601 -0.00170 0.00448
Bi1 0.00096 0.00186 -0.00198
Bi2 -0.00211 -0.00010 0.00017
Bi3 -0.00014 0.00120 0.00047

I2 moved by 0.00744 0.01303 0.00005
Sb1 0.00008 0.00029 -0.00072
I1 -0.00134 -0.00218 -0.00131
I2 -0.01693 -0.02462 0.00083
I3 0.00111 -0.00114 0.00017
I4 -0.00119 -0.00020 0.00083
I5 0.00055 -0.00013 0.00016
I6 -0.00703 0.00766 0.00005
I7 0.00010 -0.00064 0.00099
I8 0.00027 -0.00010 0.00067
I9 -0.00085 -0.00043 -0.00124
I10 0.00020 -0.00074 -0.00096
I11 -0.00002 0.00100 -0.00053
I12 -0.00057 -0.00025 -0.00001
I13 0.00071 0.00322 0.00119
I14 -0.00057 -0.00030 0.00043
I15 -0.00115 -0.00064 -0.00024
I16 0.00033 -0.00024 -0.00007
I17 0.00067 -0.00033 -0.00129
I18 0.00043 0.00085 0.00035
I19 0.00056 0.00008 -0.00048
I20 -0.00028 -0.00027 0.00028
I21 0.00027 0.00033 0.00073
I22 0.00261 0.00320 -0.00093
I23 0.00488 0.00196 -0.01048
I24 0.00259 0.00242 -0.00155
I25 0.00082 -0.00029 -0.00108
I26 -0.00063 -0.00104 -0.00005
I27 -0.00384 0.00517 0.01053
I28 -0.00086 -0.00004 -0.00058
I29 0.00092 0.00287 -0.00024
I30 0.00263 0.00036 -0.00028
I31 0.01561 -0.00033 0.00215
I32 0.00082 0.00063 -0.00207
W1 0.00018 0.00264 0.00042
W2 -0.00082 -0.00169 0.00188
W3 0.00104 0.00007 0.00141
Bi1 0.00026 0.00050 -0.00065
Bi2 -0.00178 0.00055 0.00102
Bi3 0.00019 0.00179 0.00067

I2 moved by -0.00744 -0.01303 -0.00005
Sb1 -0.00037 0.00033 -0.00034
I1 -0.00145 -0.00226 -0.00149
I2 0.01637 0.02604 -0.00084
I3 0.00092 -0.00078 -0.00009
I4 -0.00113 0.00035 0.00126
I5 0.00092 -0.00022 0.00016
I6 0.00758 -0.00880 0.00096
I7 0.00020 -0.00014 0.00019
I8 0.00024 -0.00009 0.00068
I9 0.00022 0.00014 -0.00152
I10 0.00042 -0.00036 -0.00067
I11 -0.00017 0.00134 -0.00055
I12 -0.00032 0.00057 0.00027
I13 -0.00126 -0.00209 -0.00118
I14 -0.00074 -0.00015 0.00033
I15 -0.00115 -0.00059 -0.00013
I16 0.00037 -0.00011 -0.00004
I17 0.00057 -0.00031 -0.00117
I18 -0.00028 0.00097 0.00172
I19 0.00010 0.00037 -0.00033
I20 -0.00031 0.00147 0.00045
I21 -0.00029 -0.00187 -0.00032
I22 -0.00206 -0.00361 0.00014
I23 -0.00504 -0.00148 0.01077
I24 0.00265 0.00144 -0.00168
I25 0.00118 0.00005 0.00005
I26 -0.00107 -0.00172 0.00055
I27 0.00209 -0.00656 -0.01030
I28 -0.00113 -0.00160 -0.00204
I29 -0.00205 -0.00383 0.00232
I30 -0.00192 0.00001 0.00052
I31 -0.01428 0.00240 -0.00035
I32 -0.00079 0.00138 -0.00086
W1 -0.00134 -0.00304 -0.00324
W2 0.00237 0.00144 0.00360
W3 0.00117 0.00091 0.00309
Bi1 0.00142 0.00016 -0.00132
Bi2 -0.00190 -0.00065 0.00069
Bi3 0.00025 0.00094 0.00072

I2 moved by 0.00240 0.00543 0.01378
Sb1 -0.00077 -0.00146 -0.00132
I1 -0.00134 -0.00219 -0.00161
I2 0.02338 -0.02535 -0.05475
I3 0.00125 -0.00141 0.00037
I4 -0.00139 -0.00004 0.00156
I5 0.00052 -0.00009 0.00020
I6 -0.00368 0.00452 -0.00275
I7 0.00082 -0.00009 0.00204
I8 0.00038 0.00000 0.00077
I9 -0.00054 -0.00030 -0.00149
I10 0.00033 -0.00057 -0.00080
I11 0.00009 0.00071 -0.00021
I12 0.00206 -0.00138 0.00367
I13 -0.00103 0.00140 0.00003
I14 -0.00020 -0.00068 0.00068
I15 -0.00097 -0.00072 -0.00031
I16 0.00031 -0.00020 -0.00012
I17 0.00054 -0.00031 -0.00131
I18 -0.00028 0.00100 0.00173
I19 0.00024 0.00027 -0.00028
I20 -0.00125 0.00103 0.00068
I21 -0.00094 -0.00052 0.00000
I22 -0.00362 0.00361 0.00533
I23 -0.00734 -0.00502 0.00986
I24 0.00225 0.00189 -0.00156
I25 0.00098 -0.00108 0.00403
I26 -0.00087 -0.00018 -0.00062
I27 -0.00323 0.01503 0.01949
I28 -0.00216 -0.00053 -0.00177
I29 -0.00077 0.00134 0.00009
I30 0.00075 0.00208 -0.00074
I31 0.00477 0.00038 -0.00152
I32 -0.00037 0.00187 -0.00234
W1 -0.01528 0.00753 0.01653
W2 0.00502 -0.00407 0.00277
W3 0.00360 -0.00003 0.00413
Bi1 0.00145 0.00121 -0.00107
Bi2 -0.00251 0.00045 0.00009
Bi3 -0.00019 0.00190 0.00052

I2 moved by -0.00240 -0.00543 -0.01378
Sb1 0.00047 0.00205 0.00023
I1 -0.00145 -0.00226 -0.00121
I2 -0.02250 0.02589 0.05381
I3 0.00078 -0.00052 -0.00028
I4 -0.00093 0.00017 0.00053
I5 0.00095 -0.00026 0.00012
I6 0.00429 -0.00571 0.00372
I7 -0.00049 -0.00069 -0.00082
I8 0.00013 -0.00018 0.00058
I9 -0.00010 0.00001 -0.00126
I10 0.00029 -0.00053 -0.00083
I11 -0.00029 0.00163 -0.00087
I12 -0.00303 0.00175 -0.00351
I13 0.00036 -0.00045 -0.00007
I14 -0.00112 0.00025 0.00007
I15 -0.00133 -0.00051 -0.00005
I16 0.00039 -0.00016 0.00000
I17 0.00071 -0.00033 -0.00114
I18 0.00042 0.00083 0.00035
I19 0.00042 0.00019 -0.00053
I20 0.00064 0.00018 0.00006
I21 0.00092 -0.00099 0.00044
I22 0.00419 -0.00395 -0.00594
I23 0.00705 0.00534 -0.00957
I24 0.00299 0.00196 -0.00167
I25 0.00095 0.00083 -0.00491
I26 -0.00085 -0.00253 0.00108
I27 0.00148 -0.01593 -0.01880
I28 0.00013 -0.00112 -0.00083
I29 -0.00031 -0.00215 0.00197
I30 -0.00007 -0.00170 0.00100
I31 -0.00323 0.00165 0.00339
I32 0.00039 0.00018 -0.00058
W1 0.01261 -0.00753 -0.01899
W2 -0.00330 0.00373 0.00252
W3 -0.00126 0.00112 0.00041
Bi1 0.00023 -0.00056 -0.00091
Bi2 -0.00117 -0.00054 0.00162
Bi3 0.00063 0.00083 0.00086

I3 moved by 0.01500 0.00004 0.00005
Sb1 0.00044 0.00145 -0.00172
I1 0.00619 -0.00039 0.00079
I2 -0.00041 0.00082 0.00022
I3 -0.03571 0.01009 -0.00862
I4 -0.00095 0.00053 0.00053
I5 0.00929 -0.00202 -0.00561
I6 0.00027 -0.00076 0.00055
I7 0.00368 0.00093 0.00034
I8 0.00086 -0.00130 0.00086
I9 -0.00117 0.00034 -0.00090
I10 -0.00115 0.00004 -0.00064
I11 -0.00024 0.00119 -0.00056
I12 -0.00039 -0.00134 0.00048
I13 -0.00049 0.00050 -0.00002
I14 0.00062 -0.00183 0.00095
I15 0.00383 -0.00001 0.00255
I16 -0.00037 0.00055 -0.00051
I17 0.00078 -0.00034 -0.00132
I18 0.00079 0.00089 0.00065
I19 0.00394 -0.00559 0.00251
I20 -0.00019 0.00042 0.00043
I21 0.00025 -0.00065 0.00037
I22 0.00019 -0.00012 -0.00041
I23 -0.00010 0.00029 0.00002
I24 0.00269 0.00196 -0.00215
I25 0.00119 0.00004 -0.00090
I26 -0.00002 -0.00057 -0.00161
I27 0.00017 0.00068 0.00371
I28 -0.00110 -0.00070 -0.00140
I29 -0.00060 -0.00055 0.00089
I30 0.00048 0.00114 -0.00059
I31 0.00061 0.00119 0.00126
I32 0.00011 0.00107 -0.00172
W1 -0.00017 -0.00040 -0.00216
W2 0.00017 -0.00154 0.00353
W3 0.00226 -0.00140 0.00270
Bi1 -0.00222 0.00257 0.00010
Bi2 -0.00133 -0.00071 0.00111
Bi3 0.00780 -0.00646 0.00628

I3 moved by -0.01500 -0.00004 -0.00005
Sb1 -0.00098 -0.00081 0.00085
I1 -0.00865 -0.00395 -0.00361
I2 -0.00013 0.00044 -0.00019
I3 0.03785 -0.01188 0.00812
I4 -0.00137 -0.00039 0.00157
I5 -0.00799 0.00171 0.00607
I6 0.00032 -0.00037 0.00047
I7 -0.00352 -0.00175 0.00088
I8 -0.00037 0.00115 0.00050
I9 0.00053 -0.00064 -0.00182
I10 0.00178 -0.00114 -0.00099
I11 0.00004 0.00115 -0.00052
I12 -0.00048 0.00165 -0.00021
I13 -0.00017 0.00045 0.00000
I14 -0.00190 0.00133 -0.00014
I15 -0.00602 -0.00123 -0.00279
I16 0.00110 -0.00089 0.00038
I17 0.00046 -0.00029 -0.00114
I18 -0.00066 0.00093 0.00143
I19 -0.00333 0.00611 -0.00336
I20 -0.00041 0.00079 0.00031
I21 -0.00028 -0.00089 0.00004
I22 0.00024 -0.00024 -0.00026
I23 -0.00004 0.00015 0.00018
I24 0.00255 0.00189 -0.00107
I25 0.00076 -0.00028 -0.00008
I26 -0.00168 -0.00215 0.00202
I27 -0.00186 -0.00207 -0.00361
I28 -0.00092 -0.00095 -0.00122
I29 -0.00048 -0.00023 0.00116
I30 0.00022 -0.00077 0.00084
I31 0.00085 0.00080 0.00056
I32 -0.00009 0.00096 -0.00121
W1 -0.00113 0.00006 -0.00066
W2 0.00148 0.00127 0.00189
W3 0.00007 0.00245 0.00180
Bi1 0.00393 -0.00190 -0.00210
Bi2 -0.00237 0.00062 0.00061
Bi3 -0.00735 0.00889 -0.00469

I3 moved by 0.00744 0.01303 0.00005
Sb1 0.00512 0.00089 -0.00579
I1 0.00476 -0.00105 -0.00121
I2 -0.00030 0.00053 -0.00022
I3 -0.00792 -0.03450 0.01906
I4 -0.00081 0.00036 0.00063
I5 0.00089 -0.00013 0.00014
I6 0.00038 -0.00050 0.00043
I7 0.00288 -0.00017 0.00036
I8 -0.00041 0.00063 0.00152
I9 0.00084 0.00078 -0.00463
I10 0.00155 -0.00049 -0.00190
I11 -0.00005 0.00118 -0.00083
I12 -0.00113 0.00138 0.00069
I13 -0.00038 0.00048 0.00018
I14 -0.00199 0.00031 0.00160
I15 0.00036 -0.00229 0.00164
I16 0.00160 0.00449 -0.00075
I17 0.00086 -0.00019 -0.00127
I18 -0.00018 0.00119 0.00140
I19 -0.00257 0.00521 -0.00300
I20 -0.00016 0.00054 0.00051
I21 0.00011 -0.00065 0.00033
I22 0.00021 -0.00019 -0.00040
I23 -0.00013 0.00020 0.00015
I24 0.00267 0.00186 -0.00145
I25 0.00098 -0.00012 -0.00050
I26 -0.00119 -0.00064 0.00012
I27 0.00015 0.00015 0.00373
I28 -0.00082 -0.00076 -0.00123
I29 0.00017 -0.00001 0.00022
I30 0.00034 0.00024 0.00010
I31 0.00073 0.00090 0.00105
I32 0.00005 0.00105 -0.00138
W1 0.00003 0.00031 -0.00089
W2 0.00047 -0.00046 0.00246
W3 -0.00095 -0.00010 0.00484
Bi1 0.00293 -0.00138 -0.00249
Bi2 -0.00299 0.00005 0.00133
Bi3 -0.00607 0.02089 -0.01457

I3 moved by -0.00744 -0.01303 -0.00005
Sb1 -0.00544 -0.00022 0.00474
I1 -0.00736 -0.00337 -0.00163
I2 -0.00024 0.00074 0.00027
I3 0.00948 0.03286 -0.01935
I4 -0.00151 -0.00022 0.00146
I5 0.00063 -0.00023 0.00015
I6 0.00022 -0.00063 0.00059
I7 -0.00264 -0.00061 0.00084
I8 0.00091 -0.00081 -0.00016
I9 -0.00144 -0.00106 0.00180
I10 -0.00093 -0.00062 0.00030
I11 -0.00014 0.00116 -0.00025
I12 0.00024 -0.00107 -0.00039
I13 -0.00028 0.00046 -0.00020
I14 0.00069 -0.00076 -0.00083
I15 -0.00266 0.00106 -0.00199
I16 -0.00092 -0.00502 0.00065
I17 0.00038 -0.00044 -0.00118
I18 0.00032 0.00066 0.00068
I19 0.00322 -0.00475 0.00219
I20 -0.00044 0.00067 0.00023
I21 -0.00013 -0.00089 0.00008
I22 0.00023 -0.00017 -0.00027
I23 -0.00001 0.00025 0.00004
I24 0.00257 0.00199 -0.00176
I25 0.00097 -0.00012 -0.00049
I26 -0.00053 -0.00207 0.00036
I27 -0.00185 -0.00150 -0.00363
I28 -0.00120 -0.00089 -0.00139
I29 -0.00123 -0.00075 0.00181
I30 0.00035 0.00017 0.00013
I31 0.00073 0.00111 0.00079
I32 -0.00003 0.00099 -0.00157
W1 -0.00134 -0.00068 -0.00195
W2 0.00116 0.00015 0.00298
W3 0.00322 0.00116 -0.00028
Bi1 -0.00124 0.00205 0.00050
Bi2 -0.00068 -0.00016 0.00038
Bi3 0.00691 -0.01845 0.01637

I3 moved by 0.00240 0.00543 0.01378
Sb1 -0.00266 0.00021 0.00501
I1 -0.00065 -0.00261 -0.00036
I2 -0.00059 0.00090 0.00016
I3 -0.00840 0.00944 -0.03662
I4 -0.00183 -0.00045 0.00196
I5 -0.00369 0.00066 0.00336
I6 0.00051 -0.00099 0.00084
I7 0.00131 -0.00061 -0.00030
I8 0.00080 0.00003 -0.00016
I9 -0.00143 -0.00073 0.00073
I10 -0.00059 -0.00115 0.00006
I11 -0.00009 0.00125 -0.00065
I12 -0.00079 0.00067 0.00096
I13 -0.00029 0.00054 -0.00026
I14 0.00050 -0.00007 -0.00150
I15 0.00372 -0.00121 0.00279
I16 0.00073 0.00195 -0.00121
I17 0.00088 -0.00036 -0.00146
I18 0.00037 0.00085 0.00062
I19 0.00212 -0.00283 0.00136
I20 -0.00059 0.00075 0.00021
I21 -0.00023 -0.00084 -0.00001
I22 0.00029 -0.00016 -0.00024
I23 -0.00010 0.00007 0.00017
I24 0.00269 0.00206 -0.00222
I25 0.00080 -0.00024 -0.00019
I26 -0.00159 -0.00261 0.00213
I27 0.00256 0.00234 0.00809
I28 -0.00099 -0.00087 -0.00132
I29 -0.00131 -0.00063 0.00185
I30 0.00034 -0.00043 0.00050
I31 0.00092 0.00132 0.00209
I32 -0.00001 0.00095 -0.00133
W1 -0.00082 -0.00053 -0.00469
W2 0.00151 0.00065 0.00184
W3 0.00330 0.00238 -0.00089
Bi1 -0.00057 0.00061 0.00057
Bi2 -0.00219 0.00041 0.00187
Bi3 0.00607 -0.01074 0.01623

I3 moved by -0.00240 -0.00543 -0.01378
Sb1 0.00215 0.00041 -0.00600
I1 -0.00215 -0.00184 -0.00249
I2 0.00007 0.00036 -0.00012
I3 0.01058 -0.01102 0.03688
I4 -0.00048 0.00060 0.00013
I5 0.00516 -0.00102 -0.00304
I6 0.00008 -0.00012 0.00018
I7 -0.00098 -0.00017 0.00150
I8 -0.00028 -0.00021 0.00151
I9 0.00083 0.00044 -0.00351
I10 0.00119 0.00003 -0.00167
I11 -0.00011 0.00109 -0.00043
I12 -0.00011 -0.00032 -0.00064
I13 -0.00036 0.00040 0.00025
I14 -0.00180 -0.00038 0.00227
I15 -0.00591 -0.00006 -0.00305
I16 -0.00002 -0.00231 0.00110
I17 0.00037 -0.00029 -0.00100
I18 -0.00024 0.00098 0.00146
I19 -0.00150 0.00335 -0.00220
I20 0.00000 0.00046 0.00053
I21 0.00021 -0.00070 0.00043
I22 0.00015 -0.00020 -0.00044
I23 -0.00005 0.00038 0.00002
I24 0.00255 0.00179 -0.00100
I25 0.00115 0.00001 -0.00080
I26 -0.00010 -0.00008 -0.00173
I27 -0.00438 -0.00381 -0.00827
I28 -0.00102 -0.00079 -0.00130
I29 0.00025 -0.00015 0.00019
I30 0.00035 0.00083 -0.00026
I31 0.00053 0.00068 -0.00030
I32 0.00003 0.00109 -0.00162
W1 -0.00050 0.00018 0.00194
W2 0.00012 -0.00095 0.00361
W3 -0.00102 -0.00135 0.00545
Bi1 0.00227 0.00007 -0.00255
Bi2 -0.00150 -0.00051 -0.00014
Bi3 -0.00553 0.01314 -0.01484

I4 moved by 0.01500 0.00004 0.00005
Sb1 -0.00045 0.00109 0.00005
I1 -0.00169 -0.00151 -0.00181
I2 0.00164 -0.00050 -0.00013
I3 0.00122 -0.00068 -0.00083
I4 -0.09924 0.03523 0.04270
I5 0.00111 -0.00022 -0.00002
I6 0.00483 -0.00319 0.00077
I7 -0.00027 -0.00068 -0.00012
I8 0.00034 -0.00021 0.00071
I9 0.00719 -0.00552 -0.00854
I10 0.00031 -0.00044 -0.00088
I11 -0.00063 0.00145 -0.00025
I12 -0.00076 0.00009 -0.00019
I13 0.01900 -0.00063 0.00041
I14 -0.00078 -0.00005 0.00019
I15 -0.00130 -0.00101 0.00022
I16 0.00037 -0.00023 0.00005
I17 0.00077 -0.00026 -0.00124
I18 0.00041 0.00084 0.00076
I19 0.00108 0.00039 -0.00231
I20 0.00074 -0.00047 0.00008
I21 0.00174 0.00046 0.00084
I22 0.00754 -0.00375 0.00066
I23 0.00068 -0.00344 0.00078
I24 0.00119 0.00042 -0.00226
I25 0.00186 -0.00092 -0.00059
I26 0.00613 0.00440 -0.01485
I27 -0.00013 -0.00043 0.00062
I28 -0.00015 -0.00052 -0.00039
I29 0.00229 -0.01748 0.00103
I30 0.00156 -0.00095 0.00163
I31 0.00151 0.00210 0.00163
I32 0.00023 0.00037 -0.00044
W1 -0.00678 0.00532 -0.00147
W2 -0.00456 0.00306 -0.00102
W3 0.05401 -0.01255 -0.01764
Bi1 -0.00015 0.00041 -0.00060
Bi2 -0.00190 -0.00035 0.00090
Bi3 0.00100 0.00034 0.00154

I4 moved by -0.01500 -0.00004 -0.00005
Sb1 0.00015 -0.00049 -0.00112
I1 -0.00110 -0.00295 -0.00100
I2 -0.00216 0.00174 0.00015
I3 0.00080 -0.00125 0.00093
I4 0.10049 -0.03697 -0.04326
I5 0.00036 -0.00014 0.00034
I6 -0.00409 0.00197 0.00026
I7 0.00058 -0.00011 0.00132
I8 0.00018 0.00002 0.00064
I9 -0.00795 0.00526 0.00583
I10 0.00031 -0.00067 -0.00075
I11 0.00044 0.00088 -0.00084
I12 -0.00013 0.00021 0.00046
I13 -0.02027 0.00161 -0.00047
I14 -0.00052 -0.00041 0.00058
I15 -0.00100 -0.00021 -0.00058
I16 0.00034 -0.00012 -0.00016
I17 0.00048 -0.00038 -0.00121
I18 -0.00028 0.00098 0.00132
I19 -0.00044 0.00008 0.00150
I20 -0.00135 0.00168 0.00065
I21 -0.00171 -0.00192 -0.00044
I22 -0.00709 0.00339 -0.00141
I23 -0.00082 0.00386 -0.00056
I24 0.00407 0.00341 -0.00104
I25 0.00011 0.00068 -0.00043
I26 -0.00790 -0.00722 0.01556
I27 -0.00158 -0.00094 -0.00048
I28 -0.00187 -0.00114 -0.00226
I29 -0.00330 0.01683 0.00101
I30 -0.00086 0.00147 -0.00144
I31 -0.00005 -0.00009 0.00020
I32 -0.00019 0.00170 -0.00249
W1 0.00557 -0.00566 -0.00131
W2 0.00616 -0.00352 0.00657
W3 -0.05487 0.01547 0.02468
Bi1 0.00185 0.00025 -0.00139
Bi2 -0.00178 0.00026 0.00081
Bi3 -0.00057 0.00239 -0.00016

I4 moved by 0.00744 0.01303 0.00005
Sb1 -0.00102 0.00044 -0.00014
I1 -0.00133 -0.00115 -0.00201
I2 -0.00006 0.00022 -0.00008
I3 0.00152 -0.00076 -0.00098
I4 -0.01922 -0.02392 0.01317
I5 0.00110 -0.00030 -0.00015
I6 0.00259 -0.00060 -0.00037
I7 0.00027 -0.00034 0.00074
I8 0.00032 -0.00010 0.00068
I9 0.00323 0.00136 -0.00396
I10 0.00050 -0.00053 -0.00065
I11 -0.00040 0.00133 -0.00069
I12 -0.00053 0.00036 -0.00007
I13 0.00935 -0.00160 0.00058
I14 -0.00074 -0.00025 0.00053
I15 -0.00148 -0.00121 0.00025
I16 0.00040 -0.00021 -0.00002
I17 0.00061 -0.00032 -0.00123
I18 -0.00021 0.00099 0.00122
I19 0.00007 -0.00015 -0.00092
I20 0.00021 0.00004 0.00022
I21 0.00184 0.00184 0.00020
I22 -0.00042 -0.00045 -0.00157
I23 0.00062 0.00083 -0.00087
I24 0.00165 0.00302 0.00358
I25 0.00079 -0.00050 -0.00032
I26 0.00813 0.00233 -0.01415
I27 -0.00065 -0.00004 0.00039
I28 -0.00093 -0.00015 -0.00122
I29 -0.01154 0.01538 0.00191
I30 0.00274 0.00227 0.00066
I31 0.00149 0.00192 0.00153
I32 0.00018 0.00131 -0.00098
W1 -0.00300 -0.00249 -0.00080
W2 -0.00172 -0.00061 0.00135
W3 0.00531 0.00100 0.00329
Bi1 0.00165 -0.00015 -0.00106
Bi2 -0.00188 -0.00018 0.00090
Bi3 0.00055 0.00140 0.00103

I4 moved by -0.00744 -0.01303 -0.00005
Sb1 0.00072 0.00014 -0.00094
I1 -0.00146 -0.00328 -0.00081
I2 -0.00047 0.00104 0.00012
I3 0.00051 -0.00116 0.00106
I4 0.01680 0.02400 -0.01092
I5 0.00037 -0.00005 0.00047
I6 -0.00201 -0.00055 0.00137
I7 0.00004 -0.00043 0.00046
I8 0.00020 -0.00008 0.00067
I9 -0.00377 -0.00174 0.00111
I10 0.00013 -0.00057 -0.00099
I11 0.00020 0.00101 -0.00038
I12 -0.00035 -0.00005 0.00035
I13 -0.01008 0.00261 -0.00063
I14 -0.00056 -0.00020 0.00024
I15 -0.00082 -0.00002 -0.00061
I16 0.00031 -0.00014 -0.00009
I17 0.00064 -0.00032 -0.00123
I18 0.00035 0.00084 0.00086
I19 0.00059 0.00060 0.00011
I20 -0.00083 0.00117 0.00052
I21 -0.00177 -0.00324 0.00018
I22 0.00090 0.00009 0.00083
I23 -0.00075 -0.00043 0.00105
I24 0.00358 0.00080 -0.00680
I25 0.00118 0.00027 -0.00069
I26 -0.00992 -0.00504 0.01481
I27 -0.00104 -0.00134 -0.00025
I28 -0.00106 -0.00149 -0.00139
I29 0.01029 -0.01602 0.00013
I30 -0.00214 -0.00195 -0.00046
I31 -0.00001 0.00007 0.00029
I32 -0.00017 0.00072 -0.00195
W1 0.00161 0.00219 -0.00199
W2 0.00334 0.00025 0.00411
W3 -0.00266 0.00006 0.00110
Bi1 0.00002 0.00083 -0.00090
Bi2 -0.00180 0.00010 0.00081
Bi3 -0.00011 0.00131 0.00036

I4 moved by 0.00240 0.00543 0.01378
Sb1 0.00035 0.00029 -0.00055
I1 -0.00129 -0.00071 -0.00150
I2 -0.00123 0.00083 0.00055
I3 0.00073 -0.00106 0.00072
I4 0.03621 -0.02139 -0.05097
I5 0.00059 -0.00030 0.00013
I6 0.00008 0.00066 -0.00039
I7 -0.00012 -0.00048 0.00030
I8 0.00023 0.00000 0.00065
I9 -0.00139 0.00317 0.00222
I10 0.00028 -0.00028 -0.00092
I11 -0.00067 0.00136 -0.00179
I12 -0.00040 0.00000 0.00008
I13 0.00422 -0.00101 -0.00210
I14 -0.00059 -0.00041 0.00049
I15 -0.00148 -0.00132 0.00009
I16 0.00024 -0.00025 -0.00015
I17 0.00052 -0.00033 -0.00122
I18 -0.00057 0.00110 0.00158
I19 -0.00226 -0.00018 0.00531
I20 -0.00081 0.00087 0.00038
I21 0.00004 0.00005 -0.00021
I22 0.00180 -0.00197 0.00639
I23 -0.00048 0.00114 -0.00045
I24 0.00181 0.00693 0.00952
I25 0.00090 -0.00017 -0.00050
I26 -0.00962 -0.00696 0.01038
I27 -0.00183 -0.00049 -0.00013
I28 -0.00151 -0.00117 -0.00182
I29 -0.00548 0.00879 -0.00178
I30 0.00142 0.00257 -0.00049
I31 -0.00014 0.00168 0.00102
I32 0.00020 0.00155 -0.00142
W1 0.00347 -0.00342 -0.00183
W2 0.00155 -0.00184 0.00403
W3 -0.02529 0.01114 0.02371
Bi1 0.00201 0.00019 -0.00124
Bi2 -0.00150 -0.00090 0.00119
Bi3 -0.00002 0.00235 0.00069

I4 moved by -0.00240 -0.00543 -0.01378
Sb1 -0.00065 0.00030 -0.00052
I1 -0.00149 -0.00373 -0.00128
I2 0.00068 0.00043 -0.00050
I3 0.00129 -0.00087 -0.00063
I4 -0.03738 0.02134 0.05257
I5 0.00088 -0.00005 0.00020
I6 0.00048 -0.00179 0.00141
I7 0.00043 -0.00030 0.00091
I8 0.00029 -0.00018 0.00069
I9 0.00082 -0.00346 -0.00500
I10 0.00034 -0.00081 -0.00071
I11 0.00047 0.00099 0.00072
I12 -0.00049 0.00030 0.00021
I13 -0.00482 0.00195 0.00208
I14 -0.00071 -0.00004 0.00027
I15 -0.00081 0.00009 -0.00046
I16 0.00047 -0.00010 0.00004
I17 0.00072 -0.00031 -0.00124
I18 0.00074 0.00073 0.00048
I19 0.00302 0.00067 -0.00633
I20 0.00020 0.00034 0.00035
I21 -0.00009 -0.00162 0.00061
I22 -0.00130 0.00152 -0.00691
I23 0.00034 -0.00071 0.00065
I24 0.00341 -0.00293 -0.01251
I25 0.00105 -0.00006 -0.00049
I26 0.00777 0.00414 -0.00984
I27 0.00010 -0.00090 0.00028
I28 -0.00051 -0.00049 -0.00079
I29 0.00439 -0.00959 0.00377
I30 -0.00076 -0.00225 0.00075
I31 0.00159 0.00033 0.00082
I32 -0.00019 0.00047 -0.00151
W1 -0.00474 0.00308 -0.00109
W2 0.00013 0.00162 0.00138
W3 0.02642 -0.00978 -0.01886
Bi1 -0.00037 0.00050 -0.00073
Bi2 -0.00219 0.00080 0.00052
Bi3 0.00045 0.00035 0.00069

I5 moved by 0.01500 0.00004 0.00005
Sb1 0.05589 -0.01096 -0.03419
I1 -0.00098 -0.00198 -0.00113
I2 -0.00049 0.00054 -0.00014
I3 0.00967 -0.00573 -0.00439
I4 -0.00079 0.00028 0.00074
I5 -0.07083 0.01171 0.04168
I6 0.00032 -0.00053 0.00032
I7 -0.00282 -0.00327 -0.00103
I8 -0.00003 0.00412 -0.00259
I9 -0.00003 -0.00056 -0.00122
I10 0.00155 -0.00243 -0.00029
I11 0.00047 0.00003 -0.00004
I12 0.00279 0.00217 0.00042
I13 -0.00025 0.00043 -0.00009
I14 -0.00020 -0.00046 0.00023
I15 0.00228 0.00168 0.00090
I16 0.00068 0.00008 0.00028
I17 0.00123 0.00015 -0.00053
I18 0.00014 0.00084 0.00106
I19 0.00061 -0.00040 0.00033
I20 0.00083 -0.00043 0.00018
I21 -0.00001 -0.00088 0.00046
I22 0.00042 -0.00025 -0.00053
I23 -0.00014 0.00030 -0.00001
I24 0.00279 0.00205 -0.00161
I25 0.00175 0.00050 -0.00232
I26 -0.00091 -0.00067 0.00007
I27 -0.00082 -0.00070 0.00008
I28 -0.00124 -0.00113 -0.00149
I29 -0.00029 -0.00044 0.00062
I30 0.00127 0.00231 -0.00252
I31 0.00187 0.00104 0.00251
I32 0.00062 0.00144 -0.00268
W1 -0.00013 0.00040 0.00032
W2 -0.00170 -0.00282 0.00776
W3 0.00014 -0.00003 0.00362
Bi1 0.00049 -0.00150 -0.00194
Bi2 -0.00156 0.00128 0.00009
Bi3 -0.00262 0.00381 -0.00293

I5 moved by -0.01500 -0.00004 -0.00005
Sb1 -0.05371 0.01083 0.03081
I1 -0.00182 -0.00246 -0.00171
I2 -0.00006 0.00072 0.00018
I3 -0.00761 0.00380 0.00445
I4 -0.00154 -0.00014 0.00136
I5 0.06983 -0.01137 -0.03900
I6 0.00028 -0.00062 0.00070
I7 0.00309 0.00250 0.00224
I8 0.00053 -0.00428 0.00392
I9 -0.00060 0.00027 -0.00152
I10 -0.00089 0.00130 -0.00135
I11 -0.00068 0.00234 -0.00104
I12 -0.00353 -0.00183 -0.00016
I13 -0.00041 0.00051 0.00007
I14 -0.00110 0.00000 0.00054
I15 -0.00471 -0.00299 -0.00129
I16 0.00000 -0.00045 -0.00040
I17 0.00000 -0.00079 -0.00192
I18 0.00000 0.00098 0.00102
I19 0.00005 0.00083 -0.00114
I20 -0.00141 0.00165 0.00051
I21 -0.00001 -0.00066 -0.00005
I22 0.00001 -0.00012 -0.00015
I23 -0.00001 0.00015 0.00019
I24 0.00245 0.00180 -0.00161
I25 0.00018 -0.00075 0.00137
I26 -0.00082 -0.00204 0.00040
I27 -0.00089 -0.00068 0.00005
I28 -0.00078 -0.00052 -0.00114
I29 -0.00079 -0.00034 0.00143
I30 -0.00058 -0.00197 0.00281
I31 -0.00044 0.00095 -0.00066
I32 -0.00060 0.00060 -0.00025
W1 -0.00109 -0.00071 -0.00313
W2 0.00331 0.00262 -0.00236
W3 0.00218 0.00109 0.00090
Bi1 0.00121 0.00219 -0.00004
Bi2 -0.00211 -0.00140 0.00163
Bi3 0.00306 -0.00105 0.00433

I5 moved by 0.00744 0.01303 0.00005
Sb1 0.01678 0.00348 -0.00994
I1 -0.00135 -0.00216 -0.00113
I2 -0.00037 0.00063 0.00000
I3 0.00363 -0.00233 -0.00143
I4 -0.00101 0.00007 0.00083
I5 -0.02397 -0.00720 0.01153
I6 0.00032 -0.00049 0.00044
I7 -0.00289 -0.00016 0.00281
I8 0.00252 0.00107 -0.00229
I9 -0.00020 -0.00030 -0.00133
I10 -0.00033 -0.00113 0.00028
I11 -0.00011 0.00103 -0.00035
I12 0.00232 0.00098 -0.00049
I13 -0.00026 0.00043 -0.00003
I14 -0.00078 -0.00019 0.00033
I15 0.00146 0.00055 0.00035
I16 0.00042 -0.00011 0.00008
I17 0.00124 0.00055 -0.00063
I18 0.00024 0.00096 0.00105
I19 0.00058 0.00124 -0.00039
I20 0.00054 0.00114 -0.00160
I21 -0.00008 -0.00076 0.00040
I22 0.00013 -0.00013 -0.00042
I23 -0.00002 0.00016 0.00018
I24 0.00269 0.00200 -0.00174
I25 0.00116 0.00020 -0.00114
I26 -0.00088 -0.00113 0.00017
I27 -0.00061 -0.00066 0.00018
I28 -0.00109 -0.00097 -0.00131
I29 -0.00047 -0.00041 0.00092
I30 0.00031 0.00100 -0.00036
I31 0.00179 0.00115 0.00239
I32 0.00039 0.00143 -0.00213
W1 -0.00078 -0.00027 -0.00143
W2 -0.00056 -0.00095 0.00463
W3 0.00081 0.00043 0.00270
Bi1 0.00022 -0.00106 -0.00125
Bi2 -0.00179 -0.00001 0.00058
Bi3 0.00001 0.00193 -0.00046

I5 moved by -0.00744 -0.01303 -0.00005
Sb1 -0.01714 -0.00302 0.00886
I1 -0.00143 -0.00228 -0.00170
I2 -0.00017 0.00063 0.00004
I3 -0.00167 0.00044 0.00156
I4 -0.00132 0.00007 0.00128
I5 0.02550 0.00697 -0.01120
I6 0.00027 -0.00064 0.00059
I7 0.00321 -0.00060 -0.00163
I8 -0.00197 -0.00128 0.00359
I9 -0.00043 0.00002 -0.00142
I10 0.00095 0.00004 -0.00192
I11 -0.00008 0.00132 -0.00073
I12 -0.00310 -0.00066 0.00076
I13 -0.00039 0.00051 0.00002
I14 -0.00053 -0.00026 0.00044
I15 -0.00384 -0.00180 -0.00072
I16 0.00028 -0.00025 -0.00020
I17 -0.00001 -0.00124 -0.00184
I18 -0.00009 0.00086 0.00102
I19 0.00008 -0.00072 -0.00043
I20 -0.00115 0.00006 0.00237
I21 0.00005 -0.00078 0.00000
I22 0.00030 -0.00023 -0.00025
I23 -0.00012 0.00028 0.00002
I24 0.00255 0.00185 -0.00148
I25 0.00078 -0.00045 0.00017
I26 -0.00084 -0.00159 0.00029
I27 -0.00110 -0.00072 -0.00004
I28 -0.00092 -0.00067 -0.00130
I29 -0.00062 -0.00037 0.00114
I30 0.00039 -0.00064 0.00062
I31 -0.00034 0.00084 -0.00055
I32 -0.00037 0.00060 -0.00079
W1 -0.00049 -0.00007 -0.00143
W2 0.00223 0.00071 0.00075
W3 0.00153 0.00064 0.00180
Bi1 0.00149 0.00174 -0.00070
Bi2 -0.00189 -0.00010 0.00115
Bi3 0.00044 0.00078 0.00188

I5 moved by 0.00240 0.00543 0.01378
Sb1 -0.02475 0.00834 0.02361
I1 -0.00155 -0.00236 -0.00089
I2 -0.00041 0.00070 0.00005
I3 -0.00367 0.00174 0.00257
I4 -0.00128 -0.00019 0.00106
I5 0.03029 -0.01262 -0.03943
I6 0.00031 -0.00047 0.00060
I7 -0.00216 0.00413 0.00587
I8 -0.00174 -0.00279 0.00371
I9 -0.00049 0.00007 -0.00143
I10 0.00007 0.00081 -0.00190
I11 -0.00029 0.00205 -0.00114
I12 0.00031 -0.00078 -0.00131
I13 -0.00048 0.00046 -0.00003
I14 -0.00084 -0.00010 0.00025
I15 0.00000 -0.00071 -0.00022
I16 0.00015 -0.00017 -0.00022
I17 0.00048 -0.00029 -0.00143
I18 0.00010 0.00096 0.00089
I19 0.00028 0.00124 -0.00099
I20 -0.00177 0.00087 0.00188
I21 0.00015 -0.00058 0.00018
I22 -0.00022 0.00006 -0.00032
I23 0.00012 -0.00019 0.00056
I24 0.00253 0.00195 -0.00193
I25 0.00062 -0.00038 0.00041
I26 -0.00082 -0.00176 0.00037
I27 -0.00019 -0.00063 0.00069
I28 -0.00085 -0.00065 -0.00141
I29 -0.00067 -0.00043 0.00129
I30 -0.00078 -0.00022 0.00200
I31 0.00374 0.00193 0.00494
I32 -0.00052 0.00066 -0.00051
W1 -0.00188 -0.00070 -0.00423
W2 0.00294 -0.00018 -0.00003
W3 0.00180 0.00114 0.00147
Bi1 0.00110 0.00098 0.00012
Bi2 -0.00168 -0.00165 0.00198
Bi3 0.00201 -0.00025 0.00291

I5 moved by -0.00240 -0.00543 -0.01378
Sb1 0.02549 -0.00786 -0.02511
I1 -0.00125 -0.00207 -0.00197
I2 -0.00013 0.00056 -0.00001
I3 0.00568 -0.00365 -0.00246
I4 -0.00105 0.00031 0.00105
I5 -0.03000 0.01245 0.04017
I6 0.00029 -0.00066 0.00042
I7 0.00257 -0.00502 -0.00483
I8 0.00230 0.00262 -0.00239
I9 -0.00015 -0.00035 -0.00132
I10 0.00054 -0.00189 0.00026
I11 0.00009 0.00029 0.00005
I12 -0.00120 0.00108 0.00159
I13 -0.00018 0.00048 0.00001
I14 -0.00047 -0.00035 0.00052
I15 -0.00231 -0.00051 -0.00011
I16 0.00057 -0.00017 0.00012
I17 0.00076 -0.00035 -0.00103
I18 0.00004 0.00087 0.00119
I19 0.00037 -0.00078 0.00017
I20 0.00115 0.00035 -0.00114
I21 -0.00018 -0.00096 0.00022
I22 0.00065 -0.00042 -0.00036
I23 -0.00027 0.00062 -0.00036
I24 0.00271 0.00190 -0.00128
I25 0.00132 0.00014 -0.00138
I26 -0.00090 -0.00096 0.00009
I27 -0.00151 -0.00076 -0.00052
I28 -0.00116 -0.00100 -0.00122
I29 -0.00041 -0.00035 0.00077
I30 0.00145 0.00059 -0.00171
I31 -0.00219 0.00007 -0.00296
I32 0.00054 0.00138 -0.00242
W1 0.00057 0.00039 0.00135
W2 -0.00128 -0.00010 0.00545
W3 0.00053 -0.00007 0.00303
Bi1 0.00058 -0.00030 -0.00210
Bi2 -0.00200 0.00154 -0.00027
Bi3 -0.00158 0.00294 -0.00151

I6 moved by 0.01500 0.00004 0.00005
Sb1 0.00019 0.00053 -0.00061
I1 -0.00137 -0.00215 -0.00137
I2 0.00560 -0.01116 -0.00072
I3 0.00099 -0.00085 0.00023
I4 0.00318 0.00018 0.00003
I5 0.00076 -0.00016 0.00016
I6 -0.03070 0.00240 -0.00155
I7 -0.00004 -0.00059 0.00057
I8 0.00028 -0.00007 0.00073
I9 0.00065 -0.00004 -0.00162
I10 0.00027 -0.00056 -0.00083
I11 -0.00025 0.00124 -0.00051
I12 -0.00054 -0.00008 0.00013
I13 0.00308 0.00031 0.00092
I14 -0.00058 -0.00032 0.00038
I15 -0.00109 -0.00059 -0.00011
I16 0.00036 -0.00011 0.00049
I17 0.00072 0.00058 -0.00239
I18 0.00029 0.00094 0.00062
I19 0.00097 0.00001 -0.00026
I20 0.00058 0.00019 -0.00004
I21 0.00109 -0.00163 0.00069
I22 0.00487 0.00396 -0.01147
I23 0.00434 0.00032 0.00038
I24 0.00322 0.00164 -0.00141
I25 0.00184 0.00035 -0.00128
I26 -0.00149 -0.00151 0.00025
I27 0.00371 -0.00489 0.01182
I28 -0.00054 -0.00132 -0.00078
I29 -0.00062 -0.00045 0.00075
I30 0.00008 0.00007 0.00018
I31 0.00365 0.01264 0.00168
I32 -0.00036 0.00122 -0.00112
W1 0.00022 -0.00214 0.00026
W2 -0.00209 0.00019 0.00337
W3 -0.00020 0.00023 0.00189
Bi1 0.00015 0.00048 -0.00082
Bi2 -0.00120 -0.00011 0.00072
Bi3 0.00000 0.00126 0.00061

I6 moved by -0.01500 -0.00004 -0.00005
Sb1 -0.00049 0.00007 -0.00046
I1 -0.00141 -0.00229 -0.00144
I2 -0.00612 0.01231 0.00074
I3 0.00105 -0.00107 -0.00015
I4 -0.00575 -0.00003 0.00210
I5 0.00072 -0.00019 0.00016
I6 0.03137 -0.00374 0.00258
I7 0.00035 -0.00019 0.00063
I8 0.00024 -0.00011 0.00062
I9 -0.00131 -0.00022 -0.00110
I10 0.00036 -0.00054 -0.00080
I11 0.00005 0.00110 -0.00057
I12 -0.00034 0.00038 0.00013
I13 -0.00352 0.00063 -0.00093
I14 -0.00073 -0.00014 0.00039
I15 -0.00121 -0.00065 -0.00025
I16 0.00035 -0.00025 -0.00060
I17 0.00053 -0.00122 -0.00007
I18 -0.00014 0.00089 0.00145
I19 -0.00032 0.00045 -0.00057
I20 -0.00116 0.00103 0.00077
I21 -0.00110 0.00011 -0.00028
I22 -0.00443 -0.00435 0.01089
I23 -0.00448 0.00026 -0.00031
I24 0.00204 0.00222 -0.00181
I25 0.00010 -0.00057 0.00028
I26 -0.00023 -0.00120 0.00019
I27 -0.00542 0.00347 -0.01155
I28 -0.00146 -0.00030 -0.00183
I29 -0.00046 -0.00033 0.00128
I30 0.00062 0.00033 0.00005
I31 -0.00216 -0.01068 0.00012
I32 0.00038 0.00086 -0.00189
W1 -0.00157 0.00206 -0.00316
W2 0.00369 -0.00057 0.00212
W3 0.00248 0.00080 0.00264
Bi1 0.00152 0.00019 -0.00113
Bi2 -0.00249 0.00003 0.00100
Bi3 0.00044 0.00147 0.00078

I6 moved by 0.00744 0.01303 0.00005
Sb1 0.00082 0.00091 0.00005
I1 -0.00142 -0.00224 -0.00108
I2 -0.01002 0.01029 0.00061
I3 0.00084 -0.00075 -0.00031
I4 -0.00117 0.00135 0.00158
I5 0.00079 -0.00012 0.00022
I6 -0.01247 -0.07831 0.03297
I7 -0.00031 -0.00080 0.00005
I8 -0.00005 -0.00018 -0.00004
I9 -0.00008 0.00069 -0.00093
I10 0.00027 -0.00047 -0.00091
I11 -0.00013 0.00122 -0.00046
I12 -0.00117 0.00038 -0.00060
I13 0.00284 0.00110 0.00143
I14 -0.00070 -0.00013 0.00022
I15 -0.00104 -0.00051 -0.00031
I16 0.00057 -0.00015 0.00005
I17 0.00164 0.00070 -0.00441
I18 0.00047 0.00086 0.00064
I19 0.00055 0.00060 -0.00088
I20 0.00028 -0.00012 -0.00009
I21 0.00173 0.00062 0.00140
I22 0.00607 0.00215 -0.01211
I23 0.00167 0.00962 -0.00379
I24 0.00302 0.00236 -0.00126
I25 -0.00001 0.00111 0.00042
I26 -0.00123 -0.00071 0.00024
I27 -0.00129 -0.00300 0.00090
I28 -0.00001 0.00018 0.00005
I29 -0.00030 0.00130 -0.00017
I30 0.00070 0.00152 0.00029
I31 0.01265 0.02504 0.00215
I32 0.00004 0.00858 -0.00182
W1 -0.00028 0.02567 -0.02164
W2 -0.00248 -0.00510 0.00470
W3 0.00032 -0.00484 -0.00001
Bi1 0.00080 0.00050 0.00069
Bi2 -0.00222 0.00002 0.00117
Bi3 0.00032 0.00064 0.00098

I6 moved by -0.00744 -0.01303 -0.00005
Sb1 -0.00117 -0.00035 -0.00112
I1 -0.00137 -0.00220 -0.00175
I2 0.00958 -0.00901 -0.00054
I3 0.00120 -0.00119 0.00040
I4 -0.00111 -0.00124 0.00049
I5 0.00070 -0.00024 0.00009
I6 0.01281 0.07953 -0.03397
I7 0.00063 0.00004 0.00117
I8 0.00057 0.00000 0.00138
I9 -0.00055 -0.00098 -0.00181
I10 0.00035 -0.00063 -0.00073
I11 -0.00007 0.00112 -0.00062
I12 0.00032 -0.00007 0.00090
I13 -0.00338 -0.00017 -0.00145
I14 -0.00060 -0.00033 0.00056
I15 -0.00126 -0.00073 -0.00005
I16 0.00013 -0.00021 -0.00018
I17 -0.00038 -0.00134 0.00192
I18 -0.00033 0.00096 0.00144
I19 0.00012 -0.00016 0.00007
I20 -0.00090 0.00138 0.00085
I21 -0.00178 -0.00213 -0.00097
I22 -0.00565 -0.00249 0.01157
I23 -0.00195 -0.00923 0.00388
I24 0.00222 0.00150 -0.00196
I25 0.00193 -0.00134 -0.00138
I26 -0.00048 -0.00200 0.00020
I27 -0.00047 0.00162 -0.00084
I28 -0.00200 -0.00182 -0.00267
I29 -0.00078 -0.00210 0.00221
I30 0.00000 -0.00110 -0.00006
I31 -0.01162 -0.02376 -0.00039
I32 -0.00003 -0.00650 -0.00117
W1 -0.00032 -0.02789 0.02095
W2 0.00418 0.00489 0.00079
W3 0.00193 0.00594 0.00455
Bi1 0.00087 0.00020 -0.00269
Bi2 -0.00146 -0.00011 0.00054
Bi3 0.00011 0.00211 0.00041

I6 moved by 0.00240 0.00543 0.01378
Sb1 -0.00010 -0.00058 -0.00073
I1 -0.00135 -0.00228 -0.00138
I2 -0.00333 0.00403 -0.00267
I3 0.00098 -0.00098 0.00025
I4 -0.00114 -0.00045 0.00080
I5 0.00058 -0.00013 0.00030
I6 -0.00533 0.00300 -0.04523
I7 0.00025 -0.00012 0.00061
I8 0.00002 0.00004 0.00012
I9 0.00037 -0.00004 -0.00162
I10 0.00027 -0.00039 -0.00079
I11 -0.00006 0.00109 -0.00041
I12 -0.00057 0.00219 0.00137
I13 0.00061 0.00007 -0.00001
I14 -0.00063 -0.00015 0.00041
I15 -0.00103 -0.00046 -0.00024
I16 0.00050 -0.00005 0.00075
I17 -0.00044 -0.00185 0.00145
I18 -0.00023 0.00098 0.00151
I19 0.00080 -0.00013 0.00046
I20 0.00011 -0.00028 0.00043
I21 -0.00042 -0.00114 -0.00013
I22 -0.00772 -0.00517 0.00927
I23 0.00098 0.00055 0.00398
I24 0.00214 0.00207 -0.00169
I25 0.00104 -0.00081 -0.00052
I26 -0.00116 -0.00085 -0.00014
I27 0.00963 -0.00753 0.01529
I28 -0.00126 -0.00153 -0.00144
I29 -0.00048 -0.00016 0.00115
I30 0.00023 -0.00041 0.00051
I31 0.00464 0.00857 -0.00148
I32 0.00008 0.00522 0.00491
W1 -0.00026 -0.00762 0.00903
W2 0.00068 0.00370 0.00304
W3 0.00172 0.00036 0.00351
Bi1 0.00144 0.00009 -0.00100
Bi2 -0.00137 -0.00022 0.00019
Bi3 -0.00019 0.00136 0.00015

I6 moved by -0.00240 -0.00543 -0.01378
Sb1 -0.00019 0.00116 -0.00033
I1 -0.00143 -0.00216 -0.00144
I2 0.00277 -0.00268 0.00274
I3 0.00105 -0.00094 -0.00017
I4 -0.00118 0.00059 0.00131
I5 0.00089 -0.00022 0.00003
I6 0.00586 -0.00407 0.04601
I7 0.00006 -0.00066 0.00058
I8 0.00048 -0.00022 0.00121
I9 -0.00100 -0.00024 -0.00112
I10 0.00035 -0.00070 -0.00085
I11 -0.00014 0.00125 -0.00066
I12 -0.00031 -0.00199 -0.00120
I13 -0.00126 0.00086 -0.00002
I14 -0.00067 -0.00030 0.00036
I15 -0.00126 -0.00077 -0.00012
I16 0.00020 -0.00030 -0.00086
I17 0.00170 0.00123 -0.00394
I18 0.00038 0.00084 0.00056
I19 -0.00017 0.00060 -0.00130
I20 -0.00072 0.00149 0.00032
I21 0.00039 -0.00043 0.00055
I22 0.00803 0.00474 -0.00986
I23 -0.00114 0.00002 -0.00382
I24 0.00309 0.00179 -0.00153
I25 0.00089 0.00057 -0.00046
I26 -0.00056 -0.00186 0.00059
I27 -0.01106 0.00597 -0.01484
I28 -0.00075 -0.00014 -0.00118
I29 -0.00060 -0.00063 0.00088
I30 0.00047 0.00079 -0.00026
I31 -0.00323 -0.00660 0.00334
I32 -0.00006 -0.00301 -0.00758
W1 -0.00104 0.00719 -0.01203
W2 0.00097 -0.00393 0.00232
W3 0.00062 0.00068 0.00099
Bi1 0.00024 0.00060 -0.00098
Bi2 -0.00230 0.00012 0.00152
Bi3 0.00062 0.00136 0.00124

I7 moved by 0.01500 0.00004 0.00005
Sb1 0.01925 0.01490 0.01514
I1 0.00017 -0.00323 -0.00097
I2 -0.00065 0.00080 0.00073
I3 0.00470 0.00018 0.00022
I4 -0.00158 0.00044 0.00068
I5 -0.00223 -0.00199 -0.00115
I6 0.00011 -0.00099 0.00081
I7 -0.03204 -0.01422 -0.02237
I8 -0.00052 0.00077 -0.00083
I9 -0.00033 -0.00019 -0.00131
I10 0.00093 -0.00119 -0.00005
I11 0.00029 0.00061 0.00010
I12 0.00297 0.00657 0.00323
I13 -0.00023 0.00047 -0.00016
I14 -0.00074 0.00008 0.00002
I15 -0.00130 -0.00051 -0.00006
I16 0.00116 -0.00133 0.00007
I17 0.00143 0.00149 -0.00245
I18 0.00029 0.00156 0.00032
I19 0.00048 0.00020 -0.00042
I20 -0.00037 0.00065 0.00036
I21 0.00003 -0.00072 0.00026
I22 -0.00053 0.00041 0.00355
I23 -0.00002 0.00001 0.00029
I24 0.00257 0.00210 -0.00191
I25 0.00079 -0.00002 -0.00048
I26 -0.00091 -0.00127 0.00025
I27 -0.00002 -0.00056 -0.00073
I28 -0.00104 -0.00083 -0.00129
I29 -0.00052 -0.00041 0.00092
I30 0.00038 0.00013 0.00014
I31 0.00102 0.00181 0.00159
I32 0.00001 0.00097 -0.00145
W1 0.00136 -0.00126 -0.00497
W2 0.00099 -0.00010 0.00230
W3 0.00125 0.00028 0.00214
Bi1 0.00099 -0.00253 0.00108
Bi2 0.00207 -0.00502 0.00586
Bi3 -0.00023 0.00193 0.00052

I7 moved by -0.01500 -0.00004 -0.00005
Sb1 -0.01938 -0.01372 -0.01569
I1 -0.00301 -0.00117 -0.00187
I2 0.00012 0.00047 -0.00071
I3 -0.00250 -0.00206 -0.00013
I4 -0.00073 -0.00031 0.00143
I5 0.00369 0.00162 0.00147
I6 0.00050 -0.00013 0.00020
I7 0.03208 0.01289 0.02303
I8 0.00103 -0.00096 0.00217
I9 -0.00030 -0.00010 -0.00144
I10 -0.00029 0.00009 -0.00155
I11 -0.00051 0.00178 -0.00123
I12 -0.00385 -0.00628 -0.00295
I13 -0.00043 0.00047 0.00015
I14 -0.00058 -0.00054 0.00075
I15 -0.00100 -0.00072 -0.00030
I16 -0.00044 0.00094 -0.00019
I17 -0.00018 -0.00214 0.00001
I18 -0.00014 0.00025 0.00177
I19 0.00018 0.00025 -0.00039
I20 -0.00023 0.00056 0.00038
I21 -0.00006 -0.00082 0.00015
I22 0.00101 -0.00077 -0.00426
I23 -0.00012 0.00043 -0.00009
I24 0.00266 0.00175 -0.00131
I25 0.00116 -0.00022 -0.00052
I26 -0.00081 -0.00144 0.00021
I27 -0.00165 -0.00081 0.00086
I28 -0.00097 -0.00082 -0.00134
I29 -0.00057 -0.00037 0.00113
I30 0.00031 0.00028 0.00010
I31 0.00042 0.00017 0.00023
I32 0.00001 0.00106 -0.00150
W1 -0.00273 0.00094 0.00218
W2 0.00065 -0.00021 0.00316
W3 0.00109 0.00079 0.00238
Bi1 0.00070 0.00323 -0.00307
Bi2 -0.00580 0.00482 -0.00410
Bi3 0.00067 0.00081 0.00087

I7 moved by 0.00744 0.01303 0.00005
Sb1 0.01914 0.02256 0.01579
I1 -0.00146 -0.00224 -0.00119
I2 -0.00090 0.00072 0.00074
I3 0.00401 -0.00085 -0.00010
I4 -0.00162 0.00044 0.00075
I5 -0.00327 0.00057 0.00363
I6 0.00003 -0.00111 0.00107
I7 -0.02804 -0.04096 -0.02401
I8 0.00181 0.00410 0.00116
I9 -0.00025 -0.00039 -0.00147
I10 0.00031 -0.00285 -0.00052
I11 -0.00287 0.00867 -0.00693
I12 0.00559 0.01188 0.00535
I13 -0.00081 0.00063 0.00021
I14 -0.00109 0.00067 -0.00030
I15 -0.00113 -0.00077 -0.00020
I16 -0.00081 -0.00028 -0.00016
I17 0.00352 0.00280 -0.00261
I18 0.00126 0.00252 0.00073
I19 0.00037 0.00040 -0.00043
I20 -0.00051 0.00091 0.00050
I21 -0.00001 -0.00066 0.00018
I22 -0.00086 -0.00002 0.00317
I23 -0.00008 -0.00018 0.00033
I24 0.00271 0.00194 -0.00172
I25 0.00066 0.00000 -0.00034
I26 -0.00094 -0.00115 0.00019
I27 -0.00022 -0.00052 -0.00016
I28 -0.00110 -0.00068 -0.00141
I29 -0.00056 -0.00049 0.00092
I30 0.00040 0.00039 -0.00010
I31 0.00133 0.00175 0.00145
I32 -0.00011 0.00107 -0.00140
W1 0.00141 -0.00104 -0.00552
W2 0.00147 -0.00074 0.00231
W3 0.00167 0.00062 0.00274
Bi1 0.00005 -0.00651 0.00141
Bi2 0.00026 -0.00404 0.00518
Bi3 0.00065 0.00285 0.00076

I7 moved by -0.00744 -0.01303 -0.00005
Sb1 -0.01842 -0.02060 -0.01543
I1 -0.00131 -0.00221 -0.00164
I2 0.00036 0.00055 -0.00070
I3 -0.00189 -0.00106 0.00020
I4 -0.00070 -0.00031 0.00136
I5 0.00471 -0.00093 -0.00330
I6 0.00057 -0.00002 -0.00007
I7 0.02709 0.03888 0.02349
I8 -0.00121 -0.00412 0.00026
I9 -0.00039 0.00010 -0.00127
I10 0.00030 0.00175 -0.00113
I11 0.00269 -0.00640 0.00591
I12 -0.00642 -0.01153 -0.00501
I13 0.00016 0.00031 -0.00023
I14 -0.00022 -0.00112 0.00107
I15 -0.00117 -0.00046 -0.00015
I16 0.00151 -0.00006 0.00004
I17 -0.00228 -0.00345 0.00020
I18 -0.00112 -0.00076 0.00137
I19 0.00029 0.00005 -0.00039
I20 -0.00010 0.00030 0.00023
I21 -0.00002 -0.00088 0.00023
I22 0.00131 -0.00031 -0.00382
I23 -0.00007 0.00062 -0.00014
I24 0.00253 0.00192 -0.00151
I25 0.00130 -0.00024 -0.00065
I26 -0.00078 -0.00156 0.00027
I27 -0.00147 -0.00085 0.00031
I28 -0.00091 -0.00097 -0.00121
I29 -0.00052 -0.00029 0.00113
I30 0.00029 0.00000 0.00034
I31 0.00011 0.00026 0.00038
I32 0.00014 0.00097 -0.00154
W1 -0.00271 0.00067 0.00266
W2 0.00016 0.00045 0.00312
W3 0.00066 0.00044 0.00177
Bi1 0.00162 0.00718 -0.00341
Bi2 -0.00392 0.00379 -0.00340
Bi3 -0.00020 -0.00013 0.00063

I7 moved by 0.00240 0.00543 0.01378
Sb1 0.02187 0.02319 0.02623
I1 -0.00119 -0.00246 -0.00114
I2 -0.00083 0.00126 0.00152
I3 0.00182 -0.00108 -0.00084
I4 -0.00198 0.00072 0.00056
I5 -0.00232 0.00348 0.00609
I6 0.00017 -0.00134 0.00098
I7 -0.03121 -0.03042 -0.04926
I8 -0.00068 0.00209 -0.00177
I9 -0.00038 -0.00016 -0.00133
I10 0.00146 -0.00206 0.00011
I11 -0.00012 0.00194 -0.00104
I12 0.00503 0.01057 0.00500
I13 -0.00023 0.00060 -0.00015
I14 -0.00081 0.00038 -0.00047
I15 -0.00116 -0.00076 -0.00028
I16 -0.00028 0.00020 -0.00073
I17 0.00100 -0.00026 -0.00042
I18 0.00043 0.00220 -0.00002
I19 0.00034 0.00055 -0.00073
I20 -0.00053 0.00083 0.00042
I21 0.00004 -0.00071 0.00024
I22 -0.00028 0.00084 0.00695
I23 0.00004 -0.00048 0.00013
I24 0.00264 0.00209 -0.00187
I25 0.00059 -0.00001 -0.00020
I26 -0.00087 -0.00120 0.00020
I27 0.00014 0.00019 0.00108
I28 -0.00091 -0.00068 -0.00126
I29 -0.00055 -0.00035 0.00098
I30 0.00040 -0.00012 0.00022
I31 0.00124 0.00258 0.00237
I32 -0.00009 0.00096 -0.00145
W1 0.00084 -0.00284 -0.00790
W2 0.00143 -0.00001 0.00133
W3 0.00154 -0.00011 0.00190
Bi1 0.00138 -0.00457 0.00303
Bi2 0.00177 -0.00693 0.00979
Bi3 0.00025 0.00189 0.00173

I7 moved by -0.00240 -0.00543 -0.01378
Sb1 -0.02080 -0.02088 -0.02592
I1 -0.00158 -0.00198 -0.00169
I2 0.00029 0.00001 -0.00151
I3 0.00019 -0.00085 0.00092
I4 -0.00032 -0.00061 0.00157
I5 0.00377 -0.00371 -0.00562
I6 0.00043 0.00022 0.00003
I7 0.03008 0.02789 0.04902
I8 0.00119 -0.00224 0.00310
I9 -0.00025 -0.00013 -0.00142
I10 -0.00079 0.00095 -0.00169
I11 -0.00012 0.00050 -0.00014
I12 -0.00583 -0.01017 -0.00465
I13 -0.00043 0.00034 0.00014
I14 -0.00050 -0.00083 0.00124
I15 -0.00114 -0.00047 -0.00007
I16 0.00097 -0.00055 0.00063
I17 0.00026 -0.00036 -0.00204
I18 -0.00028 -0.00040 0.00212
I19 0.00032 -0.00009 -0.00008
I20 -0.00006 0.00038 0.00031
I21 -0.00007 -0.00083 0.00017
I22 0.00072 -0.00120 -0.00781
I23 -0.00019 0.00093 0.00007
I24 0.00260 0.00177 -0.00135
I25 0.00137 -0.00023 -0.00079
I26 -0.00086 -0.00152 0.00026
I27 -0.00187 -0.00158 -0.00094
I28 -0.00111 -0.00097 -0.00137
I29 -0.00054 -0.00043 0.00108
I30 0.00029 0.00052 0.00001
I31 0.00019 -0.00061 -0.00058
I32 0.00012 0.00108 -0.00150
W1 -0.00214 0.00253 0.00510
W2 0.00020 -0.00029 0.00414
W3 0.00077 0.00120 0.00261
Bi1 0.00029 0.00520 -0.00501
Bi2 -0.00537 0.00659 -0.00803
Bi3 0.00020 0.00083 -0.00033

I8 moved by 0.01500 0.00004 0.00005
Sb1 0.00929 -0.01075 0.01064
I1 -0.00152 -0.00230 -0.00128
I2 -0.00028 0.00066 0.00015
I3 0.00165 -0.00210 0.00097
I4 -0.00109 0.00009 0.00100
I5 0.00047 0.00257 -0.00306
I6 0.00032 -0.00094 0.00040
I7 -0.00061 0.00181 -0.00114
I8 -0.02109 0.00044 -0.01987
I9 -0.00028 -0.00008 -0.00125
I10 0.00135 -0.00171 -0.00007
I11 -0.00017 0.00127 -0.00065
I12 0.00033 -0.00097 0.00190
I13 -0.00027 0.00053 -0.00007
I14 -0.00058 -0.00055 -0.00017
I15 -0.00111 -0.00051 -0.00024
I16 0.00122 -0.00047 -0.00040
I17 0.00504 0.00298 0.00107
I18 0.00092 0.00159 0.00158
I19 -0.00070 -0.00046 -0.00049
I20 -0.00086 0.00075 0.00112
I21 0.00025 -0.00088 0.00052
I22 0.00012 -0.00020 -0.00036
I23 -0.00009 0.00023 0.00013
I24 0.00246 0.00195 -0.00182
I25 0.00113 -0.00008 -0.00084
I26 -0.00085 -0.00142 0.00026
I27 -0.00077 -0.00062 0.00020
I28 -0.00089 -0.00076 -0.00088
I29 -0.00058 -0.00050 0.00099
I30 0.00037 0.00029 0.00040
I31 0.00074 0.00097 0.00083
I32 -0.00020 0.00010 -0.00042
W1 -0.00058 -0.00002 -0.00180
W2 0.00077 0.00081 0.00078
W3 0.00103 0.00057 0.00205
Bi1 0.00922 0.00653 0.00608
Bi2 -0.00348 -0.00028 0.00264
Bi3 -0.00067 0.00145 0.00108

I8 moved by -0.01500 -0.00004 -0.00005
Sb1 -0.00977 0.01131 -0.01173
I1 -0.00127 -0.00214 -0.00154
I2 -0.00026 0.00061 -0.00011
I3 0.00042 0.00012 -0.00087
I4 -0.00124 0.00004 0.00111
I5 0.00102 -0.00293 0.00340
I6 0.00028 -0.00019 0.00062
I7 0.00094 -0.00260 0.00236
I8 0.02157 -0.00092 0.02088
I9 -0.00035 -0.00021 -0.00150
I10 -0.00076 0.00069 -0.00159
I11 -0.00003 0.00107 -0.00042
I12 -0.00119 0.00127 -0.00157
I13 -0.00039 0.00042 0.00005
I14 -0.00073 0.00010 0.00095
I15 -0.00119 -0.00072 -0.00013
I16 -0.00053 0.00013 0.00029
I17 -0.00379 -0.00361 -0.00352
I18 -0.00072 0.00027 0.00053
I19 0.00135 0.00091 -0.00031
I20 0.00026 0.00046 -0.00040
I21 -0.00028 -0.00066 -0.00011
I22 0.00031 -0.00016 -0.00032
I23 -0.00006 0.00021 0.00006
I24 0.00278 0.00190 -0.00141
I25 0.00083 -0.00015 -0.00015
I26 -0.00087 -0.00129 0.00020
I27 -0.00094 -0.00076 -0.00006
I28 -0.00112 -0.00089 -0.00174
I29 -0.00050 -0.00028 0.00106
I30 0.00033 0.00011 -0.00017
I31 0.00071 0.00103 0.00099
I32 0.00023 0.00195 -0.00251
W1 -0.00070 -0.00032 -0.00104
W2 0.00085 -0.00113 0.00469
W3 0.00131 0.00048 0.00246
Bi1 -0.00745 -0.00556 -0.00781
Bi2 -0.00022 0.00018 -0.00096
Bi3 0.00113 0.00127 0.00028

I8 moved by 0.00744 0.01303 0.00005
Sb1 -0.00134 0.01236 -0.00607
I1 -0.00154 -0.00222 -0.00131
I2 -0.00027 0.00064 0.00017
I3 0.00025 -0.00018 0.00027
I4 -0.00123 0.00013 0.00111
I5 0.00425 0.00027 -0.00424
I6 0.00032 -0.00086 0.00061
I7 0.00052 0.00429 0.00023
I8 -0.01009 -0.03916 0.00137
I9 -0.00027 -0.00004 -0.00136
I10 -0.00225 0.00815 -0.00420
I11 0.00000 0.00194 -0.00083
I12 -0.00041 -0.00311 0.00138
I13 -0.00054 0.00047 -0.00001
I14 -0.00120 0.00304 0.00070
I15 -0.00113 -0.00039 -0.00018
I16 0.00112 0.00016 -0.00035
I17 0.01042 0.00732 0.00411
I18 0.00192 0.00202 0.00172
I19 -0.00195 0.00160 0.00063
I20 -0.00110 0.00110 0.00131
I21 0.00012 -0.00078 0.00022
I22 -0.00007 -0.00019 -0.00028
I23 -0.00014 0.00036 0.00014
I24 0.00260 0.00202 -0.00181
I25 0.00131 0.00001 -0.00065
I26 -0.00084 -0.00136 0.00023
I27 -0.00077 -0.00071 0.00006
I28 -0.00134 -0.00067 -0.00078
I29 -0.00045 0.00003 0.00100
I30 0.00023 0.00075 -0.00005
I31 0.00059 0.00098 0.00093
I32 0.00006 0.00066 0.00031
W1 -0.00019 -0.00005 -0.00201
W2 0.00163 -0.00095 0.00211
W3 0.00111 -0.00002 0.00230
Bi1 0.00524 0.00594 0.00178
Bi2 -0.00762 -0.00268 0.00179
Bi3 0.00303 -0.00085 -0.00035

I8 moved by -0.00744 -0.01303 -0.00005
Sb1 0.00120 -0.01245 0.00555
I1 -0.00125 -0.00223 -0.00151
I2 -0.00027 0.00063 -0.00013
I3 0.00178 -0.00174 -0.00018
I4 -0.00110 0.00001 0.00099
I5 -0.00277 -0.00065 0.00461
I6 0.00027 -0.00028 0.00040
I7 -0.00019 -0.00526 0.00105
I8 0.00983 0.03899 -0.00139
I9 -0.00036 -0.00024 -0.00139
I10 0.00289 -0.00923 0.00258
I11 -0.00019 0.00039 -0.00023
I12 -0.00049 0.00340 -0.00112
I13 -0.00012 0.00047 -0.00002
I14 -0.00008 -0.00337 0.00008
I15 -0.00116 -0.00084 -0.00018
I16 -0.00040 -0.00051 0.00024
I17 -0.00902 -0.00781 -0.00646
I18 -0.00174 -0.00017 0.00038
I19 0.00257 -0.00114 -0.00143
I20 0.00048 0.00012 -0.00057
I21 -0.00014 -0.00076 0.00020
I22 0.00050 -0.00016 -0.00038
I23 -0.00001 0.00008 0.00005
I24 0.00264 0.00183 -0.00142
I25 0.00064 -0.00024 -0.00034
I26 -0.00088 -0.00136 0.00023
I27 -0.00095 -0.00068 0.00008
I28 -0.00067 -0.00097 -0.00184
I29 -0.00063 -0.00080 0.00105
I30 0.00046 -0.00035 0.00029
I31 0.00086 0.00102 0.00090
I32 -0.00003 0.00138 -0.00320
W1 -0.00109 -0.00028 -0.00083
W2 0.00003 0.00068 0.00328
W3 0.00122 0.00108 0.00221
Bi1 -0.00310 -0.00471 -0.00317
Bi2 0.00386 0.00261 -0.00009
Bi3 -0.00259 0.00357 0.00174

I8 moved by 0.00240 0.00543 0.01378
Sb1 0.00726 -0.01248 0.01852
I1 -0.00143 -0.00228 -0.00123
I2 -0.00023 0.00061 0.00018
I3 0.00083 0.00021 -0.00108
I4 -0.00116 0.00008 0.00106
I5 -0.00078 -0.00154 0.00259
I6 0.00036 -0.00144 0.00032
I7 -0.00103 0.00274 -0.00217
I8 -0.02187 -0.00445 -0.04436
I9 -0.00032 -0.00001 -0.00137
I10 0.00146 -0.00243 -0.00021
I11 -0.00008 0.00142 -0.00086
I12 0.00088 -0.00136 0.00242
I13 -0.00026 0.00059 -0.00002
I14 -0.00056 -0.00053 -0.00069
I15 -0.00113 -0.00060 -0.00022
I16 0.00134 -0.00015 -0.00092
I17 0.00804 0.00521 0.00255
I18 0.00065 0.00047 -0.00003
I19 -0.00092 0.00197 0.00051
I20 -0.00170 0.00122 0.00162
I21 0.00067 -0.00106 0.00103
I22 0.00007 -0.00026 -0.00036
I23 -0.00012 0.00013 0.00021
I24 0.00255 0.00202 -0.00175
I25 0.00089 0.00002 -0.00058
I26 -0.00086 -0.00148 0.00030
I27 -0.00076 -0.00073 0.00004
I28 -0.00082 -0.00050 -0.00108
I29 -0.00062 -0.00057 0.00113
I30 0.00056 0.00025 0.00079
I31 0.00072 0.00090 0.00084
I32 0.00034 0.00007 0.00544
W1 -0.00064 0.00045 -0.00241
W2 0.00172 0.00147 -0.00205
W3 0.00110 0.00064 0.00152
Bi1 0.01100 0.01088 0.01270
Bi2 -0.00461 0.00016 0.00473
Bi3 -0.00058 0.00035 0.00288

I8 moved by -0.00240 -0.00543 -0.01378
Sb1 -0.00754 0.01268 -0.01948
I1 -0.00135 -0.00216 -0.00159
I2 -0.00031 0.00066 -0.00013
I3 0.00119 -0.00213 0.00117
I4 -0.00117 0.00006 0.00105
I5 0.00227 0.00115 -0.00227
I6 0.00023 0.00033 0.00071
I7 0.00134 -0.00356 0.00339
I8 0.02156 0.00374 0.04491
I9 -0.00031 -0.00027 -0.00138
I10 -0.00087 0.00142 -0.00146
I11 -0.00012 0.00092 -0.00021
I12 -0.00170 0.00164 -0.00205
I13 -0.00040 0.00035 0.00000
I14 -0.00076 0.00007 0.00146
I15 -0.00117 -0.00063 -0.00014
I16 -0.00062 -0.00020 0.00080
I17 -0.00669 -0.00576 -0.00492
I18 -0.00050 0.00136 0.00210
I19 0.00156 -0.00148 -0.00128
I20 0.00111 -0.00001 -0.00089
I21 -0.00072 -0.00047 -0.00064
I22 0.00036 -0.00009 -0.00031
I23 -0.00003 0.00032 -0.00002
I24 0.00269 0.00183 -0.00147
I25 0.00106 -0.00025 -0.00041
I26 -0.00086 -0.00123 0.00016
I27 -0.00095 -0.00065 0.00010
I28 -0.00120 -0.00115 -0.00154
I29 -0.00046 -0.00020 0.00092
I30 0.00013 0.00015 -0.00058
I31 0.00072 0.00110 0.00098
I32 -0.00032 0.00198 -0.00861
W1 -0.00063 -0.00082 -0.00042
W2 -0.00008 -0.00182 0.00758
W3 0.00124 0.00041 0.00299
Bi1 -0.00862 -0.00937 -0.01399
Bi2 0.00087 -0.00025 -0.00302
Bi3 0.00103 0.00238 -0.00150

I9 moved by 0.01500 0.00004 0.00005
Sb1 -0.00082 0.00051 -0.00020
I1 -0.00151 -0.00172 -0.00293
I2 0.00001 -0.00015 0.00004
I3 0.00018 0.00084 -0.00176
I4 0.00639 -0.00018 -0.00132
I5 0.00102 -0.00021 -0.00006
I6 0.00127 -0.00086 0.00119
I7 0.00014 -0.00030 0.00050
I8 0.00029 -0.00006 0.00066
I9 -0.07642 0.03377 0.04496
I10 -0.00006 -0.00094 -0.00121
I11 -0.00033 0.00160 -0.00178
I12 -0.00051 0.00023 0.00008
I13 -0.00225 0.00057 -0.00016
I14 -0.00082 -0.00015 0.00043
I15 -0.00150 -0.00103 0.00040
I16 0.00046 -0.00008 -0.00011
I17 0.00065 -0.00040 -0.00140
I18 -0.00068 0.00076 0.00086
I19 0.00021 0.00083 -0.00095
I20 0.00086 0.00037 -0.00039
I21 0.00113 -0.00057 0.00124
I22 0.00183 -0.00146 -0.00099
I23 0.00135 -0.00011 0.00093
I24 0.02304 0.00169 0.00075
I25 0.00191 -0.00039 -0.00083
I26 0.00245 -0.01162 -0.00009
I27 0.00039 0.00036 0.00123
I28 0.00197 -0.00183 0.00044
I29 0.00758 0.00458 -0.01149
I30 0.00067 -0.00008 0.00101
I31 0.00110 0.00124 0.00150
I32 0.00269 -0.00031 -0.00013
W1 -0.00438 0.00261 -0.00298
W2 -0.00217 -0.00025 0.00038
W3 0.03256 -0.02762 -0.03078
Bi1 0.00026 0.00034 -0.00068
Bi2 -0.00053 -0.00004 0.00224
Bi3 0.00161 0.00007 0.00138

I9 moved by -0.01500 -0.00004 -0.00005
Sb1 0.00051 0.00008 -0.00086
I1 -0.00127 -0.00276 0.00019
I2 -0.00057 0.00142 0.00001
I3 0.00187 -0.00275 0.00182
I4 -0.00869 0.00036 0.00346
I5 0.00045 -0.00014 0.00038
I6 -0.00069 -0.00028 -0.00018
I7 0.00017 -0.00047 0.00070
I8 0.00022 -0.00012 0.00070
I9 0.07406 -0.03247 -0.04542
I10 0.00069 -0.00016 -0.00043
I11 0.00013 0.00074 0.00068
I12 -0.00037 0.00008 0.00020
I13 0.00161 0.00040 0.00018
I14 -0.00048 -0.00030 0.00034
I15 -0.00077 -0.00018 -0.00079
I16 0.00025 -0.00027 0.00000
I17 0.00060 -0.00024 -0.00106
I18 0.00082 0.00106 0.00120
I19 0.00045 -0.00038 0.00014
I20 -0.00148 0.00085 0.00115
I21 -0.00117 -0.00096 -0.00085
I22 -0.00139 0.00109 0.00032
I23 -0.00150 0.00053 -0.00070
I24 -0.01731 0.00218 -0.00394
I25 0.00003 0.00016 -0.00015
I26 -0.00420 0.00883 0.00054
I27 -0.00215 -0.00182 -0.00109
I28 -0.00400 0.00017 -0.00308
I29 -0.00862 -0.00531 0.01336
I30 0.00002 0.00048 -0.00078
I31 0.00035 0.00074 0.00033
I32 -0.00281 0.00242 -0.00287
W1 0.00314 -0.00287 0.00011
W2 0.00379 -0.00005 0.00507
W3 -0.02877 0.02703 0.03312
Bi1 0.00141 0.00033 -0.00128
Bi2 -0.00315 -0.00007 -0.00052
Bi3 -0.00120 0.00265 0.00000

I9 moved by 0.00744 0.01303 0.00005
Sb1 0.00025 0.00026 -0.00087
I1 -0.00143 -0.00208 -0.00175
I2 -0.00060 0.00023 -0.00002
I3 0.00103 0.00056 -0.00168
I4 -0.00218 0.00416 0.00219
I5 0.00052 -0.00015 0.00029
I6 0.00086 0.00009 0.00062
I7 0.00011 -0.00057 0.00064
I8 0.00033 -0.00001 0.00075
I9 -0.00856 -0.03514 -0.00667
I10 0.00024 -0.00068 -0.00081
I11 -0.00001 0.00106 0.00018
I12 -0.00043 0.00030 0.00010
I13 -0.00170 0.00476 0.00862
I14 -0.00058 -0.00025 0.00043
I15 -0.00111 -0.00071 0.00002
I16 0.00023 -0.00035 -0.00004
I17 0.00071 -0.00024 -0.00117
I18 0.00021 0.00199 0.00289
I19 0.00044 0.00010 -0.00035
I20 0.00028 0.00065 0.00044
I21 0.00064 -0.00005 0.00064
I22 -0.00018 -0.00037 -0.00022
I23 0.00170 0.00200 -0.00032
I24 0.01110 0.00021 -0.00108
I25 0.00081 -0.00015 -0.00021
I26 -0.00864 0.00985 -0.00024
I27 -0.00087 0.00061 0.00037
I28 -0.00238 0.00167 -0.00102
I29 0.00831 0.00136 -0.01025
I30 0.00067 0.00036 0.00005
I31 0.00073 0.00125 0.00083
I32 0.00204 0.00163 -0.00145
W1 0.00005 -0.00016 -0.00104
W2 -0.00088 -0.00262 0.00209
W3 -0.00038 0.00720 0.00780
Bi1 0.00062 0.00005 -0.00080
Bi2 -0.00188 0.00082 0.00082
Bi3 -0.00009 0.00234 0.00021

I9 moved by -0.00744 -0.01303 -0.00005
Sb1 -0.00055 0.00032 -0.00020
I1 -0.00135 -0.00237 -0.00105
I2 0.00005 0.00104 0.00008
I3 0.00101 -0.00255 0.00186
I4 -0.00025 -0.00400 -0.00003
I5 0.00095 -0.00020 0.00003
I6 -0.00027 -0.00121 0.00040
I7 0.00020 -0.00021 0.00057
I8 0.00018 -0.00017 0.00060
I9 0.00803 0.03461 0.00370
I10 0.00038 -0.00042 -0.00083
I11 -0.00019 0.00128 -0.00127
I12 -0.00045 0.00001 0.00018
I13 0.00107 -0.00384 -0.00877
I14 -0.00072 -0.00020 0.00034
I15 -0.00118 -0.00052 -0.00039
I16 0.00048 -0.00001 -0.00007
I17 0.00054 -0.00040 -0.00129
I18 -0.00008 -0.00015 -0.00077
I19 0.00023 0.00035 -0.00046
I20 -0.00088 0.00057 0.00031
I21 -0.00068 -0.00148 -0.00024
I22 0.00063 0.00000 -0.00046
I23 -0.00172 -0.00135 0.00050
I24 -0.00584 0.00361 -0.00214
I25 0.00114 -0.00008 -0.00077
I26 0.00705 -0.01270 0.00073
I27 -0.00086 -0.00208 -0.00020
I28 0.00034 -0.00332 -0.00159
I29 -0.00931 -0.00214 0.01215
I30 0.00002 0.00004 0.00019
I31 0.00072 0.00075 0.00098
I32 -0.00207 0.00044 -0.00151
W1 -0.00138 -0.00022 -0.00186
W2 0.00254 0.00228 0.00335
W3 0.00250 -0.00575 -0.00300
Bi1 0.00106 0.00062 -0.00117
Bi2 -0.00180 -0.00092 0.00090
Bi3 0.00050 0.00040 0.00118

I9 moved by 0.00240 0.00543 0.01378
Sb1 0.00000 0.00031 -0.00071
I1 -0.00182 -0.00207 -0.00181
I2 -0.00045 0.00067 -0.00017
I3 0.00148 -0.00406 0.00289
I4 -0.00853 0.00286 0.00592
I5 0.00077 -0.00020 0.00016
I6 0.00024 0.00033 0.00008
I7 0.00019 -0.00060 0.00071
I8 0.00040 -0.00011 0.00072
I9 0.04038 -0.04456 -0.07326
I10 0.00055 -0.00033 -0.00057
I11 0.00023 0.00060 0.00133
I12 -0.00040 0.00016 0.00014
I13 -0.00160 0.01201 0.01630
I14 -0.00053 -0.00031 0.00030
I15 -0.00106 -0.00047 -0.00037
I16 0.00022 -0.00033 -0.00001
I17 0.00071 -0.00020 -0.00109
I18 0.00108 0.00360 0.00471
I19 0.00041 -0.00055 0.00045
I20 -0.00157 0.00155 0.00053
I21 -0.00168 -0.00088 -0.00109
I22 0.00036 -0.00038 0.00027
I23 0.00017 0.00091 -0.00056
I24 0.00654 0.00064 -0.00338
I25 0.00035 0.00012 -0.00031
I26 -0.00479 0.00420 -0.00261
I27 -0.00160 -0.00035 -0.00046
I28 -0.00252 -0.00059 -0.00225
I29 -0.00979 -0.00656 0.00984
I30 0.00008 0.00097 -0.00069
I31 0.00009 0.00069 0.00036
I32 0.00099 0.00245 -0.00241
W1 0.00126 -0.00060 0.00098
W2 0.00518 -0.00309 0.00640
W3 -0.02243 0.03034 0.04052
Bi1 0.00111 0.00030 -0.00101
Bi2 -0.00310 0.00093 -0.00018
Bi3 -0.00094 0.00262 0.00032

I9 moved by -0.00240 -0.00543 -0.01378
Sb1 -0.00030 0.00027 -0.00037
I1 -0.00095 -0.00238 -0.00098
I2 -0.00009 0.00060 0.00022
I3 0.00055 0.00210 -0.00277
I4 0.00619 -0.00273 -0.00389
I5 0.00070 -0.00016 0.00017
I6 0.00035 -0.00146 0.00095
I7 0.00012 -0.00017 0.00049
I8 0.00012 -0.00007 0.00064
I9 -0.04328 0.04575 0.07213
I10 0.00009 -0.00075 -0.00106
I11 -0.00043 0.00175 -0.00243
I12 -0.00047 0.00015 0.00014
I13 0.00097 -0.01147 -0.01688
I14 -0.00077 -0.00014 0.00047
I15 -0.00124 -0.00075 0.00000
I16 0.00048 -0.00002 -0.00010
I17 0.00054 -0.00044 -0.00136
I18 -0.00091 -0.00166 -0.00248
I19 0.00025 0.00099 -0.00126
I20 0.00102 -0.00037 0.00018
I21 0.00167 -0.00065 0.00148
I22 0.00006 0.00003 -0.00094
I23 -0.00030 -0.00040 0.00074
I24 -0.00137 0.00321 0.00015
I25 0.00160 -0.00036 -0.00068
I26 0.00306 -0.00686 0.00312
I27 -0.00007 -0.00100 0.00064
I28 0.00050 -0.00108 -0.00040
I29 0.00879 0.00589 -0.00780
I30 0.00061 -0.00058 0.00091
I31 0.00136 0.00132 0.00146
I32 -0.00097 -0.00041 -0.00053
W1 -0.00257 0.00018 -0.00387
W2 -0.00358 0.00283 -0.00085
W3 0.02697 -0.03062 -0.03723
Bi1 0.00057 0.00038 -0.00096
Bi2 -0.00059 -0.00105 0.00190
Bi3 0.00135 0.00011 0.00107

I10 moved by 0.01500 0.00004 0.00005
Sb1 0.00306 0.00210 -0.00079
I1 -0.00153 -0.00277 -0.00073
I2 -0.00037 0.00056 0.00008
I3 -0.00046 0.00132 -0.00157
I4 -0.00116 0.00028 0.00093
I5 0.00194 -0.00158 0.00025
I6 0.00025 -0.00059 0.00049
I7 0.00076 -0.00073 0.00184
I8 0.00132 -0.00370 0.00318
I9 -0.00070 -0.00001 -0.00110
I10 -0.02336 -0.00181 -0.00338
I11 -0.00096 0.00216 -0.00193
I12 -0.00070 -0.00041 -0.00034
I13 -0.00064 0.00036 -0.00002
I14 0.00851 -0.00545 -0.00478
I15 -0.00070 0.00038 0.00033
I16 -0.00180 -0.00146 -0.00048
I17 0.00072 -0.00006 -0.00083
I18 0.00730 0.00518 0.00474
I19 0.00211 -0.00064 -0.00125
I20 0.00046 0.00006 -0.00040
I21 -0.00002 -0.00079 0.00010
I22 0.00009 -0.00017 -0.00024
I23 0.00004 0.00001 -0.00008
I24 0.00263 0.00212 -0.00202
I25 0.00098 -0.00016 -0.00078
I26 -0.00075 -0.00117 0.00019
I27 -0.00084 -0.00070 0.00007
I28 -0.00156 -0.00122 -0.00225
I29 -0.00047 -0.00074 0.00286
I30 0.00031 0.00036 0.00019
I31 0.00074 0.00111 0.00108
I32 0.00006 0.00083 -0.00147
W1 -0.00039 -0.00002 -0.00167
W2 0.00095 0.00065 0.00384
W3 0.00194 0.00076 0.00239
Bi1 -0.00311 0.00422 -0.00043
Bi2 0.00375 0.00002 0.00274
Bi3 0.00161 0.00170 0.00121

I10 moved by -0.01500 -0.00004 -0.00005
Sb1 -0.00344 -0.00141 -0.00036
I1 -0.00125 -0.00168 -0.00208
I2 -0.00017 0.00070 -0.00005
I3 0.00247 -0.00322 0.00165
I4 -0.00117 -0.00014 0.00117
I5 -0.00050 0.00128 0.00005
I6 0.00034 -0.00054 0.00053
I7 -0.00046 -0.00002 -0.00068
I8 -0.00079 0.00343 -0.00179
I9 0.00006 -0.00027 -0.00164
I10 0.02379 0.00100 0.00251
I11 0.00076 0.00020 0.00086
I12 -0.00017 0.00072 0.00063
I13 -0.00002 0.00058 0.00000
I14 -0.00964 0.00489 0.00544
I15 -0.00159 -0.00161 -0.00070
I16 0.00250 0.00111 0.00037
I17 0.00048 -0.00062 -0.00166
I18 -0.00716 -0.00336 -0.00267
I19 -0.00141 0.00107 0.00042
I20 -0.00108 0.00115 0.00115
I21 0.00000 -0.00075 0.00031
I22 0.00035 -0.00019 -0.00044
I23 -0.00018 0.00044 0.00027
I24 0.00261 0.00173 -0.00121
I25 0.00097 -0.00008 -0.00021
I26 -0.00097 -0.00154 0.00027
I27 -0.00087 -0.00068 0.00007
I28 -0.00047 -0.00043 -0.00038
I29 -0.00062 -0.00002 -0.00082
I30 0.00039 0.00004 0.00005
I31 0.00070 0.00089 0.00074
I32 -0.00003 0.00120 -0.00147
W1 -0.00089 -0.00031 -0.00116
W2 0.00069 -0.00094 0.00161
W3 0.00040 0.00028 0.00213
Bi1 0.00477 -0.00347 -0.00155
Bi2 -0.00761 -0.00041 -0.00126
Bi3 -0.00081 0.00098 -0.00013

I10 moved by 0.00744 0.01303 0.00005
Sb1 0.00425 0.00269 -0.00100
I1 -0.00141 -0.00252 -0.00108
I2 -0.00046 0.00049 0.00010
I3 0.00081 -0.00006 -0.00132
I4 -0.00106 0.00013 0.00124
I5 -0.00027 -0.00055 0.00163
I6 0.00026 -0.00049 0.00061
I7 -0.00008 -0.00255 0.00069
I8 -0.00026 0.00743 -0.00340
I9 -0.00084 -0.00001 -0.00101
I10 -0.01223 -0.02412 -0.00469
I11 -0.00012 0.00467 -0.00186
I12 -0.00070 0.00040 -0.00050
I13 -0.00107 0.00034 0.00022
I14 0.00283 -0.00155 -0.00180
I15 -0.00122 -0.00057 -0.00022
I16 -0.00203 -0.00056 0.00113
I17 0.00178 0.00018 -0.00102
I18 0.00990 0.00762 0.00695
I19 0.00086 -0.00016 -0.00031
I20 -0.00005 0.00052 0.00007
I21 -0.00011 -0.00071 0.00000
I22 0.00024 -0.00019 -0.00025
I23 0.00008 -0.00009 0.00017
I24 0.00261 0.00201 -0.00190
I25 0.00092 -0.00023 -0.00052
I26 -0.00087 -0.00106 0.00009
I27 -0.00095 -0.00072 0.00010
I28 -0.00125 -0.00090 -0.00165
I29 -0.00046 -0.00113 0.00224
I30 0.00037 0.00019 0.00011
I31 0.00083 0.00103 0.00105
I32 0.00000 0.00125 -0.00142
W1 -0.00055 0.00027 -0.00215
W2 0.00104 -0.00012 0.00338
W3 0.00234 0.00081 0.00230
Bi1 -0.00518 -0.00058 -0.00097
Bi2 0.00118 0.00344 0.00358
Bi3 0.00086 0.00540 0.00143

I10 moved by -0.00744 -0.01303 -0.00005
Sb1 -0.00463 -0.00193 -0.00017
I1 -0.00137 -0.00192 -0.00174
I2 -0.00008 0.00077 -0.00007
I3 0.00124 -0.00186 0.00138
I4 -0.00126 0.00000 0.00086
I5 0.00175 0.00019 -0.00130
I6 0.00033 -0.00064 0.00041
I7 0.00041 0.00176 0.00053
I8 0.00077 -0.00761 0.00472
I9 0.00022 -0.00027 -0.00174
I10 0.01347 0.02359 0.00396
I11 -0.00010 -0.00243 0.00079
I12 -0.00020 -0.00003 0.00074
I13 0.00041 0.00060 -0.00024
I14 -0.00419 0.00113 0.00259
I15 -0.00108 -0.00067 -0.00016
I16 0.00276 0.00021 -0.00125
I17 -0.00056 -0.00084 -0.00144
I18 -0.00993 -0.00591 -0.00498
I19 -0.00021 0.00062 -0.00049
I20 -0.00056 0.00069 0.00068
I21 0.00008 -0.00083 0.00041
I22 0.00019 -0.00016 -0.00042
I23 -0.00023 0.00054 0.00003
I24 0.00263 0.00184 -0.00132
I25 0.00103 0.00000 -0.00047
I26 -0.00085 -0.00165 0.00037
I27 -0.00076 -0.00066 0.00005
I28 -0.00077 -0.00075 -0.00096
I29 -0.00063 0.00036 -0.00023
I30 0.00032 0.00021 0.00013
I31 0.00061 0.00097 0.00078
I32 0.00002 0.00079 -0.00152
W1 -0.00073 -0.00062 -0.00068
W2 0.00060 -0.00019 0.00206
W3 -0.00003 0.00023 0.00222
Bi1 0.00694 0.00124 -0.00101
Bi2 -0.00530 -0.00408 -0.00238
Bi3 -0.00033 -0.00267 -0.00011

I10 moved by 0.00240 0.00543 0.01378
Sb1 0.00301 -0.00523 0.00922
I1 -0.00115 -0.00232 -0.00136
I2 -0.00049 0.00051 0.00012
I3 0.00117 -0.00195 0.00088
I4 -0.00118 0.00031 0.00096
I5 0.00075 0.00062 -0.00076
I6 0.00027 -0.00062 0.00062
I7 0.00069 -0.00132 0.00136
I8 0.00070 -0.00082 0.00096
I9 -0.00088 0.00012 -0.00101
I10 -0.00630 -0.01302 -0.04233
I11 -0.00105 0.00262 -0.00241
I12 -0.00127 0.00125 -0.00131
I13 -0.00005 0.00092 -0.00028
I14 -0.00292 0.00121 0.00121
I15 -0.00183 -0.00162 -0.00073
I16 -0.00088 0.00062 0.00159
I17 0.00085 -0.00113 -0.00230
I18 0.00698 0.00574 0.00491
I19 0.00175 -0.00016 -0.00160
I20 -0.00078 0.00100 0.00081
I21 -0.00004 -0.00072 0.00024
I22 0.00019 -0.00010 -0.00014
I23 0.00016 -0.00050 0.00001
I24 0.00241 0.00188 -0.00164
I25 0.00078 -0.00012 -0.00036
I26 -0.00098 -0.00196 0.00041
I27 -0.00096 -0.00068 0.00006
I28 -0.00072 -0.00055 -0.00089
I29 -0.00040 -0.00279 0.00623
I30 0.00040 0.00017 0.00023
I31 0.00092 0.00105 0.00108
I32 0.00003 0.00087 -0.00140
W1 -0.00065 0.00026 -0.00268
W2 0.00070 -0.00045 0.00153
W3 0.00268 0.00341 0.00125
Bi1 -0.00165 0.00005 0.00360
Bi2 0.00558 0.00871 0.01355
Bi3 -0.00583 0.00477 0.01035

I10 moved by -0.00240 -0.00543 -0.01378
Sb1 -0.00342 0.00599 -0.01032
I1 -0.00163 -0.00211 -0.00147
I2 -0.00004 0.00076 -0.00008
I3 0.00089 0.00003 -0.00081
I4 -0.00114 -0.00016 0.00114
I5 0.00073 -0.00098 0.00106
I6 0.00032 -0.00051 0.00040
I7 -0.00041 0.00058 -0.00020
I8 -0.00017 0.00055 0.00043
I9 0.00025 -0.00040 -0.00174
I10 0.00732 0.01265 0.04141
I11 0.00087 -0.00028 0.00135
I12 0.00038 -0.00092 0.00158
I13 -0.00061 0.00003 0.00025
I14 0.00157 -0.00164 -0.00043
I15 -0.00047 0.00038 0.00037
I16 0.00161 -0.00103 -0.00178
I17 0.00039 0.00050 -0.00014
I18 -0.00695 -0.00399 -0.00291
I19 -0.00110 0.00061 0.00079
I20 0.00017 0.00022 -0.00006
I21 0.00002 -0.00082 0.00017
I22 0.00024 -0.00025 -0.00054
I23 -0.00030 0.00093 0.00018
I24 0.00282 0.00197 -0.00158
I25 0.00118 -0.00012 -0.00063
I26 -0.00074 -0.00077 0.00005
I27 -0.00075 -0.00071 0.00008
I28 -0.00129 -0.00109 -0.00173
I29 -0.00068 0.00195 -0.00402
I30 0.00029 0.00023 0.00001
I31 0.00053 0.00096 0.00076
I32 0.00000 0.00116 -0.00154
W1 -0.00063 -0.00059 -0.00016
W2 0.00093 0.00016 0.00389
W3 -0.00031 -0.00227 0.00327
Bi1 0.00339 0.00062 -0.00555
Bi2 -0.00986 -0.00956 -0.01238
Bi3 0.00660 -0.00205 -0.00912

I11 moved by 0.01500 0.00004 0.00005
Sb1 0.00080 0.00075 0.00077
I1 -0.00132 -0.00233 -0.00127
I2 -0.00040 0.00079 0.00018
I3 0.00088 -0.00083 0.00003
I4 -0.00170 0.00003 0.00053
I5 0.00132 -0.00053 -0.00001
I6 0.00015 -0.00051 0.00056
I7 0.00056 -0.00386 0.00189
I8 0.00019 0.00006 0.00065
I9 -0.00056 0.00010 -0.00106
I10 -0.00055 -0.00007 -0.00191
I11 -0.01596 0.01977 -0.01197
I12 0.00061 0.00037 0.00026
I13 0.00051 -0.00003 -0.00169
I14 -0.00057 -0.00043 0.00035
I15 -0.00136 -0.00045 -0.00029
I16 -0.00098 0.00169 -0.00144
I17 0.00265 -0.00178 -0.00055
I18 0.00237 0.00042 0.00331
I19 0.00215 0.00031 -0.00122
I20 -0.00015 0.00056 0.00036
I21 -0.00004 -0.00081 0.00023
I22 -0.00003 -0.00004 -0.00040
I23 -0.00005 0.00021 0.00012
I24 0.00251 0.00192 -0.00180
I25 0.00096 -0.00009 -0.00052
I26 -0.00083 -0.00137 0.00028
I27 -0.00082 -0.00064 0.00005
I28 -0.00088 -0.00083 -0.00120
I29 -0.00050 -0.00029 0.00092
I30 0.00046 -0.00035 0.00082
I31 0.00062 0.00107 0.00101
I32 0.00004 0.00094 -0.00136
W1 -0.00010 -0.00055 -0.00172
W2 0.00057 0.00026 0.00230
W3 0.00088 -0.00018 0.00167
Bi1 -0.00117 0.00044 -0.00057
Bi2 0.00927 -0.01503 0.01150
Bi3 0.00047 0.00130 0.00118

I11 moved by -0.01500 -0.00004 -0.00005
Sb1 -0.00109 -0.00014 -0.00181
I1 -0.00146 -0.00211 -0.00155
I2 -0.00014 0.00047 -0.00014
I3 0.00116 -0.00109 0.00006
I4 -0.00064 0.00011 0.00157
I5 0.00017 0.00016 0.00033
I6 0.00045 -0.00062 0.00046
I7 -0.00025 0.00302 -0.00068
I8 0.00032 -0.00025 0.00070
I9 -0.00008 -0.00038 -0.00169
I10 0.00117 -0.00104 0.00028
I11 0.01563 -0.01756 0.01105
I12 -0.00155 -0.00010 0.00002
I13 -0.00115 0.00096 0.00163
I14 -0.00074 -0.00003 0.00042
I15 -0.00094 -0.00077 -0.00007
I16 0.00168 -0.00205 0.00132
I17 -0.00144 0.00119 -0.00193
I18 -0.00222 0.00144 -0.00128
I19 -0.00143 0.00016 0.00039
I20 -0.00045 0.00065 0.00037
I21 0.00001 -0.00073 0.00018
I22 0.00046 -0.00031 -0.00028
I23 -0.00009 0.00023 0.00007
I24 0.00273 0.00193 -0.00143
I25 0.00099 -0.00014 -0.00047
I26 -0.00089 -0.00134 0.00018
I27 -0.00089 -0.00075 0.00009
I28 -0.00113 -0.00082 -0.00142
I29 -0.00058 -0.00049 0.00113
I30 0.00024 0.00072 -0.00056
I31 0.00083 0.00093 0.00082
I32 -0.00001 0.00109 -0.00158
W1 -0.00118 0.00021 -0.00111
W2 0.00107 -0.00053 0.00312
W3 0.00147 0.00124 0.00285
Bi1 0.00283 0.00025 -0.00138
Bi2 -0.01282 0.01508 -0.00988
Bi3 -0.00003 0.00143 0.00022

I11 moved by 0.00744 0.01303 0.00005
Sb1 -0.00085 -0.00270 -0.00297
I1 -0.00137 -0.00218 -0.00131
I2 -0.00009 0.00041 -0.00025
I3 0.00096 -0.00090 0.00011
I4 -0.00118 0.00007 0.00092
I5 0.00002 0.00008 0.00091
I6 0.00028 -0.00052 0.00044
I7 -0.00017 0.00571 -0.00107
I8 0.00031 0.00071 0.00060
I9 -0.00006 -0.00035 -0.00170
I10 0.00073 0.00282 -0.00136
I11 0.00856 -0.04264 0.02243
I12 0.00094 0.00091 0.00093
I13 -0.00128 0.00130 0.00275
I14 -0.00044 -0.00012 0.00046
I15 -0.00023 0.00144 0.00040
I16 0.00273 0.00127 -0.00274
I17 -0.00057 -0.00049 -0.00026
I18 -0.00081 -0.00193 0.00116
I19 0.00113 0.00047 -0.00041
I20 -0.00040 0.00070 0.00036
I21 0.00005 -0.00070 0.00019
I22 0.00058 -0.00025 -0.00041
I23 0.00005 0.00030 -0.00006
I24 0.00258 0.00192 -0.00183
I25 0.00116 -0.00019 -0.00058
I26 -0.00083 -0.00137 0.00014
I27 -0.00094 -0.00076 0.00008
I28 -0.00112 -0.00079 -0.00140
I29 -0.00061 -0.00052 0.00095
I30 0.00032 0.00108 -0.00055
I31 0.00073 0.00089 0.00075
I32 0.00001 0.00129 -0.00172
W1 -0.00126 0.00020 -0.00037
W2 0.00078 -0.00110 0.00360
W3 0.00116 0.00111 0.00315
Bi1 0.00084 0.00071 -0.00155
Bi2 -0.01009 0.03355 -0.02002
Bi3 -0.00162 0.00059 0.00024

I11 moved by -0.00744 -0.01303 -0.00005
Sb1 0.00057 0.00329 0.00195
I1 -0.00142 -0.00227 -0.00152
I2 -0.00045 0.00086 0.00030
I3 0.00107 -0.00103 -0.00002
I4 -0.00115 0.00007 0.00119
I5 0.00145 -0.00043 -0.00060
I6 0.00031 -0.00061 0.00058
I7 0.00047 -0.00651 0.00227
I8 0.00021 -0.00089 0.00075
I9 -0.00057 0.00006 -0.00105
I10 -0.00011 -0.00380 -0.00030
I11 -0.00820 0.04431 -0.02270
I12 -0.00187 -0.00062 -0.00066
I13 0.00059 -0.00039 -0.00279
I14 -0.00086 -0.00034 0.00031
I15 -0.00208 -0.00275 -0.00078
I16 -0.00203 -0.00161 0.00258
I17 0.00183 -0.00015 -0.00219
I18 0.00096 0.00374 0.00092
I19 -0.00044 -0.00001 -0.00040
I20 -0.00020 0.00051 0.00038
I21 -0.00008 -0.00084 0.00022
I22 -0.00015 -0.00011 -0.00026
I23 -0.00019 0.00014 0.00026
I24 0.00266 0.00193 -0.00139
I25 0.00079 -0.00005 -0.00041
I26 -0.00089 -0.00134 0.00032
I27 -0.00077 -0.00062 0.00007
I28 -0.00089 -0.00086 -0.00122
I29 -0.00047 -0.00026 0.00110
I30 0.00037 -0.00070 0.00081
I31 0.00072 0.00111 0.00107
I32 0.00002 0.00075 -0.00122
W1 0.00000 -0.00054 -0.00248
W2 0.00085 0.00083 0.00182
W3 0.00119 -0.00004 0.00139
Bi1 0.00084 -0.00005 -0.00042
Bi2 0.00585 -0.03294 0.02099
Bi3 0.00206 0.00216 0.00115

I11 moved by 0.00240 0.00543 0.01378
Sb1 0.00094 0.00143 0.00140
I1 -0.00121 -0.00184 -0.00145
I2 -0.00034 0.00063 0.00021
I3 0.00098 -0.00124 0.00009
I4 -0.00086 -0.00025 -0.00018
I5 0.00087 -0.00011 -0.00017
I6 0.00032 -0.00047 0.00057
I7 0.00063 -0.00487 0.00211
I8 0.00018 -0.00002 0.00044
I9 -0.00135 0.00119 0.00001
I10 -0.00075 0.00014 -0.00238
I11 -0.00632 0.01197 -0.02534
I12 -0.00031 0.00002 -0.00006
I13 0.00139 0.00362 0.00856
I14 -0.00064 -0.00027 0.00025
I15 -0.00150 -0.00011 0.00023
I16 -0.00154 -0.00250 0.00222
I17 0.00159 -0.00001 -0.00233
I18 0.00342 -0.00040 0.00401
I19 0.00136 0.00013 -0.00100
I20 -0.00028 0.00070 0.00048
I21 0.00001 -0.00070 0.00024
I22 0.00016 -0.00025 -0.00052
I23 0.00001 0.00015 0.00007
I24 0.00267 0.00209 -0.00122
I25 0.00091 -0.00005 -0.00054
I26 -0.00072 -0.00172 0.00019
I27 -0.00051 -0.00031 -0.00019
I28 -0.00090 -0.00080 -0.00136
I29 -0.00044 -0.00010 0.00075
I30 0.00069 -0.00005 0.00093
I31 0.00075 0.00114 0.00111
I32 -0.00011 0.00120 -0.00163
W1 -0.00092 -0.00043 -0.00182
W2 0.00059 -0.00079 0.00279
W3 -0.00172 -0.00178 -0.00126
Bi1 -0.00087 0.00054 -0.00007
Bi2 0.00259 -0.00843 0.01328
Bi3 0.00124 0.00256 0.00156

I11 moved by -0.00240 -0.00543 -0.01378
Sb1 -0.00123 -0.00082 -0.00244
I1 -0.00157 -0.00261 -0.00142
I2 -0.00019 0.00063 -0.00017
I3 0.00105 -0.00069 0.00001
I4 -0.00145 0.00037 0.00225
I5 0.00060 -0.00024 0.00049
I6 0.00027 -0.00065 0.00045
I7 -0.00031 0.00401 -0.00089
I8 0.00034 -0.00017 0.00091
I9 0.00069 -0.00144 -0.00272
I10 0.00137 -0.00124 0.00074
I11 0.00624 -0.00994 0.02411
I12 -0.00058 0.00029 0.00034
I13 -0.00204 -0.00258 -0.00830
I14 -0.00066 -0.00018 0.00053
I15 -0.00079 -0.00115 -0.00057
I16 0.00225 0.00219 -0.00235
I17 -0.00032 -0.00064 -0.00013
I18 -0.00333 0.00228 -0.00200
I19 -0.00069 0.00032 0.00018
I20 -0.00032 0.00051 0.00026
I21 -0.00004 -0.00084 0.00017
I22 0.00027 -0.00011 -0.00016
I23 -0.00015 0.00030 0.00012
I24 0.00256 0.00177 -0.00198
I25 0.00104 -0.00018 -0.00045
I26 -0.00100 -0.00100 0.00027
I27 -0.00119 -0.00106 0.00032
I28 -0.00111 -0.00086 -0.00127
I29 -0.00064 -0.00066 0.00129
I30 0.00001 0.00043 -0.00067
I31 0.00069 0.00086 0.00072
I32 0.00014 0.00084 -0.00132
W1 -0.00037 0.00008 -0.00101
W2 0.00104 0.00049 0.00266
W3 0.00402 0.00279 0.00571
Bi1 0.00253 0.00014 -0.00191
Bi2 -0.00632 0.00861 -0.01159
Bi3 -0.00080 0.00017 -0.00018

I12 moved by 0.01500 0.00004 0.00005
Sb1 0.00521 0.00273 0.00385
I1 -0.00148 -0.00214 -0.00145
I2 -0.00013 0.00040 0.00289
I3 0.00107 -0.00177 -0.00001
I4 -0.00148 0.00014 0.00113
I5 0.00384 0.00111 -0.00010
I6 0.00020 -0.00138 0.00070
I7 0.00357 0.00461 0.00398
I8 0.00100 -0.00049 0.00209
I9 -0.00039 -0.00009 -0.00134
I10 0.00005 -0.00068 -0.00162
I11 0.00102 0.00219 -0.00098
I12 -0.02640 0.00760 -0.01931
I13 -0.00042 0.00042 -0.00001
I14 0.00064 -0.00166 0.00119
I15 -0.00080 -0.00083 -0.00018
I16 0.00057 -0.00012 -0.00025
I17 0.00015 0.00051 -0.00236
I18 -0.00025 0.00253 -0.00008
I19 0.00116 -0.00128 0.00041
I20 -0.00033 0.00063 0.00038
I21 -0.00004 -0.00080 0.00025
I22 -0.00047 -0.00009 0.00090
I23 -0.00045 0.00015 0.00037
I24 0.00264 0.00195 -0.00158
I25 0.00059 0.00014 -0.00082
I26 -0.00092 -0.00154 0.00034
I27 -0.00069 -0.00029 0.00027
I28 -0.00103 -0.00087 -0.00139
I29 -0.00069 -0.00041 0.00113
I30 0.00033 0.00037 0.00014
I31 0.00219 0.00209 -0.00107
I32 -0.00003 0.00094 -0.00156
W1 0.00100 -0.00078 -0.00453
W2 0.00113 -0.00037 0.00274
W3 0.00167 0.00063 0.00172
Bi1 0.01067 -0.01381 0.01062
Bi2 -0.00185 -0.00197 0.00247
Bi3 -0.00086 0.00224 0.00108

I12 moved by -0.01500 -0.00004 -0.00005
Sb1 -0.00569 -0.00239 -0.00514
I1 -0.00131 -0.00231 -0.00137
I2 -0.00043 0.00087 -0.00280
I3 0.00097 -0.00016 0.00010
I4 -0.00085 -0.00001 0.00098
I5 -0.00248 -0.00152 0.00041
I6 0.00040 0.00024 0.00029
I7 -0.00326 -0.00540 -0.00280
I8 -0.00051 0.00031 -0.00078
I9 -0.00025 -0.00019 -0.00140
I10 0.00058 -0.00042 -0.00002
I11 -0.00115 0.00018 -0.00010
I12 0.02561 -0.00710 0.01995
I13 -0.00024 0.00052 -0.00001
I14 -0.00190 0.00115 -0.00039
I15 -0.00148 -0.00042 -0.00019
I16 0.00014 -0.00023 0.00014
I17 0.00108 -0.00114 -0.00011
I18 0.00038 -0.00069 0.00215
I19 -0.00052 0.00178 -0.00124
I20 -0.00027 0.00058 0.00036
I21 0.00002 -0.00074 0.00016
I22 0.00090 -0.00027 -0.00156
I23 0.00029 0.00029 -0.00016
I24 0.00259 0.00190 -0.00165
I25 0.00136 -0.00037 -0.00018
I26 -0.00080 -0.00118 0.00013
I27 -0.00103 -0.00108 -0.00012
I28 -0.00099 -0.00078 -0.00123
I29 -0.00039 -0.00037 0.00092
I30 0.00037 0.00003 0.00009
I31 -0.00076 -0.00011 0.00291
I32 0.00006 0.00109 -0.00138
W1 -0.00222 0.00043 0.00166
W2 0.00051 0.00006 0.00270
W3 0.00067 0.00044 0.00278
Bi1 -0.00884 0.01464 -0.01269
Bi2 -0.00183 0.00187 -0.00075
Bi3 0.00126 0.00051 0.00033

I12 moved by 0.00744 0.01303 0.00005
Sb1 -0.00118 0.00158 -0.00166
I1 -0.00150 -0.00217 -0.00124
I2 -0.00024 0.00014 0.00009
I3 -0.00026 0.00059 -0.00006
I4 -0.00137 0.00034 0.00087
I5 0.00400 0.00030 -0.00108
I6 0.00004 -0.00062 0.00250
I7 0.00733 0.01051 0.00769
I8 -0.00032 -0.00298 0.00121
I9 -0.00029 -0.00001 -0.00141
I10 -0.00032 -0.00013 -0.00031
I11 0.00066 0.00232 -0.00117
I12 -0.00652 -0.03749 0.00969
I13 -0.00048 0.00056 -0.00027
I14 -0.00698 0.00740 -0.00453
I15 -0.00111 0.00003 -0.00004
I16 0.00042 0.00004 -0.00018
I17 0.00225 0.00316 -0.00122
I18 0.00268 0.00283 -0.00095
I19 -0.00144 0.00107 0.00066
I20 -0.00048 0.00054 0.00032
I21 0.00008 -0.00078 0.00022
I22 -0.00088 -0.00047 0.00033
I23 -0.00033 0.00057 0.00001
I24 0.00269 0.00204 -0.00168
I25 0.00104 -0.00008 -0.00056
I26 -0.00064 -0.00064 -0.00024
I27 -0.00036 -0.00092 -0.00024
I28 -0.00145 -0.00090 -0.00121
I29 -0.00033 -0.00012 0.00085
I30 0.00032 0.00055 0.00000
I31 0.00138 0.00119 -0.00149
I32 0.00003 0.00072 -0.00163
W1 0.00103 0.00116 -0.00202
W2 0.00117 -0.00017 0.00298
W3 0.00090 -0.00059 0.00275
Bi1 -0.00109 0.01648 -0.00883
Bi2 -0.00264 -0.00411 0.00301
Bi3 0.00418 -0.00194 -0.00117

I12 moved by -0.00744 -0.01303 -0.00005
Sb1 0.00055 -0.00134 0.00031
I1 -0.00128 -0.00227 -0.00158
I2 -0.00030 0.00113 -0.00011
I3 0.00230 -0.00253 0.00015
I4 -0.00095 -0.00020 0.00124
I5 -0.00261 -0.00067 0.00140
I6 0.00055 -0.00049 -0.00146
I7 -0.00713 -0.01148 -0.00664
I8 0.00085 0.00281 0.00015
I9 -0.00035 -0.00028 -0.00134
I10 0.00093 -0.00099 -0.00134
I11 -0.00082 0.00002 0.00010
I12 0.00651 0.03750 -0.00839
I13 -0.00018 0.00038 0.00025
I14 0.00570 -0.00787 0.00530
I15 -0.00119 -0.00127 -0.00032
I16 0.00029 -0.00039 0.00006
I17 -0.00101 -0.00367 -0.00128
I18 -0.00255 -0.00099 0.00298
I19 0.00210 -0.00063 -0.00146
I20 -0.00013 0.00067 0.00041
I21 -0.00011 -0.00075 0.00019
I22 0.00133 0.00012 -0.00099
I23 0.00019 -0.00012 0.00018
I24 0.00255 0.00181 -0.00155
I25 0.00092 -0.00016 -0.00043
I26 -0.00108 -0.00209 0.00070
I27 -0.00135 -0.00046 0.00039
I28 -0.00057 -0.00074 -0.00141
I29 -0.00075 -0.00066 0.00120
I30 0.00037 -0.00016 0.00023
I31 0.00005 0.00080 0.00335
I32 -0.00001 0.00131 -0.00131
W1 -0.00234 -0.00149 -0.00077
W2 0.00046 -0.00012 0.00246
W3 0.00144 0.00166 0.00176
Bi1 0.00242 -0.01514 0.00632
Bi2 -0.00106 0.00407 -0.00132
Bi3 -0.00377 0.00468 0.00257

I12 moved by 0.00240 0.00543 0.01378
Sb1 0.00324 0.00410 0.00701
I1 -0.00138 -0.00232 -0.00127
I2 0.00014 0.00003 0.00364
I3 0.00080 0.00010 0.00057
I4 -0.00153 0.00012 0.00098
I5 0.00224 -0.00083 -0.00151
I6 0.00019 -0.00135 0.00296
I7 0.00579 0.00776 0.00619
I8 0.00153 -0.00088 0.00258
I9 -0.00036 -0.00010 -0.00137
I10 -0.00037 -0.00076 -0.00177
I11 0.00027 0.00238 -0.00131
I12 -0.01954 0.00425 -0.03630
I13 -0.00032 0.00048 0.00001
I14 0.00023 -0.00121 0.00100
I15 -0.00121 -0.00068 -0.00025
I16 0.00050 -0.00008 -0.00022
I17 0.00009 0.00102 -0.00269
I18 -0.00032 0.00010 0.00191
I19 0.00053 0.00123 -0.00168
I20 -0.00033 0.00053 0.00038
I21 0.00004 -0.00077 0.00026
I22 -0.00095 0.00003 0.00110
I23 -0.00010 -0.00015 0.00131
I24 0.00264 0.00201 -0.00172
I25 0.00064 0.00016 -0.00079
I26 -0.00086 -0.00159 0.00032
I27 -0.00031 -0.00077 0.00078
I28 -0.00087 -0.00081 -0.00156
I29 -0.00067 -0.00067 0.00112
I30 0.00037 0.00049 0.00005
I31 0.00110 0.00146 0.00359
I32 -0.00006 0.00064 -0.00169
W1 -0.00038 0.00034 -0.00659
W2 0.00086 -0.00040 0.00253
W3 0.00168 0.00090 0.00155
Bi1 0.00773 -0.01315 0.01520
Bi2 -0.00108 -0.00270 0.00361
Bi3 0.00002 0.00109 0.00207

I12 moved by -0.00240 -0.00543 -0.01378
Sb1 -0.00404 -0.00397 -0.00845
I1 -0.00139 -0.00212 -0.00157
I2 -0.00067 0.00121 -0.00352
I3 0.00124 -0.00206 -0.00052
I4 -0.00080 0.00001 0.00113
I5 -0.00076 0.00051 0.00185
I6 0.00040 0.00022 -0.00186
I7 -0.00555 -0.00864 -0.00508
I8 -0.00108 0.00069 -0.00132
I9 -0.00028 -0.00018 -0.00137
I10 0.00101 -0.00034 0.00014
I11 -0.00047 -0.00004 0.00023
I12 0.01929 -0.00365 0.03685
I13 -0.00033 0.00046 -0.00002
I14 -0.00148 0.00068 -0.00019
I15 -0.00109 -0.00056 -0.00010
I16 0.00021 -0.00027 0.00011
I17 0.00115 -0.00164 0.00022
I18 0.00045 0.00173 0.00017
I19 0.00014 -0.00079 0.00086
I20 -0.00027 0.00068 0.00035
I21 -0.00007 -0.00077 0.00015
I22 0.00138 -0.00039 -0.00176
I23 -0.00004 0.00059 -0.00109
I24 0.00259 0.00185 -0.00150
I25 0.00130 -0.00039 -0.00020
I26 -0.00086 -0.00113 0.00015
I27 -0.00139 -0.00062 -0.00063
I28 -0.00115 -0.00084 -0.00107
I29 -0.00042 -0.00012 0.00094
I30 0.00033 -0.00009 0.00019
I31 0.00036 0.00054 -0.00175
I32 0.00009 0.00139 -0.00126
W1 -0.00092 -0.00063 0.00377
W2 0.00078 0.00011 0.00292
W3 0.00067 0.00018 0.00295
Bi1 -0.00610 0.01413 -0.01714
Bi2 -0.00259 0.00264 -0.00191
Bi3 0.00037 0.00164 -0.00067

I13 moved by 0.01500 0.00004 0.00005
Sb1 -0.00031 0.00093 -0.00095
I1 -0.00007 -0.00087 -0.00313
I2 0.00167 0.00066 -0.00108
I3 0.00086 -0.00093 0.00010
I4 0.01876 0.00002 0.00257
I5 0.00082 -0.00015 -0.00003
I6 0.00352 0.00110 0.00028
I7 0.00026 -0.00100 0.00093
I8 0.00032 -0.00038 0.00086
I9 -0.00222 -0.00063 -0.00222
I10 0.00000 -0.00123 -0.00018
I11 0.00073 -0.00036 0.00182
I12 -0.00053 0.00003 0.00021
I13 -0.11588 -0.03793 -0.07588
I14 -0.00080 -0.00024 0.00053
I15 -0.00202 -0.00161 0.00084
I16 -0.00014 -0.00047 0.00012
I17 0.00095 -0.00026 -0.00140
I18 0.00061 0.00096 0.00131
I19 0.00062 0.00027 -0.00064
I20 0.00286 -0.00408 -0.00085
I21 0.00063 -0.00038 0.00060
I22 0.00110 -0.00078 -0.00104
I23 0.00047 0.00100 -0.00027
I24 0.00733 0.00389 0.00447
I25 0.00191 -0.00095 -0.00150
I26 0.00230 -0.00478 0.00844
I27 0.00168 0.00095 -0.00058
I28 -0.00057 -0.00022 -0.00129
I29 0.00496 0.00793 0.00239
I30 0.00137 0.00107 -0.00099
I31 0.00178 0.00180 0.00109
I32 0.00008 0.00187 -0.00270
W1 -0.00530 -0.00078 0.00066
W2 -0.00454 -0.00159 0.00726
W3 0.07808 0.03203 0.06222
Bi1 0.00021 0.00052 -0.00101
Bi2 -0.00292 0.00281 -0.00163
Bi3 0.00141 0.00177 0.00069

I13 moved by -0.01500 -0.00004 -0.00005
Sb1 -0.00001 -0.00034 -0.00012
I1 -0.00271 -0.00357 0.00031
I2 -0.00224 0.00060 0.00113
I3 0.00118 -0.00099 -0.00001
I4 -0.02051 0.00007 -0.00044
I5 0.00066 -0.00021 0.00034
I6 -0.00308 -0.00232 0.00074
I7 0.00006 0.00023 0.00027
I8 0.00020 0.00018 0.00050
I9 0.00163 0.00027 -0.00063
I10 0.00062 0.00012 -0.00144
I11 -0.00091 0.00272 -0.00293
I12 -0.00035 0.00028 0.00007
I13 0.11173 0.03684 0.07189
I14 -0.00051 -0.00021 0.00023
I15 -0.00028 0.00038 -0.00120
I16 0.00085 0.00012 -0.00023
I17 0.00029 -0.00038 -0.00107
I18 -0.00047 0.00087 0.00077
I19 0.00004 0.00018 -0.00017
I20 -0.00351 0.00539 0.00159
I21 -0.00067 -0.00116 -0.00019
I22 -0.00068 0.00043 0.00036
I23 -0.00062 -0.00057 0.00048
I24 -0.00203 -0.00003 -0.00768
I25 0.00005 0.00073 0.00050
I26 -0.00407 0.00203 -0.00792
I27 -0.00345 -0.00237 0.00071
I28 -0.00145 -0.00143 -0.00133
I29 -0.00602 -0.00857 -0.00032
I30 -0.00071 -0.00058 0.00119
I31 -0.00036 0.00017 0.00072
I32 -0.00006 0.00016 -0.00021
W1 0.00404 0.00048 -0.00347
W2 0.00627 0.00118 -0.00180
W3 -0.07268 -0.02886 -0.05374
Bi1 0.00148 0.00016 -0.00095
Bi2 -0.00075 -0.00294 0.00336
Bi3 -0.00098 0.00095 0.00069

I13 moved by 0.00744 0.01303 0.00005
Sb1 -0.00031 0.00068 -0.00102
I1 -0.00020 -0.00096 -0.00241
I2 0.00221 0.00234 -0.00061
I3 0.00096 -0.00096 0.00014
I4 0.00763 -0.00154 0.00116
I5 0.00074 -0.00018 0.00007
I6 0.00178 0.00099 -0.00023
I7 0.00021 -0.00054 0.00083
I8 0.00034 -0.00026 0.00088
I9 -0.00126 0.00388 0.00769
I10 0.00006 -0.00096 -0.00003
I11 -0.00013 0.00151 0.00323
I12 -0.00053 0.00021 0.00015
I13 -0.09051 -0.05818 -0.07057
I14 -0.00075 -0.00018 0.00042
I15 -0.00194 -0.00154 0.00055
I16 -0.00002 -0.00039 -0.00004
I17 0.00078 -0.00006 -0.00113
I18 0.00041 0.00106 0.00139
I19 0.00050 0.00025 -0.00058
I20 0.00226 0.00125 -0.00217
I21 0.00093 -0.00050 0.00069
I22 0.00129 -0.00060 -0.00059
I23 -0.00003 0.00059 -0.00050
I24 0.00580 0.00331 0.00279
I25 0.00179 -0.00034 -0.00162
I26 -0.00301 -0.00235 -0.00139
I27 0.00116 0.00071 -0.00054
I28 -0.00051 -0.00085 -0.00174
I29 0.01006 0.01216 0.00318
I30 0.00088 0.00013 -0.00049
I31 0.00170 0.00198 0.00104
I32 0.00015 0.00163 -0.00268
W1 -0.00341 -0.00135 0.00059
W2 -0.00659 0.00036 0.00831
W3 0.06811 0.03614 0.05627
Bi1 0.00060 -0.00003 -0.00106
Bi2 -0.00220 0.00080 -0.00069
Bi3 0.00106 0.00180 0.00071

I13 moved by -0.00744 -0.01303 -0.00005
Sb1 -0.00001 -0.00009 -0.00006
I1 -0.00257 -0.00347 -0.00040
I2 -0.00287 -0.00120 0.00067
I3 0.00107 -0.00097 -0.00005
I4 -0.00991 0.00159 0.00092
I5 0.00073 -0.00017 0.00025
I6 -0.00121 -0.00215 0.00126
I7 0.00011 -0.00024 0.00038
I8 0.00018 0.00007 0.00047
I9 0.00058 -0.00419 -0.01037
I10 0.00056 -0.00014 -0.00159
I11 -0.00005 0.00085 -0.00430
I12 -0.00035 0.00011 0.00013
I13 0.08698 0.05848 0.06744
I14 -0.00056 -0.00027 0.00034
I15 -0.00036 0.00031 -0.00091
I16 0.00073 0.00004 -0.00007
I17 0.00046 -0.00058 -0.00133
I18 -0.00027 0.00077 0.00069
I19 0.00016 0.00020 -0.00024
I20 -0.00279 -0.00009 0.00285
I21 -0.00096 -0.00104 -0.00027
I22 -0.00085 0.00024 -0.00008
I23 -0.00011 -0.00016 0.00069
I24 -0.00058 0.00055 -0.00604
I25 0.00017 0.00009 0.00063
I26 0.00126 -0.00034 0.00180
I27 -0.00291 -0.00212 0.00067
I28 -0.00152 -0.00080 -0.00090
I29 -0.01082 -0.01253 -0.00107
I30 -0.00015 0.00018 0.00073
I31 -0.00027 0.00003 0.00078
I32 -0.00012 0.00041 -0.00027
W1 0.00212 0.00101 -0.00339
W2 0.00814 -0.00057 -0.00278
W3 -0.06301 -0.03451 -0.04874
Bi1 0.00109 0.00071 -0.00090
Bi2 -0.00148 -0.00090 0.00241
Bi3 -0.00062 0.00092 0.00068

I13 moved by 0.00240 0.00543 0.01378
Sb1 0.00003 0.00032 -0.00082
I1 -0.00061 -0.00130 -0.00284
I2 0.00197 0.00188 -0.00055
I3 0.00099 -0.00075 -0.00025
I4 0.00197 -0.00018 -0.00132
I5 0.00066 -0.00016 0.00012
I6 0.00162 0.00103 -0.00032
I7 0.00003 -0.00012 0.00044
I8 0.00023 -0.00011 0.00074
I9 -0.00088 0.01102 0.01565
I10 0.00022 -0.00044 -0.00089
I11 -0.00167 0.00509 0.00797
I12 -0.00047 -0.00010 0.00027
I13 -0.10226 -0.05727 -0.11610
I14 -0.00066 -0.00025 0.00043
I15 -0.00179 -0.00126 0.00025
I16 0.00020 -0.00033 -0.00021
I17 0.00042 -0.00014 -0.00132
I18 0.00022 0.00110 0.00134
I19 0.00037 0.00020 -0.00045
I20 0.00326 -0.00101 -0.00238
I21 0.00118 -0.00024 0.00037
I22 0.00207 -0.00043 -0.00067
I23 0.00044 0.00198 -0.00071
I24 0.00725 0.00438 0.00434
I25 0.00189 -0.00118 -0.00158
I26 0.00537 -0.00797 0.01101
I27 0.00247 0.00104 0.00274
I28 -0.00059 -0.00070 -0.00173
I29 0.00494 0.00655 -0.00021
I30 0.00110 0.00026 -0.00064
I31 0.00197 0.00204 0.00115
I32 0.00012 0.00217 -0.00264
W1 -0.00816 -0.00502 -0.00104
W2 -0.00654 0.00020 0.00837
W3 0.08273 0.03839 0.08084
Bi1 0.00087 0.00062 -0.00139
Bi2 -0.00175 -0.00095 0.00122
Bi3 0.00078 0.00165 0.00080

I13 moved by -0.00240 -0.00543 -0.01378
Sb1 -0.00033 0.00027 -0.00025
I1 -0.00217 -0.00313 0.00002
I2 -0.00254 -0.00062 0.00063
I3 0.00105 -0.00117 0.00034
I4 -0.00432 0.00029 0.00337
I5 0.00081 -0.00019 0.00020
I6 -0.00102 -0.00219 0.00139
I7 0.00028 -0.00067 0.00077
I8 0.00028 -0.00007 0.00061
I9 0.00015 -0.01091 -0.01787
I10 0.00041 -0.00066 -0.00076
I11 0.00154 -0.00290 -0.00934
I12 -0.00041 0.00040 0.00002
I13 0.09586 0.05604 0.11206
I14 -0.00065 -0.00020 0.00034
I15 -0.00050 0.00003 -0.00061
I16 0.00051 -0.00003 0.00011
I17 0.00082 -0.00051 -0.00115
I18 -0.00007 0.00073 0.00074
I19 0.00028 0.00025 -0.00037
I20 -0.00377 0.00211 0.00310
I21 -0.00120 -0.00129 0.00003
I22 -0.00161 0.00006 0.00001
I23 -0.00058 -0.00152 0.00091
I24 -0.00201 -0.00050 -0.00749
I25 0.00007 0.00092 0.00059
I26 -0.00698 0.00505 -0.01041
I27 -0.00405 -0.00234 -0.00260
I28 -0.00142 -0.00095 -0.00090
I29 -0.00601 -0.00727 0.00218
I30 -0.00040 0.00011 0.00088
I31 -0.00052 -0.00003 0.00068
I32 -0.00010 -0.00012 -0.00032
W1 0.00676 0.00462 -0.00198
W2 0.00810 -0.00047 -0.00287
W3 -0.07479 -0.03520 -0.07251
Bi1 0.00081 0.00007 -0.00059
Bi2 -0.00195 0.00091 0.00045
Bi3 -0.00035 0.00109 0.00059

I14 moved by 0.01500 0.00004 0.00005
Sb1 -0.00008 0.00457 -0.00103
I1 -0.00153 -0.00162 -0.00199
I2 -0.00058 0.00091 0.00046
I3 0.00226 -0.00322 0.00197
I4 -0.00129 0.00004 0.00115
I5 0.00119 -0.00058 0.00004
I6 0.00037 -0.00066 0.00056
I7 0.00009 -0.00083 0.00063
I8 0.00033 -0.00076 0.00102
I9 -0.00049 0.00004 -0.00128
I10 0.00934 -0.00167 -0.00437
I11 -0.00001 0.00137 -0.00061
I12 0.00084 -0.00787 0.00401
I13 -0.00047 0.00044 0.00002
I14 -0.04073 0.01515 0.02217
I15 -0.00271 -0.00127 0.00054
I16 0.00646 0.00067 -0.00203
I17 0.00330 -0.00001 -0.00059
I18 0.00203 0.00049 0.00188
I19 -0.00110 0.00249 -0.00183
I20 -0.00012 -0.00009 -0.00049
I21 0.00002 -0.00089 -0.00013
I22 0.00007 -0.00015 -0.00007
I23 -0.00019 0.00017 0.00029
I24 0.00271 0.00193 -0.00130
I25 0.00058 0.00010 -0.00037
I26 -0.00101 -0.00295 0.00242
I27 -0.00087 -0.00048 0.00032
I28 -0.00144 -0.00231 -0.00508
I29 -0.00068 -0.00019 0.00142
I30 0.00029 0.00040 0.00001
I31 0.00073 0.00107 0.00119
I32 0.00002 0.00099 -0.00159
W1 -0.00018 -0.00059 -0.00261
W2 0.00267 0.00089 0.00529
W3 0.00183 -0.00010 0.00207
Bi1 0.00196 0.00309 -0.00424
Bi2 -0.00630 -0.00178 0.00075
Bi3 0.02268 -0.00680 -0.01858

I14 moved by -0.01500 -0.00004 -0.00005
Sb1 -0.00023 -0.00403 -0.00004
I1 -0.00126 -0.00284 -0.00084
I2 0.00004 0.00036 -0.00043
I3 -0.00026 0.00131 -0.00187
I4 -0.00103 0.00010 0.00095
I5 0.00028 0.00023 0.00028
I6 0.00022 -0.00047 0.00046
I7 0.00025 0.00008 0.00058
I8 0.00018 0.00059 0.00031
I9 -0.00014 -0.00033 -0.00146
I10 -0.00878 0.00059 0.00277
I11 -0.00018 0.00097 -0.00046
I12 -0.00171 0.00821 -0.00374
I13 -0.00018 0.00050 -0.00004
I14 0.04066 -0.01608 -0.02262
I15 0.00043 0.00001 -0.00093
I16 -0.00597 -0.00107 0.00198
I17 -0.00206 -0.00065 -0.00184
I18 -0.00184 0.00129 0.00023
I19 0.00176 -0.00204 0.00102
I20 -0.00048 0.00130 0.00122
I21 -0.00004 -0.00065 0.00054
I22 0.00037 -0.00021 -0.00061
I23 0.00005 0.00027 -0.00009
I24 0.00252 0.00192 -0.00193
I25 0.00135 -0.00034 -0.00062
I26 -0.00069 0.00024 -0.00197
I27 -0.00084 -0.00091 -0.00017
I28 -0.00061 0.00065 0.00243
I29 -0.00040 -0.00058 0.00063
I30 0.00040 0.00000 0.00023
I31 0.00071 0.00093 0.00064
I32 0.00000 0.00105 -0.00135
W1 -0.00110 0.00024 -0.00022
W2 -0.00100 -0.00119 0.00016
W3 0.00050 0.00115 0.00244
Bi1 -0.00022 -0.00246 0.00232
Bi2 0.00263 0.00167 0.00094
Bi3 -0.02332 0.01017 0.02109

I14 moved by 0.00744 0.01303 0.00005
Sb1 -0.00065 -0.00102 -0.00082
I1 -0.00144 0.00047 -0.00020
I2 -0.00014 0.00054 -0.00016
I3 0.00027 -0.00077 0.00087
I4 -0.00107 -0.00006 0.00094
I5 0.00076 -0.00023 0.00019
I6 0.00026 -0.00047 0.00056
I7 0.00039 0.00013 0.00084
I8 0.00001 0.00287 -0.00069
I9 -0.00034 -0.00011 -0.00140
I10 0.00034 0.00011 -0.00095
I11 -0.00023 0.00148 -0.00067
I12 -0.00103 0.00449 -0.00189
I13 -0.00042 0.00051 -0.00004
I14 -0.00731 -0.02358 0.01837
I15 -0.00195 0.00274 0.00248
I16 0.00414 -0.00005 -0.00167
I17 0.00115 -0.00136 -0.00109
I18 0.00025 0.00089 0.00145
I19 0.00123 0.00031 -0.00213
I20 -0.00022 0.00035 0.00011
I21 -0.00002 -0.00074 0.00015
I22 0.00003 -0.00017 -0.00033
I23 -0.00011 0.00030 -0.00002
I24 0.00268 0.00206 -0.00197
I25 0.00094 -0.00007 -0.00032
I26 -0.00163 0.00048 -0.00285
I27 -0.00087 -0.00075 -0.00011
I28 -0.00191 -0.00102 -0.00121
I29 -0.00031 -0.00002 0.00080
I30 0.00029 0.00027 -0.00001
I31 0.00055 0.00088 0.00105
I32 0.00002 0.00091 -0.00138
W1 -0.00048 -0.00012 -0.00102
W2 0.00157 0.00053 0.00336
W3 0.00058 0.00018 0.00273
Bi1 -0.00099 0.00814 -0.00836
Bi2 -0.00262 -0.00041 0.00152
Bi3 0.00828 0.00231 -0.00614

I14 moved by -0.00744 -0.01303 -0.00005
Sb1 0.00033 0.00162 -0.00029
I1 -0.00134 -0.00476 -0.00262
I2 -0.00039 0.00073 0.00020
I3 0.00176 -0.00117 -0.00076
I4 -0.00125 0.00020 0.00116
I5 0.00071 -0.00013 0.00013
I6 0.00034 -0.00066 0.00046
I7 -0.00006 -0.00090 0.00036
I8 0.00051 -0.00319 0.00208
I9 -0.00030 -0.00017 -0.00135
I10 0.00036 -0.00122 -0.00071
I11 0.00003 0.00086 -0.00040
I12 0.00015 -0.00419 0.00218
I13 -0.00024 0.00043 0.00002
I14 0.00578 0.02311 -0.01768
I15 -0.00037 -0.00392 -0.00278
I16 -0.00353 -0.00031 0.00157
I17 0.00010 0.00072 -0.00136
I18 -0.00010 0.00094 0.00064
I19 -0.00058 0.00015 0.00134
I20 -0.00038 0.00086 0.00062
I21 -0.00001 -0.00080 0.00026
I22 0.00040 -0.00018 -0.00035
I23 -0.00004 0.00015 0.00021
I24 0.00256 0.00179 -0.00125
I25 0.00100 -0.00017 -0.00068
I26 -0.00011 -0.00318 0.00327
I27 -0.00083 -0.00063 0.00026
I28 -0.00013 -0.00063 -0.00141
I29 -0.00077 -0.00075 0.00125
I30 0.00040 0.00013 0.00025
I31 0.00089 0.00112 0.00077
I32 0.00001 0.00112 -0.00156
W1 -0.00080 -0.00023 -0.00181
W2 0.00010 -0.00082 0.00210
W3 0.00175 0.00085 0.00179
Bi1 0.00282 -0.00751 0.00653
Bi2 -0.00108 0.00029 0.00016
Bi3 -0.00771 0.00045 0.00739

I14 moved by 0.00240 0.00543 0.01378
Sb1 0.00129 -0.00052 0.00253
I1 -0.00149 -0.00202 -0.00003
I2 -0.00041 0.00075 0.00020
I3 0.00116 0.00023 -0.00207
I4 -0.00129 0.00027 0.00105
I5 0.00058 -0.00016 0.00006
I6 0.00027 -0.00069 0.00062
I7 -0.00008 -0.00068 0.00011
I8 -0.00036 0.00182 -0.00115
I9 -0.00028 -0.00011 -0.00149
I10 -0.00482 0.00013 0.00080
I11 -0.00019 0.00139 -0.00077
I12 -0.00002 -0.00324 0.00178
I13 -0.00022 0.00045 0.00001
I14 0.01963 -0.00333 -0.04895
I15 -0.00141 0.00420 0.00303
I16 0.00211 -0.00064 -0.00167
I17 0.00184 -0.00049 -0.00044
I18 -0.00069 0.00118 -0.00003
I19 -0.00019 -0.00120 0.00190
I20 -0.00059 0.00138 0.00130
I21 -0.00031 -0.00043 0.00077
I22 0.00008 0.00002 -0.00021
I23 -0.00007 0.00023 0.00015
I24 0.00267 0.00204 -0.00214
I25 0.00071 0.00014 -0.00012
I26 -0.00023 -0.00506 0.00435
I27 -0.00090 -0.00056 0.00018
I28 -0.00209 0.00089 0.00294
I29 -0.00089 -0.00107 0.00122
I30 0.00022 0.00009 -0.00009
I31 0.00099 0.00122 0.00092
I32 -0.00010 0.00084 -0.00159
W1 -0.00039 -0.00062 -0.00232
W2 0.00121 -0.00176 -0.00031
W3 0.00200 0.00116 0.00192
Bi1 0.00338 -0.00715 0.01011
Bi2 -0.00151 0.00146 0.00339
Bi3 -0.01963 0.00986 0.02402

I14 moved by -0.00240 -0.00543 -0.01378
Sb1 -0.00161 0.00109 -0.00362
I1 -0.00129 -0.00242 -0.00280
I2 -0.00013 0.00052 -0.00016
I3 0.00088 -0.00216 0.00215
I4 -0.00103 -0.00013 0.00106
I5 0.00089 -0.00019 0.00026
I6 0.00032 -0.00043 0.00040
I7 0.00039 -0.00009 0.00109
I8 0.00087 -0.00201 0.00251
I9 -0.00036 -0.00017 -0.00126
I10 0.00542 -0.00124 -0.00241
I11 -0.00001 0.00095 -0.00031
I12 -0.00087 0.00361 -0.00152
I13 -0.00044 0.00049 -0.00003
I14 -0.02015 0.00275 0.04922
I15 -0.00092 -0.00529 -0.00327
I16 -0.00137 0.00029 0.00156
I17 -0.00058 -0.00017 -0.00199
I18 0.00083 0.00065 0.00211
I19 0.00082 0.00161 -0.00265
I20 0.00000 -0.00019 -0.00059
I21 0.00030 -0.00112 -0.00038
I22 0.00035 -0.00037 -0.00047
I23 -0.00007 0.00021 0.00004
I24 0.00257 0.00181 -0.00109
I25 0.00125 -0.00039 -0.00090
I26 -0.00150 0.00245 -0.00397
I27 -0.00081 -0.00082 -0.00003
I28 0.00012 -0.00259 -0.00569
I29 -0.00019 0.00031 0.00083
I30 0.00047 0.00031 0.00034
I31 0.00045 0.00077 0.00090
I32 0.00013 0.00120 -0.00135
W1 -0.00090 0.00029 -0.00051
W2 0.00041 0.00151 0.00583
W3 0.00031 -0.00011 0.00258
Bi1 -0.00161 0.00753 -0.01197
Bi2 -0.00216 -0.00156 -0.00167
Bi3 0.01920 -0.00688 -0.02224

I15 moved by 0.01500 0.00004 0.00005
Sb1 -0.00072 0.00089 0.00015
I1 0.00529 -0.00410 0.00577
I2 -0.00041 0.00071 0.00021
I3 0.00588 -0.00205 0.00480
I4 -0.00131 -0.00022 0.00083
I5 0.00431 0.00091 0.00040
I6 0.00035 -0.00047 0.00059
I7 0.00001 -0.00028 0.00058
I8 0.00030 -0.00010 0.00069
I9 -0.00068 0.00011 -0.00131
I10 0.00076 -0.00089 -0.00151
I11 -0.00032 0.00236 -0.00136
I12 -0.00011 0.00001 0.00008
I13 -0.00119 0.00006 -0.00040
I14 -0.00220 -0.00022 0.00042
I15 -0.03180 -0.01932 -0.00991
I16 0.00726 0.00505 0.00299
I17 0.00233 -0.00142 -0.00149
I18 0.00040 0.00106 0.00095
I19 -0.00027 0.00086 -0.00121
I20 -0.00024 0.00064 0.00034
I21 -0.00039 -0.00069 -0.00081
I22 0.00026 -0.00005 -0.00049
I23 0.00004 -0.00024 0.00017
I24 0.00036 0.00369 -0.01080
I25 0.00133 -0.00012 -0.00090
I26 -0.00071 -0.00153 0.00036
I27 -0.00066 -0.00040 0.00017
I28 -0.00082 -0.00081 -0.00129
I29 -0.00135 -0.00057 0.00010
I30 0.00034 0.00009 0.00010
I31 0.00076 0.00101 0.00116
I32 -0.00014 0.00134 -0.00178
W1 -0.00104 -0.00019 -0.00198
W2 0.00073 0.00001 0.00372
W3 0.00447 0.00307 0.00285
Bi1 0.00127 0.00012 -0.00101
Bi2 -0.00496 -0.00035 0.00406
Bi3 0.01286 0.01202 0.00473

I15 moved by -0.01500 -0.00004 -0.00005
Sb1 0.00043 -0.00031 -0.00122
I1 -0.00794 -0.00023 -0.00871
I2 -0.00012 0.00055 -0.00017
I3 -0.00396 0.00012 -0.00485
I4 -0.00101 0.00036 0.00128
I5 -0.00270 -0.00121 -0.00006
I6 0.00024 -0.00066 0.00043
I7 0.00030 -0.00049 0.00063
I8 0.00022 -0.00009 0.00066
I9 0.00005 -0.00039 -0.00143
I10 -0.00014 -0.00021 -0.00013
I11 0.00011 -0.00003 0.00028
I12 -0.00079 0.00030 0.00021
I13 0.00054 0.00088 0.00038
I14 0.00093 -0.00022 0.00036
I15 0.02988 0.01870 0.00998
I16 -0.00664 -0.00548 -0.00314
I17 -0.00107 0.00075 -0.00095
I18 -0.00026 0.00076 0.00112
I19 0.00093 -0.00041 0.00040
I20 -0.00036 0.00057 0.00039
I21 0.00039 -0.00083 0.00123
I22 0.00018 -0.00031 -0.00018
I23 -0.00019 0.00068 0.00003
I24 0.00480 0.00012 0.00764
I25 0.00061 -0.00012 -0.00008
I26 -0.00101 -0.00118 0.00010
I27 -0.00105 -0.00098 -0.00003
I28 -0.00119 -0.00084 -0.00133
I29 0.00028 -0.00020 0.00195
I30 0.00036 0.00031 0.00014
I31 0.00069 0.00099 0.00066
I32 0.00017 0.00069 -0.00115
W1 -0.00024 -0.00014 -0.00085
W2 0.00089 -0.00031 0.00169
W3 -0.00216 -0.00203 0.00165
Bi1 0.00040 0.00056 -0.00096
Bi2 0.00131 0.00025 -0.00236
Bi3 -0.01289 -0.00994 -0.00360

I15 moved by 0.00744 0.01303 0.00005
Sb1 -0.00124 0.00125 0.00076
I1 0.00140 0.00229 0.00627
I2 -0.00024 0.00059 0.00003
I3 0.00399 -0.00346 0.00257
I4 -0.00158 -0.00047 0.00049
I5 0.00455 0.00037 -0.00017
I6 0.00035 -0.00043 0.00065
I7 0.00017 -0.00054 0.00052
I8 0.00037 0.00008 0.00061
I9 -0.00087 0.00010 -0.00119
I10 0.00139 -0.00116 -0.00207
I11 -0.00007 0.00383 -0.00126
I12 -0.00045 0.00084 -0.00021
I13 -0.00161 -0.00017 -0.00050
I14 -0.00198 0.00339 0.00351
I15 -0.03234 -0.03873 -0.00759
I16 0.01020 0.00752 0.00457
I17 0.00135 0.00002 -0.00191
I18 0.00070 0.00090 0.00101
I19 -0.00033 0.00112 -0.00132
I20 -0.00009 0.00077 0.00051
I21 -0.00030 -0.00015 -0.00133
I22 0.00026 0.00001 -0.00069
I23 0.00012 -0.00046 0.00025
I24 0.00274 0.00288 -0.01616
I25 0.00148 -0.00007 -0.00091
I26 -0.00075 -0.00154 0.00036
I27 -0.00066 -0.00049 0.00005
I28 -0.00057 -0.00061 -0.00104
I29 -0.00151 -0.00079 0.00012
I30 0.00040 0.00017 0.00006
I31 0.00089 0.00101 0.00123
I32 -0.00015 0.00160 -0.00193
W1 -0.00142 0.00012 -0.00196
W2 -0.00004 -0.00080 0.00348
W3 0.00609 0.00404 0.00324
Bi1 0.00150 -0.00108 -0.00041
Bi2 -0.00630 0.00017 0.00471
Bi3 0.01451 0.01785 0.00565

I15 moved by -0.00744 -0.01303 -0.00005
Sb1 0.00094 -0.00067 -0.00181
I1 -0.00395 -0.00643 -0.00953
I2 -0.00030 0.00067 0.00001
I3 -0.00196 0.00158 -0.00250
I4 -0.00074 0.00060 0.00161
I5 -0.00297 -0.00071 0.00050
I6 0.00024 -0.00071 0.00037
I7 0.00014 -0.00023 0.00068
I8 0.00015 -0.00027 0.00074
I9 0.00024 -0.00038 -0.00155
I10 -0.00079 0.00007 0.00045
I11 -0.00013 -0.00139 0.00020
I12 -0.00042 -0.00053 0.00050
I13 0.00096 0.00111 0.00047
I14 0.00072 -0.00391 -0.00281
I15 0.03109 0.03857 0.00837
I16 -0.00967 -0.00802 -0.00478
I17 -0.00011 -0.00066 -0.00053
I18 -0.00057 0.00092 0.00107
I19 0.00098 -0.00069 0.00052
I20 -0.00051 0.00044 0.00023
I21 0.00029 -0.00139 0.00178
I22 0.00017 -0.00037 0.00002
I23 -0.00027 0.00091 -0.00005
I24 0.00243 0.00090 0.01295
I25 0.00047 -0.00017 -0.00007
I26 -0.00097 -0.00117 0.00011
I27 -0.00105 -0.00089 0.00009
I28 -0.00145 -0.00104 -0.00159
I29 0.00044 0.00002 0.00195
I30 0.00029 0.00024 0.00018
I31 0.00055 0.00099 0.00059
I32 0.00018 0.00043 -0.00101
W1 0.00014 -0.00047 -0.00087
W2 0.00168 0.00049 0.00196
W3 -0.00377 -0.00300 0.00125
Bi1 0.00018 0.00176 -0.00157
Bi2 0.00269 -0.00026 -0.00303
Bi3 -0.01531 -0.01633 -0.00487

I15 moved by 0.00240 0.00543 0.01378
Sb1 -0.00061 0.00100 0.00054
I1 -0.00087 -0.00252 0.02067
I2 -0.00047 0.00068 -0.00010
I3 0.00443 -0.00145 0.00313
I4 -0.00096 0.00010 0.00094
I5 0.00317 -0.00001 -0.00023
I6 0.00038 -0.00068 0.00056
I7 0.00028 -0.00054 0.00048
I8 0.00025 0.00001 0.00061
I9 0.00001 -0.00014 -0.00155
I10 0.00121 -0.00109 -0.00182
I11 -0.00019 0.00291 -0.00066
I12 -0.00046 0.00060 -0.00014
I13 0.00011 0.00046 -0.00002
I14 -0.00049 0.00362 0.00373
I15 -0.02161 -0.01881 -0.05014
I16 0.00510 0.00343 0.00214
I17 0.00142 -0.00044 -0.00182
I18 0.00028 0.00088 0.00093
I19 -0.00038 0.00040 -0.00122
I20 -0.00050 0.00070 0.00041
I21 0.00076 -0.00074 0.00229
I22 0.00027 -0.00028 -0.00013
I23 -0.00018 0.00008 0.00059
I24 -0.00137 -0.00335 0.00604
I25 0.00038 0.00005 -0.00014
I26 -0.00077 -0.00088 0.00021
I27 -0.00081 -0.00057 0.00028
I28 -0.00103 -0.00096 -0.00068
I29 0.00026 -0.00013 0.00160
I30 0.00021 -0.00017 0.00015
I31 0.00085 0.00100 0.00098
I32 0.00025 0.00051 -0.00075
W1 -0.00048 0.00011 -0.00256
W2 0.00045 -0.00012 -0.00074
W3 -0.00073 -0.00078 0.00122
Bi1 0.00102 -0.00010 -0.00014
Bi2 -0.00419 0.00005 0.00329
Bi3 0.01499 0.01718 0.01205

I15 moved by -0.00240 -0.00543 -0.01378
Sb1 0.00027 -0.00040 -0.00157
I1 -0.00169 -0.00152 -0.02437
I2 -0.00007 0.00059 0.00015
I3 -0.00247 -0.00049 -0.00311
I4 -0.00136 0.00003 0.00117
I5 -0.00165 -0.00035 0.00052
I6 0.00021 -0.00045 0.00046
I7 0.00003 -0.00023 0.00072
I8 0.00026 -0.00020 0.00074
I9 -0.00065 -0.00014 -0.00120
I10 -0.00060 -0.00001 0.00019
I11 -0.00002 -0.00053 -0.00043
I12 -0.00042 -0.00028 0.00042
I13 -0.00076 0.00048 0.00000
I14 -0.00082 -0.00421 -0.00308
I15 0.01982 0.01789 0.05113
I16 -0.00437 -0.00377 -0.00225
I17 -0.00018 -0.00020 -0.00065
I18 -0.00014 0.00094 0.00114
I19 0.00104 0.00005 0.00040
I20 -0.00010 0.00051 0.00032
I21 -0.00076 -0.00080 -0.00181
I22 0.00016 -0.00008 -0.00054
I23 0.00004 0.00036 -0.00039
I24 0.00669 0.00732 -0.00940
I25 0.00157 -0.00028 -0.00085
I26 -0.00095 -0.00184 0.00025
I27 -0.00090 -0.00081 -0.00013
I28 -0.00098 -0.00069 -0.00193
I29 -0.00135 -0.00065 0.00044
I30 0.00048 0.00057 0.00010
I31 0.00060 0.00100 0.00085
I32 -0.00022 0.00152 -0.00218
W1 -0.00080 -0.00045 -0.00030
W2 0.00114 -0.00017 0.00610
W3 0.00307 0.00185 0.00330
Bi1 0.00066 0.00075 -0.00182
Bi2 0.00050 -0.00014 -0.00154
Bi3 -0.01531 -0.01517 -0.01088

I16 moved by 0.01500 0.00004 0.00005
Sb1 0.00083 0.00095 -0.00038
I1 -0.00172 -0.00321 0.00181
I2 -0.00021 0.00057 -0.00001
I3 0.00027 0.00091 -0.00017
I4 -0.00115 0.00011 0.00091
I5 0.00108 -0.00029 -0.00009
I6 0.00031 -0.00032 0.00058
I7 0.00094 -0.00216 0.00049
I8 0.00114 0.00027 0.00144
I9 -0.00021 -0.00035 -0.00145
I10 -0.00183 -0.00208 -0.00119
I11 -0.00141 0.00466 -0.00374
I12 -0.00023 0.00010 0.00028
I13 -0.00082 0.00032 -0.00004
I14 0.00567 0.00067 0.00086
I15 0.00582 0.00691 0.00083
I16 -0.04625 -0.00462 0.01572
I17 0.01303 -0.00017 -0.00593
I18 0.00259 0.00143 0.00112
I19 0.00369 -0.00109 0.00101
I20 0.00040 0.00048 0.00004
I21 -0.00006 -0.00091 -0.00020
I22 0.00011 -0.00007 -0.00055
I23 0.00107 0.00002 0.00175
I24 0.00266 0.00216 -0.00326
I25 0.00211 -0.00076 -0.00298
I26 -0.00095 -0.00122 0.00030
I27 -0.00098 -0.00092 -0.00013
I28 -0.00097 -0.00096 -0.00148
I29 -0.00058 -0.00045 0.00070
I30 0.00048 0.00030 0.00006
I31 0.00097 0.00092 0.00128
I32 0.00010 0.00095 -0.00133
W1 -0.00076 0.00036 -0.00172
W2 -0.00051 0.00086 0.00443
W3 0.00192 0.00093 0.00335
Bi1 -0.00433 -0.00183 -0.00379
Bi2 0.01656 -0.00362 -0.01104
Bi3 0.00121 0.00114 0.00250

I16 moved by -0.01500 -0.00004 -0.00005
Sb1 -0.00114 -0.00036 -0.00069
I1 -0.00107 -0.00124 -0.00462
I2 -0.00033 0.00069 0.00005
I3 0.00175 -0.00286 0.00024
I4 -0.00118 0.00002 0.00120
I5 0.00039 -0.00006 0.00041
I6 0.00029 -0.00081 0.00044
I7 -0.00066 0.00143 0.00071
I8 -0.00061 -0.00048 -0.00009
I9 -0.00042 0.00006 -0.00129
I10 0.00247 0.00098 -0.00045
I11 0.00125 -0.00236 0.00268
I12 -0.00065 0.00020 0.00001
I13 0.00016 0.00062 0.00001
I14 -0.00675 -0.00105 -0.00008
I15 -0.00808 -0.00811 -0.00119
I16 0.04783 0.00369 -0.01723
I17 -0.01193 -0.00046 0.00353
I18 -0.00256 0.00038 0.00099
I19 -0.00303 0.00155 -0.00179
I20 -0.00101 0.00073 0.00070
I21 0.00004 -0.00063 0.00061
I22 0.00033 -0.00029 -0.00012
I23 -0.00124 0.00041 -0.00160
I24 0.00258 0.00169 0.00003
I25 -0.00016 0.00053 0.00196
I26 -0.00077 -0.00149 0.00016
I27 -0.00072 -0.00045 0.00028
I28 -0.00104 -0.00069 -0.00114
I29 -0.00051 -0.00032 0.00135
I30 0.00021 0.00010 0.00018
I31 0.00048 0.00108 0.00055
I32 -0.00008 0.00109 -0.00162
W1 -0.00054 -0.00070 -0.00114
W2 0.00215 -0.00116 0.00100
W3 0.00041 0.00012 0.00116
Bi1 0.00604 0.00254 0.00182
Bi2 -0.02140 0.00367 0.01379
Bi3 -0.00050 0.00194 -0.00082

I16 moved by 0.00744 0.01303 0.00005
Sb1 0.00071 0.00019 -0.00040
I1 -0.00186 -0.00358 0.00256
I2 -0.00033 0.00059 0.00001
I3 0.00127 0.00445 0.00012
I4 -0.00121 0.00008 0.00092
I5 0.00114 -0.00029 0.00002
I6 0.00036 -0.00045 0.00065
I7 -0.00043 -0.00084 0.00089
I8 0.00043 0.00058 0.00094
I9 -0.00018 -0.00046 -0.00149
I10 -0.00188 -0.00105 -0.00012
I11 0.00085 0.00343 -0.00480
I12 -0.00028 0.00031 0.00022
I13 -0.00083 0.00033 -0.00009
I14 0.00323 -0.00009 0.00016
I15 0.00692 0.00835 0.00090
I16 -0.02682 -0.02609 -0.00763
I17 0.00726 -0.00015 -0.00363
I18 0.00268 0.00083 -0.00003
I19 0.00226 -0.00149 -0.00011
I20 -0.00007 0.00059 0.00032
I21 0.00013 -0.00066 0.00010
I22 0.00025 -0.00015 -0.00048
I23 0.00069 -0.00058 0.00181
I24 0.00265 0.00209 -0.00373
I25 0.00117 -0.00045 -0.00113
I26 -0.00090 -0.00122 0.00033
I27 -0.00106 -0.00073 -0.00016
I28 -0.00102 -0.00093 -0.00137
I29 -0.00058 -0.00059 0.00057
I30 0.00041 0.00008 0.00023
I31 0.00109 0.00085 0.00138
I32 0.00006 0.00103 -0.00131
W1 -0.00089 0.00129 -0.00239
W2 0.00046 0.00026 0.00277
W3 0.00193 0.00126 0.00343
Bi1 -0.00253 -0.00079 -0.00179
Bi2 -0.00042 0.00300 0.00239
Bi3 0.00532 0.01100 0.00994

I16 moved by -0.00744 -0.01303 -0.00005
Sb1 -0.00101 0.00041 -0.00066
I1 -0.00094 -0.00088 -0.00533
I2 -0.00021 0.00067 0.00003
I3 0.00079 -0.00621 -0.00002
I4 -0.00112 0.00005 0.00118
I5 0.00034 -0.00006 0.00030
I6 0.00023 -0.00068 0.00037
I7 0.00074 0.00005 0.00031
I8 0.00009 -0.00076 0.00042
I9 -0.00045 0.00017 -0.00126
I10 0.00249 -0.00005 -0.00150
I11 -0.00108 -0.00108 0.00377
I12 -0.00059 0.00000 0.00007
I13 0.00017 0.00061 0.00007
I14 -0.00444 -0.00035 0.00061
I15 -0.00908 -0.00943 -0.00124
I16 0.02677 0.02469 0.00664
I17 -0.00594 -0.00048 0.00114
I18 -0.00263 0.00100 0.00215
I19 -0.00162 0.00193 -0.00070
I20 -0.00053 0.00062 0.00042
I21 -0.00015 -0.00088 0.00031
I22 0.00018 -0.00021 -0.00020
I23 -0.00083 0.00104 -0.00163
I24 0.00258 0.00176 0.00048
I25 0.00078 0.00021 0.00015
I26 -0.00082 -0.00149 0.00013
I27 -0.00064 -0.00064 0.00030
I28 -0.00099 -0.00072 -0.00125
I29 -0.00050 -0.00018 0.00148
I30 0.00028 0.00031 0.00001
I31 0.00036 0.00115 0.00044
I32 -0.00004 0.00101 -0.00163
W1 -0.00041 -0.00165 -0.00045
W2 0.00117 -0.00055 0.00267
W3 0.00041 -0.00020 0.00109
Bi1 0.00421 0.00144 -0.00023
Bi2 -0.00337 -0.00309 -0.00060
Bi3 -0.00420 -0.00751 -0.00782

I16 moved by 0.00240 0.00543 0.01378
Sb1 0.00019 -0.00005 0.00073
I1 -0.00179 -0.00328 0.00183
I2 -0.00048 0.00071 -0.00005
I3 0.00075 0.00065 -0.00081
I4 -0.00109 0.00005 0.00090
I5 0.00120 -0.00025 -0.00010
I6 0.00082 -0.00069 0.00134
I7 0.00000 -0.00067 0.00009
I8 -0.00002 0.00004 0.00000
I9 -0.00031 -0.00022 -0.00138
I10 -0.00091 0.00082 0.00070
I11 -0.00092 -0.00015 0.00115
I12 -0.00056 0.00020 0.00004
I13 -0.00036 0.00035 -0.00020
I14 -0.00119 -0.00088 -0.00077
I15 0.00470 0.00612 0.00062
I16 0.00657 -0.02712 -0.04530
I17 -0.00302 -0.00026 0.00028
I18 0.00166 -0.00008 -0.00117
I19 0.00202 -0.00073 0.00060
I20 -0.00068 0.00073 0.00074
I21 0.00038 -0.00043 0.00050
I22 0.00019 -0.00016 -0.00047
I23 0.00109 -0.00081 0.00271
I24 0.00280 0.00204 -0.00328
I25 -0.00044 0.00042 0.00287
I26 -0.00072 -0.00130 0.00023
I27 -0.00060 -0.00049 0.00030
I28 -0.00097 -0.00083 -0.00114
I29 -0.00055 -0.00072 0.00067
I30 0.00032 -0.00010 0.00029
I31 0.00134 0.00063 0.00193
I32 0.00003 0.00100 -0.00135
W1 -0.00217 0.00178 -0.00507
W2 0.00099 -0.00041 0.00070
W3 0.00135 0.00113 0.00228
Bi1 0.00073 0.00165 0.00176
Bi2 -0.01966 0.00595 0.02058
Bi3 0.00932 0.01537 0.01726

I16 moved by -0.00240 -0.00543 -0.01378
Sb1 -0.00050 0.00066 -0.00178
I1 -0.00099 -0.00117 -0.00464
I2 -0.00005 0.00055 0.00009
I3 0.00128 -0.00260 0.00088
I4 -0.00124 0.00008 0.00120
I5 0.00028 -0.00010 0.00041
I6 -0.00024 -0.00044 -0.00034
I7 0.00032 -0.00012 0.00111
I8 0.00054 -0.00022 0.00136
I9 -0.00032 -0.00006 -0.00136
I10 0.00150 -0.00187 -0.00225
I11 0.00070 0.00249 -0.00224
I12 -0.00032 0.00011 0.00024
I13 -0.00031 0.00059 0.00018
I14 -0.00013 0.00041 0.00153
I15 -0.00692 -0.00727 -0.00096
I16 -0.00608 0.02586 0.04445
I17 0.00434 -0.00037 -0.00276
I18 -0.00155 0.00189 0.00325
I19 -0.00133 0.00118 -0.00137
I20 0.00009 0.00048 -0.00002
I21 -0.00041 -0.00112 -0.00009
I22 0.00025 -0.00020 -0.00021
I23 -0.00128 0.00128 -0.00260
I24 0.00244 0.00181 0.00004
I25 0.00244 -0.00067 -0.00399
I26 -0.00101 -0.00141 0.00023
I27 -0.00111 -0.00089 -0.00015
I28 -0.00104 -0.00082 -0.00148
I29 -0.00054 -0.00005 0.00138
I30 0.00037 0.00050 -0.00005
I31 0.00009 0.00138 -0.00013
I32 -0.00001 0.00104 -0.00160
W1 0.00093 -0.00217 0.00231
W2 0.00064 0.00011 0.00479
W3 0.00100 -0.00007 0.00223
Bi1 0.00095 -0.00102 -0.00376
Bi2 0.01534 -0.00604 -0.01862
Bi3 -0.00813 -0.01177 -0.01531

I17 moved by 0.01500 0.00004 0.00005
Sb1 -0.00041 -0.00449 0.00166
I1 -0.00131 -0.00224 -0.00134
I2 -0.00014 0.00062 -0.00009
I3 0.00117 -0.00077 0.00022
I4 -0.00102 -0.00003 0.00096
I5 0.00136 0.00020 -0.00025
I6 0.00039 0.00054 -0.00111
I7 0.00096 0.00251 -0.00027
I8 0.00466 0.00864 0.00452
I9 -0.00029 -0.00006 -0.00132
I10 0.00045 0.00074 -0.00111
I11 0.00196 -0.00141 0.00116
I12 -0.00090 0.00231 -0.00120
I13 0.00001 0.00046 -0.00028
I14 0.00204 -0.00117 0.00159
I15 0.00054 -0.00072 0.00044
I16 0.01294 0.00032 -0.00648
I17 -0.04308 -0.00976 0.00308
I18 -0.00232 -0.00076 -0.00047
I19 0.00551 0.00088 -0.00008
I20 -0.00019 0.00232 0.00331
I21 -0.00002 -0.00137 -0.00062
I22 0.00036 -0.00019 -0.00046
I23 0.00007 0.00063 -0.00031
I24 0.00257 0.00199 -0.00158
I25 0.00164 -0.00051 -0.00119
I26 -0.00088 -0.00151 0.00033
I27 -0.00103 -0.00084 -0.00011
I28 -0.00085 -0.00073 -0.00098
I29 -0.00062 -0.00043 0.00107
I30 0.00042 0.00016 0.00016
I31 0.00054 0.00092 0.00078
I32 0.00009 0.00045 -0.00095
W1 -0.00043 -0.00087 0.00021
W2 0.00088 0.00111 0.00247
W3 0.00064 0.00056 0.00193
Bi1 0.00943 0.00575 0.00310
Bi2 0.00913 -0.00209 -0.00485
Bi3 -0.00430 -0.00113 -0.00194

I17 moved by -0.01500 -0.00004 -0.00005
Sb1 0.00011 0.00505 -0.00272
I1 -0.00147 -0.00220 -0.00148
I2 -0.00040 0.00065 0.00013
I3 0.00086 -0.00114 -0.00014
I4 -0.00131 0.00017 0.00115
I5 0.00012 -0.00055 0.00057
I6 0.00021 -0.00166 0.00211
I7 -0.00065 -0.00326 0.00147
I8 -0.00414 -0.00879 -0.00318
I9 -0.00034 -0.00023 -0.00143
I10 0.00021 -0.00182 -0.00054
I11 -0.00212 0.00370 -0.00222
I12 0.00004 -0.00200 0.00150
I13 -0.00066 0.00048 0.00027
I14 -0.00333 0.00070 -0.00084
I15 -0.00285 -0.00046 -0.00080
I16 -0.01202 -0.00066 0.00625
I17 0.04374 0.00995 -0.00437
I18 0.00243 0.00259 0.00255
I19 -0.00504 -0.00051 -0.00075
I20 -0.00044 -0.00111 -0.00256
I21 -0.00003 -0.00015 0.00106
I22 0.00007 -0.00016 -0.00022
I23 -0.00021 -0.00018 0.00050
I24 0.00267 0.00187 -0.00165
I25 0.00032 0.00027 0.00019
I26 -0.00084 -0.00120 0.00013
I27 -0.00068 -0.00054 0.00026
I28 -0.00117 -0.00092 -0.00165
I29 -0.00046 -0.00035 0.00098
I30 0.00027 0.00024 0.00008
I31 0.00091 0.00108 0.00105
I32 -0.00006 0.00158 -0.00199
W1 -0.00085 0.00051 -0.00303
W2 0.00075 -0.00138 0.00300
W3 0.00169 0.00050 0.00258
Bi1 -0.00808 -0.00559 -0.00548
Bi2 -0.01190 0.00175 0.00593
Bi3 0.00468 0.00380 0.00331

I17 moved by 0.00744 0.01303 0.00005
Sb1 -0.00084 -0.00563 0.00194
I1 -0.00140 -0.00232 -0.00121
I2 -0.00020 0.00061 -0.00003
I3 0.00107 -0.00074 0.00005
I4 -0.00104 0.00000 0.00100
I5 0.00146 0.00070 -0.00035
I6 0.00112 0.00056 -0.00208
I7 0.00213 0.00326 -0.00096
I8 0.00524 0.01010 0.00489
I9 -0.00037 0.00002 -0.00127
I10 0.00064 0.00046 -0.00193
I11 -0.00038 0.00048 0.00060
I12 0.00002 0.00417 -0.00059
I13 -0.00011 0.00069 -0.00007
I14 0.00096 -0.00188 0.00126
I15 -0.00125 0.00019 -0.00017
I16 0.00663 0.00016 -0.00320
I17 -0.02872 -0.03799 -0.02102
I18 -0.00227 0.00070 0.00188
I19 0.00366 -0.00007 -0.00110
I20 -0.00104 0.00338 0.00535
I21 -0.00007 -0.00100 -0.00007
I22 0.00032 -0.00019 -0.00039
I23 0.00002 0.00032 -0.00010
I24 0.00268 0.00205 -0.00164
I25 0.00148 -0.00005 -0.00030
I26 -0.00081 -0.00151 0.00030
I27 -0.00094 -0.00088 0.00008
I28 -0.00095 -0.00013 0.00001
I29 -0.00061 -0.00042 0.00110
I30 0.00044 0.00018 0.00009
I31 0.00045 0.00069 0.00087
I32 0.00013 0.00028 -0.00099
W1 -0.00045 0.00018 -0.00090
W2 0.00240 -0.00071 -0.00062
W3 0.00063 0.00037 0.00169
Bi1 0.01527 0.02073 0.01360
Bi2 -0.00338 0.00297 0.00427
Bi3 -0.00190 0.00026 -0.00002

I17 moved by -0.00744 -0.01303 -0.00005
Sb1 0.00054 0.00626 -0.00302
I1 -0.00138 -0.00212 -0.00162
I2 -0.00035 0.00065 0.00006
I3 0.00096 -0.00120 0.00004
I4 -0.00129 0.00014 0.00111
I5 0.00002 -0.00100 0.00067
I6 -0.00054 -0.00169 0.00314
I7 -0.00180 -0.00404 0.00211
I8 -0.00480 -0.01041 -0.00363
I9 -0.00026 -0.00030 -0.00148
I10 0.00003 -0.00156 0.00028
I11 0.00017 0.00188 -0.00167
I12 -0.00093 -0.00398 0.00085
I13 -0.00054 0.00024 0.00005
I14 -0.00227 0.00144 -0.00050
I15 -0.00105 -0.00143 -0.00019
I16 -0.00599 -0.00051 0.00312
I17 0.03110 0.03865 0.01973
I18 0.00242 0.00113 0.00019
I19 -0.00308 0.00050 0.00029
I20 0.00042 -0.00213 -0.00450
I21 0.00003 -0.00054 0.00047
I22 0.00011 -0.00017 -0.00029
I23 -0.00017 0.00012 0.00029
I24 0.00256 0.00181 -0.00158
I25 0.00048 -0.00018 -0.00068
I26 -0.00091 -0.00120 0.00015
I27 -0.00077 -0.00050 0.00007
I28 -0.00106 -0.00151 -0.00261
I29 -0.00048 -0.00036 0.00095
I30 0.00026 0.00022 0.00014
I31 0.00100 0.00131 0.00096
I32 -0.00010 0.00176 -0.00195
W1 -0.00083 -0.00055 -0.00193
W2 -0.00072 0.00037 0.00602
W3 0.00171 0.00069 0.00283
Bi1 -0.01461 -0.02125 -0.01672
Bi2 -0.00024 -0.00305 -0.00258
Bi3 0.00233 0.00250 0.00142

I17 moved by 0.00240 0.00543 0.01378
Sb1 -0.00050 -0.00364 0.00303
I1 -0.00160 -0.00229 -0.00110
I2 -0.00015 0.00050 -0.00004
I3 0.00096 -0.00088 -0.00017
I4 -0.00113 0.00005 0.00105
I5 0.00165 0.00044 -0.00045
I6 -0.00045 -0.00291 0.00348
I7 -0.00019 0.00015 0.00134
I8 0.00420 0.00809 0.00387
I9 -0.00050 0.00007 -0.00123
I10 0.00083 -0.00018 -0.00242
I11 0.00032 0.00167 -0.00162
I12 -0.00124 0.00237 -0.00160
I13 -0.00040 0.00075 -0.00016
I14 0.00044 -0.00106 0.00143
I15 -0.00152 -0.00087 -0.00051
I16 -0.00201 -0.00011 0.00124
I17 -0.00585 -0.03853 -0.05020
I18 -0.00176 0.00268 0.00397
I19 0.00085 -0.00083 -0.00198
I20 -0.00067 0.00463 0.00656
I21 0.00001 -0.00058 0.00066
I22 -0.00020 -0.00031 0.00010
I23 -0.00028 -0.00016 0.00060
I24 0.00274 0.00207 -0.00176
I25 0.00119 0.00037 0.00046
I26 -0.00076 -0.00144 0.00021
I27 -0.00067 -0.00071 0.00000
I28 -0.00100 0.00013 0.00039
I29 -0.00061 -0.00038 0.00111
I30 0.00046 0.00006 0.00005
I31 0.00062 0.00087 0.00088
I32 0.00009 0.00042 -0.00123
W1 -0.00037 0.00132 -0.00320
W2 0.00253 -0.00207 -0.00212
W3 0.00097 0.00011 0.00161
Bi1 0.01691 0.02331 0.02153
Bi2 -0.01375 0.00446 0.01387
Bi3 0.00084 0.00241 0.00237

I17 moved by -0.00240 -0.00543 -0.01378
Sb1 0.00019 0.00429 -0.00411
I1 -0.00118 -0.00215 -0.00174
I2 -0.00039 0.00076 0.00009
I3 0.00108 -0.00105 0.00026
I4 -0.00120 0.00009 0.00106
I5 -0.00017 -0.00079 0.00077
I6 0.00102 0.00175 -0.00241
I7 0.00050 -0.00094 -0.00014
I8 -0.00375 -0.00840 -0.00260
I9 -0.00013 -0.00036 -0.00152
I10 -0.00018 -0.00092 0.00078
I11 -0.00054 0.00070 0.00053
I12 0.00038 -0.00208 0.00191
I13 -0.00025 0.00019 0.00014
I14 -0.00179 0.00060 -0.00069
I15 -0.00078 -0.00039 0.00016
I16 0.00260 -0.00025 -0.00130
I17 0.00780 0.03934 0.04867
I18 0.00196 -0.00094 -0.00202
I19 -0.00018 0.00130 0.00119
I20 0.00007 -0.00327 -0.00561
I21 -0.00005 -0.00095 -0.00024
I22 0.00063 -0.00004 -0.00077
I23 0.00013 0.00060 -0.00040
I24 0.00250 0.00178 -0.00146
I25 0.00076 -0.00060 -0.00142
I26 -0.00096 -0.00127 0.00024
I27 -0.00104 -0.00067 0.00015
I28 -0.00101 -0.00175 -0.00296
I29 -0.00048 -0.00039 0.00094
I30 0.00024 0.00034 0.00018
I31 0.00082 0.00112 0.00095
I32 -0.00006 0.00163 -0.00171
W1 -0.00089 -0.00167 0.00033
W2 -0.00084 0.00169 0.00746
W3 0.00137 0.00095 0.00290
Bi1 -0.01635 -0.02398 -0.02435
Bi2 0.01056 -0.00462 -0.01229
Bi3 -0.00039 0.00037 -0.00096

I18 moved by 0.01500 0.00004 0.00005
Sb1 -0.00022 -0.00338 0.00033
I1 -0.00068 -0.00309 -0.00139
I2 0.00013 0.00081 -0.00050
I3 0.00173 -0.00166 0.00052
I4 -0.00082 -0.00045 0.00048
I5 0.00080 -0.00002 0.00012
I6 0.00051 -0.00023 0.00001
I7 0.00037 0.00086 0.00045
I8 0.00105 0.00154 0.00051
I9 -0.00107 0.00047 -0.00036
I10 0.00753 0.00677 0.00266
I11 0.00220 -0.00117 0.00369
I12 -0.00075 0.00333 -0.00147
I13 0.00021 0.00056 0.00002
I14 0.00127 -0.00111 -0.00042
I15 -0.00081 -0.00006 -0.00022
I16 0.00297 0.00144 0.00064
I17 -0.00175 -0.00166 -0.00231
I18 -0.04023 -0.01022 0.00321
I19 0.01246 -0.00618 -0.00698
I20 -0.00022 0.00056 0.00023
I21 -0.00007 -0.00077 0.00023
I22 0.00027 -0.00002 -0.00025
I23 0.00103 0.00185 -0.00386
I24 0.00234 0.00203 -0.00143
I25 0.00103 -0.00021 -0.00064
I26 -0.00068 -0.00143 0.00011
I27 -0.00097 -0.00073 -0.00002
I28 -0.00051 -0.00079 -0.00088
I29 -0.00073 -0.00086 0.00135
I30 0.00035 -0.00010 0.00032
I31 0.00056 0.00090 0.00082
I32 0.00002 0.00104 -0.00142
W1 -0.00077 -0.00158 0.00054
W2 0.00047 0.00030 0.00266
W3 0.00060 0.00143 0.00195
Bi1 0.01003 -0.00025 -0.00476
Bi2 0.00737 0.00740 0.00651
Bi3 -0.00502 0.00467 -0.00044

I18 moved by -0.01500 -0.00004 -0.00005
Sb1 -0.00008 0.00397 -0.00140
I1 -0.00209 -0.00137 -0.00142
I2 -0.00067 0.00045 0.00054
I3 0.00029 -0.00026 -0.00044
I4 -0.00151 0.00059 0.00162
I5 0.00067 -0.00033 0.00020
I6 0.00008 -0.00090 0.00101
I7 -0.00006 -0.00165 0.00074
I8 -0.00059 -0.00175 0.00085
I9 0.00044 -0.00074 -0.00236
I10 -0.00692 -0.00787 -0.00428
I11 -0.00238 0.00353 -0.00473
I12 -0.00011 -0.00306 0.00176
I13 -0.00087 0.00039 -0.00004
I14 -0.00262 0.00069 0.00121
I15 -0.00147 -0.00116 -0.00014
I16 -0.00217 -0.00172 -0.00069
I17 0.00300 0.00101 -0.00017
I18 0.04094 0.01134 -0.00249
I19 -0.01198 0.00672 0.00628
I20 -0.00038 0.00065 0.00051
I21 0.00004 -0.00077 0.00018
I22 0.00016 -0.00034 -0.00042
I23 -0.00117 -0.00140 0.00402
I24 0.00290 0.00183 -0.00180
I25 0.00092 -0.00003 -0.00035
I26 -0.00105 -0.00128 0.00035
I27 -0.00074 -0.00065 0.00017
I28 -0.00152 -0.00086 -0.00176
I29 -0.00036 0.00009 0.00070
I30 0.00035 0.00050 -0.00008
I31 0.00088 0.00110 0.00100
I32 0.00000 0.00099 -0.00152
W1 -0.00051 0.00125 -0.00338
W2 0.00117 -0.00060 0.00278
W3 0.00176 -0.00039 0.00254
Bi1 -0.00920 0.00102 0.00346
Bi2 -0.01063 -0.00701 -0.00428
Bi3 0.00546 -0.00200 0.00183

I18 moved by 0.00744 0.01303 0.00005
Sb1 -0.00008 -0.00402 0.00042
I1 -0.00158 -0.00201 -0.00109
I2 -0.00012 0.00069 -0.00014
I3 0.00136 -0.00105 0.00012
I4 -0.00105 -0.00008 0.00091
I5 0.00071 -0.00002 0.00016
I6 0.00042 -0.00046 0.00035
I7 0.00084 0.00158 0.00115
I8 0.00121 0.00148 -0.00022
I9 -0.00083 0.00129 0.00116
I10 0.00762 0.00777 0.00306
I11 0.00060 -0.00261 0.00138
I12 0.00079 0.00285 -0.00208
I13 -0.00003 0.00063 0.00012
I14 -0.00003 -0.00051 0.00022
I15 -0.00086 -0.00042 -0.00022
I16 0.00211 0.00028 -0.00060
I17 -0.00202 -0.00037 -0.00003
I18 -0.02973 -0.02978 -0.01963
I19 0.00727 -0.00332 -0.00413
I20 -0.00036 0.00072 0.00040
I21 0.00003 -0.00074 0.00032
I22 0.00033 -0.00025 -0.00021
I23 0.00157 0.00078 -0.00343
I24 0.00254 0.00190 -0.00182
I25 0.00113 -0.00018 -0.00055
I26 -0.00076 -0.00144 0.00019
I27 -0.00102 -0.00083 -0.00004
I28 -0.00055 -0.00047 -0.00079
I29 -0.00069 -0.00101 0.00117
I30 0.00045 -0.00007 0.00039
I31 0.00065 0.00083 0.00088
I32 0.00006 0.00106 -0.00140
W1 -0.00068 -0.00004 -0.00067
W2 0.00016 -0.00028 0.00183
W3 0.00133 0.00111 0.00152
Bi1 -0.00058 0.00345 0.00283
Bi2 0.01358 0.02006 0.01725
Bi3 -0.00381 0.00347 0.00121

I18 moved by -0.00744 -0.01303 -0.00005
Sb1 -0.00023 0.00459 -0.00150
I1 -0.00120 -0.00243 -0.00173
I2 -0.00042 0.00057 0.00018
I3 0.00068 -0.00091 -0.00003
I4 -0.00127 0.00021 0.00119
I5 0.00076 -0.00034 0.00016
I6 0.00017 -0.00067 0.00067
I7 -0.00049 -0.00229 0.00007
I8 -0.00075 -0.00168 0.00160
I9 0.00021 -0.00160 -0.00396
I10 -0.00692 -0.00878 -0.00464
I11 -0.00081 0.00490 -0.00246
I12 -0.00169 -0.00254 0.00241
I13 -0.00063 0.00031 -0.00015
I14 -0.00126 0.00005 0.00054
I15 -0.00144 -0.00081 -0.00014
I16 -0.00136 -0.00060 0.00050
I17 0.00326 -0.00027 -0.00242
I18 0.02894 0.03075 0.02053
I19 -0.00658 0.00375 0.00330
I20 -0.00024 0.00049 0.00034
I21 -0.00006 -0.00080 0.00009
I22 0.00010 -0.00010 -0.00046
I23 -0.00170 -0.00035 0.00357
I24 0.00270 0.00195 -0.00140
I25 0.00082 -0.00006 -0.00044
I26 -0.00096 -0.00127 0.00027
I27 -0.00069 -0.00055 0.00018
I28 -0.00146 -0.00117 -0.00183
I29 -0.00040 0.00023 0.00088
I30 0.00024 0.00046 -0.00015
I31 0.00080 0.00117 0.00095
I32 -0.00003 0.00097 -0.00154
W1 -0.00060 -0.00029 -0.00218
W2 0.00148 -0.00001 0.00360
W3 0.00099 -0.00003 0.00301
Bi1 0.00219 -0.00279 -0.00477
Bi2 -0.01635 -0.01934 -0.01442
Bi3 0.00420 -0.00073 0.00018

I18 moved by 0.00240 0.00543 0.01378
Sb1 0.00086 -0.00272 0.00202
I1 -0.00164 -0.00195 -0.00097
I2 -0.00096 0.00035 0.00091
I3 0.00077 -0.00038 -0.00053
I4 -0.00139 0.00036 0.00147
I5 0.00074 -0.00011 0.00001
I6 -0.00003 -0.00075 0.00109
I7 -0.00024 0.00041 -0.00014
I8 0.00110 0.00093 -0.00101
I9 -0.00067 0.00239 0.00239
I10 0.00643 0.00697 0.00226
I11 0.00221 -0.00137 0.00316
I12 -0.00094 -0.00036 0.00091
I13 0.00002 0.00076 0.00021
I14 0.00028 -0.00030 -0.00085
I15 -0.00112 -0.00055 -0.00029
I16 0.00103 -0.00126 -0.00208
I17 -0.00179 0.00145 0.00196
I18 -0.00790 -0.03450 -0.05711
I19 -0.00138 0.00142 0.00052
I20 -0.00047 0.00083 0.00051
I21 0.00014 -0.00071 0.00047
I22 0.00048 -0.00043 -0.00043
I23 -0.00177 -0.00192 0.00452
I24 0.00275 0.00187 -0.00205
I25 0.00106 -0.00011 -0.00038
I26 -0.00091 -0.00154 0.00028
I27 -0.00083 -0.00065 0.00000
I28 -0.00034 -0.00035 -0.00038
I29 -0.00070 -0.00117 0.00095
I30 0.00052 -0.00003 0.00037
I31 0.00091 0.00105 0.00087
I32 0.00001 0.00100 -0.00141
W1 -0.00018 0.00187 -0.00417
W2 0.00016 -0.00067 0.00107
W3 0.00206 0.00032 0.00050
Bi1 -0.01296 0.00479 0.01372
Bi2 0.01666 0.02389 0.02735
Bi3 -0.00197 0.00118 0.00429

I18 moved by -0.00240 -0.00543 -0.01378
Sb1 -0.00117 0.00328 -0.00309
I1 -0.00114 -0.00248 -0.00186
I2 0.00044 0.00092 -0.00089
I3 0.00127 -0.00156 0.00063
I4 -0.00093 -0.00024 0.00061
I5 0.00073 -0.00024 0.00031
I6 0.00064 -0.00038 -0.00008
I7 0.00055 -0.00118 0.00133
I8 -0.00061 -0.00112 0.00237
I9 0.00003 -0.00279 -0.00530
I10 -0.00572 -0.00797 -0.00382
I11 -0.00236 0.00369 -0.00418
I12 0.00005 0.00068 -0.00064
I13 -0.00068 0.00017 -0.00024
I14 -0.00157 -0.00016 0.00161
I15 -0.00118 -0.00069 -0.00006
I16 -0.00032 0.00089 0.00195
I17 0.00298 -0.00200 -0.00429
I18 0.00709 0.03500 0.05787
I19 0.00214 -0.00102 -0.00137
I20 -0.00013 0.00038 0.00023
I21 -0.00017 -0.00083 -0.00006
I22 -0.00005 0.00008 -0.00024
I23 0.00167 0.00240 -0.00440
I24 0.00249 0.00199 -0.00117
I25 0.00089 -0.00012 -0.00061
I26 -0.00081 -0.00117 0.00018
I27 -0.00088 -0.00073 0.00014
I28 -0.00170 -0.00130 -0.00228
I29 -0.00038 0.00040 0.00110
I30 0.00016 0.00043 -0.00013
I31 0.00054 0.00094 0.00096
I32 0.00001 0.00103 -0.00153
W1 -0.00112 -0.00224 0.00138
W2 0.00149 0.00038 0.00440
W3 0.00026 0.00077 0.00405
Bi1 0.01414 -0.00410 -0.01550
Bi2 -0.01903 -0.02271 -0.02445
Bi3 0.00236 0.00161 -0.00291

I19 moved by 0.01500 0.00004 0.00005
Sb1 -0.00140 0.00193 -0.00015
I1 -0.00123 -0.00220 -0.00173
I2 -0.00022 0.00087 -0.00018
I3 0.00466 -0.00641 0.00353
I4 -0.00039 -0.00066 -0.00165
I5 0.00102 -0.00004 0.00001
I6 0.00095 -0.00068 0.00099
I7 0.00031 -0.00042 0.00060
I8 -0.00077 -0.00210 0.00030
I9 -0.00044 0.00005 -0.00133
I10 0.00204 -0.00091 0.00057
I11 0.00165 0.00105 0.00030
I12 0.00042 -0.00238 0.00119
I13 -0.00004 0.00050 -0.00003
I14 -0.00209 0.00163 -0.00065
I15 -0.00174 -0.00103 -0.00069
I16 0.00371 0.00014 0.00104
I17 0.00599 0.00057 -0.00196
I18 0.01232 0.00192 -0.00342
I19 -0.04521 0.00874 0.02391
I20 -0.00050 0.00059 0.00040
I21 -0.00024 -0.00044 0.00031
I22 0.00052 -0.00023 -0.00010
I23 -0.00010 0.00066 -0.00020
I24 0.00253 0.00184 -0.00145
I25 0.00106 -0.00013 -0.00055
I26 -0.00047 -0.00109 -0.00018
I27 -0.00069 -0.00060 0.00031
I28 -0.00115 -0.00081 -0.00127
I29 -0.00083 -0.00054 0.00146
I30 0.00029 0.00006 0.00006
I31 0.00074 0.00103 0.00100
I32 -0.00001 0.00102 -0.00161
W1 -0.00123 -0.00101 -0.00152
W2 0.00159 -0.00010 0.00306
W3 -0.00028 0.00137 0.00315
Bi1 0.02616 -0.00518 -0.01793
Bi2 -0.00775 -0.00231 -0.00145
Bi3 0.00079 0.00531 -0.00415

I19 moved by -0.01500 -0.00004 -0.00005
Sb1 0.00108 -0.00137 -0.00090
I1 -0.00155 -0.00224 -0.00110
I2 -0.00032 0.00039 0.00022
I3 -0.00260 0.00443 -0.00341
I4 -0.00192 0.00079 0.00375
I5 0.00045 -0.00030 0.00031
I6 -0.00033 -0.00045 0.00005
I7 0.00001 -0.00035 0.00060
I8 0.00127 0.00192 0.00104
I9 -0.00020 -0.00033 -0.00141
I10 -0.00146 -0.00013 -0.00223
I11 -0.00192 0.00127 -0.00139
I12 -0.00127 0.00265 -0.00091
I13 -0.00062 0.00044 0.00000
I14 0.00078 -0.00208 0.00141
I15 -0.00055 -0.00020 0.00033
I16 -0.00301 -0.00048 -0.00120
I17 -0.00456 -0.00117 -0.00053
I18 -0.01206 -0.00009 0.00543
I19 0.04434 -0.00782 -0.02344
I20 -0.00011 0.00063 0.00034
I21 0.00019 -0.00110 0.00009
I22 -0.00008 -0.00012 -0.00058
I23 -0.00004 -0.00022 0.00039
I24 0.00270 0.00201 -0.00177
I25 0.00090 -0.00011 -0.00044
I26 -0.00125 -0.00163 0.00064
I27 -0.00102 -0.00078 -0.00017
I28 -0.00087 -0.00085 -0.00136
I29 -0.00026 -0.00023 0.00059
I30 0.00040 0.00034 0.00018
I31 0.00070 0.00097 0.00082
I32 0.00004 0.00102 -0.00133
W1 -0.00005 0.00065 -0.00130
W2 0.00007 -0.00019 0.00239
W3 0.00264 -0.00031 0.00135
Bi1 -0.02313 0.00536 0.01483
Bi2 0.00404 0.00221 0.00317
Bi3 -0.00042 -0.00254 0.00551

I19 moved by 0.00744 0.01303 0.00005
Sb1 0.00134 -0.00074 -0.00223
I1 -0.00172 -0.00243 -0.00082
I2 -0.00022 0.00059 0.00002
I3 -0.00226 0.00424 -0.00338
I4 -0.00065 -0.00074 -0.00053
I5 0.00034 0.00114 0.00063
I6 0.00043 -0.00014 0.00024
I7 0.00021 -0.00022 0.00083
I8 -0.00084 0.00062 0.00154
I9 0.00014 -0.00047 -0.00200
I10 0.00043 -0.00071 -0.00038
I11 0.00083 0.00131 -0.00030
I12 -0.00135 0.00052 0.00120
I13 -0.00015 0.00049 -0.00005
I14 0.00061 -0.00035 -0.00139
I15 -0.00090 -0.00022 -0.00061
I16 0.00088 -0.00108 0.00021
I17 0.00389 -0.00052 -0.00245
I18 0.00046 0.00107 0.00113
I19 -0.01453 -0.01474 0.01913
I20 -0.00019 0.00046 0.00023
I21 0.00050 0.00022 0.00110
I22 0.00042 -0.00026 -0.00030
I23 -0.00013 0.00028 -0.00005
I24 0.00267 0.00197 -0.00194
I25 0.00101 -0.00011 -0.00042
I26 -0.00082 -0.00097 0.00012
I27 -0.00098 -0.00059 -0.00017
I28 -0.00101 -0.00081 -0.00123
I29 -0.00041 -0.00033 0.00077
I30 0.00031 0.00002 0.00021
I31 0.00075 0.00088 0.00095
I32 0.00002 0.00100 -0.00137
W1 -0.00045 -0.00068 -0.00030
W2 0.00066 0.00000 0.00261
W3 -0.00033 0.00109 0.00386
Bi1 0.01374 0.00136 -0.01046
Bi2 -0.00270 0.00010 0.00084
Bi3 -0.00001 0.00875 -0.00523

I19 moved by -0.00744 -0.01303 -0.00005
Sb1 -0.00165 0.00132 0.00117
I1 -0.00107 -0.00201 -0.00200
I2 -0.00032 0.00067 0.00002
I3 0.00428 -0.00615 0.00345
I4 -0.00168 0.00089 0.00262
I5 0.00113 -0.00156 -0.00031
I6 0.00017 -0.00099 0.00078
I7 0.00010 -0.00055 0.00037
I8 0.00137 -0.00081 -0.00021
I9 -0.00078 0.00018 -0.00074
I10 0.00018 -0.00039 -0.00126
I11 -0.00107 0.00102 -0.00078
I12 0.00048 -0.00021 -0.00093
I13 -0.00052 0.00045 0.00003
I14 -0.00191 -0.00010 0.00213
I15 -0.00140 -0.00099 0.00023
I16 -0.00018 0.00072 -0.00033
I17 -0.00256 -0.00012 -0.00002
I18 -0.00041 0.00076 0.00099
I19 0.01538 0.01512 -0.01969
I20 -0.00041 0.00075 0.00050
I21 -0.00052 -0.00172 -0.00065
I22 0.00001 -0.00009 -0.00038
I23 -0.00001 0.00016 0.00024
I24 0.00257 0.00188 -0.00128
I25 0.00094 -0.00013 -0.00057
I26 -0.00090 -0.00175 0.00034
I27 -0.00073 -0.00079 0.00032
I28 -0.00100 -0.00084 -0.00140
I29 -0.00067 -0.00044 0.00128
I30 0.00039 0.00037 0.00003
I31 0.00070 0.00112 0.00088
I32 0.00000 0.00104 -0.00157
W1 -0.00083 0.00034 -0.00254
W2 0.00099 -0.00030 0.00283
W3 0.00269 -0.00005 0.00063
Bi1 -0.01211 -0.00082 0.00851
Bi2 -0.00096 -0.00017 0.00090
Bi3 0.00029 -0.00582 0.00640

I19 moved by 0.00240 0.00543 0.01378
Sb1 -0.00086 -0.00063 0.00113
I1 -0.00151 -0.00217 -0.00112
I2 -0.00037 0.00059 0.00018
I3 0.00220 -0.00286 0.00147
I4 -0.00278 0.00020 0.00655
I5 0.00123 0.00001 -0.00019
I6 0.00047 -0.00097 0.00148
I7 0.00016 -0.00033 0.00038
I8 -0.00023 0.00141 0.00149
I9 -0.00062 0.00005 -0.00082
I10 -0.00049 -0.00006 -0.00198
I11 -0.00052 0.00166 -0.00111
I12 -0.00010 0.00112 -0.00114
I13 -0.00048 0.00042 -0.00001
I14 -0.00136 -0.00144 0.00260
I15 -0.00176 -0.00099 -0.00079
I16 0.00168 -0.00098 0.00091
I17 0.00203 -0.00135 -0.00298
I18 -0.00641 0.00047 0.00345
I19 0.01776 0.00175 -0.03635
I20 -0.00021 0.00060 0.00034
I21 0.00102 0.00028 0.00164
I22 -0.00008 -0.00005 -0.00046
I23 0.00002 -0.00007 0.00052
I24 0.00265 0.00197 -0.00181
I25 0.00087 -0.00003 -0.00026
I26 -0.00101 -0.00192 0.00043
I27 -0.00071 -0.00084 0.00027
I28 -0.00075 -0.00052 -0.00093
I29 -0.00044 -0.00042 0.00091
I30 0.00045 0.00028 0.00006
I31 0.00067 0.00098 0.00091
I32 0.00005 0.00079 -0.00145
W1 -0.00056 0.00089 -0.00282
W2 -0.00003 -0.00074 0.00133
W3 0.00253 0.00008 0.00052
Bi1 -0.01375 0.00504 0.01482
Bi2 -0.00056 0.00127 0.00405
Bi3 0.00180 -0.00351 0.00877

I19 moved by -0.00240 -0.00543 -0.01378
Sb1 0.00054 0.00120 -0.00219
I1 -0.00127 -0.00227 -0.00171
I2 -0.00017 0.00067 -0.00014
I3 -0.00013 0.00088 -0.00135
I4 0.00040 -0.00008 -0.00428
I5 0.00024 -0.00037 0.00051
I6 0.00014 -0.00017 -0.00042
I7 0.00015 -0.00044 0.00082
I8 0.00078 -0.00163 -0.00020
I9 -0.00002 -0.00034 -0.00191
I10 0.00110 -0.00103 0.00033
I11 0.00033 0.00069 0.00003
I12 -0.00079 -0.00080 0.00142
I13 -0.00018 0.00052 -0.00001
I14 0.00009 0.00102 -0.00189
I15 -0.00055 -0.00025 0.00043
I16 -0.00101 0.00065 -0.00107
I17 -0.00079 0.00071 0.00053
I18 0.00654 0.00135 -0.00138
I19 -0.01764 -0.00142 0.03566
I20 -0.00039 0.00061 0.00040
I21 -0.00102 -0.00177 -0.00118
I22 0.00050 -0.00030 -0.00022
I23 -0.00016 0.00051 -0.00033
I24 0.00258 0.00189 -0.00141
I25 0.00108 -0.00021 -0.00072
I26 -0.00071 -0.00081 0.00004
I27 -0.00100 -0.00054 -0.00012
I28 -0.00126 -0.00112 -0.00168
I29 -0.00065 -0.00035 0.00114
I30 0.00025 0.00012 0.00017
I31 0.00077 0.00101 0.00091
I32 -0.00002 0.00124 -0.00149
W1 -0.00072 -0.00123 -0.00004
W2 0.00166 0.00042 0.00410
W3 -0.00017 0.00098 0.00395
Bi1 0.01599 -0.00444 -0.01695
Bi2 -0.00313 -0.00135 -0.00233
Bi3 -0.00140 0.00643 -0.00741

I20 moved by 0.01500 0.00004 0.00005
Sb1 -0.00157 0.00090 0.00062
I1 -0.00122 -0.00228 -0.00106
I2 0.00066 0.00012 -0.00097
I3 0.00112 -0.00086 -0.00033
I4 -0.00011 0.00007 0.00032
I5 0.00185 0.00015 -0.00173
I6 0.00116 -0.00035 0.00071
I7 0.00009 -0.00058 0.00044
I8 -0.00029 -0.00067 -0.00051
I9 0.00085 -0.00014 -0.00298
I10 0.00110 -0.00069 -0.00143
I11 0.00005 0.00097 -0.00046
I12 -0.00047 -0.00003 0.00019
I13 0.00283 0.00159 0.00283
I14 -0.00046 -0.00024 0.00003
I15 -0.00109 -0.00041 -0.00048
I16 0.00106 -0.00032 -0.00055
I17 0.00078 -0.00121 -0.00127
I18 0.00015 0.00080 0.00088
I19 0.00013 0.00046 -0.00037
I20 -0.08869 0.02269 0.03777
I21 0.02469 0.00060 0.00274
I22 0.00058 -0.00075 -0.00042
I23 0.00115 -0.00005 0.00136
I24 0.00282 0.00196 -0.00137
I25 0.00938 -0.00316 -0.00612
I26 -0.00077 -0.00174 0.00112
I27 0.00020 0.00036 0.00021
I28 -0.00422 -0.00195 -0.00347
I29 0.00145 0.00009 0.00081
I30 0.00513 -0.01282 0.00006
I31 0.00514 0.00661 0.00189
I32 0.00491 0.00708 -0.01402
W1 -0.00620 -0.00169 -0.00234
W2 0.03999 -0.01484 -0.01729
W3 -0.00089 -0.00377 0.00223
Bi1 0.00262 0.00237 0.00018
Bi2 -0.00363 0.00056 0.00180
Bi3 -0.00028 0.00117 0.00099

I20 moved by -0.01500 -0.00004 -0.00005
Sb1 0.00129 -0.00034 -0.00170
I1 -0.00156 -0.00215 -0.00177
I2 -0.00121 0.00115 0.00101
I3 0.00091 -0.00107 0.00042
I4 -0.00220 0.00006 0.00178
I5 -0.00040 -0.00051 0.00208
I6 -0.00057 -0.00071 0.00026
I7 0.00023 -0.00019 0.00077
I8 0.00081 0.00050 0.00187
I9 -0.00149 -0.00015 0.00024
I10 -0.00044 -0.00041 -0.00025
I11 -0.00025 0.00138 -0.00062
I12 -0.00041 0.00034 0.00009
I13 -0.00348 -0.00059 -0.00283
I14 -0.00082 -0.00022 0.00072
I15 -0.00121 -0.00082 0.00013
I16 -0.00035 -0.00004 0.00043
I17 0.00049 0.00058 -0.00119
I18 -0.00001 0.00103 0.00120
I19 0.00053 -0.00001 -0.00045
I20 0.09133 -0.02308 -0.03963
I21 -0.02548 -0.00221 -0.00243
I22 -0.00014 0.00039 -0.00027
I23 -0.00129 0.00050 -0.00114
I24 0.00242 0.00189 -0.00186
I25 -0.00760 0.00288 0.00507
I26 -0.00096 -0.00099 -0.00063
I27 -0.00191 -0.00171 -0.00008
I28 0.00220 0.00022 0.00072
I29 -0.00247 -0.00093 0.00128
I30 -0.00443 0.01339 0.00020
I31 -0.00367 -0.00449 -0.00012
I32 -0.00486 -0.00508 0.01121
W1 0.00490 0.00118 -0.00040
W2 -0.04089 0.01622 0.02544
W3 0.00333 0.00484 0.00227
Bi1 -0.00097 -0.00172 -0.00216
Bi2 -0.00004 -0.00066 -0.00008
Bi3 0.00068 0.00157 0.00042

I20 moved by 0.00744 0.01303 0.00005
Sb1 0.00016 0.00001 -0.00080
I1 -0.00136 -0.00233 -0.00110
I2 -0.00169 0.00056 0.00018
I3 0.00091 -0.00089 0.00001
I4 -0.00157 0.00004 0.00111
I5 0.00039 0.00105 -0.00082
I6 0.00035 -0.00102 0.00005
I7 0.00016 -0.00020 0.00062
I8 0.00011 0.00003 0.00048
I9 0.00005 0.00002 -0.00130
I10 0.00022 -0.00044 -0.00073
I11 -0.00006 0.00119 -0.00045
I12 -0.00043 -0.00001 0.00012
I13 -0.00282 0.00401 -0.00054
I14 -0.00117 -0.00015 0.00103
I15 -0.00109 -0.00036 -0.00031
I16 0.00060 -0.00020 -0.00019
I17 0.00216 0.00113 0.00143
I18 0.00007 0.00099 0.00113
I19 0.00021 0.00021 -0.00034
I20 -0.02505 -0.02982 0.00166
I21 0.01195 -0.00310 0.00154
I22 -0.00015 -0.00101 -0.00067
I23 0.00061 0.00045 0.00056
I24 0.00291 0.00233 -0.00145
I25 0.00367 0.00243 -0.00133
I26 -0.00064 -0.00111 -0.00024
I27 -0.00037 0.00052 0.00009
I28 -0.00284 0.00392 0.01028
I29 0.00090 0.00032 0.00066
I30 -0.00703 0.00804 -0.00026
I31 0.00352 0.00793 0.00048
I32 0.00682 0.00425 -0.01312
W1 0.00051 -0.00160 -0.00041
W2 0.00978 0.00159 -0.00115
W3 0.00070 -0.00082 0.00295
Bi1 0.00109 0.00111 -0.00078
Bi2 -0.00248 -0.00013 0.00132
Bi3 0.00088 0.00108 0.00029

I20 moved by -0.00744 -0.01303 -0.00005
Sb1 -0.00047 0.00059 -0.00027
I1 -0.00143 -0.00211 -0.00172
I2 0.00112 0.00069 -0.00015
I3 0.00112 -0.00104 0.00008
I4 -0.00074 0.00010 0.00099
I5 0.00109 -0.00138 0.00108
I6 0.00021 -0.00012 0.00095
I7 0.00015 -0.00058 0.00059
I8 0.00041 -0.00022 0.00087
I9 -0.00069 -0.00030 -0.00146
I10 0.00041 -0.00066 -0.00090
I11 -0.00013 0.00115 -0.00063
I12 -0.00045 0.00032 0.00016
I13 0.00226 -0.00311 0.00055
I14 -0.00013 -0.00031 -0.00026
I15 -0.00121 -0.00087 -0.00005
I16 0.00011 -0.00016 0.00007
I17 -0.00093 -0.00180 -0.00399
I18 0.00008 0.00083 0.00095
I19 0.00044 0.00025 -0.00048
I20 0.02407 0.03075 -0.00076
I21 -0.01212 0.00162 -0.00117
I22 0.00059 0.00063 -0.00003
I23 -0.00074 -0.00001 -0.00034
I24 0.00233 0.00152 -0.00178
I25 -0.00166 -0.00276 0.00025
I26 -0.00108 -0.00161 0.00071
I27 -0.00133 -0.00187 0.00005
I28 0.00078 -0.00559 -0.01281
I29 -0.00198 -0.00110 0.00138
I30 0.00764 -0.00762 0.00050
I31 -0.00188 -0.00557 0.00131
I32 -0.00685 -0.00221 0.01034
W1 -0.00179 0.00119 -0.00232
W2 -0.00775 -0.00179 0.00646
W3 0.00162 0.00188 0.00155
Bi1 0.00059 -0.00043 -0.00120
Bi2 -0.00121 0.00004 0.00039
Bi3 -0.00046 0.00165 0.00110

I20 moved by 0.00240 0.00543 0.01378
Sb1 0.00031 -0.00003 -0.00093
I1 -0.00157 -0.00231 -0.00128
I2 -0.00108 0.00064 0.00047
I3 0.00102 -0.00082 -0.00017
I4 -0.00164 0.00005 0.00117
I5 0.00039 -0.00169 0.00217
I6 -0.00009 -0.00106 0.00054
I7 0.00015 -0.00016 0.00061
I8 0.00090 0.00057 0.00154
I9 -0.00093 0.00040 -0.00112
I10 -0.00048 -0.00042 -0.00023
I11 -0.00010 0.00118 -0.00039
I12 -0.00043 0.00003 0.00017
I13 -0.00266 -0.00007 -0.00212
I14 -0.00167 -0.00001 0.00169
I15 -0.00115 -0.00036 -0.00023
I16 0.00011 -0.00006 0.00030
I17 0.00387 0.00390 0.00395
I18 -0.00006 0.00105 0.00120
I19 0.00032 0.00005 -0.00035
I20 0.03017 -0.03226 -0.05759
I21 0.00491 -0.00125 -0.00201
I22 0.00022 -0.00101 -0.00082
I23 -0.00007 0.00037 -0.00013
I24 0.00217 0.00180 -0.00195
I25 0.00040 0.00230 0.00545
I26 -0.00083 -0.00044 -0.00075
I27 -0.00136 -0.00080 -0.00020
I28 -0.00253 0.01457 0.02174
I29 0.00070 0.00035 0.00066
I30 -0.00349 0.00442 -0.00235
I31 0.00025 0.00293 -0.00039
I32 -0.00717 -0.00523 0.00674
W1 0.00232 0.00124 0.00069
W2 -0.02418 0.01238 0.01927
W3 0.00370 -0.00088 0.00534
Bi1 -0.00049 -0.00029 -0.00170
Bi2 -0.00153 -0.00004 0.00097
Bi3 0.00159 0.00096 0.00004

I20 moved by -0.00240 -0.00543 -0.01378
Sb1 -0.00061 0.00063 -0.00014
I1 -0.00121 -0.00213 -0.00153
I2 0.00053 0.00063 -0.00044
I3 0.00101 -0.00110 0.00025
I4 -0.00067 0.00009 0.00093
I5 0.00109 0.00137 -0.00188
I6 0.00068 -0.00010 0.00048
I7 0.00016 -0.00063 0.00059
I8 -0.00041 -0.00079 -0.00022
I9 0.00029 -0.00069 -0.00157
I10 0.00110 -0.00069 -0.00141
I11 -0.00010 0.00116 -0.00068
I12 -0.00045 0.00026 0.00012
I13 0.00198 0.00108 0.00211
I14 0.00035 -0.00044 -0.00091
I15 -0.00114 -0.00087 -0.00013
I16 0.00059 -0.00029 -0.00041
I17 -0.00276 -0.00473 -0.00665
I18 0.00021 0.00077 0.00087
I19 0.00034 0.00040 -0.00045
I20 -0.02926 0.03294 0.05779
I21 -0.00490 -0.00027 0.00245
I22 0.00022 0.00063 0.00014
I23 -0.00007 0.00007 0.00033
I24 0.00306 0.00205 -0.00128
I25 0.00174 -0.00255 -0.00637
I26 -0.00088 -0.00228 0.00122
I27 -0.00035 -0.00059 0.00035
I28 0.00049 -0.01577 -0.02370
I29 -0.00178 -0.00112 0.00137
I30 0.00419 -0.00410 0.00255
I31 0.00119 -0.00091 0.00215
I32 0.00714 0.00718 -0.00968
W1 -0.00359 -0.00152 -0.00351
W2 0.02426 -0.01235 -0.01367
W3 -0.00136 0.00189 -0.00085
Bi1 0.00220 0.00102 -0.00028
Bi2 -0.00214 -0.00006 0.00073
Bi3 -0.00114 0.00176 0.00135

I21 moved by 0.01500 0.00004 0.00005
Sb1 -0.00066 0.00075 -0.00061
I1 -0.00050 -0.00113 -0.00385
I2 0.00071 0.00042 -0.00107
I3 0.00128 -0.00098 -0.00023
I4 0.00056 0.00115 0.00040
I5 0.00073 -0.00025 0.00037
I6 0.00139 0.00088 -0.00071
I7 0.00020 -0.00041 0.00066
I8 0.00052 -0.00009 0.00139
I9 0.00083 -0.00004 -0.00343
I10 0.00030 -0.00065 -0.00081
I11 -0.00013 0.00126 -0.00054
I12 -0.00047 0.00028 0.00015
I13 0.00032 0.00119 0.00089
I14 -0.00062 -0.00025 0.00005
I15 -0.00155 -0.00074 0.00078
I16 0.00030 0.00001 0.00031
I17 0.00063 -0.00040 -0.00118
I18 0.00001 0.00100 0.00118
I19 0.00012 0.00094 0.00046
I20 0.02517 0.00013 0.00152
I21 -0.07234 -0.02695 -0.04256
I22 0.00091 -0.00049 -0.00095
I23 0.00051 0.00052 0.00004
I24 0.00218 0.00134 0.00020
I25 -0.00120 -0.00103 -0.00099
I26 -0.00006 -0.00104 -0.00132
I27 -0.00059 -0.00012 -0.00031
I28 0.00669 0.00171 0.00197
I29 0.00549 0.00134 -0.00150
I30 0.00310 0.01353 0.00112
I31 0.00231 0.00248 0.00185
I32 0.00324 -0.00299 0.01035
W1 -0.00452 -0.00336 -0.00023
W2 0.02943 0.01370 0.03093
W3 -0.00356 -0.00216 0.00668
Bi1 0.00121 -0.00036 -0.00172
Bi2 -0.00138 -0.00017 0.00062
Bi3 -0.00056 0.00096 0.00005

I21 moved by -0.01500 -0.00004 -0.00005
Sb1 0.00037 -0.00017 -0.00046
I1 -0.00228 -0.00330 0.00102
I2 -0.00129 0.00090 0.00112
I3 0.00075 -0.00096 0.00033
I4 -0.00290 -0.00104 0.00172
I5 0.00073 -0.00010 -0.00005
I6 -0.00080 -0.00195 0.00168
I7 0.00011 -0.00037 0.00054
I8 0.00000 -0.00010 -0.00004
I9 -0.00149 -0.00026 0.00073
I10 0.00032 -0.00045 -0.00083
I11 -0.00007 0.00108 -0.00054
I12 -0.00041 0.00003 0.00013
I13 -0.00098 -0.00024 -0.00092
I14 -0.00067 -0.00021 0.00070
I15 -0.00076 -0.00050 -0.00112
I16 0.00041 -0.00037 -0.00042
I17 0.00062 -0.00026 -0.00130
I18 0.00013 0.00083 0.00089
I19 0.00055 -0.00050 -0.00128
I20 -0.02501 0.00107 -0.00078
I21 0.07072 0.02415 0.04070
I22 -0.00047 0.00014 0.00027
I23 -0.00065 -0.00007 0.00016
I24 0.00306 0.00252 -0.00342
I25 0.00318 0.00076 -0.00006
I26 -0.00169 -0.00169 0.00181
I27 -0.00112 -0.00125 0.00045
I28 -0.00861 -0.00341 -0.00472
I29 -0.00682 -0.00219 0.00366
I30 -0.00248 -0.01304 -0.00088
I31 -0.00083 -0.00045 -0.00003
I32 -0.00328 0.00503 -0.01321
W1 0.00323 0.00291 -0.00257
W2 -0.02669 -0.01274 -0.02317
W3 0.00600 0.00333 -0.00229
Bi1 0.00046 0.00103 -0.00025
Bi2 -0.00229 0.00007 0.00108
Bi3 0.00097 0.00178 0.00135

I21 moved by 0.00744 0.01303 0.00005
Sb1 -0.00055 0.00037 -0.00052
I1 -0.00062 -0.00135 -0.00355
I2 0.00102 0.00117 -0.00071
I3 0.00125 -0.00091 -0.00020
I4 0.00065 0.00252 0.00060
I5 0.00063 -0.00015 0.00044
I6 0.00011 0.00190 -0.00100
I7 0.00022 -0.00032 0.00065
I8 0.00029 -0.00004 0.00075
I9 0.00041 0.00053 -0.00277
I10 0.00029 -0.00053 -0.00079
I11 -0.00015 0.00131 -0.00051
I12 -0.00048 0.00022 0.00015
I13 0.00034 0.00090 0.00084
I14 -0.00074 -0.00015 0.00053
I15 -0.00129 -0.00010 0.00008
I16 0.00020 0.00010 0.00040
I17 0.00009 -0.00028 -0.00096
I18 0.00004 0.00099 0.00115
I19 0.00050 0.00137 0.00061
I20 0.01341 -0.00273 0.00147
I21 -0.05854 -0.05311 -0.04132
I22 0.00080 0.00016 -0.00088
I23 -0.00008 0.00137 -0.00029
I24 0.00211 0.00160 -0.00005
I25 -0.00071 0.00269 0.00787
I26 -0.00032 -0.00085 -0.00163
I27 -0.00031 -0.00069 -0.00009
I28 0.00455 0.00448 0.00126
I29 0.00261 0.00176 -0.00087
I30 0.01168 0.02478 0.00170
I31 0.00190 0.00175 0.00168
I32 -0.00188 -0.00075 -0.00138
W1 -0.00418 -0.00262 -0.00010
W2 0.02909 0.01819 0.03260
W3 -0.00192 -0.00386 0.00604
Bi1 0.00109 0.00020 -0.00143
Bi2 -0.00109 -0.00034 0.00048
Bi3 -0.00043 0.00044 -0.00025

I21 moved by -0.00744 -0.01303 -0.00005
Sb1 0.00026 0.00020 -0.00055
I1 -0.00215 -0.00308 0.00070
I2 -0.00151 0.00008 0.00071
I3 0.00078 -0.00102 0.00030
I4 -0.00313 -0.00247 0.00157
I5 0.00083 -0.00020 -0.00011
I6 0.00054 -0.00312 0.00202
I7 0.00009 -0.00046 0.00056
I8 0.00022 -0.00014 0.00060
I9 -0.00108 -0.00082 0.00006
I10 0.00033 -0.00057 -0.00085
I11 -0.00005 0.00103 -0.00057
I12 -0.00040 0.00009 0.00012
I13 -0.00099 0.00004 -0.00087
I14 -0.00056 -0.00030 0.00024
I15 -0.00102 -0.00114 -0.00045
I16 0.00051 -0.00045 -0.00051
I17 0.00115 -0.00037 -0.00150
I18 0.00010 0.00083 0.00092
I19 0.00015 -0.00095 -0.00146
I20 -0.01392 0.00385 -0.00072
I21 0.05651 0.05061 0.03950
I22 -0.00036 -0.00052 0.00022
I23 -0.00006 -0.00092 0.00048
I24 0.00313 0.00225 -0.00315
I25 0.00265 -0.00297 -0.00882
I26 -0.00142 -0.00187 0.00211
I27 -0.00140 -0.00070 0.00022
I28 -0.00658 -0.00600 -0.00402
I29 -0.00372 -0.00253 0.00294
I30 -0.01068 -0.02362 -0.00145
I31 -0.00044 0.00026 0.00014
I32 0.00187 0.00283 -0.00165
W1 0.00281 0.00233 -0.00267
W2 -0.02573 -0.01810 -0.02475
W3 0.00440 0.00491 -0.00165
Bi1 0.00058 0.00047 -0.00053
Bi2 -0.00258 0.00024 0.00124
Bi3 0.00085 0.00229 0.00164

I21 moved by 0.00240 0.00543 0.01378
Sb1 -0.00076 0.00106 -0.00086
I1 0.00005 -0.00089 -0.00476
I2 0.00104 0.00096 -0.00064
I3 0.00126 -0.00090 -0.00031
I4 0.00014 0.00074 0.00049
I5 0.00093 -0.00008 0.00018
I6 0.00060 0.00141 -0.00089
I7 0.00023 -0.00041 0.00066
I8 0.00055 -0.00023 0.00153
I9 0.00090 0.00005 -0.00328
I10 0.00020 -0.00070 -0.00069
I11 -0.00009 0.00119 -0.00048
I12 -0.00042 0.00017 0.00020
I13 0.00028 0.00092 0.00029
I14 -0.00100 -0.00007 0.00105
I15 -0.00212 -0.00149 0.00251
I16 -0.00008 0.00003 0.00043
I17 -0.00035 -0.00015 -0.00061
I18 0.00008 0.00105 0.00130
I19 0.00050 0.00151 0.00101
I20 0.00654 -0.00066 -0.00192
I21 -0.06042 -0.04300 -0.07850
I22 0.00093 -0.00021 -0.00096
I23 -0.00022 0.00160 -0.00035
I24 0.00243 0.00156 0.00079
I25 -0.00096 0.01111 0.01705
I26 -0.00038 -0.00073 -0.00142
I27 -0.00098 -0.00079 -0.00047
I28 0.00499 0.00337 0.00620
I29 -0.00008 0.00194 -0.00023
I30 0.00619 0.01190 -0.00220
I31 0.00134 0.00148 0.00155
I32 0.00988 -0.00664 0.01481
W1 -0.00308 -0.00255 0.00130
W2 0.03543 0.02077 0.04198
W3 -0.00383 -0.00380 0.00743
Bi1 0.00084 0.00001 -0.00194
Bi2 -0.00081 -0.00027 0.00009
Bi3 0.00023 0.00074 -0.00035

I21 moved by -0.00240 -0.00543 -0.01378
Sb1 0.00046 -0.00048 -0.00022
I1 -0.00286 -0.00358 0.00202
I2 -0.00153 0.00029 0.00064
I3 0.00077 -0.00103 0.00040
I4 -0.00245 -0.00059 0.00161
I5 0.00054 -0.00027 0.00015
I6 -0.00001 -0.00255 0.00189
I7 0.00008 -0.00037 0.00054
I8 -0.00003 0.00005 -0.00016
I9 -0.00154 -0.00034 0.00054
I10 0.00042 -0.00040 -0.00095
I11 -0.00011 0.00114 -0.00059
I12 -0.00046 0.00014 0.00008
I13 -0.00094 0.00002 -0.00032
I14 -0.00030 -0.00038 -0.00026
I15 -0.00015 0.00029 -0.00292
I16 0.00079 -0.00038 -0.00055
I17 0.00163 -0.00050 -0.00187
I18 0.00006 0.00077 0.00078
I19 0.00014 -0.00112 -0.00187
I20 -0.00725 0.00187 0.00261
I21 0.05671 0.03945 0.07566
I22 -0.00050 -0.00015 0.00029
I23 0.00008 -0.00116 0.00052
I24 0.00282 0.00231 -0.00408
I25 0.00283 -0.01103 -0.01758
I26 -0.00135 -0.00198 0.00189
I27 -0.00074 -0.00060 0.00061
I28 -0.00703 -0.00498 -0.00867
I29 -0.00096 -0.00270 0.00226
I30 -0.00544 -0.01143 0.00235
I31 0.00010 0.00051 0.00026
I32 -0.00964 0.00847 -0.01745
W1 0.00178 0.00224 -0.00408
W2 -0.03025 -0.01923 -0.03395
W3 0.00619 0.00486 -0.00291
Bi1 0.00082 0.00067 -0.00003
Bi2 -0.00288 0.00018 0.00163
Bi3 0.00019 0.00198 0.00173

I22 moved by 0.01500 0.00004 0.00005
Sb1 0.00173 0.00305 0.00131
I1 -0.00159 -0.00215 -0.00099
I2 0.00875 -0.00174 -0.00477
I3 0.00099 -0.00097 0.00013
I4 0.00613 -0.00486 0.00347
I5 0.00094 -0.00039 -0.00027
I6 0.00494 0.00354 -0.01052
I7 -0.00062 -0.00121 0.00052
I8 0.00016 -0.00037 0.00065
I9 0.00127 -0.00151 -0.00094
I10 0.00018 -0.00045 -0.00086
I11 -0.00034 0.00173 -0.00079
I12 -0.00112 -0.00075 -0.00065
I13 0.00055 0.00118 0.00156
I14 -0.00079 -0.00036 0.00032
I15 -0.00111 -0.00058 -0.00014
I16 0.00024 -0.00007 -0.00011
I17 0.00077 -0.00028 -0.00172
I18 0.00013 0.00101 0.00128
I19 0.00063 0.00029 -0.00080
I20 0.00005 -0.00003 0.00055
I21 0.00067 -0.00050 0.00076
I22 -0.09169 0.03286 0.03573
I23 0.00608 -0.01503 0.00139
I24 0.00458 0.00002 -0.00158
I25 0.00226 -0.00085 -0.00162
I26 0.00117 -0.00171 -0.00042
I27 0.02437 0.00179 0.00131
I28 0.00226 0.00260 0.00063
I29 -0.00063 -0.00331 0.00099
I30 0.00114 -0.00075 0.00085
I31 -0.00155 0.00019 -0.00084
I32 0.00158 0.00032 -0.00122
W1 0.03870 -0.01848 -0.02864
W2 -0.00438 0.00162 0.00033
W3 -0.00598 0.00599 0.00328
Bi1 0.00082 0.00056 -0.00051
Bi2 -0.00158 -0.00172 0.00157
Bi3 0.00029 0.00132 0.00077

I22 moved by -0.01500 -0.00004 -0.00005
Sb1 -0.00200 -0.00243 -0.00236
I1 -0.00119 -0.00229 -0.00184
I2 -0.00918 0.00307 0.00489
I3 0.00104 -0.00097 -0.00003
I4 -0.00850 0.00505 -0.00131
I5 0.00053 0.00003 0.00058
I6 -0.00435 -0.00465 0.01142
I7 0.00088 0.00040 0.00066
I8 0.00035 0.00018 0.00071
I9 -0.00194 0.00126 -0.00180
I10 0.00044 -0.00065 -0.00078
I11 0.00014 0.00062 -0.00031
I12 0.00023 0.00102 0.00093
I13 -0.00121 -0.00026 -0.00157
I14 -0.00050 -0.00010 0.00046
I15 -0.00119 -0.00065 -0.00022
I16 0.00046 -0.00028 0.00000
I17 0.00047 -0.00036 -0.00074
I18 0.00001 0.00081 0.00080
I19 0.00003 0.00016 -0.00001
I20 -0.00066 0.00124 0.00019
I21 -0.00070 -0.00105 -0.00034
I22 0.08913 -0.03148 -0.03382
I23 -0.00625 0.01531 -0.00120
I24 0.00064 0.00387 -0.00164
I25 -0.00030 0.00060 0.00063
I26 -0.00302 -0.00093 0.00085
I27 -0.02536 -0.00304 -0.00110
I28 -0.00432 -0.00436 -0.00326
I29 -0.00046 0.00259 0.00105
I30 -0.00045 0.00116 -0.00062
I31 0.00300 0.00190 0.00277
I32 -0.00156 0.00167 -0.00168
W1 -0.03757 0.01625 0.02308
W2 0.00607 -0.00182 0.00510
W3 0.00839 -0.00505 0.00121
Bi1 0.00085 0.00014 -0.00147
Bi2 -0.00208 0.00159 0.00016
Bi3 0.00013 0.00142 0.00061

I22 moved by 0.00744 0.01303 0.00005
Sb1 0.00043 0.00083 -0.00020
I1 -0.00137 -0.00235 -0.00103
I2 0.00184 0.00418 -0.00019
I3 0.00106 -0.00101 0.00011
I4 -0.00065 -0.00087 0.00057
I5 0.00078 -0.00020 0.00016
I6 0.00622 0.00171 -0.01038
I7 0.00031 -0.00094 0.00153
I8 0.00019 -0.00023 0.00059
I9 -0.00063 -0.00037 -0.00134
I10 0.00026 -0.00052 -0.00076
I11 -0.00010 0.00130 -0.00068
I12 -0.00069 -0.00062 0.00007
I13 -0.00042 0.00071 0.00067
I14 -0.00069 -0.00031 0.00054
I15 -0.00102 -0.00048 -0.00032
I16 0.00039 -0.00015 -0.00007
I17 0.00068 -0.00031 -0.00159
I18 0.00024 0.00081 0.00096
I19 0.00043 0.00020 -0.00046
I20 -0.00062 -0.00024 -0.00001
I21 0.00005 -0.00014 0.00030
I22 -0.01635 -0.02476 -0.00028
I23 -0.00884 0.00807 -0.00080
I24 0.00134 0.00432 -0.00148
I25 0.00049 -0.00015 -0.00051
I26 0.00019 -0.00062 -0.00055
I27 0.01218 -0.00178 0.00088
I28 -0.00004 0.00287 -0.00085
I29 0.00028 -0.00062 0.00035
I30 0.00106 0.00046 0.00000
I31 -0.00102 0.00746 0.01175
I32 0.00132 0.00188 -0.00230
W1 0.00233 0.00070 -0.00276
W2 0.00149 -0.00060 0.00357
W3 -0.00007 -0.00011 0.00369
Bi1 0.00058 0.00093 -0.00086
Bi2 -0.00192 -0.00036 0.00124
Bi3 0.00030 0.00133 0.00047

I22 moved by -0.00744 -0.01303 -0.00005
Sb1 -0.00075 -0.00028 -0.00088
I1 -0.00141 -0.00209 -0.00179
I2 -0.00248 -0.00282 0.00034
I3 0.00098 -0.00092 -0.00003
I4 -0.00172 0.00103 0.00158
I5 0.00069 -0.00015 0.00016
I6 -0.00559 -0.00286 0.01127
I7 0.00002 0.00016 -0.00029
I8 0.00032 0.00005 0.00076
I9 -0.00001 0.00010 -0.00141
I10 0.00037 -0.00058 -0.00087
I11 -0.00010 0.00103 -0.00039
I12 -0.00018 0.00094 0.00022
I13 -0.00024 0.00023 -0.00069
I14 -0.00061 -0.00015 0.00024
I15 -0.00128 -0.00075 -0.00004
I16 0.00031 -0.00020 -0.00004
I17 0.00056 -0.00033 -0.00086
I18 -0.00010 0.00102 0.00112
I19 0.00023 0.00025 -0.00036
I20 0.00001 0.00147 0.00076
I21 -0.00008 -0.00141 0.00011
I22 0.01708 0.02439 -0.00050
I23 0.00877 -0.00761 0.00101
I24 0.00386 -0.00044 -0.00174
I25 0.00147 -0.00009 -0.00047
I26 -0.00194 -0.00207 0.00101
I27 -0.01373 0.00035 -0.00071
I28 -0.00209 -0.00474 -0.00178
I29 -0.00137 -0.00010 0.00170
I30 -0.00036 -0.00003 0.00023
I31 0.00250 -0.00545 -0.01001
I32 -0.00122 0.00028 -0.00065
W1 -0.00400 -0.00103 0.00006
W2 0.00014 0.00031 0.00182
W3 0.00250 0.00108 0.00080
Bi1 0.00109 -0.00025 -0.00110
Bi2 -0.00176 0.00029 0.00047
Bi3 0.00012 0.00141 0.00092

I22 moved by 0.00240 0.00543 0.01378
Sb1 -0.00047 -0.00129 -0.00050
I1 -0.00103 -0.00196 -0.00229
I2 -0.00355 0.00373 0.00578
I3 0.00097 -0.00101 0.00019
I4 -0.00035 -0.00189 0.00786
I5 0.00057 -0.00017 0.00023
I6 -0.00767 -0.00643 0.01044
I7 0.00388 0.00107 0.00723
I8 0.00022 -0.00007 0.00059
I9 -0.00112 0.00029 -0.00086
I10 0.00039 -0.00051 -0.00062
I11 -0.00014 0.00115 -0.00073
I12 0.00060 -0.00006 0.00136
I13 -0.00104 0.00063 -0.00007
I14 -0.00041 -0.00038 0.00058
I15 -0.00124 -0.00085 0.00010
I16 0.00018 -0.00021 -0.00014
I17 0.00053 -0.00030 -0.00091
I18 0.00022 0.00095 0.00085
I19 0.00058 0.00013 -0.00053
I20 -0.00052 -0.00001 -0.00015
I21 -0.00058 -0.00078 -0.00021
I22 0.02884 -0.02965 -0.06281
I23 -0.00432 0.00480 -0.00376
I24 0.00066 0.00411 -0.00128
I25 0.00027 0.00004 0.00005
I26 -0.00095 -0.00005 -0.00049
I27 0.00328 -0.00093 -0.00201
I28 -0.00222 -0.00003 -0.00233
I29 -0.00055 0.00075 0.00050
I30 0.00075 0.00117 -0.00048
I31 -0.00050 0.01593 0.01945
I32 -0.00017 0.00195 -0.00172
W1 -0.02245 0.01118 0.01962
W2 0.00357 -0.00083 0.00534
W3 0.00501 -0.00286 0.00161
Bi1 -0.00013 0.00107 -0.00154
Bi2 -0.00157 -0.00016 0.00101
Bi3 0.00046 0.00148 0.00063

I22 moved by -0.00240 -0.00543 -0.01378
Sb1 0.00017 0.00184 -0.00053
I1 -0.00175 -0.00248 -0.00053
I2 0.00290 -0.00247 -0.00580
I3 0.00106 -0.00091 -0.00011
I4 -0.00197 0.00209 -0.00590
I5 0.00090 -0.00018 0.00010
I6 0.00841 0.00543 -0.00951
I7 -0.00343 -0.00183 -0.00574
I8 0.00029 -0.00011 0.00075
I9 0.00049 -0.00058 -0.00190
I10 0.00024 -0.00059 -0.00101
I11 -0.00006 0.00118 -0.00033
I12 -0.00149 0.00040 -0.00108
I13 0.00040 0.00030 0.00004
I14 -0.00089 -0.00007 0.00018
I15 -0.00106 -0.00038 -0.00046
I16 0.00053 -0.00014 0.00003
I17 0.00071 -0.00033 -0.00154
I18 -0.00007 0.00087 0.00123
I19 0.00008 0.00032 -0.00028
I20 -0.00009 0.00124 0.00089
I21 0.00055 -0.00076 0.00061
I22 -0.02999 0.02984 0.06285
I23 0.00414 -0.00431 0.00399
I24 0.00455 -0.00024 -0.00196
I25 0.00170 -0.00028 -0.00102
I26 -0.00075 -0.00267 0.00094
I27 -0.00505 -0.00046 0.00213
I28 0.00022 -0.00162 -0.00026
I29 -0.00053 -0.00153 0.00154
I30 -0.00006 -0.00075 0.00071
I31 0.00197 -0.01438 -0.01815
I32 0.00020 0.00012 -0.00124
W1 0.02268 -0.01191 -0.02278
W2 -0.00196 0.00047 0.00011
W3 -0.00274 0.00395 0.00300
Bi1 0.00182 -0.00041 -0.00043
Bi2 -0.00211 0.00008 0.00070
Bi3 -0.00003 0.00124 0.00076

I23 moved by 0.01500 0.00004 0.00005
Sb1 0.00015 0.00043 -0.00072
I1 -0.00154 -0.00225 -0.00090
I2 0.00370 0.00408 -0.00988
I3 0.00099 -0.00102 0.00004
I4 -0.00041 0.00042 0.00034
I5 0.00067 -0.00008 0.00035
I6 0.00470 -0.00105 0.00113
I7 0.00021 -0.00042 0.00073
I8 0.00024 -0.00016 0.00066
I9 0.00110 0.00100 -0.00182
I10 0.00042 -0.00043 -0.00063
I11 -0.00008 0.00130 -0.00051
I12 -0.00081 0.00006 0.00021
I13 0.00021 0.00020 0.00055
I14 -0.00077 -0.00020 0.00039
I15 -0.00103 -0.00046 -0.00038
I16 0.00153 0.00004 0.00098
I17 0.00076 -0.00029 -0.00148
I18 0.00116 0.00216 -0.00148
I19 0.00030 0.00017 -0.00028
I20 0.00093 0.00069 0.00013
I21 0.00056 -0.00112 0.00007
I22 0.00638 -0.01375 -0.00063
I23 -0.03121 0.00393 -0.00067
I24 0.00376 0.00039 -0.00154
I25 0.00428 0.00054 -0.00078
I26 -0.00121 -0.00162 0.00017
I27 0.00303 0.01157 0.00094
I28 0.00018 -0.00144 -0.00085
I29 -0.00108 -0.00136 -0.00057
I30 -0.00046 0.00014 0.00031
I31 0.00473 -0.00223 0.01147
I32 -0.00042 0.00179 -0.00166
W1 0.00069 -0.00312 0.00015
W2 0.00025 -0.00072 0.00307
W3 -0.00078 0.00135 0.00280
Bi1 0.00113 0.00038 -0.00122
Bi2 -0.00257 -0.00037 0.00087
Bi3 0.00032 0.00145 0.00063

I23 moved by -0.01500 -0.00004 -0.00005
Sb1 -0.00045 0.00015 -0.00035
I1 -0.00125 -0.00218 -0.00192
I2 -0.00426 -0.00280 0.00984
I3 0.00105 -0.00091 0.00005
I4 -0.00189 -0.00032 0.00177
I5 0.00080 -0.00027 -0.00002
I6 -0.00412 -0.00020 -0.00001
I7 0.00010 -0.00035 0.00047
I8 0.00027 -0.00002 0.00070
I9 -0.00174 -0.00133 -0.00092
I10 0.00020 -0.00067 -0.00100
I11 -0.00012 0.00104 -0.00057
I12 -0.00007 0.00025 0.00007
I13 -0.00087 0.00074 -0.00058
I14 -0.00053 -0.00025 0.00038
I15 -0.00126 -0.00077 0.00002
I16 -0.00079 -0.00038 -0.00105
I17 0.00048 -0.00035 -0.00097
I18 -0.00103 -0.00035 0.00361
I19 0.00036 0.00028 -0.00053
I20 -0.00151 0.00052 0.00062
I21 -0.00060 -0.00044 0.00033
I22 -0.00596 0.01354 -0.00002
I23 0.03089 -0.00323 0.00066
I24 0.00148 0.00344 -0.00168
I25 -0.00209 -0.00078 -0.00021
I26 -0.00050 -0.00111 0.00029
I27 -0.00476 -0.01285 -0.00078
I28 -0.00232 -0.00020 -0.00178
I29 -0.00004 0.00054 0.00267
I30 0.00115 0.00025 -0.00005
I31 -0.00328 0.00426 -0.00975
I32 0.00044 0.00026 -0.00127
W1 -0.00183 0.00242 -0.00287
W2 0.00138 0.00040 0.00230
W3 0.00312 -0.00017 0.00170
Bi1 0.00056 0.00029 -0.00077
Bi2 -0.00111 0.00027 0.00083
Bi3 0.00011 0.00127 0.00076

I23 moved by 0.00744 0.01303 0.00005
Sb1 0.00016 0.00045 -0.00014
I1 -0.00125 -0.00225 -0.00144
I2 0.00446 0.00246 -0.01033
I3 0.00106 -0.00105 -0.00009
I4 -0.00395 0.00267 0.00116
I5 0.00077 -0.00023 -0.00010
I6 0.00257 0.00866 -0.00261
I7 0.00000 -0.00070 0.00015
I8 0.00026 0.00001 0.00052
I9 0.00011 0.00218 -0.00167
I10 0.00018 -0.00070 -0.00129
I11 -0.00010 0.00132 -0.00063
I12 -0.00068 0.00049 -0.00031
I13 0.00061 0.00033 0.00182
I14 -0.00075 -0.00011 0.00037
I15 -0.00149 -0.00100 -0.00016
I16 0.00077 -0.00079 -0.00022
I17 0.00105 -0.00041 -0.00173
I18 0.00202 0.00130 -0.00240
I19 0.00070 0.00004 -0.00062
I20 0.00007 0.00101 0.00028
I21 0.00053 0.00005 0.00101
I22 -0.00996 0.00839 0.00004
I23 -0.01210 -0.08716 0.04072
I24 0.00200 0.00406 -0.00173
I25 0.00059 0.00182 0.00077
I26 -0.00192 0.00060 0.00061
I27 0.01390 0.02423 0.00082
I28 0.00047 -0.00011 -0.00015
I29 0.00018 0.00819 0.00330
I30 -0.00004 0.00097 0.00038
I31 0.00016 -0.00126 0.00084
I32 -0.00044 0.00322 -0.00280
W1 -0.00212 0.03514 -0.03025
W2 0.00118 -0.00617 0.00115
W3 0.00260 -0.00917 0.00198
Bi1 0.00002 0.00030 -0.00023
Bi2 -0.00244 0.00054 0.00202
Bi3 0.00082 0.00268 0.00096

I23 moved by -0.00744 -0.01303 -0.00005
Sb1 -0.00045 0.00014 -0.00093
I1 -0.00153 -0.00219 -0.00139
I2 -0.00501 -0.00123 0.01027
I3 0.00097 -0.00088 0.00019
I4 0.00166 -0.00257 0.00093
I5 0.00070 -0.00013 0.00042
I6 -0.00184 -0.00974 0.00374
I7 0.00031 -0.00008 0.00105
I8 0.00026 -0.00020 0.00083
I9 -0.00075 -0.00263 -0.00111
I10 0.00044 -0.00041 -0.00034
I11 -0.00010 0.00103 -0.00046
I12 -0.00020 -0.00018 0.00060
I13 -0.00127 0.00062 -0.00183
I14 -0.00055 -0.00034 0.00040
I15 -0.00081 -0.00024 -0.00020
I16 -0.00006 0.00042 0.00012
I17 0.00020 -0.00023 -0.00072
I18 -0.00188 0.00053 0.00449
I19 -0.00004 0.00041 -0.00019
I20 -0.00067 0.00020 0.00044
I21 -0.00055 -0.00160 -0.00060
I22 0.01031 -0.00879 -0.00073
I23 0.01231 0.08506 -0.03832
I24 0.00327 -0.00027 -0.00149
I25 0.00131 -0.00203 -0.00171
I26 0.00022 -0.00335 -0.00015
I27 -0.01516 -0.02490 -0.00060
I28 -0.00259 -0.00154 -0.00249
I29 -0.00128 -0.00900 -0.00119
I30 0.00073 -0.00058 -0.00013
I31 0.00134 0.00326 0.00108
I32 0.00044 -0.00114 -0.00015
W1 0.00004 -0.03341 0.02496
W2 0.00054 0.00585 0.00429
W3 -0.00032 0.01032 0.00251
Bi1 0.00164 0.00039 -0.00175
Bi2 -0.00124 -0.00064 -0.00027
Bi3 -0.00038 0.00008 0.00043

I23 moved by 0.00240 0.00543 0.01378
Sb1 0.00001 -0.00045 -0.00097
I1 -0.00102 -0.00205 -0.00225
I2 -0.00821 -0.00440 0.00979
I3 0.00096 -0.00089 0.00003
I4 -0.00174 -0.00022 0.00101
I5 0.00066 -0.00007 0.00047
I6 0.00131 -0.00102 0.00468
I7 0.00026 -0.00036 0.00035
I8 0.00029 -0.00001 0.00071
I9 0.00054 -0.00005 -0.00191
I10 0.00010 -0.00045 -0.00114
I11 -0.00007 0.00104 -0.00054
I12 -0.00028 0.00006 0.00120
I13 -0.00030 -0.00001 0.00014
I14 -0.00051 -0.00040 0.00049
I15 -0.00123 -0.00065 0.00027
I16 0.00204 0.00051 0.00189
I17 0.00041 -0.00035 -0.00086
I18 -0.00283 -0.00065 0.00550
I19 0.00021 0.00015 -0.00003
I20 0.00094 0.00059 -0.00001
I21 0.00013 -0.00079 0.00026
I22 -0.00308 0.00237 -0.00361
I23 -0.00423 0.00645 -0.04855
I24 0.00225 0.00192 -0.00144
I25 0.00108 -0.00023 -0.00060
I26 -0.00113 -0.00138 0.00096
I27 0.00415 0.00750 -0.00267
I28 -0.00074 -0.00135 -0.00146
I29 -0.00133 0.00479 0.00896
I30 0.00028 0.00059 -0.00015
I31 0.01007 -0.00443 0.01507
I32 -0.00020 0.00125 -0.00126
W1 -0.00012 -0.01036 0.01046
W2 -0.00051 -0.00009 0.00422
W3 0.00222 0.00166 0.00150
Bi1 0.00123 0.00070 -0.00201
Bi2 -0.00160 -0.00004 0.00070
Bi3 -0.00003 0.00114 0.00076

I23 moved by -0.00240 -0.00543 -0.01378
Sb1 -0.00033 0.00104 -0.00011
I1 -0.00177 -0.00239 -0.00056
I2 0.00781 0.00575 -0.00983
I3 0.00107 -0.00103 0.00005
I4 -0.00057 0.00036 0.00108
I5 0.00081 -0.00029 -0.00015
I6 -0.00073 -0.00024 -0.00364
I7 0.00005 -0.00041 0.00086
I8 0.00023 -0.00018 0.00064
I9 -0.00118 -0.00024 -0.00084
I10 0.00053 -0.00065 -0.00049
I11 -0.00013 0.00130 -0.00054
I12 -0.00060 0.00024 -0.00091
I13 -0.00036 0.00095 -0.00016
I14 -0.00079 -0.00005 0.00028
I15 -0.00106 -0.00057 -0.00063
I16 -0.00125 -0.00084 -0.00190
I17 0.00083 -0.00029 -0.00159
I18 0.00291 0.00243 -0.00334
I19 0.00045 0.00030 -0.00078
I20 -0.00155 0.00062 0.00075
I21 -0.00016 -0.00076 0.00013
I22 0.00355 -0.00281 0.00290
I23 0.00402 -0.00594 0.04902
I24 0.00299 0.00194 -0.00179
I25 0.00088 -0.00001 -0.00040
I26 -0.00058 -0.00133 -0.00053
I27 -0.00583 -0.00886 0.00276
I28 -0.00127 -0.00030 -0.00116
I29 0.00029 -0.00577 -0.00722
I30 0.00041 -0.00020 0.00039
I31 -0.00888 0.00658 -0.01354
I32 0.00023 0.00079 -0.00167
W1 -0.00112 0.01016 -0.01311
W2 0.00215 -0.00017 0.00125
W3 0.00008 -0.00061 0.00311
Bi1 0.00046 -0.00003 0.00004
Bi2 -0.00208 -0.00007 0.00100
Bi3 0.00045 0.00156 0.00062

I24 moved by 0.01500 0.00004 0.00005
Sb1 -0.00049 0.00015 -0.00049
I1 0.01204 0.00495 -0.00823
I2 0.00009 0.00039 -0.00035
I3 0.00109 -0.00095 0.00010
I4 -0.00261 -0.00019 0.00061
I5 0.00091 -0.00019 0.00004
I6 0.00089 -0.00044 -0.00017
I7 0.00011 -0.00026 0.00058
I8 0.00010 -0.00002 0.00060
I9 0.01950 -0.00189 0.00008
I10 0.00032 -0.00057 -0.00103
I11 -0.00021 0.00118 -0.00045
I12 -0.00042 0.00022 0.00014
I13 0.00433 0.00148 0.00385
I14 -0.00056 -0.00021 0.00042
I15 -0.00336 0.00082 -0.00472
I16 0.00039 -0.00016 0.00013
I17 0.00058 -0.00022 -0.00113
I18 -0.00020 0.00098 0.00121
I19 0.00024 0.00033 -0.00039
I20 -0.00009 0.00083 -0.00025
I21 -0.00045 -0.00110 0.00020
I22 0.00220 -0.00278 -0.00179
I23 0.00107 -0.00116 0.00005
I24 -0.04156 -0.01265 0.00984
I25 0.00255 0.00072 -0.00174
I26 0.00222 0.00707 0.00057
I27 -0.00051 -0.00044 0.00031
I28 -0.00099 -0.00050 -0.00107
I29 -0.00167 -0.00370 0.00449
I30 0.00080 0.00005 -0.00029
I31 0.00083 0.00123 0.00074
I32 0.00271 0.00131 -0.00243
W1 -0.00296 -0.00015 0.00040
W2 0.00004 0.00072 0.00438
W3 0.00422 0.00439 -0.00421
Bi1 0.00096 0.00019 -0.00122
Bi2 -0.00149 0.00000 0.00055
Bi3 -0.00063 0.00058 0.00070

I24 moved by -0.01500 -0.00004 -0.00005
Sb1 0.00017 0.00045 -0.00058
I1 -0.01477 -0.00948 0.00543
I2 -0.00063 0.00086 0.00039
I3 0.00095 -0.00098 -0.00001
I4 0.00027 0.00034 0.00154
I5 0.00057 -0.00016 0.00028
I6 -0.00029 -0.00069 0.00118
I7 0.00020 -0.00051 0.00062
I8 0.00042 -0.00017 0.00075
I9 -0.02086 0.00167 -0.00290
I10 0.00030 -0.00053 -0.00060
I11 0.00001 0.00116 -0.00060
I12 -0.00047 0.00009 0.00014
I13 -0.00505 -0.00053 -0.00387
I14 -0.00075 -0.00024 0.00036
I15 0.00111 -0.00201 0.00436
I16 0.00033 -0.00018 -0.00023
I17 0.00067 -0.00041 -0.00133
I18 0.00035 0.00085 0.00088
I19 0.00041 0.00013 -0.00042
I20 -0.00050 0.00039 0.00097
I21 0.00041 -0.00044 0.00020
I22 -0.00174 0.00235 0.00110
I23 -0.00121 0.00159 0.00016
I24 0.04777 0.01699 -0.01243
I25 -0.00056 -0.00094 0.00073
I26 -0.00394 -0.00991 -0.00012
I27 -0.00121 -0.00095 -0.00017
I28 -0.00102 -0.00116 -0.00155
I29 0.00059 0.00291 -0.00241
I30 -0.00010 0.00036 0.00051
I31 0.00061 0.00077 0.00109
I32 -0.00258 0.00079 -0.00059
W1 0.00166 -0.00013 -0.00324
W2 0.00157 -0.00106 0.00115
W3 -0.00227 -0.00371 0.00814
Bi1 0.00071 0.00047 -0.00075
Bi2 -0.00220 -0.00008 0.00116
Bi3 0.00103 0.00212 0.00066

I24 moved by 0.00744 0.01303 0.00005
Sb1 -0.00063 0.00012 -0.00076
I1 0.01236 0.01327 -0.01520
I2 -0.00012 0.00102 -0.00039
I3 0.00108 -0.00104 0.00023
I4 -0.00319 0.00180 0.00499
I5 0.00093 -0.00017 0.00010
I6 0.00033 0.00007 0.00013
I7 0.00029 -0.00041 0.00075
I8 0.00020 0.00003 0.00069
I9 0.00943 -0.00256 -0.00120
I10 0.00048 -0.00057 -0.00099
I11 -0.00016 0.00117 -0.00034
I12 -0.00041 0.00029 0.00017
I13 0.00369 0.00136 0.00376
I14 -0.00060 -0.00009 0.00045
I15 -0.00068 0.00020 -0.00774
I16 0.00057 -0.00012 0.00009
I17 0.00065 -0.00018 -0.00108
I18 0.00002 0.00087 0.00108
I19 0.00021 0.00036 -0.00038
I20 -0.00016 0.00110 -0.00022
I21 -0.00074 -0.00097 -0.00005
I22 -0.00049 0.00188 -0.00001
I23 -0.00085 0.00249 -0.00087
I24 -0.03183 -0.03948 0.02103
I25 0.00274 0.00212 -0.00164
I26 0.00717 0.01311 0.00135
I27 -0.00036 -0.00061 0.00028
I28 -0.00107 -0.00059 -0.00116
I29 -0.00250 -0.00089 -0.00120
I30 0.00066 0.00040 -0.00039
I31 0.00109 0.00105 0.00091
I32 0.00124 0.00231 -0.00277
W1 -0.00193 -0.00210 -0.00002
W2 0.00140 -0.00163 0.00493
W3 0.00345 0.00651 -0.00393
Bi1 0.00100 -0.00009 -0.00134
Bi2 -0.00182 0.00007 0.00050
Bi3 -0.00147 -0.00011 0.00023

I24 moved by -0.00744 -0.01303 -0.00005
Sb1 0.00032 0.00047 -0.00031
I1 -0.01532 -0.01780 0.01288
I2 -0.00042 0.00025 0.00042
I3 0.00096 -0.00089 -0.00014
I4 0.00088 -0.00164 -0.00289
I5 0.00055 -0.00019 0.00022
I6 0.00025 -0.00120 0.00090
I7 0.00003 -0.00037 0.00046
I8 0.00032 -0.00021 0.00067
I9 -0.01017 0.00236 -0.00156
I10 0.00014 -0.00053 -0.00064
I11 -0.00004 0.00117 -0.00073
I12 -0.00047 0.00002 0.00011
I13 -0.00437 -0.00045 -0.00378
I14 -0.00070 -0.00036 0.00032
I15 -0.00157 -0.00140 0.00743
I16 0.00015 -0.00022 -0.00019
I17 0.00060 -0.00046 -0.00137
I18 0.00012 0.00096 0.00100
I19 0.00044 0.00009 -0.00043
I20 -0.00043 0.00011 0.00094
I21 0.00070 -0.00057 0.00045
I22 0.00092 -0.00224 -0.00065
I23 0.00067 -0.00200 0.00105
I24 0.03808 0.04395 -0.02424
I25 -0.00071 -0.00230 0.00059
I26 -0.00920 -0.01636 -0.00095
I27 -0.00136 -0.00078 -0.00014
I28 -0.00096 -0.00106 -0.00146
I29 0.00139 0.00006 0.00329
I30 0.00005 0.00000 0.00061
I31 0.00036 0.00095 0.00092
I32 -0.00120 -0.00025 -0.00020
W1 0.00070 0.00173 -0.00284
W2 0.00021 0.00131 0.00058
W3 -0.00162 -0.00558 0.00796
Bi1 0.00068 0.00076 -0.00064
Bi2 -0.00187 -0.00015 0.00120
Bi3 0.00187 0.00281 0.00114

I24 moved by 0.00240 0.00543 0.01378
Sb1 -0.00009 0.00054 -0.00025
I1 -0.00448 -0.00745 0.02354
I2 -0.00033 0.00093 -0.00010
I3 0.00054 -0.00054 -0.00059
I4 -0.00253 0.00648 0.01134
I5 0.00080 -0.00031 -0.00013
I6 0.00047 -0.00004 0.00017
I7 -0.00006 -0.00035 0.00043
I8 0.00005 -0.00014 0.00062
I9 0.00503 -0.00175 -0.00322
I10 0.00001 -0.00065 -0.00081
I11 -0.00029 0.00103 0.00000
I12 -0.00039 0.00012 0.00007
I13 0.00664 0.00225 0.00568
I14 -0.00034 -0.00072 0.00005
I15 -0.00941 -0.01103 0.01033
I16 -0.00107 -0.00152 -0.00087
I17 0.00067 -0.00032 -0.00131
I18 0.00023 0.00057 0.00070
I19 0.00043 -0.00016 -0.00045
I20 -0.00003 0.00084 -0.00023
I21 0.00136 -0.00015 0.00197
I22 -0.00015 0.00093 0.00016
I23 -0.00038 0.00104 -0.00006
I24 0.00118 0.00412 -0.05762
I25 0.00057 0.00015 -0.00034
I26 0.00269 0.00573 -0.00006
I27 -0.00099 -0.00082 0.00033
I28 -0.00109 -0.00078 -0.00092
I29 0.00240 -0.00621 0.01026
I30 0.00075 0.00050 -0.00024
I31 0.00080 0.00109 0.00085
I32 0.00018 0.00107 -0.00102
W1 -0.00051 -0.00117 -0.00101
W2 -0.00120 -0.00224 0.00121
W3 -0.00566 0.00184 -0.00281
Bi1 0.00044 0.00058 -0.00064
Bi2 -0.00130 0.00041 0.00068
Bi3 0.00507 0.00613 0.00430

I24 moved by -0.00240 -0.00543 -0.01378
Sb1 -0.00021 0.00005 -0.00081
I1 0.00141 0.00239 -0.02507
I2 -0.00022 0.00034 0.00015
I3 0.00149 -0.00138 0.00066
I4 0.00024 -0.00658 -0.00963
I5 0.00067 -0.00004 0.00045
I6 0.00012 -0.00109 0.00086
I7 0.00038 -0.00042 0.00077
I8 0.00046 -0.00004 0.00074
I9 -0.00557 0.00147 0.00052
I10 0.00061 -0.00045 -0.00082
I11 0.00009 0.00131 -0.00108
I12 -0.00049 0.00019 0.00021
I13 -0.00740 -0.00136 -0.00582
I14 -0.00095 0.00026 0.00071
I15 0.00697 0.00960 -0.01048
I16 0.00176 0.00116 0.00076
I17 0.00058 -0.00032 -0.00114
I18 -0.00009 0.00125 0.00137
I19 0.00023 0.00060 -0.00036
I20 -0.00057 0.00036 0.00097
I21 -0.00138 -0.00138 -0.00156
I22 0.00057 -0.00128 -0.00081
I23 0.00024 -0.00063 0.00027
I24 0.00535 0.00107 0.05420
I25 0.00135 -0.00041 -0.00063
I26 -0.00444 -0.00844 0.00059
I27 -0.00072 -0.00056 -0.00018
I28 -0.00093 -0.00087 -0.00170
I29 -0.00360 0.00557 -0.00844
I30 -0.00006 -0.00011 0.00048
I31 0.00065 0.00091 0.00097
I32 -0.00017 0.00095 -0.00189
W1 -0.00075 0.00084 -0.00187
W2 0.00285 0.00197 0.00417
W3 0.00725 -0.00113 0.00659
Bi1 0.00123 0.00010 -0.00132
Bi2 -0.00236 -0.00050 0.00104
Bi3 -0.00459 -0.00335 -0.00285

I25 moved by 0.01500 0.00004 0.00005
Sb1 -0.00071 0.00050 0.00024
I1 -0.00150 -0.00214 0.00022
I2 0.00498 -0.00258 0.00043
I3 0.00123 -0.00108 -0.00014
I4 -0.00030 -0.00065 0.00111
I5 0.00152 -0.00041 -0.00026
I6 0.00117 -0.00216 0.00106
I7 -0.00002 -0.00065 0.00032
I8 0.00041 0.00021 0.00044
I9 0.00062 -0.00087 -0.00193
I10 0.00031 -0.00061 -0.00101
I11 -0.00011 0.00139 -0.00069
I12 -0.00082 0.00044 -0.00027
I13 0.00059 0.00087 0.00066
I14 -0.00104 -0.00003 0.00010
I15 -0.00079 -0.00024 -0.00104
I16 0.00149 -0.00059 -0.00163
I17 0.00128 -0.00011 -0.00118
I18 0.00012 0.00106 0.00106
I19 0.00041 0.00022 -0.00053
I20 0.00821 -0.00112 -0.00104
I21 -0.00220 -0.00139 -0.00109
I22 0.00148 -0.00146 -0.00081
I23 0.00303 -0.00195 0.00052
I24 0.00416 0.00302 -0.00273
I25 -0.08350 0.02865 0.04239
I26 0.00021 -0.00202 0.00108
I27 0.00006 -0.00018 0.00070
I28 0.02677 0.00063 0.00115
I29 -0.00059 -0.00045 0.00109
I30 0.00434 0.00480 -0.01084
I31 0.00198 0.00217 0.00227
I32 0.00503 -0.01273 -0.00169
W1 -0.00615 0.00273 -0.00169
W2 0.03275 -0.01754 -0.02891
W3 -0.00259 0.00311 0.00100
Bi1 0.00077 -0.00037 -0.00078
Bi2 -0.00303 -0.00011 0.00146
Bi3 0.00041 0.00164 0.00097

I25 moved by -0.01500 -0.00004 -0.00005
Sb1 0.00040 0.00006 -0.00130
I1 -0.00128 -0.00231 -0.00305
I2 -0.00554 0.00385 -0.00033
I3 0.00080 -0.00085 0.00023
I4 -0.00205 0.00079 0.00101
I5 -0.00004 0.00005 0.00058
I6 -0.00057 0.00106 -0.00006
I7 0.00034 -0.00012 0.00089
I8 0.00011 -0.00039 0.00091
I9 -0.00126 0.00057 -0.00082
I10 0.00031 -0.00048 -0.00062
I11 -0.00009 0.00095 -0.00039
I12 -0.00006 -0.00013 0.00055
I13 -0.00125 0.00006 -0.00068
I14 -0.00027 -0.00041 0.00069
I15 -0.00151 -0.00100 0.00069
I16 -0.00078 0.00024 0.00154
I17 -0.00003 -0.00051 -0.00127
I18 0.00001 0.00077 0.00101
I19 0.00025 0.00023 -0.00029
I20 -0.00874 0.00240 0.00192
I21 0.00218 -0.00011 0.00158
I22 -0.00108 0.00113 0.00016
I23 -0.00334 0.00249 -0.00035
I24 0.00106 0.00081 -0.00047
I25 0.08316 -0.02749 -0.04103
I26 -0.00193 -0.00073 -0.00059
I27 -0.00177 -0.00120 -0.00056
I28 -0.02804 -0.00221 -0.00366
I29 -0.00051 -0.00034 0.00094
I30 -0.00366 -0.00436 0.01096
I31 -0.00051 -0.00016 -0.00044
I32 -0.00503 0.01464 -0.00127
W1 0.00481 -0.00312 -0.00121
W2 -0.02933 0.01563 0.03175
W3 0.00496 -0.00199 0.00346
Bi1 0.00090 0.00104 -0.00118
Bi2 -0.00064 0.00002 0.00026
Bi3 0.00002 0.00109 0.00042

I25 moved by 0.00744 0.01303 0.00005
Sb1 -0.00108 0.00041 -0.00009
I1 -0.00131 -0.00190 -0.00127
I2 -0.00048 0.00047 -0.00074
I3 0.00126 -0.00110 -0.00016
I4 -0.00143 -0.00029 0.00114
I5 0.00166 -0.00028 -0.00039
I6 0.00112 -0.00035 -0.00033
I7 0.00015 -0.00044 0.00052
I8 0.00036 0.00017 0.00064
I9 -0.00009 -0.00040 -0.00142
I10 0.00028 -0.00067 -0.00087
I11 -0.00008 0.00119 -0.00053
I12 -0.00041 0.00021 0.00019
I13 -0.00061 0.00087 -0.00064
I14 -0.00064 -0.00019 0.00048
I15 -0.00098 -0.00038 -0.00046
I16 0.00035 -0.00039 -0.00022
I17 0.00060 0.00004 -0.00079
I18 0.00002 0.00097 0.00108
I19 0.00036 0.00024 -0.00039
I20 0.00119 0.00385 0.00084
I21 -0.00190 0.00219 0.00886
I22 0.00022 -0.00049 -0.00044
I23 0.00206 0.00074 -0.00052
I24 0.00406 0.00422 -0.00272
I25 -0.01571 -0.02290 0.00546
I26 0.00055 0.00048 -0.00001
I27 -0.00031 0.00054 0.00063
I28 0.01318 -0.00259 0.00021
I29 -0.00042 0.00017 0.00079
I30 0.00620 0.00289 -0.01176
I31 0.00124 0.00234 0.00168
I32 -0.00972 0.01205 -0.00164
W1 -0.00312 -0.00291 -0.00165
W2 0.00327 0.00006 0.00085
W3 0.00086 -0.00028 0.00335
Bi1 0.00067 0.00010 -0.00116
Bi2 -0.00148 -0.00003 0.00085
Bi3 0.00010 0.00141 0.00060

I25 moved by -0.00744 -0.01303 -0.00005
Sb1 0.00079 0.00017 -0.00099
I1 -0.00148 -0.00255 -0.00157
I2 -0.00010 0.00080 0.00082
I3 0.00077 -0.00083 0.00025
I4 -0.00091 0.00042 0.00097
I5 -0.00020 -0.00008 0.00072
I6 -0.00054 -0.00075 0.00135
I7 0.00016 -0.00033 0.00069
I8 0.00015 -0.00035 0.00071
I9 -0.00054 0.00011 -0.00133
I10 0.00034 -0.00042 -0.00076
I11 -0.00011 0.00115 -0.00055
I12 -0.00047 0.00010 0.00009
I13 -0.00007 0.00006 0.00059
I14 -0.00065 -0.00026 0.00030
I15 -0.00133 -0.00086 0.00012
I16 0.00036 0.00004 0.00010
I17 0.00064 -0.00067 -0.00167
I18 0.00012 0.00086 0.00100
I19 0.00030 0.00021 -0.00042
I20 -0.00193 -0.00258 0.00001
I21 0.00190 -0.00371 -0.00849
I22 0.00021 0.00014 -0.00022
I23 -0.00223 -0.00026 0.00071
I24 0.00109 -0.00048 -0.00045
I25 0.01783 0.02259 -0.00659
I26 -0.00220 -0.00307 0.00048
I27 -0.00141 -0.00191 -0.00048
I28 -0.01511 0.00087 -0.00281
I29 -0.00066 -0.00093 0.00125
I30 -0.00546 -0.00251 0.01185
I31 0.00019 -0.00034 0.00014
I32 0.00984 -0.01006 -0.00128
W1 0.00192 0.00250 -0.00120
W2 -0.00187 -0.00024 0.00467
W3 0.00149 0.00134 0.00119
Bi1 0.00101 0.00057 -0.00081
Bi2 -0.00219 -0.00007 0.00085
Bi3 0.00033 0.00132 0.00079

I25 moved by 0.00240 0.00543 0.01378
Sb1 0.00136 0.00004 -0.00125
I1 -0.00106 -0.00196 -0.00294
I2 -0.00194 0.00088 0.00426
I3 0.00073 -0.00080 0.00025
I4 -0.00139 0.00019 0.00100
I5 -0.00060 0.00006 0.00103
I6 -0.00011 0.00094 -0.00031
I7 0.00018 -0.00024 0.00081
I8 -0.00003 0.00002 0.00063
I9 -0.00058 0.00026 -0.00131
I10 0.00004 -0.00048 -0.00070
I11 -0.00011 0.00109 -0.00054
I12 -0.00070 0.00026 -0.00010
I13 -0.00140 -0.00004 -0.00097
I14 -0.00050 -0.00009 0.00078
I15 -0.00147 -0.00076 0.00024
I16 -0.00201 0.00037 0.00358
I17 -0.00006 0.00038 -0.00023
I18 -0.00009 0.00095 0.00118
I19 0.00028 0.00034 -0.00020
I20 -0.00524 0.00411 0.00655
I21 -0.00118 0.00937 0.01746
I22 -0.00087 0.00032 0.00013
I23 0.00041 0.00201 -0.00083
I24 0.00204 0.00233 -0.00148
I25 0.03559 -0.02600 -0.05488
I26 -0.00054 0.00007 -0.00074
I27 -0.00171 0.00007 0.00025
I28 0.00335 -0.00185 -0.00383
I29 0.00028 0.00079 0.00069
I30 -0.00783 -0.00712 0.01038
I31 -0.00046 0.00149 0.00081
I32 -0.00607 0.00924 -0.00489
W1 0.00516 -0.00533 -0.00248
W2 -0.01680 0.01032 0.02370
W3 0.00223 -0.00219 0.00484
Bi1 0.00073 -0.00012 -0.00134
Bi2 0.00002 -0.00008 0.00005
Bi3 0.00033 0.00119 0.00040

I25 moved by -0.00240 -0.00543 -0.01378
Sb1 -0.00167 0.00055 0.00018
I1 -0.00173 -0.00248 0.00014
I2 0.00146 0.00038 -0.00432
I3 0.00131 -0.00113 -0.00016
I4 -0.00094 -0.00005 0.00110
I5 0.00208 -0.00042 -0.00072
I6 0.00071 -0.00209 0.00132
I7 0.00013 -0.00053 0.00039
I8 0.00054 -0.00021 0.00072
I9 -0.00006 -0.00054 -0.00143
I10 0.00059 -0.00062 -0.00094
I11 -0.00008 0.00125 -0.00054
I12 -0.00017 0.00004 0.00038
I13 0.00074 0.00099 0.00093
I14 -0.00076 -0.00035 0.00003
I15 -0.00083 -0.00047 -0.00061
I16 0.00265 -0.00071 -0.00359
I17 0.00129 -0.00103 -0.00224
I18 0.00023 0.00088 0.00089
I19 0.00037 0.00011 -0.00062
I20 0.00457 -0.00293 -0.00589
I21 0.00119 -0.01124 -0.01753
I22 0.00131 -0.00067 -0.00081
I23 -0.00055 -0.00154 0.00099
I24 0.00321 0.00154 -0.00176
I25 -0.03520 0.02637 0.05497
I26 -0.00118 -0.00276 0.00119
I27 0.00000 -0.00147 -0.00014
I28 -0.00549 0.00019 0.00118
I29 -0.00137 -0.00156 0.00135
I30 0.00866 0.00766 -0.01020
I31 0.00191 0.00050 0.00100
I32 0.00610 -0.00717 0.00202
W1 -0.00653 0.00501 -0.00016
W2 0.02003 -0.01107 -0.01888
W3 0.00011 0.00322 -0.00030
Bi1 0.00095 0.00082 -0.00063
Bi2 -0.00369 -0.00001 0.00167
Bi3 0.00010 0.00154 0.00100

I26 moved by 0.01500 0.00004 0.00005
Sb1 -0.00012 0.00026 -0.00064
I1 -0.00106 -0.00168 -0.00102
I2 0.00031 0.00056 -0.00007
I3 0.00183 -0.00181 -0.00054
I4 0.00586 0.00650 -0.01222
I5 0.00069 -0.00017 0.00021
I6 -0.00033 -0.00064 0.00033
I7 0.00011 -0.00045 0.00063
I8 0.00027 -0.00007 0.00066
I9 0.00301 -0.01097 -0.00190
I10 0.00042 -0.00062 -0.00094
I11 -0.00007 0.00118 -0.00040
I12 -0.00050 0.00043 0.00004
I13 0.00285 -0.00382 0.00782
I14 -0.00082 -0.00101 0.00140
I15 -0.00100 -0.00057 -0.00013
I16 0.00026 -0.00017 0.00011
I17 0.00060 -0.00026 -0.00115
I18 0.00026 0.00092 0.00095
I19 0.00072 0.00005 -0.00057
I20 -0.00020 0.00080 0.00030
I21 0.00079 -0.00061 0.00052
I22 0.00242 -0.00015 -0.00082
I23 -0.00042 -0.00080 0.00026
I24 0.00570 0.00967 -0.00129
I25 0.00205 0.00083 -0.00073
I26 -0.03233 0.00237 0.00086
I27 0.00237 -0.00223 0.00007
I28 0.00035 -0.00184 -0.00081
I29 0.00192 -0.00368 0.00205
I30 0.00062 0.00036 0.00021
I31 0.00101 0.00079 0.00085
I32 0.00015 0.00077 -0.00138
W1 -0.00036 0.00244 -0.00043
W2 -0.00162 -0.00048 0.00174
W3 0.00581 0.00231 0.00548
Bi1 0.00047 -0.00004 -0.00052
Bi2 -0.00166 0.00010 0.00056
Bi3 -0.00036 0.00171 0.00049

I26 moved by -0.01500 -0.00004 -0.00005
Sb1 -0.00017 0.00032 -0.00043
I1 -0.00172 -0.00274 -0.00176
I2 -0.00083 0.00069 0.00010
I3 0.00017 -0.00010 0.00069
I4 -0.00815 -0.00629 0.01414
I5 0.00078 -0.00018 0.00012
I6 0.00093 -0.00050 0.00072
I7 0.00021 -0.00032 0.00057
I8 0.00025 -0.00012 0.00069
I9 -0.00364 0.01083 -0.00080
I10 0.00021 -0.00048 -0.00069
I11 -0.00013 0.00116 -0.00069
I12 -0.00038 -0.00013 0.00024
I13 -0.00352 0.00481 -0.00797
I14 -0.00050 0.00058 -0.00067
I15 -0.00130 -0.00066 -0.00024
I16 0.00044 -0.00019 -0.00023
I17 0.00064 -0.00039 -0.00131
I18 -0.00011 0.00091 0.00112
I19 -0.00006 0.00040 -0.00024
I20 -0.00040 0.00041 0.00044
I21 -0.00082 -0.00093 -0.00012
I22 -0.00177 -0.00021 0.00015
I23 0.00028 0.00126 -0.00007
I24 -0.00046 -0.00575 -0.00194
I25 -0.00009 -0.00113 -0.00028
I26 0.03056 -0.00475 -0.00057
I27 -0.00426 0.00089 0.00010
I28 -0.00236 0.00019 -0.00181
I29 -0.00308 0.00279 0.00006
I30 0.00008 0.00002 0.00004
I31 0.00042 0.00122 0.00098
I32 -0.00012 0.00126 -0.00156
W1 -0.00097 -0.00286 -0.00251
W2 0.00321 0.00022 0.00369
W3 -0.00332 -0.00180 -0.00056
Bi1 0.00121 0.00072 -0.00145
Bi2 -0.00202 -0.00020 0.00116
Bi3 0.00078 0.00103 0.00090

I26 moved by 0.00744 0.01303 0.00005
Sb1 -0.00123 0.00014 0.00006
I1 -0.00094 -0.00169 -0.00196
I2 -0.00080 0.00139 0.00090
I3 0.00212 -0.00106 -0.00171
I4 0.00737 0.00404 -0.01198
I5 0.00131 -0.00028 -0.00026
I6 -0.00015 0.00012 0.00063
I7 0.00021 -0.00026 0.00069
I8 0.00021 -0.00005 0.00055
I9 -0.00765 0.01085 -0.00132
I10 0.00052 -0.00038 -0.00155
I11 -0.00010 0.00116 -0.00080
I12 -0.00063 0.00110 -0.00041
I13 -0.00166 -0.00100 -0.00198
I14 -0.00209 0.00200 -0.00342
I15 -0.00122 -0.00069 0.00035
I16 0.00043 -0.00010 0.00003
I17 0.00048 -0.00037 -0.00122
I18 0.00010 0.00087 0.00085
I19 0.00076 0.00040 -0.00116
I20 -0.00058 0.00113 0.00109
I21 0.00066 -0.00035 0.00076
I22 0.00089 0.00075 0.00038
I23 -0.00047 0.00181 -0.00063
I24 0.01161 0.01646 -0.00019
I25 0.00093 0.00239 -0.00001
I26 -0.01313 -0.09921 0.05625
I27 0.00324 -0.00028 0.00144
I28 -0.00086 0.00093 -0.00076
I29 0.00422 0.00680 -0.00156
I30 0.00018 0.00214 -0.00045
I31 0.00120 0.00141 0.00135
I32 0.00021 0.00191 -0.00167
W1 -0.00090 -0.00438 -0.00320
W2 -0.00004 -0.00293 0.00201
W3 -0.00354 0.05607 -0.03447
Bi1 0.00131 -0.00110 0.00038
Bi2 -0.00160 -0.00020 0.00111
Bi3 -0.00039 0.00045 0.00185

I26 moved by -0.00744 -0.01303 -0.00005
Sb1 0.00092 0.00045 -0.00113
I1 -0.00187 -0.00277 -0.00075
I2 0.00025 -0.00014 -0.00088
I3 -0.00007 -0.00088 0.00178
I4 -0.00965 -0.00391 0.01393
I5 0.00016 -0.00007 0.00058
I6 0.00075 -0.00126 0.00039
I7 0.00011 -0.00052 0.00051
I8 0.00031 -0.00013 0.00080
I9 0.00688 -0.01103 -0.00143
I10 0.00010 -0.00072 -0.00009
I11 -0.00010 0.00117 -0.00028
I12 -0.00025 -0.00081 0.00070
I13 0.00102 0.00191 0.00198
I14 0.00081 -0.00246 0.00422
I15 -0.00106 -0.00052 -0.00074
I16 0.00028 -0.00025 -0.00014
I17 0.00077 -0.00028 -0.00124
I18 0.00004 0.00096 0.00122
I19 -0.00010 0.00005 0.00034
I20 -0.00003 0.00007 -0.00035
I21 -0.00070 -0.00120 -0.00036
I22 -0.00050 -0.00111 -0.00101
I23 0.00032 -0.00137 0.00083
I24 -0.00611 -0.01223 -0.00305
I25 0.00101 -0.00277 -0.00101
I26 0.01174 0.09323 -0.05313
I27 -0.00507 -0.00110 -0.00131
I28 -0.00117 -0.00259 -0.00188
I29 -0.00528 -0.00753 0.00361
I30 0.00051 -0.00177 0.00070
I31 0.00023 0.00060 0.00048
I32 -0.00018 0.00009 -0.00126
W1 -0.00025 0.00405 0.00034
W2 0.00169 0.00268 0.00343
W3 0.00541 -0.05204 0.03638
Bi1 0.00036 0.00181 -0.00236
Bi2 -0.00209 0.00011 0.00061
Bi3 0.00081 0.00225 -0.00047

I26 moved by 0.00240 0.00543 0.01378
Sb1 -0.00020 0.00047 -0.00061
I1 -0.00019 -0.00047 -0.00032
I2 0.00004 0.00032 -0.00030
I3 -0.00027 -0.00013 0.00128
I4 -0.01184 -0.00592 0.01168
I5 0.00082 -0.00020 0.00015
I6 0.00017 -0.00027 0.00020
I7 0.00020 -0.00038 0.00062
I8 0.00027 -0.00009 0.00070
I9 -0.00378 0.00456 -0.00402
I10 0.00035 -0.00060 -0.00088
I11 -0.00005 0.00105 -0.00065
I12 -0.00042 -0.00001 0.00020
I13 0.00636 -0.00584 0.01044
I14 0.00077 -0.00368 0.00429
I15 -0.00107 -0.00058 -0.00002
I16 0.00046 -0.00008 -0.00007
I17 0.00066 -0.00032 -0.00127
I18 -0.00004 0.00091 0.00103
I19 0.00011 0.00041 -0.00049
I20 0.00038 -0.00014 -0.00007
I21 -0.00119 -0.00175 -0.00053
I22 -0.00017 -0.00029 -0.00045
I23 -0.00028 0.00136 0.00037
I24 0.00650 0.00860 -0.00183
I25 0.00168 0.00020 -0.00111
I26 -0.00382 0.01584 -0.04700
I27 -0.00075 -0.00116 -0.00030
I28 -0.00158 -0.00062 -0.00151
I29 -0.00226 -0.00169 0.00422
I30 0.00064 -0.00093 0.00063
I31 0.00047 0.00091 0.00071
I32 0.00036 0.00087 -0.00159
W1 0.00010 -0.00063 0.00034
W2 0.00017 0.00378 0.00511
W3 0.00843 -0.01512 0.02023
Bi1 0.00103 0.00026 -0.00110
Bi2 -0.00189 0.00006 0.00073
Bi3 -0.00019 0.00131 0.00121

I26 moved by -0.00240 -0.00543 -0.01378
Sb1 -0.00009 0.00011 -0.00047
I1 -0.00252 -0.00386 -0.00236
I2 -0.00058 0.00094 0.00034
I3 0.00224 -0.00178 -0.00112
I4 0.00968 0.00611 -0.00962
I5 0.00064 -0.00015 0.00018
I6 0.00043 -0.00087 0.00082
I7 0.00011 -0.00039 0.00058
I8 0.00025 -0.00009 0.00066
I9 0.00314 -0.00489 0.00124
I10 0.00027 -0.00050 -0.00076
I11 -0.00015 0.00130 -0.00042
I12 -0.00046 0.00032 0.00008
I13 -0.00718 0.00696 -0.01069
I14 -0.00206 0.00318 -0.00351
I15 -0.00123 -0.00064 -0.00034
I16 0.00025 -0.00028 -0.00004
I17 0.00059 -0.00033 -0.00119
I18 0.00018 0.00091 0.00105
I19 0.00055 0.00005 -0.00033
I20 -0.00100 0.00137 0.00081
I21 0.00118 0.00022 0.00093
I22 0.00061 -0.00008 -0.00023
I23 0.00014 -0.00092 -0.00017
I24 -0.00123 -0.00471 -0.00141
I25 0.00027 -0.00047 0.00010
I26 0.00210 -0.01877 0.04716
I27 -0.00095 -0.00022 0.00044
I28 -0.00043 -0.00104 -0.00113
I29 0.00117 0.00079 -0.00218
I30 0.00005 0.00133 -0.00046
I31 0.00098 0.00108 0.00111
I32 -0.00033 0.00115 -0.00135
W1 -0.00139 0.00035 -0.00316
W2 0.00146 -0.00413 0.00040
W3 -0.00614 0.01630 -0.01529
Bi1 0.00066 0.00041 -0.00086
Bi2 -0.00179 -0.00016 0.00099
Bi3 0.00059 0.00142 0.00020

I27 moved by 0.01500 0.00004 0.00005
Sb1 -0.00059 -0.00054 -0.00166
I1 -0.00139 -0.00228 -0.00111
I2 -0.00328 -0.00099 -0.00122
I3 0.00203 -0.00039 0.00349
I4 -0.00043 -0.00011 -0.00005
I5 0.00077 0.00008 0.00077
I6 0.00487 -0.00368 0.01219
I7 0.00097 -0.00014 0.00146
I8 0.00034 -0.00004 0.00075
I9 0.00097 -0.00085 -0.00214
I10 0.00032 -0.00067 -0.00089
I11 -0.00006 0.00105 -0.00013
I12 -0.00027 0.00061 0.00052
I13 0.00224 0.00133 0.00279
I14 -0.00066 -0.00025 0.00035
I15 -0.00096 -0.00050 -0.00021
I16 0.00022 -0.00035 0.00032
I17 0.00045 -0.00032 -0.00100
I18 -0.00004 0.00079 0.00114
I19 0.00050 -0.00001 -0.00018
I20 0.00075 0.00056 -0.00034
I21 0.00026 -0.00030 -0.00015
I22 0.02470 0.00055 -0.00041
I23 0.00385 0.01475 -0.00088
I24 0.00297 0.00230 -0.00197
I25 0.00191 -0.00004 -0.00163
I26 0.00254 0.00160 -0.00142
I27 -0.08682 -0.03811 -0.04348
I28 0.00046 0.00020 -0.00039
I29 0.00006 0.00095 0.00006
I30 0.00057 0.00058 -0.00009
I31 0.00919 0.00398 0.00472
I32 0.00159 0.00202 -0.00273
W1 0.03423 0.01934 0.02585
W2 -0.00367 -0.00402 0.00528
W3 0.00243 0.00010 0.00300
Bi1 0.00079 0.00022 -0.00125
Bi2 -0.00148 0.00060 0.00034
Bi3 -0.00033 0.00197 0.00033

I27 moved by -0.01500 -0.00004 -0.00005
Sb1 0.00031 0.00114 0.00061
I1 -0.00138 -0.00215 -0.00173
I2 0.00270 0.00230 0.00135
I3 0.00000 -0.00154 -0.00334
I4 -0.00190 0.00026 0.00216
I5 0.00071 -0.00044 -0.00045
I6 -0.00425 0.00256 -0.01129
I7 -0.00066 -0.00064 -0.00027
I8 0.00017 -0.00015 0.00061
I9 -0.00159 0.00060 -0.00061
I10 0.00030 -0.00043 -0.00075
I11 -0.00014 0.00129 -0.00095
I12 -0.00061 -0.00032 -0.00023
I13 -0.00288 -0.00041 -0.00276
I14 -0.00063 -0.00021 0.00042
I15 -0.00134 -0.00074 -0.00014
I16 0.00049 -0.00001 -0.00042
I17 0.00080 -0.00032 -0.00146
I18 0.00018 0.00104 0.00094
I19 0.00016 0.00046 -0.00063
I20 -0.00136 0.00065 0.00109
I21 -0.00028 -0.00125 0.00058
I22 -0.02504 -0.00089 -0.00025
I23 -0.00394 -0.01441 0.00108
I24 0.00226 0.00155 -0.00126
I25 0.00007 -0.00027 0.00063
I26 -0.00408 -0.00422 0.00181
I27 0.08708 0.03840 0.04587
I28 -0.00251 -0.00188 -0.00224
I29 -0.00116 -0.00169 0.00195
I30 0.00012 -0.00018 0.00032
I31 -0.00792 -0.00193 -0.00282
I32 -0.00157 -0.00005 -0.00015
W1 -0.03704 -0.02147 -0.03104
W2 0.00534 0.00384 0.00012
W3 0.00014 0.00097 0.00153
Bi1 0.00088 0.00047 -0.00073
Bi2 -0.00219 -0.00071 0.00139
Bi3 0.00075 0.00078 0.00107

I27 moved by 0.00744 0.01303 0.00005
Sb1 -0.00066 -0.00065 -0.00154
I1 -0.00144 -0.00229 -0.00110
I2 -0.00303 0.00640 0.01163
I3 0.00271 -0.00054 0.00443
I4 -0.00057 0.00048 0.00044
I5 0.00074 -0.00001 0.00052
I6 -0.00102 -0.00238 0.00073
I7 0.00067 -0.00016 0.00179
I8 0.00036 -0.00012 0.00068
I9 0.00132 0.00034 -0.00195
I10 0.00030 -0.00063 -0.00083
I11 -0.00004 0.00102 0.00004
I12 -0.00002 -0.00004 0.00037
I13 0.00238 0.00149 0.00251
I14 -0.00047 -0.00041 0.00053
I15 -0.00080 -0.00050 -0.00014
I16 0.00009 -0.00019 0.00032
I17 0.00040 -0.00043 -0.00107
I18 -0.00002 0.00073 0.00118
I19 0.00050 0.00016 -0.00047
I20 0.00112 0.00127 -0.00052
I21 0.00061 -0.00081 -0.00004
I22 0.01458 -0.00204 -0.00009
I23 0.01225 0.02557 -0.00175
I24 0.00301 0.00207 -0.00193
I25 0.00185 0.00092 -0.00076
I26 -0.00056 0.00127 -0.00126
I27 -0.07565 -0.06533 -0.04629
I28 0.00023 -0.00016 -0.00059
I29 -0.00028 0.00117 -0.00057
I30 -0.00009 0.00130 -0.00020
I31 0.00580 0.00853 0.00480
I32 -0.00218 0.00603 -0.00405
W1 0.03784 0.02144 0.02793
W2 -0.00219 -0.00477 0.00541
W3 0.00359 -0.00202 0.00236
Bi1 0.00053 0.00074 -0.00097
Bi2 -0.00143 0.00071 0.00022
Bi3 -0.00046 0.00185 0.00023

I27 moved by -0.00744 -0.01303 -0.00005
Sb1 0.00039 0.00125 0.00048
I1 -0.00134 -0.00215 -0.00173
I2 0.00252 -0.00510 -0.01166
I3 -0.00067 -0.00140 -0.00426
I4 -0.00174 -0.00038 0.00163
I5 0.00073 -0.00034 -0.00018
I6 0.00163 0.00120 0.00035
I7 -0.00035 -0.00062 -0.00062
I8 0.00016 -0.00007 0.00067
I9 -0.00183 -0.00056 -0.00083
I10 0.00031 -0.00047 -0.00081
I11 -0.00016 0.00133 -0.00113
I12 -0.00087 0.00035 -0.00009
I13 -0.00302 -0.00055 -0.00249
I14 -0.00083 -0.00005 0.00024
I15 -0.00150 -0.00074 -0.00021
I16 0.00063 -0.00016 -0.00043
I17 0.00085 -0.00021 -0.00139
I18 0.00016 0.00110 0.00090
I19 0.00017 0.00028 -0.00034
I20 -0.00173 -0.00005 0.00125
I21 -0.00064 -0.00073 0.00046
I22 -0.01428 0.00177 -0.00061
I23 -0.01272 -0.02592 0.00204
I24 0.00222 0.00178 -0.00130
I25 0.00006 -0.00113 -0.00018
I26 -0.00114 -0.00399 0.00170
I27 0.07667 0.06544 0.04900
I28 -0.00227 -0.00149 -0.00203
I29 -0.00081 -0.00196 0.00263
I30 0.00076 -0.00089 0.00045
I31 -0.00437 -0.00669 -0.00288
I32 0.00210 -0.00391 0.00110
W1 -0.04172 -0.02263 -0.03355
W2 0.00396 0.00440 0.00001
W3 -0.00111 0.00326 0.00214
Bi1 0.00114 -0.00005 -0.00101
Bi2 -0.00225 -0.00082 0.00151
Bi3 0.00089 0.00089 0.00117

I27 moved by 0.00240 0.00543 0.01378
Sb1 -0.00031 -0.00062 -0.00166
I1 -0.00136 -0.00210 -0.00149
I2 -0.00325 0.01501 0.01939
I3 0.00508 0.00120 0.00865
I4 -0.00045 0.00031 0.00053
I5 0.00075 -0.00001 0.00083
I6 0.01010 -0.00632 0.01515
I7 -0.00041 -0.00015 0.00216
I8 0.00042 -0.00019 0.00065
I9 0.00136 -0.00024 -0.00220
I10 0.00031 -0.00055 -0.00084
I11 -0.00009 0.00113 -0.00057
I12 -0.00009 -0.00038 0.00106
I13 0.00005 0.00055 0.00375
I14 -0.00035 -0.00062 0.00064
I15 -0.00092 -0.00064 0.00005
I16 0.00006 -0.00031 0.00040
I17 0.00037 -0.00027 -0.00126
I18 -0.00005 0.00078 0.00107
I19 0.00061 -0.00017 -0.00014
I20 0.00039 0.00083 -0.00024
I21 -0.00011 -0.00077 -0.00038
I22 0.00621 -0.00078 -0.00256
I23 0.00574 0.01058 -0.00358
I24 0.00299 0.00207 -0.00155
I25 0.00187 0.00057 -0.00056
I26 -0.00093 0.00108 -0.00127
I27 -0.06755 -0.05198 -0.07712
I28 -0.00020 -0.00037 -0.00087
I29 -0.00032 0.00058 0.00018
I30 0.00001 0.00146 -0.00036
I31 0.00309 0.00544 0.00824
I32 -0.00069 0.00437 -0.00317
W1 0.03961 0.02275 0.02864
W2 -0.00083 -0.00404 0.00551
W3 0.00010 -0.00208 0.00395
Bi1 0.00041 0.00135 -0.00175
Bi2 -0.00122 0.00006 0.00048
Bi3 -0.00039 0.00247 0.00023

I27 moved by -0.00240 -0.00543 -0.01378
Sb1 0.00000 0.00121 0.00060
I1 -0.00143 -0.00235 -0.00132
I2 0.00284 -0.01416 -0.01985
I3 -0.00290 -0.00303 -0.00828
I4 -0.00189 -0.00017 0.00156
I5 0.00072 -0.00034 -0.00052
I6 -0.00973 0.00535 -0.01441
I7 0.00070 -0.00063 -0.00091
I8 0.00010 0.00000 0.00069
I9 -0.00197 -0.00007 -0.00058
I10 0.00031 -0.00055 -0.00080
I11 -0.00011 0.00121 -0.00051
I12 -0.00079 0.00070 -0.00079
I13 -0.00075 0.00039 -0.00385
I14 -0.00095 0.00017 0.00013
I15 -0.00137 -0.00059 -0.00042
I16 0.00065 -0.00005 -0.00050
I17 0.00088 -0.00038 -0.00120
I18 0.00019 0.00105 0.00101
I19 0.00005 0.00063 -0.00068
I20 -0.00097 0.00038 0.00097
I21 0.00009 -0.00076 0.00079
I22 -0.00571 0.00044 0.00192
I23 -0.00589 -0.01012 0.00385
I24 0.00226 0.00179 -0.00168
I25 0.00006 -0.00080 -0.00041
I26 -0.00083 -0.00377 0.00171
I27 0.06921 0.05266 0.07957
I28 -0.00183 -0.00128 -0.00174
I29 -0.00076 -0.00135 0.00185
I30 0.00067 -0.00107 0.00059
I31 -0.00157 -0.00350 -0.00660
I32 0.00071 -0.00235 0.00024
W1 -0.04446 -0.02498 -0.03325
W2 0.00249 0.00373 -0.00007
W3 0.00230 0.00316 0.00068
Bi1 0.00128 -0.00069 -0.00020
Bi2 -0.00246 -0.00016 0.00124
Bi3 0.00083 0.00025 0.00118

I28 moved by 0.01500 0.00004 0.00005
Sb1 0.00018 0.00046 -0.00104
I1 -0.00133 -0.00220 -0.00090
I2 0.00065 0.00027 -0.00124
I3 0.00092 -0.00069 -0.00003
I4 -0.00030 -0.00035 0.00052
I5 0.00051 -0.00014 0.00035
I6 0.00076 0.00033 -0.00022
I7 0.00012 -0.00047 0.00076
I8 0.00037 -0.00054 0.00104
I9 0.00270 -0.00345 -0.00224
I10 -0.00024 -0.00051 -0.00042
I11 0.00003 0.00097 -0.00037
I12 -0.00046 -0.00034 0.00049
I13 0.00011 0.00079 0.00024
I14 -0.00106 -0.00100 -0.00041
I15 -0.00097 -0.00022 -0.00040
I16 0.00039 -0.00021 -0.00001
I17 0.00078 -0.00033 -0.00122
I18 0.00058 0.00115 0.00161
I19 0.00019 0.00030 -0.00013
I20 -0.00354 0.00046 -0.00045
I21 0.00757 0.00131 0.00469
I22 0.00353 -0.00087 -0.00198
I23 0.00122 0.00132 -0.00027
I24 0.00264 0.00185 -0.00167
I25 0.02798 0.00053 -0.00070
I26 0.00050 -0.00197 -0.00038
I27 0.00064 -0.00009 0.00047
I28 -0.07474 -0.02516 -0.03245
I29 0.00059 0.00030 -0.00009
I30 0.00420 -0.00437 0.01092
I31 0.00414 0.00327 0.00164
I32 0.00426 0.01307 -0.00151
W1 -0.00492 0.00042 -0.00040
W2 0.02588 0.01370 0.02259
W3 -0.00391 0.00064 0.00520
Bi1 0.00065 0.00120 -0.00223
Bi2 -0.00231 -0.00007 0.00059
Bi3 0.00167 0.00067 -0.00036

I28 moved by -0.01500 -0.00004 -0.00005
Sb1 -0.00048 0.00010 -0.00003
I1 -0.00145 -0.00223 -0.00194
I2 -0.00119 0.00100 0.00129
I3 0.00111 -0.00124 0.00012
I4 -0.00204 0.00048 0.00159
I5 0.00096 -0.00021 -0.00003
I6 -0.00017 -0.00145 0.00120
I7 0.00020 -0.00030 0.00046
I8 0.00014 0.00037 0.00030
I9 -0.00330 0.00308 -0.00049
I10 0.00087 -0.00058 -0.00122
I11 -0.00023 0.00137 -0.00071
I12 -0.00042 0.00065 -0.00021
I13 -0.00077 0.00014 -0.00025
I14 -0.00021 0.00056 0.00119
I15 -0.00134 -0.00103 0.00004
I16 0.00032 -0.00014 -0.00010
I17 0.00046 -0.00029 -0.00122
I18 -0.00043 0.00068 0.00049
I19 0.00047 0.00015 -0.00068
I20 0.00290 0.00083 0.00131
I21 -0.00772 -0.00280 -0.00419
I22 -0.00309 0.00051 0.00129
I23 -0.00127 -0.00079 0.00043
I24 0.00260 0.00200 -0.00155
I25 -0.02686 -0.00074 -0.00026
I26 -0.00222 -0.00079 0.00087
I27 -0.00234 -0.00128 -0.00032
I28 0.07471 0.02476 0.03187
I29 -0.00167 -0.00108 0.00213
I30 -0.00348 0.00481 -0.01077
I31 -0.00265 -0.00123 0.00020
I32 -0.00421 -0.01114 -0.00146
W1 0.00374 -0.00077 -0.00245
W2 -0.02557 -0.01544 -0.01933
W3 0.00621 0.00055 -0.00073
Bi1 0.00103 -0.00054 0.00027
Bi2 -0.00136 -0.00003 0.00112
Bi3 -0.00127 0.00207 0.00175

I28 moved by 0.00744 0.01303 0.00005
Sb1 0.00020 0.00014 -0.00090
I1 -0.00136 -0.00240 -0.00093
I2 0.00064 0.00098 -0.00062
I3 0.00108 -0.00083 -0.00005
I4 -0.00047 0.00037 0.00020
I5 0.00035 -0.00016 0.00047
I6 0.00009 0.00112 -0.00092
I7 0.00014 -0.00029 0.00076
I8 0.00037 -0.00020 0.00111
I9 0.00028 0.00125 -0.00259
I10 -0.00031 -0.00041 -0.00035
I11 -0.00004 0.00111 -0.00044
I12 -0.00049 -0.00015 0.00036
I13 0.00041 0.00031 0.00027
I14 -0.00215 -0.00008 0.00163
I15 -0.00105 -0.00021 -0.00050
I16 0.00026 -0.00024 0.00000
I17 0.00078 0.00031 -0.00061
I18 0.00035 0.00136 0.00164
I19 0.00028 0.00027 0.00001
I20 -0.00287 0.00582 0.01233
I21 0.00598 0.00415 0.00446
I22 0.00496 0.00160 -0.00176
I23 0.00001 0.00178 -0.00088
I24 0.00292 0.00196 -0.00167
I25 0.01573 -0.00219 -0.00084
I26 -0.00109 0.00065 -0.00062
I27 0.00080 -0.00024 0.00049
I28 -0.05857 -0.05334 -0.03828
I29 -0.00024 0.00034 0.00035
I30 -0.00150 -0.00226 -0.00040
I31 0.00382 0.00324 0.00212
I32 0.01176 0.02191 -0.00105
W1 -0.00371 -0.00193 0.00055
W2 0.02453 0.01701 0.02295
W3 -0.00238 -0.00189 0.00559
Bi1 0.00058 0.00045 -0.00219
Bi2 -0.00175 -0.00054 0.00040
Bi3 0.00165 0.00119 -0.00011

I28 moved by -0.00744 -0.01303 -0.00005
Sb1 -0.00050 0.00042 -0.00017
I1 -0.00141 -0.00203 -0.00191
I2 -0.00115 0.00028 0.00065
I3 0.00096 -0.00110 0.00014
I4 -0.00187 -0.00024 0.00188
I5 0.00112 -0.00019 -0.00015
I6 0.00051 -0.00228 0.00194
I7 0.00018 -0.00048 0.00046
I8 0.00014 0.00002 0.00024
I9 -0.00095 -0.00150 -0.00012
I10 0.00093 -0.00069 -0.00128
I11 -0.00016 0.00123 -0.00063
I12 -0.00039 0.00046 -0.00007
I13 -0.00107 0.00063 -0.00028
I14 0.00087 -0.00038 -0.00090
I15 -0.00125 -0.00103 0.00015
I16 0.00045 -0.00012 -0.00011
I17 0.00046 -0.00095 -0.00185
I18 -0.00021 0.00046 0.00045
I19 0.00038 0.00019 -0.00082
I20 0.00232 -0.00458 -0.01169
I21 -0.00602 -0.00582 -0.00396
I22 -0.00436 -0.00187 0.00105
I23 -0.00015 -0.00132 0.00107
I24 0.00232 0.00189 -0.00154
I25 -0.01393 0.00205 -0.00016
I26 -0.00067 -0.00330 0.00108
I27 -0.00248 -0.00113 -0.00033
I28 0.05856 0.05273 0.03779
I29 -0.00085 -0.00112 0.00171
I30 0.00224 0.00259 0.00075
I31 -0.00235 -0.00121 -0.00026
I32 -0.01206 -0.02052 -0.00190
W1 0.00245 0.00170 -0.00343
W2 -0.02477 -0.01785 -0.01967
W3 0.00479 0.00287 -0.00114
Bi1 0.00111 0.00021 0.00023
Bi2 -0.00193 0.00045 0.00130
Bi3 -0.00125 0.00154 0.00150

I28 moved by 0.00240 0.00543 0.01378
Sb1 0.00048 0.00002 -0.00083
I1 -0.00109 -0.00211 -0.00151
I2 0.00129 0.00086 -0.00090
I3 0.00096 -0.00078 -0.00005
I4 -0.00005 -0.00017 0.00022
I5 0.00042 -0.00008 0.00018
I6 0.00067 0.00126 -0.00073
I7 0.00017 -0.00046 0.00075
I8 0.00069 0.00021 0.00087
I9 0.00139 -0.00001 -0.00278
I10 -0.00079 -0.00037 -0.00012
I11 0.00002 0.00100 -0.00050
I12 -0.00053 0.00020 -0.00007
I13 -0.00002 -0.00006 -0.00014
I14 -0.00478 0.00198 0.00512
I15 -0.00110 -0.00018 0.00020
I16 0.00016 -0.00018 0.00015
I17 0.00098 0.00114 0.00016
I18 0.00057 0.00141 0.00203
I19 0.00035 0.00030 0.00010
I20 -0.00318 0.01581 0.02289
I21 0.00521 0.00222 0.00818
I22 0.00381 0.00003 -0.00200
I23 0.00031 0.00182 -0.00092
I24 0.00296 0.00197 -0.00131
I25 0.00810 -0.00068 -0.00362
I26 -0.00056 -0.00017 -0.00049
I27 0.00060 -0.00025 0.00040
I28 -0.04959 -0.04414 -0.07212
I29 -0.00038 0.00033 0.00050
I30 0.00891 -0.00762 0.01416
I31 0.00224 0.00235 0.00458
I32 0.00601 0.01211 -0.00422
W1 -0.00688 -0.00352 0.00130
W2 0.02474 0.01616 0.02709
W3 -0.00326 -0.00059 0.00599
Bi1 0.00006 -0.00052 -0.00227
Bi2 -0.00125 -0.00035 0.00000
Bi3 0.00234 0.00107 -0.00026

I28 moved by -0.00240 -0.00543 -0.01378
Sb1 -0.00078 0.00057 -0.00024
I1 -0.00170 -0.00234 -0.00129
I2 -0.00186 0.00041 0.00093
I3 0.00107 -0.00114 0.00013
I4 -0.00228 0.00032 0.00188
I5 0.00104 -0.00027 0.00015
I6 -0.00007 -0.00240 0.00174
I7 0.00014 -0.00031 0.00044
I8 -0.00018 -0.00041 0.00048
I9 -0.00209 -0.00022 0.00008
I10 0.00138 -0.00073 -0.00150
I11 -0.00022 0.00134 -0.00057
I12 -0.00035 0.00011 0.00035
I13 -0.00064 0.00101 0.00013
I14 0.00336 -0.00235 -0.00421
I15 -0.00119 -0.00104 -0.00057
I16 0.00056 -0.00018 -0.00027
I17 0.00026 -0.00181 -0.00265
I18 -0.00041 0.00042 0.00008
I19 0.00030 0.00015 -0.00091
I20 0.00271 -0.01510 -0.02283
I21 -0.00517 -0.00379 -0.00790
I22 -0.00334 -0.00042 0.00128
I23 -0.00049 -0.00136 0.00109
I24 0.00227 0.00187 -0.00193
I25 -0.00611 0.00046 0.00267
I26 -0.00117 -0.00253 0.00096
I27 -0.00232 -0.00113 -0.00025
I28 0.05074 0.04425 0.07209
I29 -0.00070 -0.00110 0.00154
I30 -0.00839 0.00821 -0.01413
I31 -0.00089 -0.00040 -0.00283
I32 -0.00603 -0.01015 0.00135
W1 0.00569 0.00327 -0.00395
W2 -0.02615 -0.01794 -0.02353
W3 0.00566 0.00159 -0.00152
Bi1 0.00165 0.00122 0.00031
Bi2 -0.00245 0.00025 0.00172
Bi3 -0.00187 0.00166 0.00166

I29 moved by 0.01500 0.00004 0.00005
Sb1 -0.00057 0.00003 0.00000
I1 -0.00002 -0.00210 -0.00310
I2 0.00057 0.00184 -0.00087
I3 0.00096 -0.00013 -0.00112
I4 0.00158 -0.01405 0.00076
I5 0.00099 -0.00023 0.00000
I6 0.00023 -0.00024 0.00046
I7 0.00018 -0.00043 0.00061
I8 0.00022 0.00004 0.00054
I9 0.00774 0.00535 -0.01494
I10 0.00039 -0.00050 -0.00070
I11 -0.00006 0.00107 -0.00039
I12 -0.00059 0.00049 -0.00010
I13 0.00514 0.00931 0.00148
I14 -0.00079 0.00012 -0.00011
I15 -0.00197 -0.00128 0.00111
I16 0.00032 -0.00021 -0.00004
I17 0.00054 -0.00035 -0.00127
I18 -0.00012 0.00085 0.00092
I19 0.00004 0.00054 -0.00036
I20 0.00166 0.00113 0.00115
I21 0.00629 -0.00062 -0.00046
I22 0.00010 0.00083 -0.00072
I23 -0.00059 0.00142 -0.00115
I24 0.00146 0.00032 0.00249
I25 0.00094 0.00004 0.00036
I26 0.00160 0.00276 -0.00367
I27 -0.00024 -0.00073 0.00022
I28 0.00013 -0.00112 -0.00122
I29 -0.03392 -0.01630 0.01823
I30 -0.00015 0.00003 0.00033
I31 0.00255 0.00022 0.00164
I32 -0.00051 0.00115 -0.00156
W1 -0.00359 -0.00315 -0.00039
W2 -0.00131 -0.00085 0.00055
W3 0.01042 0.01311 -0.00045
Bi1 0.00119 -0.00009 -0.00082
Bi2 -0.00140 0.00068 0.00095
Bi3 0.00061 0.00105 0.00166

I29 moved by -0.01500 -0.00004 -0.00005
Sb1 0.00027 0.00054 -0.00106
I1 -0.00276 -0.00234 0.00026
I2 -0.00114 -0.00062 0.00090
I3 0.00107 -0.00180 0.00121
I4 -0.00399 0.01417 0.00133
I5 0.00048 -0.00012 0.00032
I6 0.00039 -0.00088 0.00055
I7 0.00013 -0.00035 0.00060
I8 0.00030 -0.00022 0.00080
I9 -0.00846 -0.00572 0.01243
I10 0.00023 -0.00061 -0.00096
I11 -0.00014 0.00127 -0.00068
I12 -0.00029 -0.00017 0.00038
I13 -0.00584 -0.00854 -0.00153
I14 -0.00051 -0.00057 0.00088
I15 -0.00033 0.00004 -0.00145
I16 0.00039 -0.00015 -0.00007
I17 0.00070 -0.00029 -0.00118
I18 0.00025 0.00097 0.00116
I19 0.00061 -0.00009 -0.00044
I20 -0.00226 0.00005 -0.00045
I21 -0.00602 -0.00089 0.00082
I22 0.00029 -0.00117 0.00005
I23 0.00047 -0.00095 0.00127
I24 0.00373 0.00356 -0.00575
I25 0.00102 -0.00027 -0.00133
I26 -0.00340 -0.00537 0.00411
I27 -0.00146 -0.00064 -0.00008
I28 -0.00213 -0.00052 -0.00141
I29 0.03264 0.01580 -0.01614
I30 0.00084 0.00036 -0.00009
I31 -0.00111 0.00187 0.00017
I32 0.00053 0.00091 -0.00140
W1 0.00229 0.00269 -0.00242
W2 0.00284 0.00054 0.00492
W3 -0.00770 -0.01218 0.00496
Bi1 0.00050 0.00076 -0.00115
Bi2 -0.00227 -0.00075 0.00076
Bi3 -0.00019 0.00169 -0.00027

I29 moved by 0.00744 0.01303 0.00005
Sb1 -0.00006 -0.00093 0.00028
I1 -0.00080 -0.00228 -0.00264
I2 -0.00036 0.00494 -0.00011
I3 0.00085 -0.00010 -0.00091
I4 -0.01460 0.01720 0.00263
I5 0.00082 -0.00020 0.00005
I6 0.00020 0.00133 0.00003
I7 0.00016 -0.00050 0.00069
I8 0.00014 0.00044 0.00027
I9 0.00792 0.00191 -0.01438
I10 0.00005 -0.00109 -0.00267
I11 0.00001 0.00094 -0.00015
I12 -0.00054 0.00060 -0.00035
I13 0.00936 0.01296 0.00273
I14 -0.00055 0.00022 -0.00065
I15 -0.00171 -0.00125 0.00084
I16 0.00028 -0.00037 -0.00029
I17 0.00055 -0.00035 -0.00124
I18 -0.00043 0.00050 0.00046
I19 0.00005 0.00052 -0.00045
I20 0.00116 0.00131 0.00118
I21 0.00457 0.00056 0.00131
I22 -0.00239 0.00152 0.00053
I23 -0.00120 0.00988 0.00103
I24 -0.00077 0.00233 -0.00512
I25 0.00092 0.00053 0.00083
I26 -0.00242 0.00935 -0.00581
I27 0.00060 0.00019 0.00050
I28 0.00015 -0.00059 -0.00086
I29 -0.03016 -0.11512 0.04081
I30 0.00040 0.00147 -0.00020
I31 0.00217 0.00253 0.00195
I32 -0.00029 0.00237 -0.00174
W1 -0.00050 -0.00740 0.00051
W2 -0.00285 -0.00572 -0.00046
W3 0.02928 0.05910 -0.02166
Bi1 0.00136 -0.00049 -0.00063
Bi2 -0.00077 0.00216 0.00153
Bi3 -0.00059 0.00154 0.00216

I29 moved by -0.00744 -0.01303 -0.00005
Sb1 -0.00026 0.00155 -0.00137
I1 -0.00203 -0.00217 -0.00015
I2 -0.00018 -0.00355 0.00015
I3 0.00119 -0.00184 0.00101
I4 0.01253 -0.01722 -0.00056
I5 0.00066 -0.00015 0.00027
I6 0.00039 -0.00245 0.00098
I7 0.00016 -0.00028 0.00052
I8 0.00037 -0.00064 0.00108
I9 -0.00869 -0.00219 0.01185
I10 0.00058 -0.00002 0.00110
I11 -0.00020 0.00140 -0.00093
I12 -0.00035 -0.00029 0.00062
I13 -0.01034 -0.01240 -0.00283
I14 -0.00076 -0.00066 0.00142
I15 -0.00057 0.00003 -0.00122
I16 0.00043 0.00002 0.00018
I17 0.00070 -0.00030 -0.00122
I18 0.00058 0.00133 0.00162
I19 0.00061 -0.00007 -0.00036
I20 -0.00166 -0.00013 -0.00048
I21 -0.00456 -0.00211 -0.00091
I22 0.00283 -0.00187 -0.00119
I23 0.00103 -0.00943 -0.00090
I24 0.00605 0.00159 0.00181
I25 0.00107 -0.00078 -0.00180
I26 0.00072 -0.01222 0.00631
I27 -0.00229 -0.00159 -0.00036
I28 -0.00216 -0.00107 -0.00179
I29 0.03033 0.11952 -0.04183
I30 0.00029 -0.00108 0.00044
I31 -0.00071 -0.00051 -0.00012
I32 0.00032 -0.00032 -0.00122
W1 -0.00081 0.00721 -0.00326
W2 0.00436 0.00547 0.00600
W3 -0.02806 -0.06287 0.02907
Bi1 0.00033 0.00117 -0.00133
Bi2 -0.00292 -0.00227 0.00018
Bi3 0.00102 0.00118 -0.00080

I29 moved by 0.00240 0.00543 0.01378
Sb1 0.00076 -0.00011 -0.00035
I1 0.00053 -0.00242 -0.00277
I2 -0.00008 0.00081 -0.00039
I3 0.00082 -0.00141 0.00085
I4 -0.00691 0.00886 -0.00138
I5 0.00038 -0.00009 0.00040
I6 0.00002 -0.00092 0.00094
I7 0.00006 -0.00049 0.00062
I8 0.00018 0.00012 0.00062
I9 -0.00872 -0.00494 0.00671
I10 0.00184 -0.00044 0.00298
I11 -0.00015 0.00106 -0.00063
I12 -0.00038 0.00008 0.00011
I13 0.00471 0.00682 -0.00092
I14 -0.00025 -0.00050 0.00028
I15 -0.00221 -0.00134 0.00112
I16 0.00002 -0.00056 -0.00034
I17 0.00063 -0.00027 -0.00118
I18 0.00017 0.00073 0.00069
I19 0.00063 -0.00016 -0.00042
I20 -0.00003 0.00063 0.00047
I21 -0.00077 -0.00088 0.00014
I22 -0.00090 -0.00021 -0.00020
I23 -0.00207 0.00759 0.00779
I24 0.00441 -0.00208 0.00726
I25 0.00102 -0.00013 -0.00022
I26 -0.00073 -0.00027 0.00215
I27 -0.00113 -0.00152 0.00003
I28 -0.00159 -0.00085 -0.00141
I29 0.00438 -0.01409 -0.03420
I30 0.00046 0.00006 0.00008
I31 0.00095 -0.00034 0.00101
I32 0.00017 0.00130 -0.00129
W1 0.00069 0.00270 -0.00122
W2 0.00114 -0.00030 0.00245
W3 0.00305 -0.00040 0.00832
Bi1 0.00035 0.00050 -0.00106
Bi2 -0.00132 0.00049 0.00152
Bi3 -0.00015 0.00299 0.00143

I29 moved by -0.00240 -0.00543 -0.01378
Sb1 -0.00107 0.00069 -0.00073
I1 -0.00329 -0.00202 -0.00006
I2 -0.00046 0.00040 0.00042
I3 0.00121 -0.00052 -0.00077
I4 0.00462 -0.00869 0.00355
I5 0.00109 -0.00027 -0.00009
I6 0.00058 -0.00023 0.00009
I7 0.00026 -0.00029 0.00058
I8 0.00034 -0.00031 0.00073
I9 0.00797 0.00458 -0.00945
I10 -0.00129 -0.00065 -0.00483
I11 -0.00005 0.00128 -0.00045
I12 -0.00051 0.00023 0.00016
I13 -0.00548 -0.00599 0.00094
I14 -0.00107 0.00006 0.00048
I15 -0.00011 0.00010 -0.00146
I16 0.00068 0.00021 0.00022
I17 0.00061 -0.00037 -0.00128
I18 -0.00003 0.00110 0.00139
I19 0.00003 0.00062 -0.00039
I20 -0.00058 0.00058 0.00028
I21 0.00072 -0.00065 0.00029
I22 0.00132 -0.00013 -0.00047
I23 0.00185 -0.00678 -0.00728
I24 0.00087 0.00586 -0.01036
I25 0.00094 -0.00010 -0.00076
I26 -0.00099 -0.00235 -0.00181
I27 -0.00055 0.00014 0.00011
I28 -0.00041 -0.00081 -0.00120
I29 -0.00524 0.01267 0.03611
I30 0.00023 0.00034 0.00016
I31 0.00050 0.00233 0.00083
I32 -0.00015 0.00075 -0.00165
W1 -0.00200 -0.00306 -0.00160
W2 0.00050 -0.00001 0.00297
W3 -0.00062 0.00195 -0.00393
Bi1 0.00133 0.00017 -0.00090
Bi2 -0.00237 -0.00058 0.00019
Bi3 0.00060 -0.00026 -0.00004

I30 moved by 0.01500 0.00004 0.00005
Sb1 0.00036 0.00021 -0.00146
I1 -0.00121 -0.00216 -0.00131
I2 0.00278 0.00144 -0.00040
I3 0.00115 -0.00104 0.00004
I4 0.00005 0.00222 0.00120
I5 0.00167 -0.00075 -0.00102
I6 0.00003 -0.00001 0.00020
I7 0.00019 -0.00035 0.00064
I8 0.00028 -0.00023 0.00096
I9 0.00001 0.00005 -0.00179
I10 0.00027 -0.00050 -0.00077
I11 0.00001 0.00108 -0.00015
I12 -0.00046 0.00014 0.00017
I13 0.00072 0.00048 0.00063
I14 -0.00070 -0.00026 0.00027
I15 -0.00116 -0.00055 -0.00036
I16 0.00049 -0.00018 -0.00011
I17 0.00070 -0.00026 -0.00115
I18 0.00007 0.00104 0.00119
I19 0.00027 0.00021 -0.00028
I20 0.00450 -0.01063 -0.00026
I21 0.00280 0.01054 0.00159
I22 0.00100 0.00019 -0.00017
I23 -0.00087 0.00025 0.00015
I24 0.00307 0.00202 -0.00129
I25 0.00498 0.00429 -0.01184
I26 -0.00059 -0.00170 0.00063
I27 -0.00062 -0.00130 -0.00008
I28 0.00282 -0.00524 0.00925
I29 -0.00104 -0.00003 0.00109
I30 -0.03056 0.00152 0.00128
I31 0.00219 0.00021 0.00135
I32 0.00392 0.00079 -0.00084
W1 -0.00040 -0.00105 -0.00144
W2 0.00494 -0.00173 0.00300
W3 -0.00081 0.00005 0.00078
Bi1 0.00104 0.00023 -0.00122
Bi2 -0.00209 -0.00041 0.00100
Bi3 0.00020 0.00143 0.00049

I30 moved by -0.01500 -0.00004 -0.00005
Sb1 -0.00068 0.00037 0.00038
I1 -0.00157 -0.00228 -0.00151
I2 -0.00354 -0.00020 0.00044
I3 0.00089 -0.00089 0.00004
I4 -0.00237 -0.00203 0.00091
I5 -0.00017 0.00038 0.00127
I6 0.00057 -0.00114 0.00082
I7 0.00012 -0.00043 0.00056
I8 0.00024 0.00005 0.00039
I9 -0.00065 -0.00033 -0.00095
I10 0.00035 -0.00060 -0.00086
I11 -0.00021 0.00127 -0.00093
I12 -0.00042 0.00017 0.00011
I13 -0.00136 0.00049 -0.00064
I14 -0.00060 -0.00020 0.00050
I15 -0.00114 -0.00069 -0.00001
I16 0.00022 -0.00018 0.00000
I17 0.00055 -0.00038 -0.00131
I18 0.00007 0.00079 0.00089
I19 0.00039 0.00024 -0.00053
I20 -0.00506 0.01167 0.00097
I21 -0.00279 -0.01214 -0.00121
I22 -0.00059 -0.00054 -0.00049
I23 0.00074 0.00021 0.00002
I24 0.00217 0.00184 -0.00194
I25 -0.00303 -0.00457 0.01097
I26 -0.00113 -0.00101 -0.00019
I27 -0.00108 -0.00008 0.00023
I28 -0.00485 0.00355 -0.01177
I29 -0.00005 -0.00073 0.00094
I30 0.03134 -0.00132 -0.00092
I31 -0.00061 0.00177 0.00047
I32 -0.00385 0.00136 -0.00220
W1 -0.00091 0.00074 -0.00134
W2 -0.00343 0.00179 0.00229
W3 0.00314 0.00098 0.00375
Bi1 0.00064 0.00045 -0.00075
Bi2 -0.00159 0.00032 0.00071
Bi3 0.00023 0.00131 0.00090

I30 moved by 0.00744 0.01303 0.00005
Sb1 -0.00251 0.00028 0.00045
I1 -0.00125 -0.00232 -0.00104
I2 -0.00069 0.00235 0.00140
I3 0.00191 -0.00144 -0.00052
I4 -0.00164 0.00390 0.00255
I5 0.00304 -0.00068 -0.00101
I6 0.00006 0.00107 -0.00073
I7 0.00011 -0.00013 0.00023
I8 0.00034 0.00034 0.00065
I9 -0.00041 0.00025 -0.00092
I10 0.00043 -0.00062 -0.00081
I11 -0.00051 0.00229 -0.00095
I12 -0.00030 0.00042 0.00030
I13 0.00091 0.00003 0.00043
I14 -0.00051 -0.00027 0.00020
I15 -0.00125 -0.00056 -0.00061
I16 0.00051 -0.00034 -0.00032
I17 0.00062 -0.00029 -0.00132
I18 -0.00019 0.00086 0.00098
I19 0.00018 0.00012 -0.00021
I20 -0.00928 0.00940 0.00042
I21 0.01264 0.02213 0.00292
I22 -0.00022 0.00072 0.00052
I23 -0.00052 0.00104 0.00019
I24 0.00271 0.00225 -0.00125
I25 0.00694 0.00252 -0.01390
I26 -0.00058 0.00034 -0.00140
I27 -0.00042 -0.00009 0.00077
I28 -0.00307 -0.00314 -0.00285
I29 -0.00094 0.00117 0.00041
I30 -0.01379 -0.08213 0.03443
I31 0.00179 0.00162 0.00191
I32 0.00286 0.00968 -0.00525
W1 0.00062 -0.00581 -0.00390
W2 0.00120 0.03448 -0.01560
W3 0.00171 -0.00030 0.00301
Bi1 0.00109 -0.00018 -0.00106
Bi2 -0.00158 -0.00100 0.00143
Bi3 -0.00001 0.00204 0.00046

I30 moved by -0.00744 -0.01303 -0.00005
Sb1 0.00222 0.00027 -0.00153
I1 -0.00153 -0.00212 -0.00178
I2 0.00022 -0.00111 -0.00141
I3 0.00012 -0.00049 0.00061
I4 -0.00073 -0.00361 -0.00038
I5 -0.00159 0.00035 0.00135
I6 0.00055 -0.00224 0.00175
I7 0.00020 -0.00064 0.00097
I8 0.00017 -0.00053 0.00069
I9 -0.00024 -0.00053 -0.00182
I10 0.00019 -0.00048 -0.00082
I11 0.00031 0.00007 -0.00014
I12 -0.00058 -0.00011 -0.00002
I13 -0.00155 0.00091 -0.00044
I14 -0.00079 -0.00018 0.00057
I15 -0.00105 -0.00067 0.00024
I16 0.00020 -0.00001 0.00021
I17 0.00062 -0.00035 -0.00114
I18 0.00033 0.00097 0.00109
I19 0.00048 0.00034 -0.00060
I20 0.00879 -0.00819 0.00032
I21 -0.01308 -0.02435 -0.00263
I22 0.00066 -0.00108 -0.00118
I23 0.00038 -0.00058 -0.00001
I24 0.00253 0.00161 -0.00198
I25 -0.00500 -0.00273 0.01305
I26 -0.00115 -0.00306 0.00185
I27 -0.00129 -0.00129 -0.00064
I28 0.00101 0.00151 0.00014
I29 -0.00015 -0.00191 0.00162
I30 0.01425 0.08549 -0.03629
I31 -0.00026 0.00038 -0.00008
I32 -0.00296 -0.00774 0.00221
W1 -0.00202 0.00550 0.00111
W2 0.00109 -0.03722 0.02329
W3 0.00074 0.00138 0.00149
Bi1 0.00060 0.00087 -0.00090
Bi2 -0.00209 0.00088 0.00028
Bi3 0.00043 0.00068 0.00093

I30 moved by 0.00240 0.00543 0.01378
Sb1 -0.00075 0.00100 -0.00015
I1 -0.00139 -0.00227 -0.00186
I2 -0.00020 0.00067 -0.00005
I3 0.00073 -0.00080 0.00015
I4 0.00000 0.00134 0.00087
I5 -0.00076 0.00050 0.00163
I6 0.00026 0.00025 0.00031
I7 0.00016 -0.00053 0.00064
I8 0.00055 -0.00023 0.00143
I9 0.00046 -0.00053 -0.00189
I10 0.00043 -0.00063 -0.00070
I11 0.00035 0.00057 0.00038
I12 -0.00036 0.00013 0.00018
I13 -0.00086 0.00021 -0.00042
I14 -0.00069 -0.00032 0.00014
I15 -0.00121 -0.00066 -0.00030
I16 0.00036 -0.00010 -0.00004
I17 0.00066 -0.00036 -0.00132
I18 0.00014 0.00106 0.00116
I19 0.00021 0.00030 -0.00043
I20 -0.00436 0.00447 -0.00186
I21 0.00612 0.00950 -0.00156
I22 0.00067 -0.00033 -0.00049
I23 -0.00006 0.00074 -0.00023
I24 0.00227 0.00174 -0.00164
I25 -0.00681 -0.00607 0.00915
I26 -0.00068 -0.00126 0.00036
I27 -0.00087 -0.00064 0.00003
I28 0.00797 -0.00798 0.01257
I29 -0.00049 -0.00021 0.00086
I30 -0.00300 0.00210 -0.03456
I31 0.00070 0.00074 0.00104
I32 0.00078 0.00186 0.00274
W1 -0.00049 -0.00124 -0.00040
W2 0.00137 -0.00717 0.00936
W3 -0.00024 0.00316 0.00497
Bi1 0.00079 0.00004 -0.00137
Bi2 -0.00193 -0.00008 0.00067
Bi3 0.00016 0.00102 0.00063

I30 moved by -0.00240 -0.00543 -0.01378
Sb1 0.00045 -0.00042 -0.00094
I1 -0.00139 -0.00217 -0.00096
I2 -0.00035 0.00061 0.00010
I3 0.00131 -0.00113 -0.00008
I4 -0.00233 -0.00117 0.00123
I5 0.00231 -0.00088 -0.00137
I6 0.00033 -0.00138 0.00069
I7 0.00016 -0.00025 0.00056
I8 -0.00003 0.00005 -0.00007
I9 -0.00110 0.00025 -0.00085
I10 0.00019 -0.00047 -0.00094
I11 -0.00056 0.00179 -0.00147
I12 -0.00052 0.00018 0.00010
I13 0.00021 0.00072 0.00040
I14 -0.00061 -0.00013 0.00062
I15 -0.00110 -0.00058 -0.00007
I16 0.00035 -0.00026 -0.00007
I17 0.00059 -0.00028 -0.00114
I18 0.00000 0.00077 0.00092
I19 0.00044 0.00015 -0.00039
I20 0.00374 -0.00320 0.00263
I21 -0.00619 -0.01109 0.00203
I22 -0.00024 -0.00003 -0.00017
I23 -0.00009 -0.00029 0.00042
I24 0.00297 0.00212 -0.00158
I25 0.00865 0.00575 -0.01009
I26 -0.00105 -0.00140 0.00017
I27 -0.00083 -0.00073 0.00013
I28 -0.00980 0.00619 -0.01499
I29 -0.00060 -0.00056 0.00118
I30 0.00361 -0.00170 0.03483
I31 0.00075 0.00127 0.00079
I32 -0.00075 0.00033 -0.00571
W1 -0.00078 0.00085 -0.00246
W2 0.00025 0.00685 -0.00420
W3 0.00259 -0.00208 -0.00045
Bi1 0.00089 0.00063 -0.00060
Bi2 -0.00175 -0.00002 0.00104
Bi3 0.00026 0.00171 0.00075

I31 moved by 0.01500 0.00004 0.00005
Sb1 -0.00036 -0.00053 -0.00201
I1 -0.00129 -0.00218 -0.00139
I2 0.02803 0.00192 -0.00102
I3 0.00089 -0.00089 0.00024
I4 -0.00039 0.00052 -0.00019
I5 0.00189 0.00039 0.00295
I6 0.00318 0.01183 -0.00058
I7 0.00046 0.00015 0.00092
I8 0.00028 -0.00026 0.00074
I9 0.00006 -0.00035 -0.00206
I10 0.00033 -0.00044 -0.00065
I11 -0.00020 0.00123 -0.00051
I12 0.00104 0.00007 0.00034
I13 0.00074 0.00100 0.00095
I14 -0.00064 -0.00043 0.00076
I15 -0.00112 -0.00044 -0.00012
I16 0.00060 0.00010 0.00048
I17 0.00044 -0.00053 -0.00122
I18 -0.00009 0.00092 0.00127
I19 0.00035 0.00024 -0.00047
I20 0.00413 0.00121 -0.00114
I21 0.00155 -0.00032 0.00043
I22 -0.00205 -0.00086 -0.00094
I23 0.00392 -0.00279 0.01098
I24 0.00273 0.00228 -0.00169
I25 0.00223 -0.00022 -0.00197
I26 -0.00057 -0.00096 -0.00025
I27 0.00777 0.00025 0.00071
I28 0.00236 0.00079 -0.00083
I29 0.00130 0.00025 0.00068
I30 0.00168 0.00056 -0.00029
I31 -0.07680 -0.03732 -0.04009
I32 0.00060 0.00224 -0.00235
W1 0.02485 0.02205 0.03099
W2 -0.00468 0.00013 0.00437
W3 -0.00216 -0.00214 0.00395
Bi1 0.00053 0.00195 -0.00191
Bi2 -0.00171 -0.00044 0.00058
Bi3 0.00013 0.00103 0.00033

I31 moved by -0.01500 -0.00004 -0.00005
Sb1 0.00002 0.00111 0.00092
I1 -0.00149 -0.00225 -0.00144
I2 -0.02777 -0.00066 0.00100
I3 0.00113 -0.00103 -0.00018
I4 -0.00197 -0.00032 0.00230
I5 -0.00042 -0.00074 -0.00269
I6 -0.00265 -0.01293 0.00160
I7 -0.00014 -0.00091 0.00028
I8 0.00024 0.00007 0.00062
I9 -0.00069 0.00006 -0.00070
I10 0.00029 -0.00066 -0.00098
I11 0.00000 0.00111 -0.00057
I12 -0.00190 0.00024 -0.00005
I13 -0.00139 -0.00005 -0.00097
I14 -0.00066 -0.00003 0.00001
I15 -0.00119 -0.00079 -0.00024
I16 0.00011 -0.00045 -0.00058
I17 0.00081 -0.00011 -0.00124
I18 0.00023 0.00091 0.00081
I19 0.00031 0.00021 -0.00034
I20 -0.00473 -0.00001 0.00190
I21 -0.00160 -0.00123 -0.00003
I22 0.00251 0.00047 0.00022
I23 -0.00409 0.00323 -0.01070
I24 0.00251 0.00157 -0.00154
I25 -0.00028 -0.00002 0.00097
I26 -0.00115 -0.00175 0.00071
I27 -0.00937 -0.00175 -0.00068
I28 -0.00443 -0.00246 -0.00182
I29 -0.00236 -0.00100 0.00133
I30 -0.00112 -0.00022 0.00056
I31 0.07668 0.03784 0.03985
I32 -0.00056 -0.00023 -0.00056
W1 -0.02505 -0.02070 -0.03161
W2 0.00621 -0.00040 0.00112
W3 0.00448 0.00312 0.00060
Bi1 0.00113 -0.00124 -0.00009
Bi2 -0.00197 0.00034 0.00114
Bi3 0.00031 0.00168 0.00106

I31 moved by 0.00744 0.01303 0.00005
Sb1 -0.00070 -0.00135 -0.00225
I1 -0.00131 -0.00220 -0.00143
I2 0.01560 -0.00128 -0.00043
I3 0.00113 -0.00114 0.00049
I4 0.00019 0.00066 0.00074
I5 0.00135 0.00024 0.00236
I6 0.01194 0.02454 -0.00201
I7 0.00102 0.00022 0.00202
I8 0.00024 -0.00018 0.00062
I9 0.00008 -0.00012 -0.00209
I10 0.00042 -0.00052 -0.00070
I11 -0.00009 0.00105 -0.00034
I12 0.00125 -0.00026 0.00066
I13 0.00091 0.00129 0.00109
I14 -0.00058 -0.00049 0.00084
I15 -0.00112 -0.00053 -0.00016
I16 0.00040 -0.00015 -0.00010
I17 0.00046 -0.00070 -0.00122
I18 -0.00010 0.00079 0.00127
I19 0.00037 0.00010 -0.00041
I20 0.00658 0.00482 -0.00097
I21 0.00201 -0.00053 0.00054
I22 -0.00174 0.00637 0.01120
I23 -0.00090 -0.00189 0.00098
I24 0.00287 0.00204 -0.00158
I25 0.00259 0.00060 -0.00122
I26 -0.00090 -0.00065 -0.00027
I27 0.00595 0.00603 0.00174
I28 0.00261 0.00108 -0.00055
I29 -0.00033 0.00183 -0.00103
I30 0.00036 0.00141 -0.00062
I31 -0.07096 -0.06367 -0.04451
I32 -0.00017 0.00327 -0.00347
W1 0.02871 0.02177 0.03272
W2 -0.00462 -0.00333 0.00486
W3 -0.00191 -0.00320 0.00393
Bi1 0.00043 0.00215 -0.00176
Bi2 -0.00220 0.00030 0.00068
Bi3 0.00016 0.00162 0.00037

I31 moved by -0.00744 -0.01303 -0.00005
Sb1 0.00034 0.00192 0.00117
I1 -0.00147 -0.00224 -0.00140
I2 -0.01605 0.00244 0.00050
I3 0.00090 -0.00080 -0.00043
I4 -0.00249 -0.00053 0.00133
I5 0.00013 -0.00058 -0.00209
I6 -0.01110 -0.02498 0.00293
I7 -0.00069 -0.00098 -0.00081
I8 0.00028 0.00000 0.00073
I9 -0.00073 -0.00017 -0.00065
I10 0.00021 -0.00059 -0.00094
I11 -0.00011 0.00129 -0.00074
I12 -0.00211 0.00053 -0.00036
I13 -0.00156 -0.00037 -0.00113
I14 -0.00071 0.00002 -0.00006
I15 -0.00118 -0.00071 -0.00020
I16 0.00030 -0.00021 -0.00003
I17 0.00078 0.00006 -0.00123
I18 0.00023 0.00103 0.00081
I19 0.00030 0.00035 -0.00041
I20 -0.00742 -0.00377 0.00174
I21 -0.00209 -0.00102 -0.00015
I22 0.00213 -0.00674 -0.01176
I23 0.00070 0.00239 -0.00090
I24 0.00237 0.00181 -0.00165
I25 -0.00068 -0.00083 0.00025
I26 -0.00082 -0.00206 0.00072
I27 -0.00764 -0.00725 -0.00169
I28 -0.00466 -0.00275 -0.00210
I29 -0.00072 -0.00266 0.00309
I30 0.00033 -0.00100 0.00086
I31 0.07005 0.06428 0.04368
I32 0.00021 -0.00121 0.00052
W1 -0.02758 -0.02121 -0.03269
W2 0.00630 0.00293 0.00063
W3 0.00422 0.00432 0.00061
Bi1 0.00122 -0.00144 -0.00024
Bi2 -0.00148 -0.00039 0.00104
Bi3 0.00028 0.00111 0.00103

I31 moved by 0.00240 0.00543 0.01378
Sb1 -0.00024 -0.00149 -0.00218
I1 -0.00130 -0.00220 -0.00139
I2 0.00662 0.00018 -0.00304
I3 0.00139 -0.00109 0.00139
I4 0.00003 0.00057 0.00086
I5 0.00233 0.00068 0.00430
I6 0.00569 0.01011 -0.00341
I7 0.00113 0.00004 0.00247
I8 0.00018 -0.00006 0.00057
I9 0.00038 -0.00051 -0.00213
I10 0.00051 -0.00049 -0.00067
I11 0.00000 0.00090 -0.00019
I12 -0.00162 -0.00151 0.00390
I13 0.00031 0.00083 0.00059
I14 -0.00037 -0.00032 0.00052
I15 -0.00091 -0.00038 -0.00023
I16 0.00070 0.00013 0.00076
I17 0.00044 -0.00044 -0.00125
I18 -0.00007 0.00087 0.00109
I19 0.00042 0.00016 -0.00041
I20 0.00332 0.00144 -0.00114
I21 0.00163 -0.00037 0.00070
I22 -0.00227 0.01525 0.01892
I23 0.00921 -0.00634 0.01498
I24 0.00256 0.00204 -0.00166
I25 0.00286 0.00029 -0.00108
I26 -0.00095 -0.00059 -0.00034
I27 0.00501 0.00413 0.00684
I28 0.00106 0.00080 0.00225
I29 0.00012 0.00124 -0.00014
I30 0.00070 0.00150 -0.00043
I31 -0.06322 -0.05072 -0.07961
I32 0.00024 0.00324 -0.00274
W1 0.03329 0.02535 0.03519
W2 -0.00610 -0.00464 0.00296
W3 -0.00110 -0.00208 0.00490
Bi1 0.00049 0.00126 -0.00120
Bi2 -0.00186 0.00059 0.00003
Bi3 -0.00059 0.00162 0.00000

I31 moved by -0.00240 -0.00543 -0.01378
Sb1 -0.00007 0.00205 0.00108
I1 -0.00148 -0.00224 -0.00144
I2 -0.00724 0.00107 0.00304
I3 0.00065 -0.00084 -0.00129
I4 -0.00234 -0.00044 0.00123
I5 -0.00095 -0.00105 -0.00411
I6 -0.00509 -0.01123 0.00435
I7 -0.00080 -0.00082 -0.00124
I8 0.00034 -0.00012 0.00078
I9 -0.00101 0.00022 -0.00061
I10 0.00011 -0.00062 -0.00097
I11 -0.00020 0.00144 -0.00089
I12 0.00078 0.00185 -0.00367
I13 -0.00097 0.00011 -0.00063
I14 -0.00093 -0.00013 0.00025
I15 -0.00139 -0.00085 -0.00013
I16 0.00001 -0.00048 -0.00086
I17 0.00080 -0.00019 -0.00121
I18 0.00022 0.00095 0.00098
I19 0.00024 0.00029 -0.00040
I20 -0.00395 -0.00016 0.00195
I21 -0.00166 -0.00117 -0.00030
I22 0.00260 -0.01513 -0.01907
I23 -0.00914 0.00660 -0.01450
I24 0.00268 0.00181 -0.00157
I25 -0.00087 -0.00053 0.00011
I26 -0.00078 -0.00212 0.00080
I27 -0.00672 -0.00547 -0.00652
I28 -0.00295 -0.00239 -0.00483
I29 -0.00122 -0.00199 0.00217
I30 0.00002 -0.00111 0.00069
I31 0.06116 0.05022 0.07858
I32 -0.00021 -0.00119 -0.00017
W1 -0.03112 -0.02359 -0.03579
W2 0.00764 0.00425 0.00227
W3 0.00343 0.00316 -0.00036
Bi1 0.00119 -0.00059 -0.00078
Bi2 -0.00181 -0.00067 0.00167
Bi3 0.00100 0.00112 0.00139

I32 moved by 0.01500 0.00004 0.00005
Sb1 -0.00087 0.00050 -0.00010
I1 -0.00094 -0.00189 -0.00230
I2 0.00097 0.00085 -0.00069
I3 0.00112 -0.00098 0.00001
I4 -0.00094 0.00015 0.00119
I5 0.00134 -0.00008 -0.00055
I6 -0.00006 -0.00032 0.00060
I7 0.00016 -0.00053 0.00054
I8 0.00004 0.00009 0.00103
I9 0.00251 0.00066 -0.00109
I10 0.00035 -0.00059 -0.00080
I11 -0.00007 0.00115 -0.00067
I12 -0.00049 0.00020 0.00005
I13 -0.00027 0.00058 0.00004
I14 -0.00064 -0.00023 0.00026
I15 -0.00131 -0.00072 0.00015
I16 0.00044 -0.00017 -0.00005
I17 0.00070 -0.00023 -0.00120
I18 0.00008 0.00096 0.00102
I19 0.00030 0.00025 -0.00038
I20 0.00458 0.00573 -0.01033
I21 0.00326 -0.00483 0.01188
I22 0.00179 0.00038 -0.00103
I23 -0.00050 -0.00005 0.00005
I24 0.00519 0.00181 -0.00182
I25 0.00602 -0.01416 -0.00242
I26 -0.00073 -0.00120 0.00052
I27 0.00072 -0.00408 0.00036
I28 0.00321 0.01057 0.00006
I29 -0.00107 -0.00044 0.00131
I30 0.00424 0.00127 -0.00011
I31 0.00129 0.00044 0.00127
I32 -0.02805 -0.00002 0.00026
W1 -0.00366 0.00066 0.00057
W2 0.00194 0.00236 -0.00021
W3 0.00025 0.00040 0.00195
Bi1 0.00091 0.00028 -0.00101
Bi2 -0.00199 -0.00006 0.00096
Bi3 0.00014 0.00127 0.00068

I32 moved by -0.01500 -0.00004 -0.00005
Sb1 0.00056 0.00010 -0.00098
I1 -0.00185 -0.00255 -0.00052
I2 -0.00147 0.00039 0.00073
I3 0.00092 -0.00095 0.00008
I4 -0.00137 -0.00001 0.00090
I5 0.00012 -0.00027 0.00087
I6 0.00067 -0.00086 0.00047
I7 0.00016 -0.00025 0.00066
I8 0.00048 -0.00028 0.00034
I9 -0.00298 -0.00094 -0.00164
I10 0.00027 -0.00052 -0.00084
I11 -0.00012 0.00118 -0.00040
I12 -0.00039 0.00011 0.00023
I13 -0.00041 0.00035 -0.00008
I14 -0.00066 -0.00023 0.00051
I15 -0.00099 -0.00052 -0.00050
I16 0.00027 -0.00018 -0.00006
I17 0.00055 -0.00041 -0.00125
I18 0.00006 0.00087 0.00106
I19 0.00035 0.00020 -0.00043
I20 -0.00518 -0.00445 0.01093
I21 -0.00325 0.00331 -0.01153
I22 -0.00135 -0.00076 0.00037
I23 0.00036 0.00048 0.00015
I24 -0.00009 0.00202 -0.00136
I25 -0.00405 0.01404 0.00145
I26 -0.00099 -0.00151 -0.00006
I27 -0.00245 0.00264 -0.00021
I28 -0.00525 -0.01215 -0.00267
I29 -0.00003 -0.00034 0.00074
I30 -0.00352 -0.00101 0.00044
I31 0.00014 0.00154 0.00055
I32 0.02811 0.00228 -0.00339
W1 0.00237 -0.00088 -0.00344
W2 -0.00037 -0.00294 0.00578
W3 0.00207 0.00069 0.00260
Bi1 0.00075 0.00037 -0.00096
Bi2 -0.00170 -0.00003 0.00075
Bi3 0.00028 0.00145 0.00071

I32 moved by 0.00744 0.01303 0.00005
Sb1 -0.00062 -0.00085 0.00092
I1 -0.00116 -0.00275 -0.00051
I2 -0.00133 0.00133 0.00051
I3 0.00112 -0.00097 -0.00004
I4 -0.00164 0.00073 0.00148
I5 0.00140 0.00008 -0.00068
I6 0.00026 0.00699 0.00150
I7 0.00012 -0.00039 0.00051
I8 -0.00066 0.00010 0.00004
I9 -0.00017 0.00154 -0.00016
I10 0.00017 -0.00024 -0.00104
I11 -0.00015 0.00146 -0.00054
I12 -0.00053 -0.00007 -0.00015
I13 0.00044 0.00071 0.00090
I14 -0.00067 -0.00032 0.00019
I15 -0.00094 -0.00024 -0.00071
I16 0.00033 -0.00012 -0.00008
I17 0.00017 -0.00074 -0.00152
I18 0.00009 0.00097 0.00101
I19 0.00032 0.00022 -0.00060
I20 0.00743 0.00334 -0.01184
I21 -0.00181 -0.00260 -0.00053
I22 0.00041 0.00118 -0.00017
I23 0.00038 0.00188 -0.00052
I24 0.00413 0.00302 -0.00215
I25 -0.00851 0.01074 0.00133
I26 -0.00101 -0.00025 -0.00013
I27 0.00081 0.00208 0.00147
I28 0.01173 0.02031 0.00212
I29 -0.00071 0.00087 0.00091
I30 0.00208 0.00964 -0.00268
I31 0.00206 0.00235 0.00236
I32 -0.01470 -0.09785 0.03661
W1 -0.00321 -0.00540 -0.00052
W2 0.00156 0.04539 -0.02891
W3 0.00240 -0.00462 -0.00015
Bi1 0.00192 0.00179 0.00009
Bi2 -0.00170 -0.00034 0.00102
Bi3 0.00020 0.00101 0.00066

I32 moved by -0.00744 -0.01303 -0.00005
Sb1 0.00031 0.00139 -0.00199
I1 -0.00162 -0.00169 -0.00231
I2 0.00083 -0.00007 -0.00050
I3 0.00092 -0.00096 0.00014
I4 -0.00070 -0.00060 0.00062
I5 0.00008 -0.00043 0.00099
I6 0.00036 -0.00818 -0.00044
I7 0.00020 -0.00039 0.00072
I8 0.00116 -0.00028 0.00128
I9 -0.00051 -0.00179 -0.00254
I10 0.00045 -0.00085 -0.00060
I11 -0.00005 0.00087 -0.00053
I12 -0.00035 0.00039 0.00043
I13 -0.00109 0.00023 -0.00091
I14 -0.00063 -0.00014 0.00057
I15 -0.00136 -0.00099 0.00035
I16 0.00037 -0.00023 -0.00003
I17 0.00107 0.00009 -0.00094
I18 0.00005 0.00086 0.00108
I19 0.00034 0.00023 -0.00021
I20 -0.00796 -0.00214 0.01240
I21 0.00184 0.00103 0.00104
I22 0.00003 -0.00165 -0.00052
I23 -0.00052 -0.00145 0.00074
I24 0.00107 0.00083 -0.00105
I25 0.01033 -0.01094 -0.00232
I26 -0.00071 -0.00246 0.00059
I27 -0.00253 -0.00348 -0.00135
I28 -0.01337 -0.02138 -0.00462
I29 -0.00039 -0.00165 0.00115
I30 -0.00127 -0.00918 0.00302
I31 -0.00063 -0.00035 -0.00054
I32 0.01488 0.09659 -0.03698
W1 0.00190 0.00495 -0.00239
W2 -0.00053 -0.04272 0.03172
W3 0.00002 0.00565 0.00457
Bi1 -0.00023 -0.00110 -0.00206
Bi2 -0.00198 0.00026 0.00068
Bi3 0.00023 0.00172 0.00072

I32 moved by 0.00240 0.00543 0.01378
Sb1 0.00106 0.00024 -0.00023
I1 -0.00091 -0.00153 -0.00279
I2 0.00039 -0.00038 -0.00031
I3 0.00082 -0.00073 0.00010
I4 -0.00043 0.00031 0.00111
I5 -0.00013 -0.00015 0.00102
I6 0.00063 0.00192 0.00716
I7 0.00016 -0.00032 0.00056
I8 0.00084 0.00129 0.00690
I9 0.00090 -0.00018 -0.00179
I10 0.00025 -0.00037 -0.00086
I11 -0.00002 0.00097 -0.00058
I12 -0.00055 -0.00007 -0.00012
I13 -0.00115 -0.00006 -0.00036
I14 -0.00077 -0.00011 0.00015
I15 -0.00135 -0.00078 0.00048
I16 0.00047 -0.00006 0.00000
I17 0.00091 -0.00026 -0.00129
I18 0.00013 0.00098 0.00106
I19 0.00020 0.00040 -0.00051
I20 -0.00887 -0.00427 0.00832
I21 0.00971 -0.00731 0.01581
I22 0.00044 -0.00061 -0.00013
I23 -0.00005 -0.00036 0.00057
I24 0.00229 0.00151 -0.00091
I25 -0.00337 0.00496 -0.00306
I26 -0.00084 -0.00116 0.00004
I27 -0.00142 -0.00140 -0.00005
I28 0.00404 0.00784 -0.00296
I29 -0.00065 -0.00010 0.00125
I30 0.00147 -0.00032 0.00479
I31 0.00043 -0.00005 0.00100
I32 -0.00306 -0.00130 -0.04437
W1 -0.00077 0.00633 -0.00323
W2 0.00015 -0.00575 0.00913
W3 0.00035 0.00054 0.00331
Bi1 0.00071 -0.00039 -0.00046
Bi2 -0.00209 -0.00006 0.00074
Bi3 0.00008 0.00078 0.00052

I32 moved by -0.00240 -0.00543 -0.01378
Sb1 -0.00137 0.00036 -0.00082
I1 -0.00187 -0.00291 -0.00003
I2 -0.00092 0.00165 0.00035
I3 0.00122 -0.00120 -0.00001
I4 -0.00189 -0.00018 0.00098
I5 0.00160 -0.00021 -0.00070
I6 -0.00003 -0.00327 -0.00644
I7 0.00015 -0.00046 0.00065
I8 -0.00029 -0.00144 -0.00524
I9 -0.00151 -0.00012 -0.00098
I10 0.00037 -0.00073 -0.00077
I11 -0.00018 0.00136 -0.00050
I12 -0.00032 0.00038 0.00042
I13 0.00050 0.00099 0.00032
I14 -0.00053 -0.00034 0.00062
I15 -0.00096 -0.00046 -0.00083
I16 0.00023 -0.00029 -0.00011
I17 0.00034 -0.00037 -0.00117
I18 0.00001 0.00085 0.00102
I19 0.00046 0.00005 -0.00030
I20 0.00838 0.00554 -0.00758
I21 -0.00999 0.00595 -0.01569
I22 0.00001 0.00026 -0.00057
I23 -0.00010 0.00082 -0.00040
I24 0.00296 0.00234 -0.00233
I25 0.00532 -0.00527 0.00202
I26 -0.00088 -0.00155 0.00043
I27 -0.00031 0.00006 0.00018
I28 -0.00599 -0.00941 0.00029
I29 -0.00043 -0.00068 0.00080
I30 -0.00079 0.00058 -0.00449
I31 0.00099 0.00205 0.00082
I32 0.00309 0.00355 0.04145
W1 -0.00051 -0.00672 0.00048
W2 0.00156 0.00529 -0.00345
W3 0.00196 0.00056 0.00126
Bi1 0.00095 0.00105 -0.00152
Bi2 -0.00159 -0.00003 0.00097
Bi3 0.00036 0.00196 0.00087

W1 moved by 0.01500 0.00004 0.00005
Sb1 -0.00396 -0.00253 0.00082
I1 -0.00114 -0.00175 -0.00334
I2 0.02441 -0.01258 -0.01505
I3 0.00149 -0.00045 -0.00044
I4 -0.00745 0.00096 0.00631
I5 0.00124 -0.00061 -0.00108
I6 0.00123 -0.00172 0.00138
I7 0.00217 0.00080 0.00135
I8 0.00032 0.00039 0.00048
I9 -0.00415 0.00284 0.00022
I10 0.00056 -0.00059 -0.00087
I11 0.00043 0.00014 -0.00054
I12 0.00117 0.00117 -0.00024
I13 -0.00495 -0.00003 -0.00711
I14 -0.00020 -0.00031 0.00061
I15 -0.00156 -0.00129 0.00032
I16 0.00024 -0.00039 -0.00165
I17 0.00082 -0.00023 -0.00100
I18 -0.00005 0.00093 0.00155
I19 -0.00025 0.00078 -0.00045
I20 -0.00581 0.00516 0.00278
I21 -0.00394 -0.00260 -0.00109
I22 0.03712 -0.01744 -0.02328
I23 0.00112 -0.00107 0.00080
I24 0.00032 0.00173 -0.00101
I25 -0.00447 0.00005 0.00665
I26 -0.00056 -0.00200 0.00125
I27 0.03548 0.02559 0.03065
I28 -0.00541 -0.00197 -0.00703
I29 -0.00350 0.00150 0.00226
I30 0.00055 0.00163 -0.00034
I31 0.02509 0.01856 0.02379
I32 -0.00301 -0.00026 -0.00055
W1 -0.13126 -0.01317 -0.01656
W2 0.02639 -0.00106 -0.00123
W3 0.02241 -0.00279 0.00011
Bi1 0.00147 0.00047 -0.00123
Bi2 -0.00358 0.00152 0.00064
Bi3 0.00123 0.00062 0.00211

W1 moved by -0.01500 -0.00004 -0.00005
Sb1 0.00365 0.00312 -0.00189
I1 -0.00164 -0.00269 0.00053
I2 -0.02326 0.01276 0.01348
I3 0.00052 -0.00149 0.00050
I4 0.00492 -0.00075 -0.00408
I5 0.00026 0.00027 0.00142
I6 -0.00057 -0.00074 0.00041
I7 -0.00188 -0.00159 -0.00018
I8 0.00021 -0.00057 0.00089
I9 0.00340 -0.00311 -0.00294
I10 0.00006 -0.00052 -0.00078
I11 -0.00064 0.00220 -0.00057
I12 -0.00202 -0.00089 0.00057
I13 0.00432 0.00098 0.00714
I14 -0.00110 -0.00016 0.00016
I15 -0.00075 0.00005 -0.00069
I16 0.00046 0.00003 0.00154
I17 0.00040 -0.00042 -0.00141
I18 0.00021 0.00088 0.00051
I19 0.00093 -0.00034 -0.00037
I20 0.00534 -0.00383 -0.00208
I21 0.00380 0.00102 0.00143
I22 -0.03916 0.01865 0.02472
I23 -0.00139 0.00286 -0.00143
I24 0.00493 0.00213 -0.00223
I25 0.00653 -0.00034 -0.00779
I26 -0.00118 -0.00085 -0.00072
I27 -0.03578 -0.02550 -0.02869
I28 0.00319 0.00017 0.00432
I29 0.00240 -0.00219 -0.00026
I30 0.00004 -0.00108 0.00049
I31 -0.02490 -0.01793 -0.02363
I32 0.00300 0.00222 -0.00231
W1 0.13075 0.01225 0.01295
W2 -0.02455 0.00085 0.00720
W3 -0.01982 0.00384 0.00416
Bi1 0.00016 0.00023 -0.00079
Bi2 -0.00006 -0.00164 0.00110
Bi3 -0.00079 0.00212 -0.00070

W1 moved by 0.00744 0.01303 0.00005
Sb1 -0.00179 0.00147 0.00238
I1 -0.00137 -0.00198 -0.00267
I2 0.00418 0.00136 -0.00098
I3 0.00104 -0.00010 -0.00075
I4 0.00058 -0.00461 0.00170
I5 0.00148 -0.00077 -0.00092
I6 -0.00130 0.02777 -0.01765
I7 0.00021 -0.00011 -0.00127
I8 0.00042 0.00019 0.00114
I9 0.00015 0.00004 -0.00081
I10 0.00056 -0.00020 -0.00061
I11 -0.00016 0.00122 -0.00095
I12 -0.00018 0.00228 -0.00016
I13 -0.00312 -0.00062 -0.00764
I14 -0.00078 -0.00001 0.00003
I15 -0.00138 -0.00064 0.00022
I16 0.00075 0.00092 0.00047
I17 0.00012 0.00042 0.00013
I18 -0.00121 0.00176 0.00310
I19 -0.00068 0.00040 0.00074
I20 -0.00423 0.00218 0.00333
I21 -0.00468 -0.00264 -0.00188
I22 0.00459 0.00015 -0.00278
I23 -0.00164 0.03397 -0.02179
I24 0.00149 -0.00009 -0.00151
I25 0.00075 -0.00415 -0.00057
I26 0.00156 -0.00723 0.00205
I27 0.03561 0.02439 0.03073
I28 -0.00272 -0.00351 -0.00665
I29 -0.00456 -0.00544 0.00716
I30 -0.00028 -0.00430 0.00109
I31 0.03055 0.02039 0.02724
I32 -0.00084 -0.00509 0.00716
W1 -0.07648 -0.11813 -0.01521
W2 0.01431 0.02239 -0.00260
W3 0.00621 0.02366 0.00166
Bi1 0.00367 -0.00230 -0.00381
Bi2 -0.00114 -0.00230 -0.00081
Bi3 0.00032 -0.00074 0.00171

W1 moved by -0.00744 -0.01303 -0.00005
Sb1 0.00147 -0.00087 -0.00345
I1 -0.00142 -0.00245 -0.00013
I2 -0.00579 0.00048 0.00178
I3 0.00097 -0.00183 0.00082
I4 -0.00285 0.00466 0.00035
I5 0.00002 0.00042 0.00123
I6 0.00148 -0.02738 0.01713
I7 0.00011 -0.00067 0.00248
I8 0.00011 -0.00037 0.00022
I9 -0.00086 -0.00026 -0.00187
I10 0.00006 -0.00090 -0.00103
I11 -0.00004 0.00112 -0.00015
I12 -0.00070 -0.00199 0.00045
I13 0.00253 0.00159 0.00767
I14 -0.00051 -0.00046 0.00075
I15 -0.00092 -0.00059 -0.00057
I16 -0.00005 -0.00128 -0.00056
I17 0.00111 -0.00108 -0.00255
I18 0.00138 0.00008 -0.00107
I19 0.00136 0.00004 -0.00156
I20 0.00380 -0.00090 -0.00266
I21 0.00458 0.00099 0.00222
I22 -0.00292 -0.00091 0.00132
I23 0.00194 -0.03538 0.02371
I24 0.00377 0.00393 -0.00173
I25 0.00109 0.00394 -0.00035
I26 -0.00336 0.00440 -0.00157
I27 -0.03506 -0.02479 -0.02833
I28 0.00048 0.00175 0.00391
I29 0.00343 0.00447 -0.00504
I30 0.00100 0.00479 -0.00090
I31 -0.03125 -0.01951 -0.02758
I32 0.00083 0.00728 -0.01019
W1 0.07493 0.11806 0.01207
W2 -0.01251 -0.02269 0.00851
W3 -0.00375 -0.02235 0.00265
Bi1 -0.00205 0.00301 0.00181
Bi2 -0.00249 0.00218 0.00254
Bi3 0.00011 0.00346 -0.00031

W1 moved by 0.00240 0.00543 0.01378
Sb1 0.00073 0.00864 0.00757
I1 -0.00208 -0.00286 0.00020
I2 -0.01527 0.01253 0.01622
I3 0.00031 0.00032 -0.00386
I4 -0.00020 -0.00125 0.00046
I5 0.00262 -0.00129 -0.00290
I6 0.00124 -0.01289 0.01295
I7 -0.00316 -0.00275 -0.00510
I8 -0.00002 -0.00042 0.00012
I9 -0.00141 0.00101 0.00096
I10 0.00017 -0.00104 -0.00170
I11 -0.00043 0.00252 -0.00158
I12 -0.00324 0.00196 -0.00513
I13 0.00056 0.00103 -0.00310
I14 -0.00182 0.00091 -0.00089
I15 -0.00174 -0.00087 -0.00097
I16 0.00027 -0.00058 -0.00306
I17 0.00189 -0.00032 -0.00255
I18 0.00136 0.00104 -0.00114
I19 -0.00016 0.00152 -0.00179
I20 -0.00255 0.00259 0.00314
I21 -0.00074 -0.00073 0.00158
I22 -0.02426 0.01308 0.02067
I23 0.00046 -0.01490 0.01365
I24 0.00394 0.00163 -0.00168
I25 0.00090 -0.00190 -0.00194
I26 0.00103 -0.00620 0.00347
I27 0.03972 0.02689 0.03149
I28 -0.00053 -0.00031 -0.00144
I29 -0.00116 -0.00109 0.00289
I30 0.00002 -0.00436 0.00262
I31 0.03939 0.02558 0.03343
I32 0.00164 -0.00151 0.00002
W1 -0.03901 -0.05528 -0.11794
W2 0.00405 0.00910 -0.00274
W3 -0.00462 0.00645 -0.00473
Bi1 0.00186 -0.00381 0.00329
Bi2 -0.00297 -0.00147 0.00526
Bi3 0.00320 -0.00094 0.00423

W1 moved by -0.00240 -0.00543 -0.01378
Sb1 -0.00104 -0.00807 -0.00868
I1 -0.00071 -0.00157 -0.00301
I2 0.01541 -0.01138 -0.01630
I3 0.00168 -0.00227 0.00389
I4 -0.00207 0.00135 0.00163
I5 -0.00113 0.00096 0.00329
I6 -0.00064 0.01095 -0.01149
I7 0.00350 0.00201 0.00645
I8 0.00055 0.00024 0.00125
I9 0.00067 -0.00131 -0.00369
I10 0.00045 -0.00006 0.00005
I11 0.00023 -0.00018 0.00047
I12 0.00234 -0.00167 0.00522
I13 -0.00131 -0.00014 0.00315
I14 0.00052 -0.00137 0.00167
I15 -0.00056 -0.00036 0.00061
I16 0.00044 0.00022 0.00295
I17 -0.00067 -0.00033 0.00016
I18 -0.00118 0.00078 0.00317
I19 0.00083 -0.00107 0.00097
I20 0.00207 -0.00129 -0.00244
I21 0.00063 -0.00088 -0.00125
I22 0.02380 -0.01309 -0.02103
I23 -0.00069 0.01603 -0.01400
I24 0.00133 0.00222 -0.00157
I25 0.00096 0.00171 0.00098
I26 -0.00289 0.00344 -0.00301
I27 -0.03837 -0.02634 -0.02929
I28 -0.00145 -0.00134 -0.00126
I29 0.00004 0.00028 -0.00098
I30 0.00067 0.00482 -0.00240
I31 -0.04122 -0.02562 -0.03385
I32 -0.00163 0.00365 -0.00283
W1 0.03818 0.05497 0.11516
W2 -0.00225 -0.00948 0.00839
W3 0.00720 -0.00531 0.00923
Bi1 -0.00023 0.00445 -0.00528
Bi2 -0.00069 0.00139 -0.00353
Bi3 -0.00276 0.00367 -0.00283

W2 moved by 0.01500 0.00004 0.00005
Sb1 0.00304 -0.00155 -0.00231
I1 -0.00286 -0.00350 -0.00134
I2 -0.00440 0.00114 0.00513
I3 0.00036 -0.00100 0.00094
I4 -0.00652 0.00022 0.00268
I5 -0.00176 -0.00037 0.00294
I6 -0.00261 -0.00269 0.00169
I7 0.00033 0.00026 0.00099
I8 0.00020 0.00085 0.00127
I9 -0.00330 -0.00043 0.00405
I10 0.00044 -0.00037 -0.00104
I11 -0.00034 0.00125 -0.00078
I12 -0.00013 0.00039 0.00003
I13 -0.00576 -0.00486 -0.00493
I14 0.00121 -0.00043 0.00057
I15 -0.00123 -0.00157 -0.00015
I16 -0.00096 0.00017 0.00021
I17 0.00069 0.00142 -0.00011
I18 -0.00028 0.00035 0.00059
I19 0.00110 -0.00039 -0.00121
I20 0.04135 -0.01299 -0.02899
I21 0.02747 0.01434 0.02432
I22 -0.00509 0.00357 0.00215
I23 -0.00062 0.00087 -0.00147
I24 0.00186 0.00305 -0.00413
I25 0.03102 -0.01418 -0.01913
I26 -0.00330 -0.00102 -0.00017
I27 -0.00533 -0.00166 -0.00055
I28 0.02530 0.01345 0.01739
I29 -0.00262 -0.00335 0.00289
I30 0.00465 -0.00268 0.00127
I31 -0.00462 -0.00213 -0.00438
I32 0.00124 0.00226 -0.00306
W1 0.02487 0.00066 -0.00298
W2 -0.13227 0.00572 0.00518
W3 0.01950 0.00449 0.00074
Bi1 -0.00174 -0.00123 0.00000
Bi2 0.00166 -0.00026 -0.00015
Bi3 -0.00055 0.00221 0.00184

W2 moved by -0.01500 -0.00004 -0.00005
Sb1 -0.00333 0.00211 0.00123
I1 0.00008 -0.00093 -0.00152
I2 0.00367 0.00026 -0.00495
I3 0.00168 -0.00094 -0.00083
I4 0.00422 -0.00005 -0.00063
I5 0.00324 0.00000 -0.00264
I6 0.00316 0.00169 -0.00075
I7 0.00000 -0.00105 0.00024
I8 0.00029 -0.00103 0.00006
I9 0.00271 0.00013 -0.00676
I10 0.00017 -0.00073 -0.00059
I11 0.00016 0.00104 -0.00029
I12 -0.00075 -0.00008 0.00025
I13 0.00496 0.00591 0.00486
I14 -0.00249 -0.00002 0.00021
I15 -0.00108 0.00032 -0.00015
I16 0.00169 -0.00053 -0.00034
I17 0.00057 -0.00207 -0.00234
I18 0.00041 0.00147 0.00149
I19 -0.00044 0.00086 0.00041
I20 -0.03958 0.01284 0.02750
I21 -0.02866 -0.01690 -0.02548
I22 0.00540 -0.00395 -0.00275
I23 0.00050 -0.00048 0.00175
I24 0.00336 0.00080 0.00093
I25 -0.03099 0.01517 0.02000
I26 0.00155 -0.00178 0.00066
I27 0.00367 0.00029 0.00073
I28 -0.02619 -0.01406 -0.01848
I29 0.00154 0.00265 -0.00089
I30 -0.00373 0.00191 -0.00031
I31 0.00620 0.00422 0.00621
I32 -0.00107 0.00113 -0.00070
W1 -0.02604 -0.00124 -0.00024
W2 0.13315 -0.00619 0.00081
W3 -0.01707 -0.00344 0.00388
Bi1 0.00344 0.00191 -0.00196
Bi2 -0.00536 0.00020 0.00186
Bi3 0.00098 0.00055 -0.00046

W2 moved by 0.00744 0.01303 0.00005
Sb1 0.00419 0.00110 -0.00342
I1 -0.00291 -0.00234 -0.00115
I2 0.00065 -0.00237 -0.00043
I3 -0.00053 -0.00059 0.00131
I4 -0.00093 -0.00197 0.00051
I5 -0.00289 0.00027 0.00172
I6 -0.00080 -0.00697 0.00678
I7 0.00029 -0.00068 0.00117
I8 0.00106 -0.00092 0.00288
I9 -0.00193 -0.00265 -0.00051
I10 0.00107 -0.00082 -0.00119
I11 0.00012 0.00005 -0.00087
I12 -0.00048 0.00036 -0.00016
I13 -0.00418 -0.00108 -0.00238
I14 0.00119 -0.00017 -0.00132
I15 -0.00105 -0.00182 0.00012
I16 0.00059 -0.00011 -0.00029
I17 0.00174 -0.00061 -0.00220
I18 0.00029 0.00028 0.00039
I19 0.00076 0.00005 -0.00141
I20 0.00562 0.00375 -0.00284
I21 0.02457 0.01830 0.02410
I22 -0.00094 0.00038 0.00058
I23 -0.00085 -0.00523 0.00172
I24 0.00303 0.00056 -0.00424
I25 0.00242 0.00064 -0.00120
I26 -0.00237 -0.00380 0.00485
I27 -0.00648 -0.00375 -0.00226
I28 0.02511 0.01649 0.01826
I29 -0.00215 -0.00714 0.00399
I30 0.00072 0.03688 -0.02118
I31 -0.00162 -0.00377 -0.00462
I32 0.00302 0.04259 -0.02347
W1 0.01106 0.02341 -0.00251
W2 -0.05952 -0.11649 0.00578
W3 0.00758 0.01575 -0.00141
Bi1 -0.00070 -0.00154 0.00060
Bi2 -0.00338 0.00207 0.00092
Bi3 -0.00138 0.00193 0.00335

W2 moved by -0.00744 -0.01303 -0.00005
Sb1 -0.00446 -0.00055 0.00232
I1 0.00012 -0.00210 -0.00169
I2 -0.00106 0.00355 0.00042
I3 0.00257 -0.00134 -0.00120
I4 -0.00132 0.00201 0.00151
I5 0.00430 -0.00060 -0.00137
I6 0.00141 0.00558 -0.00562
I7 0.00003 -0.00008 0.00007
I8 -0.00056 0.00074 -0.00154
I9 0.00120 0.00242 -0.00222
I10 -0.00046 -0.00028 -0.00043
I11 -0.00031 0.00227 -0.00022
I12 -0.00041 -0.00004 0.00043
I13 0.00353 0.00194 0.00232
I14 -0.00246 -0.00029 0.00205
I15 -0.00126 0.00057 -0.00045
I16 0.00014 -0.00026 0.00016
I17 -0.00049 -0.00003 -0.00028
I18 -0.00015 0.00155 0.00169
I19 -0.00009 0.00042 0.00061
I20 -0.00739 -0.00222 0.00442
I21 -0.02613 -0.02039 -0.02536
I22 0.00127 -0.00075 -0.00114
I23 0.00067 0.00558 -0.00145
I24 0.00221 0.00326 0.00102
I25 0.00063 -0.00156 -0.00053
I26 0.00066 0.00111 -0.00441
I27 0.00476 0.00248 0.00245
I28 -0.02564 -0.01757 -0.01936
I29 0.00111 0.00635 -0.00197
I30 -0.00033 -0.03431 0.01969
I31 0.00325 0.00588 0.00654
I32 -0.00265 -0.04344 0.02260
W1 -0.01240 -0.02355 -0.00085
W2 0.06116 0.11730 -0.00052
W3 -0.00530 -0.01450 0.00602
Bi1 0.00240 0.00218 -0.00256
Bi2 -0.00033 -0.00216 0.00079
Bi3 0.00180 0.00084 -0.00196

W2 moved by 0.00240 0.00543 0.01378
Sb1 -0.00302 -0.00017 0.00317
I1 -0.00340 -0.00432 0.00497
I2 0.00086 -0.00188 0.00011
I3 0.00116 -0.00152 -0.00019
I4 -0.00429 -0.00023 0.00247
I5 0.00402 -0.00058 -0.00265
I6 0.00057 -0.00144 0.00254
I7 -0.00018 -0.00075 -0.00043
I8 -0.00117 -0.00008 -0.00306
I9 -0.00303 -0.00062 0.00253
I10 0.00165 -0.00056 -0.00237
I11 -0.00037 0.00184 -0.00100
I12 -0.00045 0.00050 -0.00029
I13 0.00242 0.00361 0.00275
I14 0.00242 -0.00087 -0.00356
I15 -0.00016 -0.00081 -0.00370
I16 0.00212 -0.00102 -0.00218
I17 0.00088 -0.00389 -0.00511
I18 0.00012 -0.00023 -0.00051
I19 0.00079 -0.00010 -0.00211
I20 -0.01880 0.00950 0.01717
I21 0.03235 0.02174 0.03531
I22 -0.00223 0.00201 0.00208
I23 -0.00002 -0.00393 0.00301
I24 0.00433 0.00277 -0.00489
I25 -0.02850 0.01503 0.02117
I26 -0.00230 -0.00266 0.00482
I27 -0.00060 -0.00040 0.00094
I28 0.02885 0.01782 0.02412
I29 -0.00312 -0.00535 0.00315
I30 0.00070 -0.00611 0.00682
I31 0.00140 0.00051 -0.00160
I32 -0.00159 -0.01103 0.00745
W1 -0.00084 0.00595 -0.00527
W2 -0.01545 -0.04666 -0.10590
W3 0.00990 0.00656 -0.01416
Bi1 0.00345 0.00280 0.00440
Bi2 -0.00594 0.00072 0.00491
Bi3 -0.00251 0.00383 0.00510

W2 moved by -0.00240 -0.00543 -0.01378
Sb1 0.00273 0.00079 -0.00425
I1 0.00064 -0.00009 -0.00783
I2 -0.00136 0.00310 -0.00008
I3 0.00088 -0.00044 0.00032
I4 0.00202 0.00039 -0.00041
I5 -0.00253 0.00023 0.00294
I6 0.00008 0.00011 -0.00165
I7 0.00050 -0.00004 0.00165
I8 0.00170 -0.00012 0.00448
I9 0.00232 0.00036 -0.00524
I10 -0.00103 -0.00055 0.00074
I11 0.00018 0.00047 -0.00009
I12 -0.00044 -0.00017 0.00055
I13 -0.00314 -0.00261 -0.00280
I14 -0.00367 0.00041 0.00428
I15 -0.00215 -0.00046 0.00344
I16 -0.00136 0.00064 0.00201
I17 0.00040 0.00324 0.00262
I18 0.00001 0.00205 0.00259
I19 -0.00011 0.00057 0.00130
I20 0.01889 -0.00845 -0.01658
I21 -0.03554 -0.02513 -0.03755
I22 0.00260 -0.00245 -0.00269
I23 -0.00014 0.00437 -0.00279
I24 0.00094 0.00110 0.00168
I25 0.02949 -0.01493 -0.02172
I26 0.00054 -0.00009 -0.00429
I27 -0.00105 -0.00089 -0.00072
I28 -0.02819 -0.01813 -0.02471
I29 0.00205 0.00454 -0.00113
I30 0.00000 0.00554 -0.00589
I31 -0.00005 0.00147 0.00347
I32 0.00162 0.01418 -0.01102
W1 -0.00053 -0.00621 0.00218
W2 0.01776 0.04662 0.11180
W3 -0.00739 -0.00538 0.01863
Bi1 -0.00177 -0.00220 -0.00636
Bi2 0.00219 -0.00079 -0.00318
Bi3 0.00289 -0.00105 -0.00372

W3 moved by 0.01500 0.00004 0.00005
Sb1 0.00170 -0.00050 -0.00140
I1 -0.00593 -0.00770 0.00627
I2 -0.00514 0.00331 0.00245
I3 0.00211 -0.00398 0.00339
I4 0.05478 -0.02725 -0.02721
I5 -0.00028 -0.00001 0.00096
I6 -0.00107 -0.00073 0.00140
I7 0.00023 0.00015 0.00079
I8 0.00012 -0.00008 0.00062
I9 0.02936 -0.01839 -0.02491
I10 0.00108 0.00037 0.00031
I11 -0.00040 0.00134 -0.00370
I12 0.00006 -0.00043 0.00083
I13 0.07342 0.03202 0.05823
I14 0.00000 -0.00125 0.00157
I15 0.00221 0.00322 -0.00438
I16 0.00112 0.00028 -0.00017
I17 0.00009 -0.00065 -0.00123
I18 -0.00052 0.00143 0.00189
I19 -0.00114 -0.00069 0.00168
I20 -0.00247 0.00130 0.00324
I21 -0.00479 -0.00169 -0.00410
I22 -0.00696 0.00243 0.00405
I23 -0.00203 0.00295 0.00054
I24 0.00590 0.00302 -0.00964
I25 -0.00283 0.00167 0.00062
I26 0.00360 -0.00875 0.01010
I27 0.00023 0.00132 -0.00217
I28 -0.00605 -0.00211 -0.00481
I29 0.00822 0.02722 -0.00950
I30 -0.00165 0.00195 -0.00174
I31 -0.00263 -0.00063 -0.00034
I32 -0.00091 0.00289 -0.00291
W1 0.02055 -0.00640 -0.00898
W2 0.01921 -0.00318 0.01012
W3 -0.17555 -0.00382 0.00145
Bi1 0.00414 0.00085 -0.00265
Bi2 -0.00304 -0.00316 0.00227
Bi3 -0.00475 0.00365 -0.00296

W3 moved by -0.01500 -0.00004 -0.00005
Sb1 -0.00201 0.00108 0.00033
I1 0.00315 0.00322 -0.00888
I2 0.00460 -0.00207 -0.00243
I3 -0.00006 0.00207 -0.00330
I4 -0.05421 0.02559 0.02707
I5 0.00176 -0.00035 -0.00064
I6 0.00162 -0.00035 -0.00043
I7 0.00008 -0.00092 0.00041
I8 0.00040 -0.00011 0.00074
I9 -0.03189 0.01964 0.02410
I10 -0.00045 -0.00148 -0.00195
I11 0.00019 0.00101 0.00261
I12 -0.00094 0.00077 -0.00057
I13 -0.07732 -0.03309 -0.06214
I14 -0.00132 0.00086 -0.00088
I15 -0.00445 -0.00440 0.00394
I16 -0.00040 -0.00062 0.00006
I17 0.00115 0.00000 -0.00123
I18 0.00065 0.00038 0.00016
I19 0.00178 0.00114 -0.00247
I20 0.00179 -0.00006 -0.00248
I21 0.00471 0.00013 0.00442
I22 0.00742 -0.00280 -0.00481
I23 0.00188 -0.00258 -0.00029
I24 -0.00061 0.00086 0.00644
I25 0.00472 -0.00191 -0.00159
I26 -0.00553 0.00678 -0.01035
I27 -0.00206 -0.00278 0.00224
I28 0.00402 0.00036 0.00216
I29 -0.00988 -0.02866 0.01163
I30 0.00231 -0.00144 0.00196
I31 0.00400 0.00265 0.00214
I32 0.00091 -0.00086 0.00000
W1 -0.02174 0.00609 0.00634
W2 -0.01734 0.00286 -0.00463
W3 0.18104 0.00708 0.00785
Bi1 -0.00241 -0.00023 0.00070
Bi2 -0.00065 0.00305 -0.00054
Bi3 0.00509 -0.00093 0.00432

W3 moved by 0.00744 0.01303 0.00005
Sb1 0.00173 0.00141 -0.00192
I1 -0.00746 -0.00626 0.00652
I2 -0.00079 0.00043 0.00094
I3 -0.00012 -0.00216 0.00365
I4 0.01306 -0.00539 -0.00308
I5 -0.00026 0.00008 0.00115
I6 -0.00061 -0.00592 0.00291
I7 -0.00002 0.00009 0.00003
I8 0.00023 -0.00066 0.00097
I9 -0.00873 0.01014 0.01116
I10 0.00089 0.00007 0.00233
I11 -0.00086 0.00219 -0.00451
I12 -0.00011 -0.00131 0.00127
I13 0.06196 0.03644 0.05062
I14 -0.00087 -0.00076 0.00168
I15 0.00275 0.00357 -0.00480
I16 0.00108 0.00058 0.00019
I17 0.00039 -0.00066 -0.00156
I18 0.00057 0.00128 0.00106
I19 0.00034 -0.00007 0.00000
I20 -0.00508 0.00169 0.00082
I21 -0.00479 -0.00426 -0.00441
I22 0.00138 -0.00219 -0.00085
I23 -0.00036 -0.00849 0.00519
I24 0.00774 0.00653 -0.00646
I25 0.00130 -0.00130 -0.00205
I26 0.00325 0.04618 -0.02949
I27 -0.00072 -0.00211 -0.00251
I28 -0.00348 -0.00382 -0.00311
I29 0.01531 0.07054 -0.03012
I30 -0.00105 0.00037 0.00201
I31 -0.00321 -0.00231 -0.00083
I32 -0.00058 -0.00313 -0.00017
W1 0.00706 0.02141 -0.00876
W2 0.01335 0.01156 0.00619
W3 -0.09030 -0.16249 0.00935
Bi1 -0.00011 0.00344 -0.00219
Bi2 -0.00245 -0.00494 0.00274
Bi3 -0.00044 0.00025 -0.00394

W3 moved by -0.00744 -0.01303 -0.00005
Sb1 -0.00202 -0.00082 0.00084
I1 0.00463 0.00176 -0.00911
I2 0.00024 0.00077 -0.00093
I3 0.00216 0.00018 -0.00351
I4 -0.01651 0.00596 0.00556
I5 0.00173 -0.00043 -0.00082
I6 0.00120 0.00478 -0.00192
I7 0.00034 -0.00087 0.00118
I8 0.00029 0.00047 0.00038
I9 0.00865 -0.01104 -0.01477
I10 -0.00026 -0.00118 -0.00394
I11 0.00065 0.00016 0.00346
I12 -0.00077 0.00162 -0.00100
I13 -0.06550 -0.03631 -0.05367
I14 -0.00044 0.00034 -0.00094
I15 -0.00498 -0.00473 0.00437
I16 -0.00037 -0.00092 -0.00029
I17 0.00086 0.00001 -0.00090
I18 -0.00043 0.00053 0.00099
I19 0.00033 0.00052 -0.00082
I20 0.00450 -0.00056 -0.00008
I21 0.00465 0.00268 0.00477
I22 -0.00110 0.00187 0.00024
I23 0.00024 0.00903 -0.00512
I24 -0.00247 -0.00262 0.00313
I25 0.00060 0.00107 0.00109
I26 -0.00481 -0.05220 0.03244
I27 -0.00113 0.00070 0.00259
I28 0.00141 0.00220 0.00051
I29 -0.01551 -0.06662 0.02951
I30 0.00174 -0.00009 -0.00173
I31 0.00461 0.00421 0.00262
I32 0.00056 0.00515 -0.00276
W1 -0.00806 -0.02171 0.00616
W2 -0.01158 -0.01176 -0.00079
W3 0.09523 0.16332 -0.00122
Bi1 0.00177 -0.00276 0.00023
Bi2 -0.00123 0.00487 -0.00102
Bi3 0.00082 0.00245 0.00529

W3 moved by 0.00240 0.00543 0.01378
Sb1 -0.00159 0.00048 0.00152
I1 -0.00316 -0.00443 0.00806
I2 -0.00229 0.00069 0.00240
I3 0.00091 0.00118 -0.00283
I4 -0.01667 0.01088 0.02004
I5 0.00162 -0.00031 -0.00037
I6 -0.00037 -0.00504 0.00368
I7 -0.00003 0.00037 -0.00021
I8 0.00007 -0.00016 0.00003
I9 -0.03594 0.02807 0.04083
I10 0.00063 -0.00036 -0.00064
I11 -0.00095 0.00285 -0.00597
I12 -0.00081 0.00040 -0.00037
I13 0.07279 0.03798 0.07425
I14 -0.00094 0.00022 0.00028
I15 0.00089 0.00171 -0.00336
I16 0.00164 0.00079 -0.00036
I17 0.00025 -0.00088 -0.00179
I18 0.00003 0.00039 -0.00051
I19 0.00125 0.00139 -0.00270
I20 -0.00221 0.00177 0.00324
I21 0.00229 -0.00050 0.00224
I22 0.00196 -0.00013 -0.00204
I23 0.00040 -0.00408 0.00159
I24 -0.00086 0.00085 -0.00556
I25 0.00014 0.00107 0.00087
I26 0.00323 -0.01948 0.01919
I27 -0.00011 -0.00162 0.00070
I28 0.00093 -0.00004 0.00059
I29 0.00279 0.00101 0.00574
I30 -0.00152 0.00175 0.00332
I31 0.00076 0.00060 0.00227
I32 -0.00048 -0.00313 0.00115
W1 -0.00030 0.00965 -0.01107
W2 0.00381 0.00182 -0.01110
W3 -0.02787 -0.05841 -0.15276
Bi1 -0.00045 0.00108 0.00173
Bi2 -0.00025 -0.00383 0.00568
Bi3 0.00039 -0.00459 0.00221

W3 moved by -0.00240 -0.00543 -0.01378
Sb1 0.00128 0.00008 -0.00257
I1 0.00043 0.00001 -0.01062
I2 0.00174 0.00055 -0.00236
I3 0.00111 -0.00309 0.00294
I4 0.01511 -0.01128 -0.01858
I5 -0.00015 -0.00004 0.00069
I6 0.00095 0.00383 -0.00263
I7 0.00034 -0.00113 0.00141
I8 0.00045 -0.00001 0.00131
I9 0.03315 -0.02735 -0.04254
I10 -0.00002 -0.00075 -0.00110
I11 0.00072 -0.00048 0.00482
I12 -0.00008 -0.00005 0.00062
I13 -0.07916 -0.03937 -0.07861
I14 -0.00037 -0.00060 0.00037
I15 -0.00312 -0.00288 0.00292
I16 -0.00091 -0.00112 0.00025
I17 0.00099 0.00023 -0.00067
I18 0.00009 0.00138 0.00250
I19 -0.00056 -0.00093 0.00185
I20 0.00164 -0.00060 -0.00246
I21 -0.00242 -0.00110 -0.00188
I22 -0.00165 -0.00017 0.00133
I23 -0.00055 0.00461 -0.00132
I24 0.00648 0.00322 0.00272
I25 0.00177 -0.00133 -0.00184
I26 -0.00522 0.01697 -0.01938
I27 -0.00151 0.00029 -0.00063
I28 -0.00292 -0.00166 -0.00321
I29 -0.00425 -0.00268 -0.00353
I30 0.00220 -0.00142 -0.00307
I31 0.00066 0.00142 -0.00044
I32 0.00050 0.00516 -0.00406
W1 -0.00094 -0.01001 0.00816
W2 -0.00210 -0.00203 0.01653
W3 0.03762 0.06184 0.16142
Bi1 0.00211 -0.00046 -0.00363
Bi2 -0.00336 0.00373 -0.00389
Bi3 -0.00007 0.00724 -0.00081

Bi1 moved by 0.01500 0.00004 0.00005
Sb1 -0.00439 0.00690 -0.01080
I1 -0.00169 -0.00203 -0.00057
I2 -0.00041 0.00005 0.00095
I3 -0.00205 0.00318 -0.00260
I4 -0.00217 0.00158 0.00192
I5 0.00036 -0.00070 0.00072
I6 -0.00039 -0.00021 0.00114
I7 0.00030 -0.00140 0.00156
I8 0.00850 -0.00019 0.00984
I9 -0.00090 -0.00006 -0.00100
I10 -0.00362 -0.00531 -0.00101
I11 -0.00210 0.00232 -0.00250
I12 0.00928 -0.00752 0.00903
I13 -0.00097 0.00055 0.00010
I14 0.00041 -0.00303 0.00402
I15 -0.00072 -0.00011 -0.00026
I16 -0.00485 -0.00110 0.00111
I17 0.00952 0.01224 0.01087
I18 0.01021 -0.00620 -0.01294
I19 0.02423 0.00132 -0.02056
I20 0.00150 -0.00013 -0.00113
I21 0.00035 -0.00069 0.00011
I22 0.00021 -0.00046 -0.00128
I23 0.00021 -0.00088 0.00091
I24 0.00274 0.00204 -0.00211
I25 0.00091 -0.00027 -0.00054
I26 -0.00123 -0.00060 0.00020
I27 -0.00090 -0.00101 -0.00026
I28 -0.00120 -0.00101 -0.00206
I29 -0.00020 0.00002 0.00027
I30 0.00055 0.00037 -0.00004
I31 0.00043 0.00072 0.00069
I32 0.00009 0.00222 -0.00208
W1 0.00002 0.00273 -0.00154
W2 -0.00177 -0.00046 0.00616
W3 0.00446 -0.00242 0.00146
Bi1 -0.07671 0.00347 -0.00081
Bi2 0.02040 0.00858 0.00515
Bi3 0.01157 -0.01247 0.00788

Bi1 moved by -0.01500 -0.00004 -0.00005
Sb1 0.00412 -0.00628 0.00976
I1 -0.00109 -0.00241 -0.00226
I2 -0.00014 0.00122 -0.00089
I3 0.00409 -0.00512 0.00269
I4 -0.00015 -0.00144 0.00016
I5 0.00110 0.00035 -0.00040
I6 0.00098 -0.00092 -0.00012
I7 0.00001 0.00060 -0.00036
I8 -0.00818 -0.00025 -0.00875
I9 0.00026 -0.00021 -0.00173
I10 0.00421 0.00418 -0.00065
I11 0.00189 0.00002 0.00141
I12 -0.01021 0.00769 -0.00867
I13 0.00031 0.00039 -0.00012
I14 -0.00175 0.00263 -0.00330
I15 -0.00158 -0.00113 -0.00010
I16 0.00556 0.00074 -0.00121
I17 -0.00791 -0.01236 -0.01290
I18 -0.00912 0.00787 0.01427
I19 -0.02506 -0.00040 0.02094
I20 -0.00212 0.00134 0.00186
I21 -0.00039 -0.00085 0.00029
I22 0.00022 0.00011 0.00061
I23 -0.00036 0.00131 -0.00069
I24 0.00249 0.00182 -0.00111
I25 0.00104 0.00004 -0.00045
I26 -0.00049 -0.00212 0.00026
I27 -0.00081 -0.00037 0.00041
I28 -0.00082 -0.00062 -0.00055
I29 -0.00088 -0.00079 0.00177
I30 0.00014 0.00003 0.00027
I31 0.00103 0.00128 0.00113
I32 -0.00007 -0.00019 -0.00085
W1 -0.00128 -0.00308 -0.00132
W2 0.00343 0.00016 -0.00072
W3 -0.00210 0.00347 0.00304
Bi1 0.07871 -0.00344 -0.00182
Bi2 -0.02391 -0.00856 -0.00337
Bi3 -0.01117 0.01528 -0.00651

Bi1 moved by 0.00744 0.01303 0.00005
Sb1 0.00380 0.02306 -0.00495
I1 -0.00124 -0.00182 -0.00213
I2 -0.00164 0.00126 0.00117
I3 0.00143 -0.00172 -0.00023
I4 -0.00160 0.00029 0.00154
I5 -0.00105 -0.00092 0.00151
I6 0.00009 -0.00030 0.00052
I7 -0.00225 -0.00630 -0.00096
I8 0.00934 0.00191 0.01270
I9 -0.00060 -0.00039 -0.00111
I10 0.00170 -0.00570 -0.00065
I11 -0.00101 0.00208 -0.00147
I12 -0.00775 0.01894 -0.01493
I13 -0.00049 0.00005 0.00046
I14 0.00225 0.00491 -0.00776
I15 -0.00112 -0.00167 -0.00007
I16 -0.00414 -0.00067 0.00213
I17 0.01032 0.02462 0.01964
I18 0.00432 0.00085 -0.00275
I19 0.00794 0.00438 -0.00684
I20 0.00237 -0.00001 -0.00120
I21 -0.00044 -0.00052 -0.00013
I22 0.00039 0.00017 -0.00033
I23 0.00011 -0.00039 0.00085
I24 0.00256 0.00162 -0.00146
I25 0.00033 -0.00008 -0.00089
I26 -0.00137 -0.00225 0.00070
I27 -0.00099 -0.00039 0.00071
I28 -0.00035 -0.00123 -0.00251
I29 -0.00074 -0.00081 0.00112
I30 0.00035 -0.00019 -0.00003
I31 0.00196 0.00186 0.00104
I32 0.00002 0.00308 -0.00301
W1 -0.00020 -0.00145 -0.00432
W2 -0.00182 -0.00139 0.00745
W3 0.00326 0.00189 0.00140
Bi1 -0.03499 -0.06876 0.00160
Bi2 0.01727 0.00229 -0.00548
Bi3 -0.00602 0.00370 0.00870

Bi1 moved by -0.00744 -0.01303 -0.00005
Sb1 -0.00411 -0.02269 0.00393
I1 -0.00154 -0.00262 -0.00070
I2 0.00109 0.00002 -0.00115
I3 0.00058 -0.00018 0.00032
I4 -0.00074 -0.00014 0.00057
I5 0.00253 0.00058 -0.00120
I6 0.00051 -0.00082 0.00048
I7 0.00256 0.00551 0.00218
I8 -0.00938 -0.00274 -0.01205
I9 -0.00004 0.00011 -0.00163
I10 -0.00110 0.00464 -0.00101
I11 0.00080 0.00027 0.00039
I12 0.00721 -0.01927 0.01576
I13 -0.00017 0.00089 -0.00048
I14 -0.00365 -0.00521 0.00837
I15 -0.00117 0.00043 -0.00028
I16 0.00482 0.00031 -0.00224
I17 -0.00800 -0.02393 -0.02089
I18 -0.00411 0.00096 0.00479
I19 -0.00725 -0.00386 0.00602
I20 -0.00299 0.00122 0.00194
I21 0.00041 -0.00102 0.00053
I22 0.00004 -0.00052 -0.00034
I23 -0.00025 0.00084 -0.00067
I24 0.00268 0.00223 -0.00176
I25 0.00162 -0.00015 -0.00009
I26 -0.00034 -0.00047 -0.00024
I27 -0.00071 -0.00099 -0.00056
I28 -0.00167 -0.00041 -0.00009
I29 -0.00034 0.00004 0.00093
I30 0.00034 0.00059 0.00027
I31 -0.00051 0.00014 0.00078
I32 0.00001 -0.00105 0.00010
W1 -0.00108 0.00109 0.00148
W2 0.00349 0.00109 -0.00204
W3 -0.00091 -0.00084 0.00310
Bi1 0.03575 0.06940 -0.00442
Bi2 -0.02085 -0.00240 0.00717
Bi3 0.00649 -0.00103 -0.00728

Bi1 moved by 0.00240 0.00543 0.01378
Sb1 -0.00626 0.01164 -0.01751
I1 -0.00095 -0.00181 -0.00253
I2 0.00007 0.00076 0.00029
I3 0.00233 -0.00363 0.00229
I4 -0.00094 -0.00020 0.00102
I5 -0.00086 -0.00026 0.00187
I6 0.00038 0.00124 -0.00023
I7 0.00103 -0.00136 0.00302
I8 0.00978 -0.00051 0.01766
I9 -0.00013 -0.00021 -0.00137
I10 0.00157 -0.00275 0.00384
I11 -0.00002 0.00068 0.00033
I12 0.00665 -0.00577 0.01320
I13 -0.00039 0.00022 -0.00019
I14 -0.00254 -0.00409 0.01079
I15 -0.00118 -0.00046 0.00047
I16 -0.00386 0.00030 0.00376
I17 0.00843 0.02365 0.02398
I18 -0.00233 0.00736 0.01286
I19 -0.01300 0.00049 0.01708
I20 0.00179 0.00001 -0.00094
I21 -0.00088 -0.00077 -0.00074
I22 0.00073 -0.00015 -0.00087
I23 -0.00021 0.00094 -0.00098
I24 0.00237 0.00155 -0.00105
I25 0.00090 -0.00038 -0.00093
I26 -0.00063 -0.00056 -0.00024
I27 -0.00115 -0.00039 -0.00044
I28 -0.00186 -0.00160 -0.00261
I29 -0.00048 -0.00030 0.00088
I30 0.00013 0.00007 -0.00030
I31 0.00042 0.00105 0.00104
I32 -0.00002 0.00297 -0.00201
W1 -0.00069 -0.00373 0.00282
W2 0.00073 0.00048 0.00928
W3 0.00035 0.00083 0.00504
Bi1 -0.00967 -0.02588 -0.07081
Bi2 0.00798 -0.00701 -0.01671
Bi3 0.00242 0.00759 -0.01106

Bi1 moved by -0.00240 -0.00543 -0.01378
Sb1 0.00602 -0.01114 0.01659
I1 -0.00183 -0.00263 -0.00030
I2 -0.00061 0.00051 -0.00024
I3 -0.00031 0.00172 -0.00220
I4 -0.00140 0.00034 0.00110
I5 0.00234 -0.00009 -0.00157
I6 0.00021 -0.00235 0.00123
I7 -0.00073 0.00056 -0.00181
I8 -0.00990 -0.00036 -0.01706
I9 -0.00050 -0.00007 -0.00137
I10 -0.00096 0.00168 -0.00551
I11 -0.00018 0.00167 -0.00142
I12 -0.00753 0.00589 -0.01293
I13 -0.00027 0.00072 0.00017
I14 0.00118 0.00378 -0.01013
I15 -0.00112 -0.00078 -0.00083
I16 0.00456 -0.00066 -0.00386
I17 -0.00609 -0.02294 -0.02544
I18 0.00271 -0.00556 -0.01094
I19 0.01314 0.00010 -0.01765
I20 -0.00242 0.00123 0.00172
I21 0.00084 -0.00078 0.00114
I22 -0.00030 -0.00020 0.00020
I23 0.00007 -0.00049 0.00117
I24 0.00287 0.00231 -0.00217
I25 0.00106 0.00015 -0.00006
I26 -0.00109 -0.00215 0.00070
I27 -0.00056 -0.00099 0.00059
I28 -0.00015 -0.00003 0.00002
I29 -0.00060 -0.00047 0.00117
I30 0.00057 0.00033 0.00054
I31 0.00103 0.00096 0.00079
I32 0.00004 -0.00094 -0.00093
W1 -0.00057 0.00333 -0.00566
W2 0.00094 -0.00081 -0.00388
W3 0.00200 0.00022 -0.00054
Bi1 0.01116 0.02592 0.06848
Bi2 -0.01165 0.00690 0.01842
Bi3 -0.00197 -0.00488 0.01247

Bi2 moved by 0.01500 0.00004 0.00005
Sb1 -0.00638 0.00515 -0.00842
I1 -0.00148 -0.00192 -0.00259
I2 0.00001 0.00055 -0.00073
I3 0.00154 -0.00260 0.00023
I4 -0.00122 0.00005 0.00144
I5 0.00101 -0.00028 0.00032
I6 0.00094 -0.00137 0.00121
I7 0.00409 -0.00022 0.00375
I8 -0.00135 -0.00576 0.00024
I9 0.00100 -0.00093 -0.00265
I10 0.00608 0.00007 0.00659
I11 0.01092 -0.01442 0.00859
I12 -0.00045 -0.00075 0.00133
I13 -0.00141 0.00067 0.00020
I14 -0.00511 0.00143 0.00088
I15 -0.00427 -0.00400 -0.00085
I16 0.02003 -0.00935 -0.01931
I17 0.01067 -0.00794 -0.01282
I18 0.00882 0.01284 0.01399
I19 -0.00560 0.00259 0.00109
I20 -0.00209 0.00089 0.00089
I21 0.00044 -0.00018 0.00101
I22 0.00047 -0.00041 0.00001
I23 -0.00080 -0.00005 0.00060
I24 0.00297 0.00175 -0.00102
I25 -0.00023 0.00097 0.00130
I26 -0.00068 -0.00117 0.00007
I27 -0.00050 -0.00043 0.00058
I28 -0.00148 -0.00046 -0.00072
I29 -0.00011 0.00061 0.00113
I30 0.00010 0.00063 -0.00011
I31 0.00085 0.00052 0.00105
I32 -0.00013 0.00126 -0.00181
W1 -0.00240 0.00160 -0.00304
W2 0.00434 -0.00388 -0.00082
W3 -0.00004 0.00050 0.00418
Bi1 0.02291 0.00954 0.00207
Bi2 -0.07994 0.00364 -0.00197
Bi3 0.01846 0.01086 0.00410

Bi2 moved by -0.01500 -0.00004 -0.00005
Sb1 0.00606 -0.00461 0.00736
I1 -0.00131 -0.00251 -0.00024
I2 -0.00054 0.00071 0.00077
I3 0.00049 0.00066 -0.00014
I4 -0.00110 0.00008 0.00066
I5 0.00046 -0.00008 0.00000
I6 -0.00035 0.00025 -0.00020
I7 -0.00378 -0.00054 -0.00256
I8 0.00187 0.00563 0.00112
I9 -0.00164 0.00065 -0.00008
I10 -0.00524 -0.00091 -0.00800
I11 -0.01119 0.01659 -0.00952
I12 -0.00043 0.00107 -0.00105
I13 0.00076 0.00027 -0.00023
I14 0.00384 -0.00189 -0.00010
I15 0.00196 0.00275 0.00049
I16 -0.01800 0.00879 0.01810
I17 -0.01044 0.00759 0.01109
I18 -0.00910 -0.01152 -0.01245
I19 0.00624 -0.00215 -0.00192
I20 0.00149 0.00031 -0.00017
I21 -0.00046 -0.00136 -0.00061
I22 -0.00003 0.00006 -0.00068
I23 0.00066 0.00049 -0.00038
I24 0.00227 0.00210 -0.00219
I25 0.00217 -0.00120 -0.00229
I26 -0.00104 -0.00154 0.00039
I27 -0.00121 -0.00096 -0.00043
I28 -0.00053 -0.00119 -0.00190
I29 -0.00097 -0.00139 0.00092
I30 0.00059 -0.00024 0.00035
I31 0.00060 0.00148 0.00077
I32 0.00016 0.00078 -0.00112
W1 0.00112 -0.00195 0.00021
W2 -0.00271 0.00361 0.00628
W3 0.00237 0.00056 0.00033
Bi1 -0.02140 -0.00899 -0.00412
Bi2 0.07630 -0.00331 0.00429
Bi3 -0.01794 -0.00806 -0.00272

Bi2 moved by 0.00744 0.01303 0.00005
Sb1 0.00022 0.01759 0.00030
I1 -0.00132 -0.00206 -0.00222
I2 -0.00009 0.00117 -0.00012
I3 0.00069 -0.00134 0.00051
I4 -0.00145 0.00007 0.00048
I5 0.00204 -0.00085 -0.00123
I6 0.00055 -0.00087 0.00067
I7 -0.00216 -0.00170 -0.00295
I8 -0.00074 -0.00547 0.00170
I9 0.00035 0.00033 -0.00142
I10 0.00352 0.00363 0.01028
I11 -0.00743 0.03377 -0.01744
I12 -0.00210 -0.00344 -0.00027
I13 0.00164 -0.00001 -0.00100
I14 -0.00437 0.00110 0.00213
I15 -0.00295 -0.00192 -0.00052
I16 0.00661 0.00018 -0.00501
I17 0.00413 -0.00020 -0.00410
I18 0.01016 0.02258 0.02163
I19 -0.00458 0.00266 0.00143
I20 -0.00066 0.00036 0.00069
I21 0.00011 -0.00071 0.00050
I22 -0.00110 0.00020 -0.00021
I23 -0.00071 0.00083 0.00012
I24 0.00283 0.00193 -0.00094
I25 0.00033 0.00047 0.00035
I26 -0.00065 -0.00149 0.00032
I27 -0.00011 -0.00012 0.00016
I28 -0.00126 -0.00113 -0.00111
I29 0.00029 0.00198 0.00073
I30 -0.00009 -0.00035 0.00033
I31 0.00044 0.00130 0.00142
I32 -0.00007 0.00085 -0.00154
W1 -0.00012 -0.00232 -0.00262
W2 0.00235 0.00023 0.00084
W3 -0.00211 -0.00285 0.00144
Bi1 0.01928 0.00305 -0.00659
Bi2 -0.03740 -0.06979 0.00610
Bi3 0.01591 0.00234 -0.00283

Bi2 moved by -0.00744 -0.01303 -0.00005
Sb1 -0.00054 -0.01681 -0.00137
I1 -0.00146 -0.00237 -0.00060
I2 -0.00044 0.00010 0.00016
I3 0.00134 -0.00059 -0.00041
I4 -0.00087 0.00006 0.00161
I5 -0.00056 0.00049 0.00154
I6 0.00004 -0.00027 0.00035
I7 0.00242 0.00106 0.00404
I8 0.00125 0.00524 -0.00033
I9 -0.00098 -0.00061 -0.00133
I10 -0.00241 -0.00414 -0.01133
I11 0.00774 -0.03226 0.01717
I12 0.00122 0.00373 0.00054
I13 -0.00229 0.00094 0.00095
I14 0.00307 -0.00156 -0.00134
I15 0.00065 0.00069 0.00016
I16 -0.00582 -0.00054 0.00485
I17 -0.00293 -0.00044 0.00166
I18 -0.01107 -0.02176 -0.02072
I19 0.00523 -0.00221 -0.00224
I20 0.00005 0.00085 0.00003
I21 -0.00013 -0.00083 -0.00009
I22 0.00152 -0.00056 -0.00044
I23 0.00056 -0.00040 0.00010
I24 0.00241 0.00193 -0.00229
I25 0.00163 -0.00071 -0.00134
I26 -0.00108 -0.00122 0.00014
I27 -0.00160 -0.00126 -0.00001
I28 -0.00075 -0.00052 -0.00151
I29 -0.00137 -0.00274 0.00129
I30 0.00078 0.00074 -0.00009
I31 0.00100 0.00070 0.00040
I32 0.00010 0.00119 -0.00140
W1 -0.00114 0.00198 -0.00023
W2 -0.00073 -0.00052 0.00460
W3 0.00443 0.00390 0.00308
Bi1 -0.01763 -0.00233 0.00462
Bi2 0.03373 0.07070 -0.00438
Bi3 -0.01537 0.00035 0.00416

Bi2 moved by 0.00240 0.00543 0.01378
Sb1 -0.00632 0.00645 -0.01211
I1 -0.00134 -0.00207 -0.00192
I2 0.00043 0.00067 -0.00081
I3 0.00109 -0.00067 0.00105
I4 -0.00124 0.00009 0.00112
I5 0.00056 -0.00035 0.00078
I6 0.00025 -0.00025 -0.00025
I7 0.00356 0.00095 0.00636
I8 0.00156 -0.00203 0.00470
I9 0.00118 -0.00068 -0.00230
I10 0.00335 0.00346 0.01547
I11 0.00604 -0.01177 0.01331
I12 0.00034 0.00015 0.00184
I13 -0.00175 -0.00008 0.00048
I14 -0.00209 0.00102 0.00333
I15 0.00118 0.00141 0.00066
I16 -0.00919 0.00843 0.01704
I17 -0.00351 0.00654 0.00959
I18 0.00829 0.02281 0.02817
I19 -0.00356 0.00230 0.00338
I20 0.00050 0.00048 0.00045
I21 -0.00019 -0.00105 -0.00033
I22 0.00031 0.00002 -0.00028
I23 -0.00029 0.00168 -0.00054
I24 0.00241 0.00173 -0.00141
I25 0.00132 -0.00024 -0.00101
I26 -0.00106 -0.00100 0.00002
I27 -0.00104 -0.00088 -0.00005
I28 -0.00133 -0.00130 -0.00194
I29 -0.00013 0.00121 0.00129
I30 0.00031 0.00048 -0.00020
I31 0.00035 0.00111 0.00036
I32 0.00008 0.00106 -0.00167
W1 -0.00057 -0.00279 0.00324
W2 0.00035 0.00078 0.00608
W3 0.00113 0.00037 0.00591
Bi1 0.01147 -0.00787 -0.01818
Bi2 -0.01542 -0.02176 -0.06910
Bi3 0.00298 -0.00840 -0.01253

Bi2 moved by -0.00240 -0.00543 -0.01378
Sb1 0.00598 -0.00583 0.01099
I1 -0.00144 -0.00237 -0.00091
I2 -0.00096 0.00059 0.00085
I3 0.00095 -0.00126 -0.00096
I4 -0.00108 0.00004 0.00098
I5 0.00092 0.00000 -0.00046
I6 0.00034 -0.00089 0.00128
I7 -0.00324 -0.00171 -0.00515
I8 -0.00104 0.00182 -0.00332
I9 -0.00180 0.00039 -0.00046
I10 -0.00218 -0.00390 -0.01649
I11 -0.00620 0.01391 -0.01439
I12 -0.00121 0.00017 -0.00157
I13 0.00109 0.00101 -0.00052
I14 0.00078 -0.00147 -0.00255
I15 -0.00348 -0.00264 -0.00102
I16 0.01033 -0.00882 -0.01739
I17 0.00452 -0.00714 -0.01193
I18 -0.00943 -0.02229 -0.02736
I19 0.00423 -0.00186 -0.00420
I20 -0.00109 0.00072 0.00028
I21 0.00017 -0.00049 0.00074
I22 0.00013 -0.00038 -0.00040
I23 0.00014 -0.00126 0.00075
I24 0.00283 0.00213 -0.00181
I25 0.00064 0.00000 0.00002
I26 -0.00066 -0.00171 0.00043
I27 -0.00067 -0.00051 0.00020
I28 -0.00068 -0.00035 -0.00068
I29 -0.00095 -0.00198 0.00076
I30 0.00038 -0.00009 0.00044
I31 0.00110 0.00089 0.00146
I32 -0.00006 0.00097 -0.00128
W1 -0.00071 0.00248 -0.00609
W2 0.00127 -0.00106 -0.00063
W3 0.00120 0.00070 -0.00138
Bi1 -0.00979 0.00855 0.01625
Bi2 0.01222 0.02248 0.07163
Bi3 -0.00252 0.01114 0.01388

Bi3 moved by 0.01500 0.00004 0.00005
Sb1 0.00774 -0.01103 0.00090
I1 0.00309 0.00318 -0.01377
I2 0.00009 0.00039 -0.00040
I3 0.00857 -0.01267 0.00964
I4 -0.00038 0.00000 0.00069
I5 -0.00211 0.00119 0.00207
I6 0.00008 -0.00032 0.00001
I7 -0.00029 0.00037 0.00042
I8 -0.00064 0.00366 -0.00151
I9 0.00109 -0.00128 -0.00241
I10 0.00131 -0.00049 -0.00757
I11 0.00015 -0.00111 0.00143
I12 -0.00150 0.00533 -0.00190
I13 0.00087 0.00075 0.00029
I14 0.02297 -0.00441 -0.02371
I15 0.01201 0.00959 0.01044
I16 0.00102 0.00468 0.00727
I17 -0.00388 -0.00019 0.00018
I18 -0.00514 -0.00069 0.00025
I19 0.00094 -0.00032 0.00147
I20 -0.00078 0.00164 0.00152
I21 -0.00078 -0.00108 0.00047
I22 0.00030 -0.00012 -0.00011
I23 0.00003 0.00087 -0.00044
I24 0.00177 0.00046 0.00440
I25 0.00117 -0.00037 -0.00030
I26 -0.00143 -0.00173 0.00006
I27 -0.00139 -0.00116 -0.00031
I28 0.00044 0.00000 0.00040
I29 -0.00014 -0.00153 0.00099
I30 0.00033 -0.00004 0.00016
I31 0.00064 0.00098 0.00007
I32 -0.00006 0.00104 -0.00162
W1 0.00036 -0.00064 0.00185
W2 0.00008 -0.00152 0.00049
W3 -0.00377 0.00259 0.00255
Bi1 0.01221 -0.01336 0.00479
Bi2 0.01632 0.00750 -0.00242
Bi3 -0.07129 0.00981 0.00366

Bi3 moved by -0.01500 -0.00004 -0.00005
Sb1 -0.00809 0.01170 -0.00199
I1 -0.00585 -0.00760 0.01092
I2 -0.00063 0.00087 0.00043
I3 -0.00657 0.01100 -0.00974
I4 -0.00195 0.00014 0.00141
I5 0.00360 -0.00155 -0.00176
I6 0.00052 -0.00081 0.00101
I7 0.00061 -0.00115 0.00079
I8 0.00116 -0.00385 0.00288
I9 -0.00172 0.00099 -0.00032
I10 -0.00116 -0.00054 0.00634
I11 -0.00035 0.00345 -0.00251
I12 0.00062 -0.00503 0.00218
I13 -0.00153 0.00019 -0.00031
I14 -0.02304 0.00333 0.02332
I15 -0.01371 -0.01011 -0.01048
I16 -0.00063 -0.00540 -0.00766
I17 0.00513 -0.00044 -0.00265
I18 0.00532 0.00254 0.00185
I19 -0.00025 0.00073 -0.00226
I20 0.00019 -0.00044 -0.00079
I21 0.00075 -0.00046 -0.00007
I22 0.00014 -0.00024 -0.00057
I23 -0.00017 -0.00042 0.00063
I24 0.00346 0.00339 -0.00762
I25 0.00077 0.00013 -0.00068
I26 -0.00029 -0.00100 0.00042
I27 -0.00031 -0.00022 0.00046
I28 -0.00248 -0.00165 -0.00302
I29 -0.00095 0.00078 0.00103
I30 0.00036 0.00044 0.00008
I31 0.00081 0.00102 0.00175
I32 0.00008 0.00100 -0.00132
W1 -0.00164 0.00029 -0.00467
W2 0.00158 0.00124 0.00498
W3 0.00610 -0.00155 0.00198
Bi1 -0.01054 0.01400 -0.00676
Bi2 -0.02013 -0.00771 0.00407
Bi3 0.07078 -0.00706 -0.00133

Bi3 moved by 0.00744 0.01303 0.00005
Sb1 -0.00485 -0.00186 0.00478
I1 0.00388 0.00592 -0.01800
I2 0.00005 0.00086 0.00016
I3 -0.00204 0.01683 -0.01470
I4 -0.00166 0.00058 0.00175
I5 0.00143 -0.00012 -0.00051
I6 0.00010 -0.00112 0.00054
I7 0.00042 0.00119 0.00045
I8 -0.00011 -0.00048 -0.00049
I9 -0.00074 0.00090 -0.00115
I10 0.00119 0.00331 -0.00258
I11 -0.00003 -0.00072 0.00187
I12 -0.00020 -0.00104 0.00022
I13 0.00062 0.00085 0.00025
I14 0.00327 0.00299 -0.00399
I15 0.01535 0.01658 0.01443
I16 0.00000 0.01133 0.01245
I17 -0.00374 -0.00014 0.00077
I18 0.00036 0.00056 -0.00023
I19 0.00406 0.00520 -0.00676
I20 -0.00071 0.00093 0.00066
I21 -0.00075 -0.00164 0.00009
I22 0.00021 -0.00017 -0.00010
I23 0.00006 0.00180 -0.00087
I24 0.00151 0.00010 0.00641
I25 0.00131 -0.00034 -0.00057
I26 -0.00085 -0.00261 0.00046
I27 -0.00060 -0.00074 0.00078
I28 -0.00090 -0.00025 -0.00071
I29 -0.00062 -0.00062 0.00246
I30 0.00039 0.00073 -0.00045
I31 0.00040 0.00141 0.00061
I32 -0.00010 0.00072 -0.00197
W1 -0.00079 -0.00213 -0.00118
W2 0.00118 -0.00069 0.00375
W3 0.00071 -0.00068 -0.00264
Bi1 -0.00558 0.00282 0.00616
Bi2 0.01538 0.00004 -0.00995
Bi3 -0.02762 -0.06030 0.00780

Bi3 moved by -0.00744 -0.01303 -0.00005
Sb1 0.00458 0.00242 -0.00586
I1 -0.00656 -0.01025 0.01506
I2 -0.00059 0.00041 -0.00012
I3 0.00374 -0.01840 0.01439
I4 -0.00065 -0.00045 0.00034
I5 0.00004 -0.00023 0.00084
I6 0.00050 0.00000 0.00047
I7 -0.00010 -0.00198 0.00075
I8 0.00062 0.00032 0.00184
I9 0.00012 -0.00120 -0.00161
I10 -0.00063 -0.00442 0.00098
I11 -0.00016 0.00306 -0.00296
I12 -0.00067 0.00132 0.00007
I13 -0.00127 0.00010 -0.00027
I14 -0.00469 -0.00344 0.00488
I15 -0.01635 -0.01646 -0.01407
I16 -0.00003 -0.01257 -0.01333
I17 0.00502 -0.00048 -0.00323
I18 -0.00024 0.00126 0.00232
I19 -0.00334 -0.00498 0.00616
I20 0.00011 0.00028 0.00007
I21 0.00072 0.00011 0.00031
I22 0.00022 -0.00019 -0.00058
I23 -0.00019 -0.00136 0.00108
I24 0.00371 0.00374 -0.00961
I25 0.00063 0.00010 -0.00041
I26 -0.00088 -0.00011 0.00001
I27 -0.00109 -0.00064 -0.00062
I28 -0.00113 -0.00141 -0.00192
I29 -0.00045 -0.00015 -0.00042
I30 0.00030 -0.00034 0.00069
I31 0.00105 0.00059 0.00121
I32 0.00012 0.00132 -0.00098
W1 -0.00050 0.00179 -0.00165
W2 0.00049 0.00040 0.00171
W3 0.00159 0.00173 0.00717
Bi1 0.00726 -0.00211 -0.00821
Bi2 -0.01919 -0.00013 0.01172
Bi3 0.02792 0.06236 -0.00623

Bi3 moved by 0.00240 0.00543 0.01378
Sb1 0.00322 0.00362 -0.01020
I1 0.00099 0.00246 -0.01539
I2 0.00005 0.00059 -0.00005
I3 0.00442 -0.01224 0.01576
I4 -0.00063 0.00020 0.00126
I5 -0.00218 0.00045 0.00231
I6 0.00015 -0.00046 -0.00012
I7 0.00012 0.00039 0.00154
I8 0.00051 -0.00175 0.00294
I9 0.00008 -0.00053 -0.00137
I10 0.00112 0.00152 0.00829
I11 0.00036 -0.00024 0.00145
I12 0.00005 -0.00276 0.00243
I13 0.00001 0.00063 0.00018
I14 -0.01796 0.00437 0.02442
I15 0.00896 0.00950 0.01489
I16 0.00146 0.01266 0.01732
I17 -0.00340 0.00036 0.00137
I18 -0.00061 0.00198 0.00388
I19 -0.00260 -0.00129 0.00712
I20 -0.00019 0.00011 -0.00004
I21 -0.00088 -0.00178 -0.00053
I22 0.00028 -0.00046 -0.00021
I23 -0.00008 0.00117 -0.00033
I24 0.00221 0.00074 0.00520
I25 0.00136 -0.00044 -0.00078
I26 -0.00102 -0.00053 0.00035
I27 -0.00106 -0.00099 0.00009
I28 -0.00200 -0.00092 -0.00183
I29 0.00029 0.00063 0.00179
I30 0.00018 0.00029 -0.00009
I31 0.00026 0.00101 0.00025
I32 -0.00004 0.00087 -0.00183
W1 0.00052 -0.00064 0.00170
W2 0.00206 0.00190 0.00661
W3 -0.00213 -0.00304 0.00347
Bi1 0.00425 0.00671 -0.01302
Bi2 0.00766 -0.00583 -0.01507
Bi3 -0.00579 -0.01826 -0.06376

Bi3 moved by -0.00240 -0.00543 -0.01378
Sb1 -0.00350 -0.00304 0.00911
I1 -0.00377 -0.00690 0.01255
I2 -0.00059 0.00067 0.00009
I3 -0.00246 0.01052 -0.01569
I4 -0.00170 -0.00006 0.00084
I5 0.00364 -0.00080 -0.00200
I6 0.00045 -0.00067 0.00115
I7 0.00019 -0.00117 -0.00034
I8 0.00000 0.00157 -0.00159
I9 -0.00071 0.00024 -0.00138
I10 -0.00069 -0.00259 -0.00977
I11 -0.00055 0.00259 -0.00255
I12 -0.00092 0.00306 -0.00215
I13 -0.00067 0.00031 -0.00020
I14 0.01746 -0.00508 -0.02412
I15 -0.01061 -0.01006 -0.01495
I16 -0.00140 -0.01382 -0.01805
I17 0.00467 -0.00100 -0.00384
I18 0.00076 -0.00015 -0.00179
I19 0.00328 0.00168 -0.00790
I20 -0.00041 0.00109 0.00077
I21 0.00084 0.00024 0.00093
I22 0.00015 0.00010 -0.00046
I23 -0.00006 -0.00072 0.00052
I24 0.00303 0.00312 -0.00844
I25 0.00058 0.00020 -0.00020
I26 -0.00070 -0.00219 0.00012
I27 -0.00064 -0.00039 0.00006
I28 -0.00003 -0.00074 -0.00082
I29 -0.00137 -0.00140 0.00026
I30 0.00052 0.00011 0.00033
I31 0.00119 0.00098 0.00157
I32 0.00007 0.00117 -0.00111
W1 -0.00181 0.00029 -0.00454
W2 -0.00038 -0.00218 -0.00116
W3 0.00446 0.00411 0.00106
Bi1 -0.00260 -0.00603 0.01104
Bi2 -0.01141 0.00575 0.01684
Bi3 0.00569 0.02116 0.06580
```

### The modes' shifts

Each relaxed mode's eigenvector was applied to the two cells' dynamical matrices, which gives its frequency in each to first order and keeps the modes paired. The bulk modulus from the two cells is 0.2947/0.02400 = 12.3 GPa. For the highest mode the slope is (204.45 − 203.42)/0.2947 = 3.47 cm⁻¹ per GPa, and its Grüneisen parameter, the modulus times the slope over the frequency, is 12.3 × 3.47/203.9 = 0.21. An error bar is half the difference between the slopes from squeezing and from stretching, so it holds both the noise and the curvature.

| cm⁻¹ | Symmetry | Squeezed | Stretched | Slope (cm⁻¹ per GPa) | Grüneisen parameter | Kinetic energy and motion |
| --- | --- | --- | --- | --- | --- | --- |
| 7.46 | A | 7.65 | 7.31 | 1.15 ± 0.10 | 1.90 | I 77% |
| 11.53 | A | 11.82 | 11.28 | 1.82 ± 0.07 | 1.94 | I 76% |
| 18.00 | A | 18.84 | 17.23 | 5.44 ± 0.04 | 3.71 | I 86% |
| 18.40 | A | 19.00 | 17.86 | 3.89 ± 0.06 | 2.59 | I 91% |
| 19.96 | A | 20.59 | 19.39 | 4.05 ± 0.05 | 2.49 | I 93% |
| 22.64 | A | 23.30 | 22.05 | 4.23 ± 0.10 | 2.30 | I 91% |
| 23.55 | A | 24.23 | 22.93 | 4.41 ± 0.05 | 2.30 | I 94% |
| 26.06 | A | 26.68 | 25.49 | 4.01 ± 0.05 | 1.89 | I 85% |
| 26.62 | A | 27.39 | 25.91 | 5.01 ± 0.02 | 2.31 | I 87% |
| 26.78 | A | 27.57 | 26.06 | 5.13 ± 0.06 | 2.35 | I 90% |
| 29.29 | A | 30.00 | 28.63 | 4.67 ± 0.04 | 1.96 | I 73%, Bi 22% |
| 29.54 | A | 30.12 | 29.01 | 3.77 ± 0.03 | 1.57 | I 84% |
| 30.19 | A | 30.87 | 29.56 | 4.46 ± 0.02 | 1.81 | I 86% |
| 30.42 | A | 31.25 | 29.65 | 5.41 ± 0.01 | 2.19 | I 79% |
| 31.70 | A | 32.36 | 31.09 | 4.32 ± 0.04 | 1.68 | I 85% |
| 32.84 | A | 33.58 | 32.16 | 4.83 ± 0.03 | 1.81 | I 91% |
| 33.00 | A | 33.78 | 32.27 | 5.12 ± 0.01 | 1.91 | I 87% |
| 33.51 | A | 34.44 | 32.64 | 6.10 ± 0.01 | 2.23 | I 78% |
| 34.63 | A | 35.47 | 33.84 | 5.53 ± 0.02 | 1.96 | I 82% |
| 35.33 | A | 36.15 | 34.57 | 5.35 ± 0.01 | 1.86 | I 87% |
| 36.39 | A | 37.21 | 35.60 | 5.48 ± 0.05 | 1.85 | I 84% |
| 36.93 | A | 37.94 | 35.99 | 6.61 ± 0.01 | 2.20 | I 84% |
| 37.92 | A | 38.76 | 37.15 | 5.46 ± 0.01 | 1.77 | I 85% |
| 38.58 | A | 39.56 | 37.65 | 6.50 ± 0.07 | 2.07 | I 85% |
| 39.26 | A | 40.15 | 38.41 | 5.88 ± 0.04 | 1.84 | I 82% |
| 40.03 | A | 40.98 | 39.12 | 6.31 ± 0.06 | 1.94 | I 91% |
| 40.69 | A | 41.39 | 40.04 | 4.59 ± 0.01 | 1.39 | I 89% |
| 41.37 | A | 42.47 | 40.31 | 7.32 ± 0.11 | 2.17 | I 84% |
| 42.15 | A | 43.07 | 41.29 | 6.01 ± 0.04 | 1.75 | I 85% |
| 42.63 | A | 43.60 | 41.71 | 6.43 ± 0.03 | 1.85 | I 84% |
| 44.39 | A | 45.44 | 43.40 | 6.92 ± 0.07 | 1.91 | I 83% |
| 45.73 | A | 46.28 | 45.22 | 3.59 ± 0.01 | 0.96 | I 88% |
| 45.92 | A | 46.62 | 45.26 | 4.60 ± 0.03 | 1.23 | I 85% |
| 46.39 | A | 47.10 | 45.73 | 4.65 ± 0.02 | 1.23 | I 81% |
| 48.63 | A | 49.31 | 47.99 | 4.49 ± 0.02 | 1.14 | I 78%, Bi 19% |
| 48.93 | A | 49.61 | 48.29 | 4.46 ± 0.02 | 1.12 | I 87% |
| 49.61 | A | 50.38 | 48.89 | 5.03 ± 0.02 | 1.24 | I 86% |
| 50.53 | A | 51.31 | 49.80 | 5.11 ± 0.03 | 1.24 | I 88% |
| 52.14 | A | 52.84 | 51.47 | 4.63 ± 0.06 | 1.09 | I 81% |
| 52.84 | A | 53.56 | 52.16 | 4.73 ± 0.06 | 1.10 | I 89% |
| 53.76 | A | 54.67 | 52.90 | 5.99 ± 0.05 | 1.37 | I 82% |
| 55.06 | A | 55.71 | 54.44 | 4.31 ± 0.04 | 0.96 | I 90% |
| 56.00 | A | 56.85 | 55.20 | 5.61 ± 0.03 | 1.23 | I 93% |
| 56.44 | A | 57.16 | 55.76 | 4.74 ± 0.04 | 1.03 | I 84% |
| 56.86 | A | 57.91 | 55.86 | 6.93 ± 0.10 | 1.50 | I 93% |
| 58.23 | A | 58.92 | 57.58 | 4.53 ± 0.06 | 0.95 | I 86% |
| 59.32 | A | 59.98 | 58.69 | 4.37 ± 0.05 | 0.91 | I 89% |
| 60.41 | A | 61.40 | 59.47 | 6.54 ± 0.09 | 1.33 | I 90% |
| 61.85 | A | 62.42 | 61.31 | 3.76 ± 0.05 | 0.75 | I 84% |
| 62.78 | A | 63.81 | 61.78 | 6.88 ± 0.14 | 1.35 | I 83% |
| 63.72 | A | 64.64 | 62.83 | 6.15 ± 0.11 | 1.19 | I 86% |
| 64.43 | A | 65.26 | 63.65 | 5.47 ± 0.06 | 1.04 | I 82% |
| 64.96 | A | 66.02 | 63.94 | 7.04 ± 0.14 | 1.33 | I 81% |
| 67.02 | A | 68.24 | 65.86 | 8.08 ± 0.10 | 1.48 | I 90% |
| 68.23 | A | 68.96 | 67.52 | 4.91 ± 0.09 | 0.88 | I 85% |
| 69.87 | A | 70.80 | 68.97 | 6.18 ± 0.15 | 1.09 | I 78% |
| 71.37 | A | 72.16 | 70.60 | 5.27 ± 0.08 | 0.91 | I 94% |
| 72.58 | A | 73.30 | 71.88 | 4.83 ± 0.13 | 0.82 | I 71% |
| 75.40 | A | 76.01 | 74.82 | 4.04 ± 0.10 | 0.66 | I 75% |
| 75.92 | A | 76.83 | 75.03 | 6.11 ± 0.15 | 0.99 | I 78% |
| 77.72 | A | 78.36 | 77.12 | 4.20 ± 0.04 | 0.66 | I 70%, W 25% |
| 79.66 | A | 80.01 | 79.34 | 2.26 ± 0.05 | 0.35 | I 61%, W 36% |
| 82.51 | A | 82.79 | 82.25 | 1.84 ± 0.05 | 0.27 | I 69%, W 30% |
| 83.67 | A | 84.40 | 82.95 | 4.92 ± 0.14 | 0.72 | I 81% |
| 85.85 | A | 86.81 | 84.92 | 6.43 ± 0.16 | 0.92 | I 88% |
| 87.56 | A | 88.48 | 86.64 | 6.26 ± 0.19 | 0.88 | I 83% |
| 87.91 | A | 88.44 | 87.41 | 3.47 ± 0.04 | 0.48 | I 77%, W 21% |
| 89.34 | A | 89.99 | 88.69 | 4.43 ± 0.14 | 0.61 | I 85% |
| 90.15 | A | 90.89 | 89.42 | 4.99 ± 0.12 | 0.68 | I 87% |
| 91.00 | A | 91.70 | 90.32 | 4.68 ± 0.10 | 0.63 | I 84% |
| 91.56 | A | 92.10 | 91.06 | 3.53 ± 0.05 | 0.47 | I 87% |
| 91.90 | A | 92.59 | 91.23 | 4.61 ± 0.06 | 0.62 | I 84% |
| 92.75 | A | 93.26 | 92.25 | 3.43 ± 0.04 | 0.45 | I 80%, W 19% |
| 92.98 | A | 93.47 | 92.51 | 3.27 ± 0.04 | 0.43 | I 80%, W 19% |
| 94.17 | A | 94.60 | 93.77 | 2.81 ± 0.04 | 0.37 | I 92% |
| 95.07 | A | 95.55 | 94.61 | 3.18 ± 0.06 | 0.41 | I 89% |
| 95.70 | A | 96.29 | 95.13 | 3.93 ± 0.05 | 0.50 | I 88% |
| 96.55 | A | 97.24 | 95.88 | 4.65 ± 0.11 | 0.59 | I 86% |
| 97.02 | A | 97.68 | 96.38 | 4.43 ± 0.09 | 0.56 | I 91% |
| 97.41 | A | 98.08 | 96.76 | 4.47 ± 0.06 | 0.56 | I 94% |
| 99.08 | A | 99.84 | 98.34 | 5.08 ± 0.08 | 0.63 | I 91% |
| 100.38 | A | 101.08 | 99.71 | 4.65 ± 0.11 | 0.57 | I 92% |
| 100.80 | A | 101.72 | 99.89 | 6.22 ± 0.18 | 0.76 | I 89% |
| 104.61 | A | 105.57 | 103.68 | 6.39 ± 0.15 | 0.75 | I 91% |
| 106.94 | A | 107.64 | 106.26 | 4.69 ± 0.08 | 0.54 | I 96% |
| 108.32 | A | 109.00 | 107.66 | 4.54 ± 0.10 | 0.51 | I 88% |
| 109.79 | A | 110.34 | 109.25 | 3.73 ± 0.09 | 0.42 | I 83% |
| 115.98 | A | 116.59 | 115.39 | 4.08 ± 0.08 | 0.43 | I 85% |
| 119.03 | A | 119.67 | 118.39 | 4.36 ± 0.16 | 0.45 | I 68%, Bi 30% |
| 120.44 | A | 120.89 | 119.99 | 3.07 ± 0.09 | 0.31 | I 68%, Bi 24% |
| 121.62 | A | 121.93 | 121.32 | 2.06 ± 0.06 | 0.21 | I 80% |
| 122.32 | A | 123.06 | 121.59 | 4.98 ± 0.12 | 0.50 | I 95%; stretches W–I |
| 125.02 | A | 125.44 | 124.61 | 2.82 ± 0.06 | 0.28 | I 84% |
| 126.41 | A | 127.24 | 125.60 | 5.57 ± 0.13 | 0.54 | I 97%; stretches W–I |
| 128.62 | A | 129.05 | 128.20 | 2.88 ± 0.09 | 0.28 | I 60%, Bi 32% |
| 129.80 | A | 130.66 | 128.96 | 5.75 ± 0.13 | 0.54 | I 92%; stretches W–I |
| 131.41 | A | 131.73 | 131.10 | 2.15 ± 0.04 | 0.20 | I 66%, Bi 28% |
| 134.28 | A | 134.96 | 133.61 | 4.57 ± 0.11 | 0.42 | I 92% |
| 135.78 | A | 136.26 | 135.30 | 3.24 ± 0.12 | 0.29 | I 92% |
| 141.71 | A | 141.83 | 141.60 | 0.80 ± 0.02 | 0.07 | I 58%, Bi 22%, Sb 18% |
| 145.20 | A | 145.31 | 145.09 | 0.77 ± 0.04 | 0.07 | I 54%, Sb 22%, Bi 18% |
| 147.54 | A | 147.99 | 147.11 | 2.99 ± 0.05 | 0.25 | I 70%, W 20%; stretches W–I |
| 149.18 | A | 149.50 | 148.87 | 2.12 ± 0.02 | 0.17 | I 67%, W 24%; stretches W–I |
| 158.78 | A | 159.24 | 158.32 | 3.11 ± 0.09 | 0.24 | I 65%, W 25%; stretches W–I |
| 162.88 | A | 163.41 | 162.36 | 3.56 ± 0.11 | 0.27 | I 69%, W 26%; stretches W–I |
| 165.51 | A | 165.84 | 165.19 | 2.23 ± 0.08 | 0.17 | I 54%, Sb 36% |
| 167.64 | A | 168.12 | 167.16 | 3.26 ± 0.10 | 0.24 | I 70%, W 29%; stretches W–I |
| 171.33 | A | 172.01 | 170.65 | 4.60 ± 0.16 | 0.33 | I 91%; stretches W–I |
| 171.96 | A | 172.58 | 171.35 | 4.15 ± 0.15 | 0.30 | I 85%; stretches W–I |
| 173.08 | A | 173.71 | 172.45 | 4.28 ± 0.15 | 0.30 | I 82%, W 17%; stretches W–I |
| 177.53 | A | 178.51 | 176.56 | 6.61 ± 0.22 | 0.46 | I 72%, W 26%; stretches W–I |
| 182.93 | A | 183.43 | 182.42 | 3.43 ± 0.16 | 0.23 | I 55%, W 43%; stretches W–I |
| 188.95 | A | 189.55 | 188.34 | 4.10 ± 0.13 | 0.27 | I 53%, W 46%; stretches W–I |
| 203.93 | A | 204.45 | 203.42 | 3.47 ± 0.12 | 0.21 | I 64%, W 36%; stretches W–I |

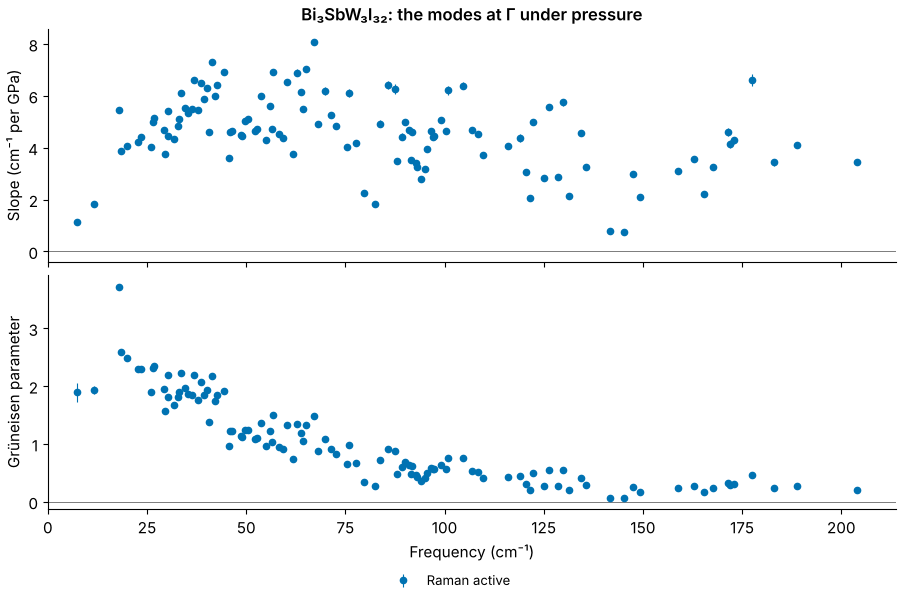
The slope with pressure (top) and the Grüneisen parameter (bottom) of each mode at Γ of polymorph S8 of Bi3SbW3I32. An error bar is half the difference between the slopes from squeezing and from stretching.

The error bars are numerical, and rounded up. They leave out the functional's own error, which is usually the larger, and all effects of temperature.


```
Our DFT code, r²SCAN+rVV10, the stress and forces of a strained cell: 39 atoms (P1 at rest), 4×4×3 k-points, 500 eV, 20 s (median of 12 runs) on one NVIDIA H100 GPU
Our DFT code, r²SCAN+rVV10, the forces in the squeezed cell: 39 atoms (P1 at rest), 4×4×3 k-points, 500 eV, 9 s (median of 235 runs) on one NVIDIA H100 GPU
Our DFT code, r²SCAN+rVV10, the forces in the stretched cell: 39 atoms (P1 at rest), 4×4×3 k-points, 500 eV, 9 s (median of 235 runs) on one NVIDIA H100 GPU
```

## Optical properties of Bi3SbW3I32 in polymorph S8

It is one ordered structure, in space group P1.

#### Set-up

The cell has 39 atoms, and these vectors in Å, which fix the axes x, y and z and all fractional coordinates: a₁ = (11.7632, -0.0272, -0.0731); a₂ = (5.8548, 10.2170, 0.0092); a₃ = (2.3752, 5.1961, 13.3962). The ground state is that of r²SCAN+rVV10 in VASP, at 600 eV on a 3×3×2 mesh, with 332 valence electrons.

```
       N       E                     dE             d eps       ncg     rms          rms(c)
DAV:   1    -0.114954151291E+04   -0.11495E+04   -0.12284E+01  5536   0.136E+01    0.649E+01
DAV:   2    -0.114901529259E+04    0.52622E+00   -0.79119E+00  5420   0.923E+00    0.328E+01
DAV:   3    -0.115859319987E+04   -0.95779E+01   -0.30627E+01  5916   0.169E+01    0.409E+01
DAV:   4    -0.114819446162E+04    0.10399E+02   -0.13188E+01  5692   0.906E+00    0.112E+01
DAV:   5    -0.114624004186E+04    0.19544E+01   -0.29107E+00  6368   0.593E+00    0.711E+00
DAV:   6    -0.114590948793E+04    0.33055E+00   -0.10867E+00  5620   0.223E+00    0.497E+00
DAV:   7    -0.114580019480E+04    0.10929E+00   -0.20842E-01  6504   0.141E+00    0.466E+00
DAV:   8    -0.114568807554E+04    0.11212E+00   -0.81507E-02  5596   0.593E-01    0.322E+00
DAV:   9    -0.114556863397E+04    0.11944E+00   -0.10435E-01  6416   0.721E-01    0.195E+00
DAV:  10    -0.114553745134E+04    0.31183E-01   -0.13710E-01  5644   0.729E-01    0.755E-01
DAV:  11    -0.114554511804E+04   -0.76667E-02   -0.25400E-02  6592   0.468E-01    0.107E+00
DAV:  12    -0.114554475093E+04    0.36710E-03   -0.37717E-03  5332   0.150E-01    0.873E-01
DAV:  13    -0.114554490051E+04   -0.14957E-03   -0.10847E-03  6452   0.863E-02    0.803E-01
DAV:  14    -0.114554501140E+04   -0.11089E-03   -0.49926E-04  5040   0.565E-02    0.460E-01
DAV:  15    -0.114554508488E+04   -0.73483E-04   -0.25981E-04  5044   0.575E-02    0.346E-01
DAV:  16    -0.114554500798E+04    0.76901E-04   -0.10483E-04  4660   0.304E-02    0.311E-01
DAV:  17    -0.114554501260E+04   -0.46170E-05   -0.14351E-05  2960   0.208E-02
   1 F= -.11455450E+04 E0= -.11455450E+04  d E =-.718735E-17
```

Its density was then held while many empty bands were found on other meshes. ε₂ is the sum of the squared dipoles of all the vertical transitions at each energy, broadened by Gaussians of 0.1 eV, since tetrahedra need too much memory in so large a cell. This treats electrons and holes as independent, so it has no excitons, no local fields and no transitions that need a phonon. These are the optical run's main settings.

```
ENCUT = 600
NBANDS = 605
ISMEAR = 0
SIGMA = 0.1
METAGGA = R2SCAN
LUSE_VDW = True
BPARAM = 11.95
CPARAM = 0.0093
ICHARG = 11
LOPTICS = True
OMEGAMAX = 120
NEDOS = 12001
CSHIFT = 1e-06
```

#### Convergence

Both meshes are moved off Γ by half a step, along each axis that has more than one point. A point that lies right on a light band's edge gives that edge too much weight. Here the edge isn't at Γ, so the mesh whose least direct gap is nearer the true one may overshoot, and the other fall short.

On the 2×2×2 mesh VASP's real part begins with the static tensor:

```
  frequency dependent      REAL DIELECTRIC FUNCTION (independent particle, no local field effects) density-density
     E(ev)        X           Y           Z
    0.000000   14.634738   19.117234   11.224614
```

On the 3×3×3 mesh VASP's real part begins with the static tensor:

```
  frequency dependent      REAL DIELECTRIC FUNCTION (independent particle, no local field effects) density-density
     E(ev)        X           Y           Z
    0.000000   15.039071   17.776676   11.271815
```

| Mesh | Distinct points | Bands | Complete to (eV) | Least direct gap (eV) | ε₁(0) along x | Along y | Along z | Mean |
| --- | --- | --- | --- | --- | --- | --- | --- | --- |
| 2×2×2 | 4 | 608 | 22.88 | 0.494 | 14.134 | 18.769 | 11.201 | 14.701 |
| 3×3×3 | 14 | 608 | 22.78 | 0.373 | 14.900 | 17.518 | 11.239 | 14.552 |

A run is complete up to its top band's lowest level, measured from the valence top. VASP rounds the number of bands up to suit its processors, so two meshes can have unlike numbers. The finer mesh is the one used from here on. As a check, the static limit was also summed directly from the dipoles at the mesh's points, as ε = 1 + (8π e²/V) Σ w r²/ΔE, where r² is the squared dipole as a mean over x, y and z, with e² = 14.400 eV Å, V = 1611.14 Å³ and w each point's weight with its spins. That gives 14.559, against 14.696 from VASP. Up to 20 eV, where both runs are complete, this sum is 14.666 on the coarser mesh and 14.524 on the finer. The table shows how this sum and the oscillator strengths build up with the transitions' energy.

| Up to (eV) | ε₁(0) so far | Electrons' worth of strength |
| --- | --- | --- |
| 1 | 6.435 | 3.10 |
| 2 | 9.475 | 10.09 |
| 3 | 10.322 | 16.29 |
| 4 | 11.632 | 35.53 |
| 5 | 12.425 | 53.53 |
| 6 | 12.637 | 61.04 |
| 7 | 12.897 | 73.90 |
| 8 | 13.262 | 98.09 |
| 10 | 13.923 | 159.49 |
| 12 | 14.251 | 204.76 |
| 14 | 14.404 | 234.37 |
| 16 | 14.472 | 252.01 |
| 18 | 14.505 | 263.19 |
| 20 | 14.524 | 270.95 |
| 22 | 14.535 | 276.60 |
| 24 | 14.541 | 280.41 |
| 26 | 14.543 | 282.25 |
| 28 | 14.546 | 284.73 |
| 30 | 14.546 | 284.83 |
| all | 14.559 | 311.49 |

A complete set of bands would give about the cell's 332 electrons, so 21 are missing, all in transitions above 22.78 eV. One electron's strength at the energy ΔE adds (4π e² ħ²/mV)/ΔE² = 0.86 eV²/ΔE² to the static permittivity. So the permittivity here is too low, by at most 21 × 0.86/22.78² = 0.03, and by less as far as those transitions lie higher.

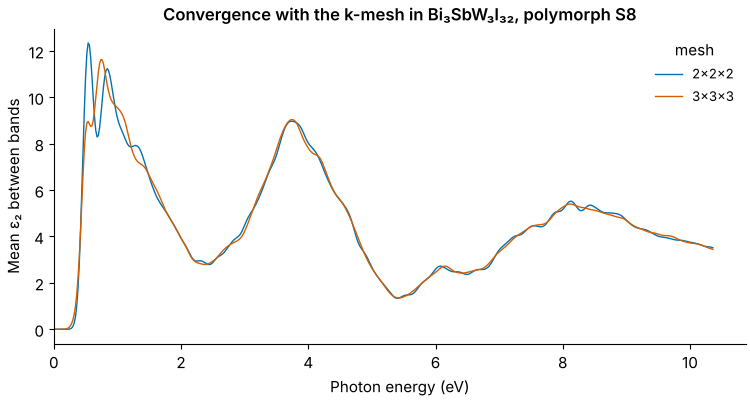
The mean ε₂ of transitions between bands on each k-mesh, as calculated, with no shift and no further smoothing.

#### The gap

The band edges were sought on the finer mesh and in a further run at the held density, at Γ and at the band edges' own points. These are VASP's levels in eV round the gap, where the edges and the least direct gap lie.

```
 k-point     2 :       0.0000    0.0000    0.5000
  band No.  band energies     occupation
    165       2.2117      2.00000
    166       2.3461      2.00000
    167       2.7804      0.00000
    168       2.9755      0.00000
 k-point     1 :       0.5000    0.5000    0.5000
  band No.  band energies     occupation
    165       2.1574      2.00000
    166       2.2793      2.00000
    167       2.6520      0.00000
    168       2.9216      0.00000
```

So r²SCAN+rVV10 has the valence top at (0, 0, 0.5) and the conduction bottom at (0.5, 0.5, 0.5), and its gap is 2.6520 − 2.3461 = 0.306 eV. The least direct gap is 0.373 eV, at (0.5, 0.5, 0.5).

A semilocal functional tends to make gaps too narrow, so the levels were calculated again in the hybrid HSE06. A gap needs fewer k-points than a spectrum does. It was run at 500 eV on a 2×2×2 mesh, with the band edges' own points added at no weight where the mesh lacks them. r²SCAN was run first with the same settings and no rVV10, to give the starting orbitals and a gap to compare with.

```
 k-point     5 :       0.0000    0.0000    0.5000
  band No.  band energies     occupation
    165       2.2134      2.00000
    166       2.3485      2.00000
    167       2.7826      0.00000
    168       2.9775      0.00000
 k-point     7 :       0.0000    0.5000    0.5000
  band No.  band energies     occupation
    165       2.1856      2.00000
    166       2.2478      2.00000
    167       2.6504      0.00000
    168       2.9384      0.00000
 k-point     8 :       0.5000    0.5000    0.5000
  band No.  band energies     occupation
    165       2.1620      2.00000
    166       2.2826      2.00000
    167       2.6555      0.00000
    168       2.9219      0.00000
```

Its gap is 2.6504 − 2.3485 = 0.302 eV, and its least direct gap among these few points 0.373 eV. The hybrid then took these settings and cycles.

```
ENCUT = 500
NBANDS = 192
GGA = PE
LHFCALC = True
HFSCREEN = 0.20787
PRECFOCK = Fast
```

```
       N       E                     dE             d eps       ncg     rms          rms(c)
DAV:   1    -0.140405819732E+03   -0.14041E+03   -0.78961E+00  4416   0.893E+00    0.108E+02
DAV:   2    -0.140223128420E+03    0.18269E+00   -0.65170E-01  5808   0.302E+00    0.912E+01
DAV:   3    -0.140279204729E+03   -0.56076E-01   -0.29044E-01  4000   0.112E+00    0.757E+01
DAV:   4    -0.140257713925E+03    0.21491E-01   -0.69741E-02  5024   0.779E-01    0.555E+01
DAV:   5    -0.140257144955E+03    0.56897E-03   -0.36554E-02  3824   0.429E-01    0.395E+01
DAV:   6    -0.140258902882E+03   -0.17579E-02   -0.82909E-03  4656   0.270E-01    0.295E+01
DAV:   7    -0.140257232034E+03    0.16708E-02   -0.36649E-03  3088   0.204E-01    0.227E+01
DAV:   8    -0.140257869021E+03   -0.63699E-03   -0.21471E-03  2928   0.195E-01    0.170E+01
DAV:   9    -0.140257503040E+03    0.36598E-03   -0.53662E-04  2160   0.160E-01
   1 F= -.14025750E+03 E0= -.14025750E+03  d E =-.101261E-25
```

These are its levels at every point that was run.

```
 k-point     1 :       0.0000    0.0000    0.0000
  band No.  band energies     occupation
    165       1.9252      2.00000
    166       2.0736      2.00000
    167       2.8143      0.00000
    168       3.0223      0.00000
 k-point     2 :       0.5000    0.0000    0.0000
  band No.  band energies     occupation
    165       1.8586      2.00000
    166       1.9297      2.00000
    167       2.6908      0.00000
    168       2.9316      0.00000
 k-point     3 :       0.0000    0.5000    0.0000
  band No.  band energies     occupation
    165       1.8640      2.00000
    166       1.9463      2.00000
    167       2.6880      0.00000
    168       2.9918      0.00000
 k-point     4 :       0.5000    0.5000    0.0000
  band No.  band energies     occupation
    165       1.8645      2.00000
    166       2.0094      2.00000
    167       2.7006      0.00000
    168       2.9492      0.00000
 k-point     5 :       0.0000    0.0000    0.5000
  band No.  band energies     occupation
    165       1.9451      2.00000
    166       2.0853      2.00000
    167       2.8087      0.00000
    168       3.0279      0.00000
 k-point     6 :       0.5000    0.0000    0.5000
  band No.  band energies     occupation
    165       1.8029      2.00000
    166       1.9937      2.00000
    167       2.6820      0.00000
    168       2.9566      0.00000
 k-point     7 :       0.0000    0.5000    0.5000
  band No.  band energies     occupation
    165       1.9024      2.00000
    166       1.9786      2.00000
    167       2.6740      0.00000
    168       2.9835      0.00000
 k-point     8 :       0.5000    0.5000    0.5000
  band No.  band energies     occupation
    165       1.8628      2.00000
    166       2.0053      2.00000
    167       2.6882      0.00000
    168       2.9572      0.00000
 k-point     9 :       0.3333    0.3333    0.5000
  band No.  band energies     occupation
    165       1.8617      2.00000
    166       2.0241      2.00000
    167       2.7727      0.00000
    168       2.9437      0.00000
```

The valence top lies at (0, 0, 0.5) and the conduction bottom at (0, 0.5, 0.5), so the gap is 2.6740 − 2.0853 = 0.589 eV. Among these points the least direct gap is 0.683 eV, at (0.5, 0.5, 0.5). At the same settings the hybrid thus changes the gap by +0.287 eV. Those settings, with no rVV10, a lower cutoff and fewer points, take the gap from r²SCAN+rVV10's 0.306 to 0.302 eV, which no error bar here covers. Against the gap of the spectrum's own bands, HSE06's lies 0.5887 − 0.3059 = 0.2828 eV higher. Moving all their empty levels up by that puts their least direct gap at 0.373 + 0.283 = 0.66 eV.

For an error bar both were run again on a 2×2×1 mesh. First r²SCAN, then HSE06:

```
 k-point     5 :       0.0000    0.0000    0.5000
  band No.  band energies     occupation
    165       2.2158      2.00000
    166       2.3500      2.00000
    167       2.7862      0.00000
    168       2.9784      0.00000
 k-point     2 :       0.5000    0.0000    0.0000
  band No.  band energies     occupation
    165       2.1514      2.00000
    166       2.2148      2.00000
    167       2.6675      0.00000
    168       2.8915      0.00000
```

```
 k-point     5 :       0.0000    0.0000    0.5000
  band No.  band energies     occupation
    165       1.9467      2.00000
    166       2.0873      2.00000
    167       2.8130      0.00000
    168       3.0312      0.00000
 k-point     3 :       0.0000    0.5000    0.0000
  band No.  band energies     occupation
    165       1.8624      2.00000
    166       1.9463      2.00000
    167       2.6965      0.00000
    168       2.9982      0.00000
```

Here the gaps are 2.6675 − 2.3500 = 0.317 eV and 2.6965 − 2.0873 = 0.609 eV, so the hybrid's change is +0.292 eV. HSE06's gaps on the two meshes differ by |0.5887 − 0.6092| = 0.0205 eV.

Heavy atoms' orbitals make up part of the band edges, so r²SCAN was also run with spinors and spin–orbit coupling, self-consistently on a 1×2×1 mesh with the band edges' own points added. These are the edges without the coupling, and then with it, where each level holds one electron.

```
 k-point     3 :       0.0000    0.0000    0.5000
  band No.  band energies     occupation
    165       2.2145      2.00000
    166       2.3519      2.00000
    167       2.7979      0.00000
    168       2.9894      0.00000
 k-point     2 :       0.0000    0.5000    0.0000
  band No.  band energies     occupation
    165       2.1468      2.00000
    166       2.2324      2.00000
    167       2.6795      0.00000
    168       2.9625      0.00000
```

```
 k-point     3 :       0.0000    0.0000    0.5000
  band No.  band energies     occupation
    329       2.3925      1.00000
    330       2.3925      1.00000
    331       2.5871      0.99827
    332       2.5872      0.99826
    333       2.8004      0.00000
    334       2.8007      0.00000
    335       2.9793      0.00000
    336       2.9795      0.00000
 k-point     2 :       0.0000    0.5000    0.0000
  band No.  band energies     occupation
    329       2.2527      1.00000
    330       2.2528      1.00000
    331       2.3536      1.00000
    332       2.3537      1.00000
    333       2.7153      0.00091
    334       2.7156      0.00087
    335       2.9412      0.00000
    336       2.9414      0.00000
```

The gap goes from 2.6795 − 2.3519 = 0.328 eV to 2.7153 − 2.5872 = 0.128 eV, a change of -0.200 eV. Added to HSE06's gap, that gives 0.39 eV. The spectrum below leaves the coupling out.

#### Which transitions are allowed

A transition's oscillator strength along an axis is f = ΔE |r|² / (ħ²/2m), with r the dipole between its two states, read from VASP's file WAVEDER. It is added up over degenerate levels, for one spin. ħ²/2m is 3.810 eV Å². Here and below, physical constants are CODATA's. V1 is the highest filled band and C1 the lowest empty one. Here a transition counts as allowed if f reaches 0.05 along some axis, as forbidden if it stays under 0.001, and as weak in between. These are the lowest at the points of the further run, among those from at most the 11 highest filled bands to at most the 7 lowest empty ones, with r²SCAN+rVV10's own energies.

At (0.5, 0.5, 0.5):

| ΔE (eV) | From | To | r² along x, y, z (Å²) | f along x | f along y | f along z | Kind |
| --- | --- | --- | --- | --- | --- | --- | --- |
| 0.373 | V1 (I p 92%) | C1 (W d 76% and I p 21%) | 1.8329, 2.1185, 0.1461 | 0.1793 | 0.2072 | 0.0143 | allowed |
| 0.495 | V2 (I p 94%) | C1 (W d 76% and I p 21%) | 0.0096, 0.1630, 0.0038 | 0.0013 | 0.0212 | 0.0005 | weak |
| 0.599 | V3 (I p 93%) | C1 (W d 76% and I p 21%) | 1.7804, 0.1710, 0.0011 | 0.2801 | 0.0269 | 0.0002 | allowed |
| 0.631 | V4 (I p 92%) | C1 (W d 76% and I p 21%) | 0.4218, 0.0291, 0.0879 | 0.0699 | 0.0048 | 0.0146 | allowed |
| 0.640 | V5 (I p 97%) | C1 (W d 76% and I p 21%) | 0.0054, 0.0638, 0.1275 | 0.0009 | 0.0107 | 0.0214 | weak |
| 0.642 | V1 (I p 92%) | C2 (W d 69% and I p 29%) | 0.6875, 2.6635, 0.0052 | 0.1159 | 0.4490 | 0.0009 | allowed |
| 0.698 | V1 (I p 92%) | C3 (W d 66% and I p 30%) | 0.0472, 0.6032, 0.0085 | 0.0087 | 0.1106 | 0.0016 | allowed |
| 0.737 | V6 (I p 97%) | C1 (W d 76% and I p 21%) | 1.5807, 0.2074, 0.0156 | 0.3056 | 0.0401 | 0.0030 | allowed |
| 0.760 | V1 (I p 92%) | C4 (W d 62% and I p 36%) | 0.4166, 0.3398, 0.0003 | 0.0831 | 0.0678 | 0.0001 | allowed |
| 0.764 | V2 (I p 94%) | C2 (W d 69% and I p 29%) | 0.1616, 0.4202, 0.0367 | 0.0324 | 0.0843 | 0.0073 | allowed |
| 0.765 | V7 (I p 94%) | C1 (W d 76% and I p 21%) | 0.4243, 0.0074, 0.1710 | 0.0852 | 0.0015 | 0.0343 | allowed |
| 0.820 | V2 (I p 94%) | C3 (W d 66% and I p 30%) | 0.0907, 0.7564, 0.0387 | 0.0195 | 0.1629 | 0.0083 | allowed |

At (0, 0, 0.5):

| ΔE (eV) | From | To | r² along x, y, z (Å²) | f along x | f along y | f along z | Kind |
| --- | --- | --- | --- | --- | --- | --- | --- |
| 0.434 | V1 (I p 96%) | C1 (W d 70% and I p 27%) | 12.2762, 19.9773, 0.1387 | 1.3994 | 2.2772 | 0.0158 | allowed |
| 0.569 | V2 (I p 94%) | C1 (W d 70% and I p 27%) | 5.0242, 2.1610, 0.0301 | 0.7500 | 0.3226 | 0.0045 | allowed |
| 0.605 | V3 (I p 92%) | C1 (W d 70% and I p 27%) | 0.3140, 1.3898, 0.6687 | 0.0498 | 0.2206 | 0.1061 | allowed |
| 0.629 | V1 (I p 96%) | C2 (W d 64% and I p 33%) | 1.6685, 0.0658, 0.0359 | 0.2756 | 0.0109 | 0.0059 | allowed |
| 0.663 | V1 (I p 96%) | C3 (W d 62% and I p 35%) | 0.0636, 0.1496, 0.0371 | 0.0111 | 0.0261 | 0.0065 | weak |
| 0.691 | V4 (I p 94%) | C1 (W d 70% and I p 27%) | 0.5755, 0.0144, 0.4687 | 0.1044 | 0.0026 | 0.0851 | allowed |
| 0.715 | V1 (I p 96%) | C4 (W d 64% and I p 33%) | 0.0149, 2.0188, 0.0562 | 0.0028 | 0.3786 | 0.0105 | allowed |
| 0.728 | V5 (I p 94%) | C1 (W d 70% and I p 27%) | 0.0001, 0.1276, 0.6011 | 0.0000 | 0.0244 | 0.1149 | allowed |
| 0.764 | V1 (I p 96%) | C5 (W d 61% and I p 36%) | 0.0243, 0.1607, 0.0006 | 0.0049 | 0.0322 | 0.0001 | weak |
| 0.764 | V2 (I p 94%) | C2 (W d 64% and I p 33%) | 0.0569, 1.4897, 0.0009 | 0.0114 | 0.2987 | 0.0002 | allowed |
| 0.783 | V6 (I p 91%) | C1 (W d 70% and I p 27%) | 0.0817, 0.0324, 0.0040 | 0.0168 | 0.0067 | 0.0008 | weak |
| 0.794 | V1 (I p 96%) | C6 (W d 59% and I p 38%) | 0.0704, 0.0000, 0.0000 | 0.0147 | 0.0000 | 0.0000 | weak |

At (0.333, 0.333, 0.5):

| ΔE (eV) | From | To | r² along x, y, z (Å²) | f along x | f along y | f along z | Kind |
| --- | --- | --- | --- | --- | --- | --- | --- |
| 0.444 | V1 (I p 94%) | C1 (W d 71% and I p 26%) | 0.3890, 1.9666, 0.0627 | 0.0453 | 0.2291 | 0.0073 | allowed |
| 0.597 | V2 (I p 91%) | C1 (W d 71% and I p 26%) | 0.0462, 0.2603, 0.0652 | 0.0072 | 0.0408 | 0.0102 | weak |
| 0.616 | V1 (I p 94%) | C2 (W d 67% and I p 31%) | 1.3799, 5.6875, 0.0000 | 0.2232 | 0.9202 | 0.0000 | allowed |
| 0.652 | V3 (I p 91%) | C1 (W d 71% and I p 26%) | 0.0478, 0.0403, 0.0816 | 0.0082 | 0.0069 | 0.0140 | weak |
| 0.685 | V1 (I p 94%) | C3 (W d 66% and I p 31%) | 0.0859, 0.1260, 0.0152 | 0.0154 | 0.0227 | 0.0027 | weak |
| 0.705 | V4 (I p 97%) | C1 (W d 71% and I p 26%) | 0.0312, 0.0627, 0.0344 | 0.0058 | 0.0116 | 0.0064 | weak |
| 0.730 | V1 (I p 94%) | C4 (W d 61% and I p 37%) | 0.3748, 0.1083, 0.0019 | 0.0718 | 0.0208 | 0.0004 | allowed |
| 0.756 | V5 (I p 92%) | C1 (W d 71% and I p 26%) | 0.5277, 0.2071, 0.0659 | 0.1048 | 0.0411 | 0.0131 | allowed |
| 0.770 | V2 (I p 91%) | C2 (W d 67% and I p 31%) | 0.1725, 0.1247, 0.1112 | 0.0348 | 0.0252 | 0.0225 | weak |
| 0.787 | V6 (I p 95%) | C1 (W d 71% and I p 26%) | 1.0244, 0.0592, 0.0176 | 0.2117 | 0.0122 | 0.0036 | allowed |
| 0.819 | V1 (I p 94%) | C5 (W d 62% and I p 36%) | 0.9294, 0.3971, 0.0986 | 0.1998 | 0.0854 | 0.0212 | allowed |
| 0.825 | V3 (I p 91%) | C2 (W d 67% and I p 31%) | 0.0742, 0.0823, 0.1681 | 0.0161 | 0.0178 | 0.0364 | weak |

At Γ:

| ΔE (eV) | From | To | r² along x, y, z (Å²) | f along x | f along y | f along z | Kind |
| --- | --- | --- | --- | --- | --- | --- | --- |
| 0.445 | V1 (I p 96%) | C1 (W d 72% and I p 25%) | 9.1408, 20.0895, 0.0065 | 1.0664 | 2.3438 | 0.0008 | allowed |
| 0.575 | V2 (I p 95%) | C1 (W d 72% and I p 25%) | 5.4285, 1.5262, 0.0203 | 0.8200 | 0.2305 | 0.0031 | allowed |
| 0.626 | V1 (I p 96%) | C2 (W d 64% and I p 33%) | 1.4925, 0.0516, 0.0592 | 0.2454 | 0.0085 | 0.0097 | allowed |
| 0.637 | V3 (I p 95%) | C1 (W d 72% and I p 25%) | 2.0568, 1.4218, 0.0107 | 0.3439 | 0.2377 | 0.0018 | allowed |
| 0.661 | V1 (I p 96%) | C3 (W d 61% and I p 36%) | 0.1364, 0.4436, 0.0498 | 0.0237 | 0.0770 | 0.0086 | allowed |
| 0.676 | V4 (I p 88%) | C1 (W d 72% and I p 25%) | 0.0062, 0.6773, 0.2486 | 0.0011 | 0.1201 | 0.0441 | allowed |
| 0.707 | V5 (I p 93%) | C1 (W d 72% and I p 25%) | 0.2922, 0.0043, 0.3678 | 0.0542 | 0.0008 | 0.0682 | allowed |
| 0.734 | V1 (I p 96%) | C4 (W d 61% and I p 36%) | 0.0305, 1.7869, 0.0053 | 0.0059 | 0.3442 | 0.0010 | allowed |
| 0.757 | V2 (I p 95%) | C2 (W d 64% and I p 33%) | 0.0943, 0.9465, 0.0179 | 0.0187 | 0.1881 | 0.0036 | allowed |
| 0.763 | V1 (I p 96%) | C5 (W d 62% and I p 35%) | 0.0071, 0.7723, 0.0070 | 0.0014 | 0.1547 | 0.0014 | allowed |
| 0.769 | V6 (I p 96%) | C1 (W d 72% and I p 25%) | 0.0743, 0.3626, 0.7014 | 0.0150 | 0.0732 | 0.1415 | allowed |
| 0.790 | V7 (I p 94%) | C1 (W d 72% and I p 25%) | 0.0528, 0.0779, 0.5401 | 0.0109 | 0.0161 | 0.1119 | allowed |

The lowest transition, at (0.5, 0.5, 0.5), goes from I p 92% to W d 76% and I p 21%. It is allowed, with f = 0.207 along y.

#### The spectrum

These are rows of VASP's imaginary part, every 0.1 eV and then every 0.5, on the 3×3×3 mesh, from just under the gap, before any shift.

```
  frequency dependent IMAGINARY DIELECTRIC FUNCTION (independent particle, no local field effects) density-density
     E(ev)      X         Y         Z
    0.100000    0.036140    0.066294    0.005569
    0.200000    0.104230    0.144350    0.011273
    0.300000    0.583168    0.786801    0.023914
    0.400000    2.624831    7.070971    0.073517
    0.500000    6.401575   18.821559    0.239708
    0.600000    9.719897   14.741360    0.942045
    0.700000   16.037155   14.668103    2.238486
    0.800000   16.371485   14.382527    3.116437
    0.900000   12.757905   12.442669    4.643361
    1.000000   11.000114   11.348045    6.300256
    1.100000    9.655384    9.717837    7.902639
    1.200000    8.017530    8.076376    8.023666
    1.300000    6.544455    6.970070    8.246757
    1.400000    6.081929    5.882632    9.218224
    1.500000    5.429948    5.060732    9.477319
    1.600000    4.553695    4.412314    9.284825
    1.700000    3.870558    3.883561    8.660178
    1.800000    3.395567    3.453822    7.837912
    1.900000    2.943995    3.095596    7.267279
    2.000000    2.547381    2.767400    6.483056
    2.100000    2.111893    2.370587    5.818961
    2.200000    1.827741    2.209465    4.854736
    2.300000    1.768029    2.227360    4.471069
    2.400000    1.714792    2.306504    4.380320
    2.500000    1.829121    2.621406    4.345786
    2.600000    2.097907    2.858174    4.653944
    2.700000    2.441353    3.026338    5.068043
    2.800000    2.696171    3.273073    5.136235
    2.900000    2.993461    3.581669    5.029866
    3.000000    3.509431    4.103657    5.079018
    3.100000    4.661706    4.806105    5.270290
    3.200000    5.726189    5.790600    5.526655
    3.300000    6.461050    6.355254    6.000410
    3.400000    7.221775    6.946050    6.731358
    3.500000    8.387363    7.682959    7.221463
    3.600000    9.307721    8.646950    7.588070
    3.700000    9.825345    9.195588    7.933589
    3.800000    9.781433    8.887889    8.145996
    3.900000    8.618918    8.499018    7.952621
    4.000000    7.496823    8.064020    7.912920
    4.100000    7.028322    7.569570    8.021740
    4.200000    6.677804    7.055416    8.136602
    4.300000    6.144214    6.285770    7.413048
    4.400000    5.694440    5.601710    6.622837
    4.500000    5.256471    5.176292    6.311981
    4.600000    4.756911    4.618926    6.024859
    4.700000    4.153285    4.070294    5.321426
    4.800000    3.486197    3.554811    4.425327
    4.900000    3.022693    2.903875    3.558925
    5.000000    2.662441    2.458307    2.781642
    5.100000    2.312621    2.113304    2.285543
    5.200000    1.933693    1.766003    1.864551
    5.300000    1.564741    1.533952    1.453526
    5.400000    1.341024    1.498126    1.218036
    5.500000    1.333433    1.633905    1.208885
    5.600000    1.531852    1.828910    1.308321
    5.700000    1.869731    1.931776    1.503724
    5.800000    2.149285    2.152709    1.758104
    5.900000    2.229643    2.481285    2.040564
    6.000000    2.395538    2.680785    2.277191
    6.100000    2.653222    2.808887    2.592958
    6.200000    2.605564    2.655137    2.773534
    6.300000    2.331239    2.467174    2.675810
    6.400000    2.309369    2.463419    2.493878
    6.500000    2.436455    2.420429    2.492363
    6.600000    2.647791    2.404786    2.520822
    6.700000    2.765433    2.486248    2.507717
    6.800000    2.928470    2.752056    2.518669
    6.900000    3.239014    3.197571    2.683383
    7.000000    3.487908    3.664566    2.856665
    7.100000    3.614493    3.964518    3.122910
    7.200000    3.794881    3.974053    3.715917
    7.300000    3.991128    3.990685    4.186540
    7.400000    4.189715    4.230920    4.306346
    7.500000    4.457775    4.398318    4.402526
    7.600000    4.578046    4.457232    4.447375
    7.700000    4.555015    4.532068    4.506407
    7.800000    4.731461    4.773420    4.707769
    7.900000    4.999125    5.043175    5.132130
    8.000000    5.245044    5.208046    5.334783
    8.100000    5.463362    5.339343    5.389229
    8.200000    5.390714    5.391826    5.245951
    8.300000    5.260345    5.390068    5.097704
    8.400000    5.235120    5.229910    5.083027
    8.500000    5.162206    5.155763    5.091905
    8.600000    4.973203    5.127106    5.077905
    8.700000    4.906341    4.959861    5.019787
    8.800000    4.886352    4.875322    4.903993
    8.900000    4.795362    4.895029    4.742195
    9.000000    4.750679    4.852396    4.475331
    9.100000    4.596692    4.593347    4.281981
    9.200000    4.391563    4.349317    4.328814
    9.300000    4.299080    4.172223    4.248670
    9.400000    4.196222    4.145420    4.155192
    9.500000    4.155735    4.106378    4.053546
    9.600000    4.104646    4.059161    3.965967
    9.700000    4.009910    4.027859    4.016888
    9.800000    3.884236    3.864348    3.946164
    9.900000    3.752903    3.697437    3.908984
   10.000000    3.729731    3.596113    3.849374
   10.100000    3.728233    3.551819    3.790098
   10.200000    3.626429    3.508017    3.702282
   10.300000    3.540507    3.395215    3.562000
   10.500000    3.416093    3.199967    3.310404
   11.000000    2.804513    2.847525    2.631624
   11.500000    2.340652    2.374904    2.214358
   12.000000    1.950656    1.903844    1.888268
   12.500000    1.776213    1.693181    1.655345
   13.000000    1.685405    1.680609    1.584165
   13.500000    1.415752    1.385060    1.345335
   14.000000    1.072874    1.072913    1.006638
   14.500000    0.849591    0.868861    0.796752
   15.000000    0.796390    0.798366    0.794331
   15.500000    0.724502    0.736342    0.761921
   16.000000    0.622397    0.606090    0.573482
   16.500000    0.486498    0.504507    0.476719
   17.000000    0.437442    0.438443    0.420571
   17.500000    0.393790    0.388857    0.386094
   18.000000    0.351580    0.339490    0.339693
   18.500000    0.313395    0.312060    0.301179
   19.000000    0.270033    0.278381    0.265015
   19.500000    0.242101    0.240601    0.244150
   20.000000    0.219032    0.222655    0.213917
   20.500000    0.202305    0.201491    0.196540
   21.000000    0.183117    0.179625    0.182084
   21.500000    0.166929    0.164423    0.158237
   22.000000    0.145823    0.145801    0.143804
   22.500000    0.128384    0.131514    0.130780
```

Every transition under 30 eV was moved up by the 0.283 eV that brings the gap to HSE06's, with its dipole kept, and ε₁ was found again. That takes the mean static permittivity from 14.55 to 12.11, with principal values from 9.90 to 14.26.

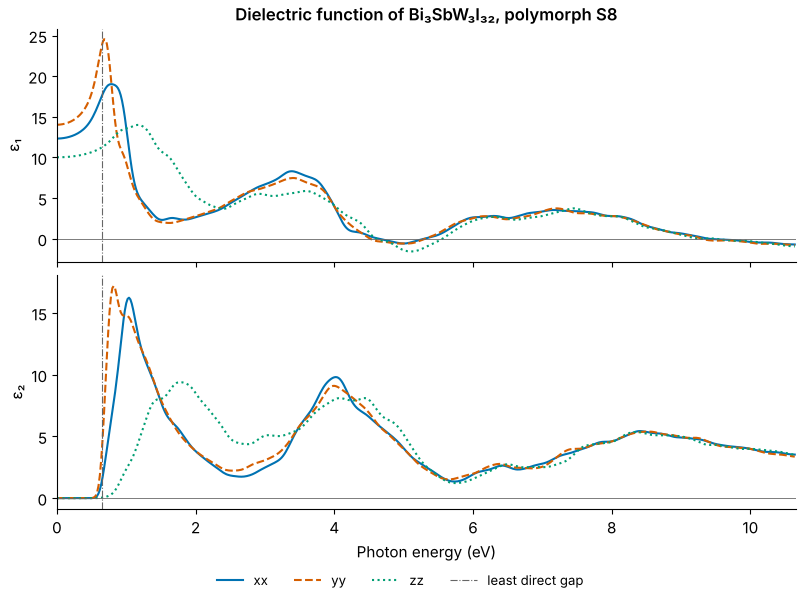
The real (top) and imaginary (bottom) diagonal parts of the dielectric tensor from independent transitions in r²SCAN+rVV10, moved up by 0.28 eV to HSE06's gap, smoothed by 0.05 eV.

The table gives the tensor that results, in the axes above, each value as a mean over 0.02 eV. The complex index is n + ik = √ε, the absorption coefficient is α = 4πk/λ, and the reflectance face on is |(√ε − 1)/(√ε + 1)|². In the table n, k and α are those of the mean of the tensor's diagonal, and R is the mean over its three principal polarisations.

| Energy (eV) | ε₁ xx | ε₁ yy | ε₁ zz | ε₁ xy | ε₁ xz | ε₁ yz | ε₂ xx | ε₂ yy | ε₂ zz | ε₂ xy | ε₂ xz | ε₂ yz | n | k | α (1/µm) | R (%) |
| --- | --- | --- | --- | --- | --- | --- | --- | --- | --- | --- | --- | --- | --- | --- | --- | --- |
| 0.0 | 12.31 | 14.00 | 10.01 | -0.70 | -0.39 | -0.29 | 0.00 | 0.00 | 0.00 | 0.00 | 0.00 | 0.00 | 3.479 | 0.000 | 0.00 | 30.4 |
| 0.1 | 12.37 | 14.09 | 10.03 | -0.71 | -0.40 | -0.29 | 0.00 | 0.00 | 0.00 | 0.00 | 0.00 | 0.00 | 3.488 | 0.000 | 0.00 | 30.5 |
| 0.2 | 12.56 | 14.38 | 10.09 | -0.75 | -0.41 | -0.29 | 0.00 | 0.00 | 0.00 | 0.00 | 0.00 | 0.00 | 3.514 | 0.000 | 0.00 | 30.8 |
| 0.3 | 12.93 | 14.93 | 10.21 | -0.84 | -0.42 | -0.29 | 0.00 | 0.00 | 0.00 | 0.00 | 0.00 | 0.00 | 3.562 | 0.000 | 0.00 | 31.3 |
| 0.4 | 13.53 | 15.87 | 10.38 | -0.99 | -0.44 | -0.29 | 0.00 | 0.00 | 0.00 | 0.00 | 0.00 | 0.00 | 3.642 | 0.000 | 0.00 | 32.1 |
| 0.5 | 14.62 | 17.63 | 10.63 | -1.24 | -0.48 | -0.27 | 0.00 | 0.00 | 0.00 | 0.00 | 0.00 | 0.00 | 3.780 | 0.000 | 0.00 | 33.4 |
| 0.6 | 16.48 | 21.45 | 10.99 | -2.28 | -0.57 | -0.25 | 0.00 | 0.00 | 0.00 | 0.00 | 0.00 | 0.00 | 4.038 | 0.000 | 0.00 | 35.5 |
| 0.7 | 18.74 | 26.45 | 11.50 | -4.58 | -0.78 | -0.31 | 3.09 | 8.99 | 0.08 | -2.53 | -0.12 | 0.21 | 4.372 | 0.464 | 3.29 | 38.3 |
| 0.8 | 19.02 | 17.32 | 12.30 | -0.12 | -0.62 | -0.71 | 7.05 | 19.18 | 0.29 | -6.81 | -0.38 | 0.22 | 4.164 | 1.061 | 8.61 | 40.4 |
| 0.9 | 18.78 | 10.96 | 13.29 | 3.81 | -0.62 | -0.75 | 11.14 | 14.58 | 1.17 | -3.71 | -0.28 | -0.39 | 3.954 | 1.134 | 10.34 | 40.3 |
| 1.0 | 14.01 | 9.63 | 13.52 | 4.60 | -0.61 | -0.18 | 16.72 | 15.07 | 2.41 | -0.91 | -0.48 | -0.40 | 3.822 | 1.491 | 15.11 | 41.4 |
| 1.1 | 6.95 | 6.14 | 13.88 | 3.11 | -0.71 | -0.21 | 15.47 | 13.92 | 3.29 | 2.29 | -0.34 | -0.03 | 3.399 | 1.602 | 17.86 | 40.5 |
| 1.2 | 4.85 | 4.74 | 14.05 | 0.00 | -1.04 | -0.41 | 12.27 | 12.21 | 4.95 | 2.15 | -0.97 | -0.01 | 3.199 | 1.534 | 18.65 | 38.5 |
| 1.3 | 3.87 | 3.35 | 13.49 | -0.47 | -0.35 | -0.60 | 10.76 | 11.10 | 6.64 | 0.36 | -1.65 | -0.21 | 3.054 | 1.556 | 20.50 | 37.8 |
| 1.4 | 2.85 | 2.26 | 11.94 | -0.03 | 0.58 | -0.27 | 9.45 | 9.42 | 8.02 | 0.01 | -1.53 | -0.54 | 2.855 | 1.570 | 22.28 | 36.5 |
| 1.5 | 2.19 | 2.02 | 10.67 | 0.14 | 1.09 | -0.01 | 7.73 | 7.88 | 7.96 | -0.26 | -0.73 | -0.19 | 2.669 | 1.471 | 22.37 | 34.1 |
| 1.6 | 2.50 | 1.91 | 10.28 | 0.60 | 0.89 | -0.10 | 6.46 | 6.79 | 8.44 | -0.19 | -0.08 | -0.01 | 2.611 | 1.385 | 22.45 | 32.0 |
| 1.7 | 2.56 | 1.98 | 9.12 | 0.62 | 0.46 | -0.29 | 5.98 | 5.72 | 9.34 | 0.25 | 0.21 | 0.18 | 2.542 | 1.380 | 23.78 | 30.4 |
| 1.8 | 2.33 | 2.24 | 7.62 | 0.33 | 0.20 | -0.60 | 5.26 | 4.93 | 9.40 | 0.43 | 0.12 | 0.04 | 2.424 | 1.347 | 24.57 | 28.3 |
| 1.9 | 2.36 | 2.50 | 6.37 | 0.10 | 0.10 | -0.59 | 4.42 | 4.33 | 9.24 | 0.35 | 0.11 | -0.23 | 2.325 | 1.289 | 24.83 | 26.1 |
| 2.0 | 2.64 | 2.75 | 5.16 | -0.06 | -0.02 | -0.47 | 3.78 | 3.81 | 8.52 | 0.20 | 0.08 | -0.27 | 2.229 | 1.205 | 24.42 | 23.9 |
| 2.1 | 2.88 | 3.04 | 4.66 | -0.03 | -0.14 | -0.52 | 3.33 | 3.39 | 7.73 | -0.06 | 0.00 | -0.27 | 2.179 | 1.105 | 23.51 | 22.0 |
| 2.2 | 3.12 | 3.34 | 4.12 | 0.16 | -0.14 | -0.52 | 2.87 | 3.03 | 7.13 | -0.14 | -0.19 | -0.40 | 2.136 | 1.017 | 22.67 | 20.6 |
| 2.3 | 3.41 | 3.60 | 3.86 | 0.30 | -0.03 | -0.40 | 2.48 | 2.70 | 6.40 | -0.11 | -0.22 | -0.48 | 2.111 | 0.914 | 21.30 | 19.3 |
| 2.4 | 3.79 | 4.04 | 3.59 | 0.41 | 0.01 | -0.31 | 2.04 | 2.32 | 5.65 | -0.01 | -0.25 | -0.39 | 2.106 | 0.792 | 19.26 | 18.2 |
| 2.5 | 4.38 | 4.60 | 3.94 | 0.46 | 0.14 | -0.40 | 1.82 | 2.21 | 4.75 | 0.13 | -0.23 | -0.31 | 2.180 | 0.671 | 17.00 | 17.8 |
| 2.6 | 4.84 | 5.05 | 4.47 | 0.42 | 0.12 | -0.59 | 1.75 | 2.23 | 4.47 | 0.27 | -0.08 | -0.39 | 2.274 | 0.620 | 16.33 | 18.3 |
| 2.7 | 5.38 | 5.55 | 4.84 | 0.32 | 0.06 | -0.61 | 1.73 | 2.34 | 4.37 | 0.40 | -0.14 | -0.70 | 2.368 | 0.594 | 16.26 | 19.2 |
| 2.8 | 5.90 | 5.89 | 5.25 | 0.09 | 0.18 | -0.42 | 1.87 | 2.69 | 4.35 | 0.39 | -0.05 | -0.92 | 2.458 | 0.604 | 17.14 | 20.5 |
| 2.9 | 6.37 | 6.03 | 5.59 | 0.10 | 0.02 | -0.10 | 2.16 | 2.88 | 4.75 | 0.18 | 0.11 | -1.00 | 2.532 | 0.645 | 18.95 | 21.8 |
| 3.0 | 6.67 | 6.34 | 5.42 | 0.20 | -0.19 | 0.12 | 2.48 | 3.05 | 5.10 | 0.22 | 0.01 | -0.82 | 2.572 | 0.689 | 20.95 | 22.7 |
| 3.1 | 7.02 | 6.60 | 5.22 | 0.22 | -0.20 | 0.12 | 2.75 | 3.32 | 5.09 | 0.21 | -0.26 | -0.65 | 2.606 | 0.714 | 22.43 | 23.3 |
| 3.2 | 7.44 | 6.96 | 5.31 | 0.38 | 0.05 | 0.05 | 3.03 | 3.63 | 4.99 | 0.28 | -0.31 | -0.63 | 2.664 | 0.729 | 23.64 | 24.0 |
| 3.3 | 8.14 | 7.31 | 5.50 | 0.40 | 0.12 | 0.05 | 3.67 | 4.20 | 5.12 | 0.56 | -0.19 | -0.72 | 2.757 | 0.785 | 26.26 | 25.4 |
| 3.4 | 8.36 | 7.52 | 5.60 | 0.25 | 0.13 | 0.18 | 4.88 | 4.98 | 5.34 | 0.82 | -0.10 | -0.79 | 2.822 | 0.897 | 30.92 | 26.9 |
| 3.5 | 8.05 | 7.30 | 5.75 | -0.13 | 0.05 | 0.36 | 5.86 | 5.92 | 5.57 | 1.01 | 0.01 | -0.77 | 2.841 | 1.018 | 36.10 | 28.1 |
| 3.6 | 7.68 | 6.89 | 5.94 | -0.57 | -0.18 | 0.47 | 6.58 | 6.45 | 6.13 | 0.83 | -0.07 | -0.64 | 2.845 | 1.123 | 40.97 | 29.2 |
| 3.7 | 7.44 | 6.65 | 5.65 | -0.70 | -0.16 | 0.55 | 7.37 | 7.05 | 6.82 | 0.44 | -0.39 | -0.55 | 2.850 | 1.242 | 46.58 | 30.5 |
| 3.8 | 6.84 | 6.28 | 5.22 | -0.62 | 0.21 | 0.59 | 8.59 | 7.83 | 7.30 | 0.33 | -0.53 | -0.40 | 2.838 | 1.393 | 53.65 | 32.0 |
| 3.9 | 5.51 | 5.43 | 4.71 | -0.81 | 0.46 | 0.61 | 9.43 | 8.82 | 7.64 | 0.14 | -0.21 | -0.26 | 2.766 | 1.560 | 61.68 | 33.5 |
| 4.0 | 4.05 | 3.91 | 4.14 | -0.67 | 0.33 | 0.54 | 9.86 | 9.18 | 8.00 | -0.20 | 0.02 | -0.13 | 2.638 | 1.709 | 69.30 | 34.7 |
| 4.1 | 2.21 | 2.75 | 3.31 | -0.45 | 0.21 | 0.41 | 9.65 | 8.83 | 8.15 | -0.40 | 0.02 | -0.06 | 2.455 | 1.808 | 75.15 | 35.5 |
| 4.2 | 1.00 | 1.93 | 2.74 | -0.01 | 0.20 | 0.31 | 8.38 | 8.42 | 7.92 | -0.36 | 0.05 | -0.15 | 2.274 | 1.812 | 77.11 | 35.2 |
| 4.3 | 0.84 | 1.22 | 2.34 | 0.03 | 0.16 | 0.46 | 7.38 | 7.96 | 7.89 | 0.08 | 0.01 | -0.21 | 2.162 | 1.791 | 78.04 | 34.7 |
| 4.4 | 0.73 | 0.67 | 1.86 | -0.26 | 0.29 | 0.45 | 6.99 | 7.50 | 8.09 | 0.13 | 0.13 | 0.01 | 2.084 | 1.805 | 80.51 | 34.9 |
| 4.5 | 0.32 | 0.05 | 0.74 | -0.37 | 0.10 | 0.38 | 6.60 | 6.95 | 8.07 | 0.01 | 0.32 | -0.05 | 1.948 | 1.850 | 84.38 | 35.7 |
| 4.6 | 0.08 | -0.32 | -0.06 | -0.41 | -0.13 | 0.44 | 6.05 | 6.16 | 7.26 | -0.15 | 0.29 | 0.02 | 1.787 | 1.815 | 84.64 | 35.5 |
| 4.7 | -0.11 | -0.35 | -0.24 | -0.32 | -0.30 | 0.42 | 5.61 | 5.51 | 6.53 | -0.33 | 0.08 | 0.10 | 1.681 | 1.750 | 83.38 | 34.5 |
| 4.8 | -0.31 | -0.49 | -0.40 | -0.12 | -0.16 | 0.38 | 5.16 | 5.09 | 6.30 | -0.40 | -0.18 | 0.27 | 1.602 | 1.723 | 83.81 | 34.3 |
| 4.9 | -0.49 | -0.60 | -0.98 | 0.06 | 0.02 | 0.12 | 4.68 | 4.51 | 5.94 | -0.33 | -0.08 | 0.35 | 1.483 | 1.700 | 84.42 | 34.3 |
| 5.0 | -0.64 | -0.58 | -1.46 | 0.17 | -0.07 | -0.07 | 4.04 | 3.99 | 5.18 | -0.17 | -0.01 | 0.16 | 1.342 | 1.641 | 83.18 | 34.1 |
| 5.1 | -0.48 | -0.61 | -1.60 | 0.10 | -0.08 | 0.01 | 3.39 | 3.45 | 4.27 | 0.05 | -0.06 | -0.03 | 1.207 | 1.534 | 79.27 | 32.9 |
| 5.2 | -0.22 | -0.39 | -1.50 | -0.11 | -0.11 | 0.09 | 2.95 | 2.81 | 3.40 | 0.00 | -0.11 | 0.02 | 1.103 | 1.384 | 72.97 | 30.3 |
| 5.3 | -0.01 | -0.04 | -1.11 | -0.06 | -0.04 | 0.03 | 2.61 | 2.40 | 2.68 | -0.14 | -0.18 | 0.02 | 1.050 | 1.219 | 65.50 | 26.4 |
| 5.4 | 0.19 | 0.28 | -0.69 | 0.03 | 0.01 | 0.05 | 2.25 | 2.06 | 2.21 | -0.09 | -0.17 | -0.07 | 1.025 | 1.060 | 58.04 | 21.9 |
| 5.5 | 0.46 | 0.66 | -0.31 | 0.00 | 0.06 | 0.15 | 1.86 | 1.71 | 1.79 | 0.00 | -0.17 | -0.03 | 1.018 | 0.877 | 48.89 | 16.6 |
| 5.6 | 0.88 | 1.17 | 0.20 | -0.11 | 0.10 | 0.08 | 1.51 | 1.51 | 1.39 | -0.01 | -0.13 | 0.08 | 1.096 | 0.670 | 38.06 | 10.5 |
| 5.7 | 1.42 | 1.68 | 0.82 | -0.13 | 0.11 | -0.03 | 1.33 | 1.51 | 1.21 | -0.13 | -0.09 | 0.00 | 1.262 | 0.535 | 30.91 | 7.0 |
| 5.8 | 1.96 | 2.06 | 1.36 | -0.04 | 0.08 | 0.02 | 1.36 | 1.68 | 1.22 | -0.20 | -0.07 | -0.10 | 1.429 | 0.496 | 29.18 | 7.1 |
| 5.9 | 2.41 | 2.30 | 1.83 | 0.07 | 0.10 | 0.08 | 1.58 | 1.85 | 1.33 | -0.17 | -0.08 | -0.07 | 1.561 | 0.509 | 30.42 | 8.5 |
| 6.0 | 2.65 | 2.51 | 2.21 | 0.06 | 0.12 | 0.07 | 1.94 | 1.95 | 1.55 | -0.08 | -0.07 | -0.09 | 1.660 | 0.546 | 33.21 | 10.0 |
| 6.1 | 2.64 | 2.76 | 2.46 | 0.02 | 0.17 | 0.16 | 2.16 | 2.22 | 1.81 | -0.09 | -0.02 | -0.11 | 1.726 | 0.598 | 36.97 | 11.4 |
| 6.2 | 2.73 | 2.76 | 2.61 | 0.04 | 0.14 | 0.19 | 2.24 | 2.52 | 2.08 | -0.12 | 0.08 | -0.01 | 1.766 | 0.646 | 40.59 | 12.4 |
| 6.3 | 2.82 | 2.68 | 2.71 | 0.10 | 0.07 | 0.11 | 2.44 | 2.71 | 2.33 | -0.11 | 0.11 | 0.07 | 1.794 | 0.694 | 44.33 | 13.4 |
| 6.4 | 2.71 | 2.49 | 2.67 | 0.12 | -0.02 | 0.03 | 2.67 | 2.81 | 2.64 | -0.06 | 0.14 | 0.02 | 1.787 | 0.757 | 49.10 | 14.3 |
| 6.5 | 2.49 | 2.35 | 2.45 | 0.12 | -0.12 | 0.04 | 2.56 | 2.60 | 2.77 | -0.01 | 0.08 | -0.02 | 1.735 | 0.762 | 50.19 | 13.9 |
| 6.6 | 2.64 | 2.53 | 2.30 | 0.10 | -0.13 | 0.02 | 2.31 | 2.46 | 2.64 | 0.01 | 0.00 | -0.06 | 1.731 | 0.713 | 47.72 | 13.2 |
| 6.7 | 2.93 | 2.65 | 2.41 | 0.10 | -0.15 | 0.07 | 2.32 | 2.46 | 2.48 | 0.04 | -0.07 | -0.10 | 1.770 | 0.684 | 46.45 | 13.1 |
| 6.8 | 3.15 | 2.79 | 2.57 | 0.08 | -0.09 | 0.14 | 2.48 | 2.42 | 2.51 | 0.07 | -0.15 | -0.08 | 1.816 | 0.679 | 46.80 | 13.5 |
| 6.9 | 3.24 | 3.04 | 2.65 | 0.04 | -0.03 | 0.16 | 2.67 | 2.41 | 2.53 | 0.11 | -0.13 | -0.01 | 1.855 | 0.683 | 47.80 | 13.9 |
| 7.0 | 3.33 | 3.34 | 2.77 | -0.06 | -0.08 | 0.08 | 2.78 | 2.52 | 2.50 | 0.12 | -0.14 | 0.03 | 1.902 | 0.683 | 48.46 | 14.4 |
| 7.1 | 3.50 | 3.64 | 3.02 | -0.14 | -0.03 | 0.06 | 2.97 | 2.82 | 2.53 | 0.03 | -0.25 | -0.04 | 1.971 | 0.704 | 50.64 | 15.4 |
| 7.2 | 3.55 | 3.76 | 3.24 | -0.10 | 0.12 | 0.11 | 3.30 | 3.27 | 2.72 | -0.12 | -0.23 | 0.00 | 2.026 | 0.765 | 55.81 | 16.8 |
| 7.3 | 3.43 | 3.64 | 3.41 | 0.04 | 0.12 | 0.04 | 3.52 | 3.72 | 2.88 | -0.15 | -0.12 | 0.00 | 2.043 | 0.826 | 61.09 | 17.8 |
| 7.4 | 3.40 | 3.34 | 3.71 | 0.14 | 0.10 | 0.07 | 3.64 | 3.99 | 3.20 | -0.06 | -0.15 | -0.06 | 2.061 | 0.876 | 65.67 | 18.7 |
| 7.5 | 3.39 | 3.12 | 3.74 | 0.10 | 0.14 | 0.09 | 3.84 | 3.99 | 3.82 | 0.03 | -0.11 | 0.00 | 2.072 | 0.937 | 71.21 | 19.7 |
| 7.6 | 3.31 | 3.14 | 3.38 | 0.11 | 0.10 | 0.03 | 4.02 | 4.03 | 4.23 | 0.04 | -0.11 | -0.03 | 2.064 | 0.992 | 76.40 | 20.4 |
| 7.7 | 3.27 | 3.10 | 3.09 | 0.10 | 0.18 | 0.06 | 4.22 | 4.26 | 4.32 | 0.11 | -0.12 | -0.10 | 2.057 | 1.038 | 81.01 | 21.1 |
| 7.8 | 3.10 | 2.92 | 2.91 | 0.02 | 0.23 | 0.14 | 4.51 | 4.40 | 4.42 | 0.17 | -0.03 | -0.10 | 2.040 | 1.089 | 86.10 | 21.8 |
| 7.9 | 2.83 | 2.81 | 2.78 | -0.09 | 0.14 | 0.16 | 4.57 | 4.47 | 4.46 | 0.13 | 0.08 | -0.04 | 2.014 | 1.117 | 89.42 | 22.0 |
| 8.0 | 2.78 | 2.79 | 2.75 | -0.09 | 0.03 | 0.14 | 4.57 | 4.57 | 4.52 | 0.05 | 0.01 | 0.00 | 2.013 | 1.131 | 91.71 | 22.3 |
| 8.1 | 2.79 | 2.74 | 2.79 | -0.06 | 0.06 | 0.06 | 4.78 | 4.82 | 4.78 | 0.07 | -0.06 | 0.01 | 2.038 | 1.176 | 96.56 | 23.2 |
| 8.2 | 2.61 | 2.53 | 2.53 | -0.12 | 0.09 | 0.06 | 5.03 | 5.07 | 5.18 | 0.08 | -0.08 | -0.13 | 2.032 | 1.253 | 104.16 | 24.5 |
| 8.3 | 2.38 | 2.25 | 2.11 | -0.18 | 0.17 | 0.24 | 5.29 | 5.24 | 5.35 | 0.02 | -0.08 | -0.17 | 2.000 | 1.324 | 111.36 | 25.6 |
| 8.4 | 1.93 | 1.94 | 1.69 | -0.15 | 0.20 | 0.35 | 5.47 | 5.36 | 5.37 | -0.09 | 0.01 | 0.01 | 1.945 | 1.388 | 118.15 | 26.7 |
| 8.5 | 1.55 | 1.63 | 1.37 | -0.08 | 0.14 | 0.26 | 5.35 | 5.38 | 5.21 | -0.09 | 0.07 | 0.18 | 1.877 | 1.416 | 122.02 | 27.0 |
| 8.6 | 1.35 | 1.30 | 1.25 | -0.07 | 0.09 | 0.11 | 5.26 | 5.39 | 5.09 | -0.10 | 0.05 | 0.17 | 1.831 | 1.433 | 124.87 | 27.3 |
| 8.7 | 1.13 | 1.03 | 1.12 | -0.05 | 0.10 | 0.11 | 5.24 | 5.20 | 5.09 | -0.12 | 0.04 | 0.11 | 1.786 | 1.449 | 127.78 | 27.6 |
| 8.8 | 0.86 | 0.91 | 0.93 | 0.00 | 0.13 | 0.11 | 5.12 | 5.15 | 5.09 | -0.14 | 0.06 | 0.17 | 1.746 | 1.466 | 130.78 | 27.9 |
| 8.9 | 0.74 | 0.67 | 0.72 | 0.06 | 0.08 | -0.02 | 4.94 | 5.09 | 5.07 | -0.11 | 0.15 | 0.19 | 1.702 | 1.478 | 133.35 | 28.2 |
| 9.0 | 0.66 | 0.53 | 0.48 | 0.11 | -0.04 | -0.06 | 4.91 | 4.95 | 5.01 | -0.05 | 0.12 | 0.07 | 1.665 | 1.489 | 135.79 | 28.5 |
| 9.1 | 0.49 | 0.44 | 0.25 | 0.07 | -0.10 | -0.03 | 4.86 | 4.87 | 4.88 | 0.06 | 0.03 | 0.01 | 1.624 | 1.499 | 138.25 | 28.9 |
| 9.2 | 0.36 | 0.29 | 0.04 | -0.05 | -0.04 | 0.03 | 4.80 | 4.91 | 4.70 | 0.05 | -0.11 | -0.03 | 1.587 | 1.513 | 141.08 | 29.3 |
| 9.3 | 0.15 | -0.03 | -0.05 | -0.08 | 0.10 | 0.06 | 4.73 | 4.81 | 4.43 | -0.06 | -0.10 | 0.02 | 1.530 | 1.522 | 143.45 | 29.8 |
| 9.4 | -0.02 | -0.20 | 0.05 | -0.02 | 0.14 | 0.04 | 4.55 | 4.55 | 4.28 | -0.13 | -0.02 | -0.01 | 1.484 | 1.503 | 143.21 | 29.6 |
| 9.5 | -0.07 | -0.26 | 0.00 | 0.08 | 0.12 | 0.10 | 4.37 | 4.31 | 4.34 | -0.14 | 0.06 | 0.01 | 1.455 | 1.491 | 143.58 | 29.5 |
| 9.6 | -0.11 | -0.20 | -0.14 | 0.16 | 0.07 | 0.07 | 4.28 | 4.16 | 4.23 | -0.04 | 0.08 | 0.06 | 1.428 | 1.480 | 143.96 | 29.4 |
| 9.7 | -0.15 | -0.20 | -0.19 | 0.12 | 0.01 | 0.03 | 4.19 | 4.15 | 4.15 | 0.07 | 0.08 | 0.03 | 1.412 | 1.474 | 144.91 | 29.3 |
| 9.8 | -0.20 | -0.29 | -0.27 | 0.03 | -0.02 | 0.05 | 4.15 | 4.09 | 4.03 | 0.09 | 0.02 | -0.01 | 1.386 | 1.475 | 146.47 | 29.5 |
| 9.9 | -0.30 | -0.35 | -0.22 | -0.03 | 0.00 | 0.11 | 4.09 | 4.06 | 3.97 | 0.04 | -0.01 | 0.00 | 1.371 | 1.473 | 147.78 | 29.6 |
| 10.0 | -0.40 | -0.50 | -0.31 | 0.00 | 0.00 | 0.10 | 3.99 | 4.01 | 4.01 | 0.00 | -0.03 | 0.07 | 1.345 | 1.488 | 150.81 | 30.3 |
| 10.1 | -0.48 | -0.62 | -0.42 | 0.02 | 0.06 | 0.07 | 3.86 | 3.84 | 3.94 | 0.02 | -0.05 | 0.08 | 1.305 | 1.486 | 152.15 | 30.6 |
| 10.2 | -0.47 | -0.64 | -0.51 | -0.01 | 0.07 | 0.04 | 3.75 | 3.67 | 3.90 | 0.04 | -0.02 | 0.05 | 1.280 | 1.475 | 152.47 | 30.6 |
| 10.3 | -0.48 | -0.62 | -0.61 | -0.04 | 0.08 | 0.06 | 3.73 | 3.58 | 3.83 | 0.00 | -0.04 | 0.05 | 1.263 | 1.471 | 153.56 | 30.7 |
| 10.4 | -0.59 | -0.64 | -0.71 | -0.02 | 0.11 | 0.04 | 3.71 | 3.55 | 3.78 | -0.04 | 0.00 | 0.05 | 1.243 | 1.480 | 156.06 | 31.2 |
| 10.5 | -0.68 | -0.72 | -0.85 | 0.03 | 0.10 | 0.04 | 3.60 | 3.49 | 3.67 | -0.04 | 0.02 | 0.04 | 1.207 | 1.486 | 158.10 | 31.8 |
| 10.6 | -0.70 | -0.78 | -0.94 | 0.05 | 0.11 | 0.05 | 3.53 | 3.38 | 3.54 | 0.01 | 0.05 | 0.03 | 1.176 | 1.480 | 159.04 | 32.1 |
| 11.0 | -1.01 | -0.86 | -1.18 | -0.05 | 0.03 | 0.03 | 3.10 | 3.05 | 3.03 | -0.01 | 0.03 | 0.12 | 1.051 | 1.456 | 162.31 | 33.6 |
| 11.5 | -1.02 | -1.01 | -1.14 | -0.02 | 0.05 | -0.02 | 2.59 | 2.57 | 2.42 | 0.02 | 0.04 | 0.05 | 0.917 | 1.378 | 160.59 | 34.2 |
| 12.0 | -1.01 | -1.06 | -1.00 | 0.00 | 0.00 | 0.04 | 2.13 | 2.14 | 1.98 | 0.00 | 0.01 | 0.05 | 0.806 | 1.294 | 157.39 | 34.7 |
| 12.5 | -0.87 | -0.96 | -0.94 | -0.01 | 0.01 | -0.05 | 1.84 | 1.81 | 1.76 | 0.00 | 0.03 | 0.02 | 0.743 | 1.214 | 153.84 | 34.2 |
| 13.0 | -0.80 | -0.75 | -0.74 | 0.00 | 0.00 | -0.01 | 1.71 | 1.68 | 1.66 | 0.00 | 0.09 | 0.03 | 0.736 | 1.141 | 150.36 | 31.8 |
| 13.5 | -0.88 | -0.87 | -0.86 | 0.02 | 0.01 | 0.01 | 1.53 | 1.53 | 1.55 | 0.03 | 0.05 | 0.03 | 0.670 | 1.148 | 157.07 | 34.8 |
| 14.0 | -0.90 | -0.87 | -0.88 | 0.01 | -0.05 | -0.03 | 1.20 | 1.16 | 1.10 | -0.02 | 0.01 | 0.05 | 0.534 | 1.082 | 153.58 | 39.4 |
| 14.5 | -0.73 | -0.68 | -0.70 | 0.02 | 0.00 | -0.04 | 0.94 | 0.94 | 0.88 | -0.01 | -0.01 | 0.02 | 0.477 | 0.964 | 141.61 | 38.6 |
| 15.0 | -0.54 | -0.53 | -0.46 | 0.01 | -0.01 | -0.05 | 0.83 | 0.82 | 0.78 | -0.01 | -0.01 | -0.01 | 0.474 | 0.858 | 130.39 | 34.8 |
| 15.5 | -0.45 | -0.46 | -0.42 | 0.00 | 0.00 | 0.02 | 0.76 | 0.76 | 0.81 | 0.00 | 0.00 | -0.03 | 0.475 | 0.818 | 128.50 | 33.2 |
| 16.0 | -0.39 | -0.40 | -0.44 | -0.01 | -0.01 | 0.00 | 0.69 | 0.71 | 0.65 | 0.02 | -0.01 | 0.01 | 0.440 | 0.776 | 125.84 | 34.3 |
| 16.5 | -0.35 | -0.34 | -0.32 | 0.01 | 0.00 | 0.00 | 0.54 | 0.56 | 0.52 | -0.01 | 0.01 | -0.01 | 0.389 | 0.697 | 116.58 | 35.6 |
| 17.0 | -0.22 | -0.24 | -0.21 | 0.01 | 0.00 | 0.00 | 0.46 | 0.47 | 0.45 | 0.00 | 0.00 | 0.00 | 0.380 | 0.607 | 104.58 | 33.1 |
| 17.5 | -0.14 | -0.15 | -0.12 | 0.00 | 0.00 | 0.01 | 0.42 | 0.42 | 0.41 | 0.00 | 0.01 | 0.00 | 0.389 | 0.539 | 95.52 | 29.9 |
| 18.0 | -0.08 | -0.08 | -0.07 | 0.01 | 0.00 | 0.00 | 0.39 | 0.37 | 0.37 | 0.01 | 0.00 | 0.01 | 0.393 | 0.479 | 87.48 | 27.6 |
| 18.5 | -0.02 | -0.02 | -0.01 | -0.01 | 0.00 | 0.00 | 0.34 | 0.33 | 0.32 | 0.00 | 0.00 | 0.00 | 0.398 | 0.415 | 77.90 | 25.2 |
| 19.0 | 0.03 | 0.04 | 0.05 | 0.00 | 0.00 | 0.00 | 0.29 | 0.29 | 0.28 | 0.00 | 0.00 | 0.00 | 0.406 | 0.357 | 68.73 | 22.8 |
| 19.5 | 0.09 | 0.09 | 0.10 | 0.00 | 0.00 | 0.00 | 0.26 | 0.27 | 0.25 | 0.00 | 0.01 | 0.00 | 0.432 | 0.301 | 59.45 | 19.3 |
| 20.0 | 0.15 | 0.15 | 0.15 | 0.00 | 0.00 | 0.00 | 0.23 | 0.23 | 0.23 | 0.00 | 0.00 | 0.00 | 0.459 | 0.253 | 51.32 | 16.3 |
| 20.5 | 0.19 | 0.19 | 0.20 | 0.00 | 0.00 | 0.00 | 0.21 | 0.21 | 0.21 | 0.00 | 0.00 | 0.00 | 0.489 | 0.217 | 45.04 | 13.6 |
| 21.0 | 0.23 | 0.23 | 0.24 | 0.00 | 0.00 | 0.00 | 0.20 | 0.19 | 0.19 | 0.00 | 0.00 | 0.00 | 0.514 | 0.185 | 39.40 | 11.6 |
| 21.5 | 0.27 | 0.26 | 0.27 | 0.00 | 0.00 | 0.00 | 0.18 | 0.18 | 0.17 | 0.00 | 0.00 | 0.00 | 0.542 | 0.161 | 35.12 | 9.8 |
| 22.0 | 0.30 | 0.30 | 0.31 | 0.00 | 0.00 | 0.00 | 0.16 | 0.16 | 0.16 | 0.00 | 0.00 | 0.00 | 0.565 | 0.138 | 30.76 | 8.5 |
| 22.5 | 0.33 | 0.33 | 0.33 | 0.00 | 0.00 | 0.00 | 0.14 | 0.14 | 0.14 | 0.00 | 0.00 | 0.00 | 0.587 | 0.119 | 27.23 | 7.3 |
| 23.0 | 0.36 | 0.36 | 0.36 | 0.00 | 0.00 | 0.00 | 0.12 | 0.12 | 0.12 | 0.00 | 0.00 | 0.00 | 0.606 | 0.101 | 23.49 | 6.4 |

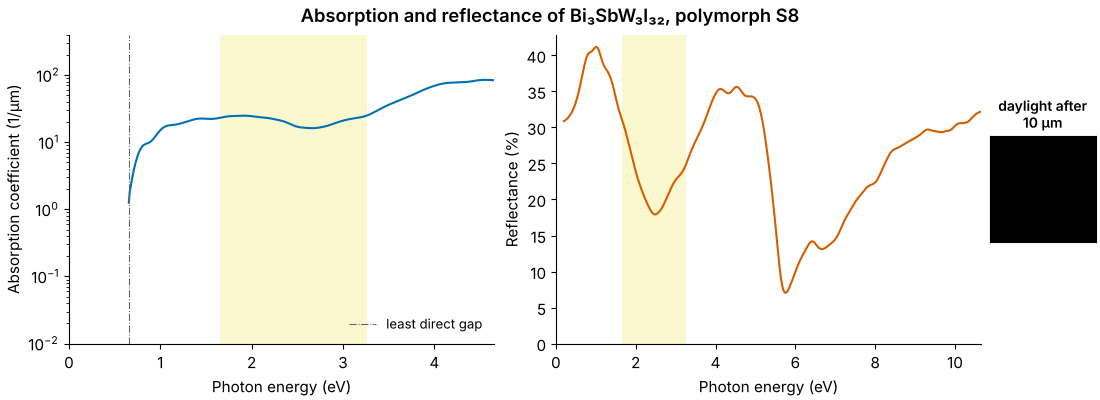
The absorption coefficient of the mean permittivity (left), and the reflectance face on as a mean over polarisations, smoothed by 0.05 eV (middle), moved up by 0.28 eV to HSE06's gap. Yellow marks the visible range. The square is the colour of daylight after 10 µm of the crystal, with no loss to reflection.

Daylight that has passed 10 µm of the crystal has the CIELAB coordinates L* 0, a* 0, b* 0, which is black. With no shift it has L* 0, a* 0, b* 0, which is black. Daylight and the eye are the CIE's standards, D65 and the observer of 1931.

These are the most prominent peaks of the mean ε₂ between bands below 11 eV, after smoothing by 0.1 eV. The shares are those of the transitions within 0.25 eV of each, by the shells on which they start and end.

| Energy (eV) | ε₂ | Largest shares |
| --- | --- | --- |
| 1.06 | 10.62 | I p → W d 63% and I p → I p 27% |
| 4.02 | 8.79 | I p → I p 33%, I p → Bi p 28% and I p → W d 16% |
| 8.42 | 5.33 | I p → I d 44%, I p → I p 20% and I p → I s 9% |

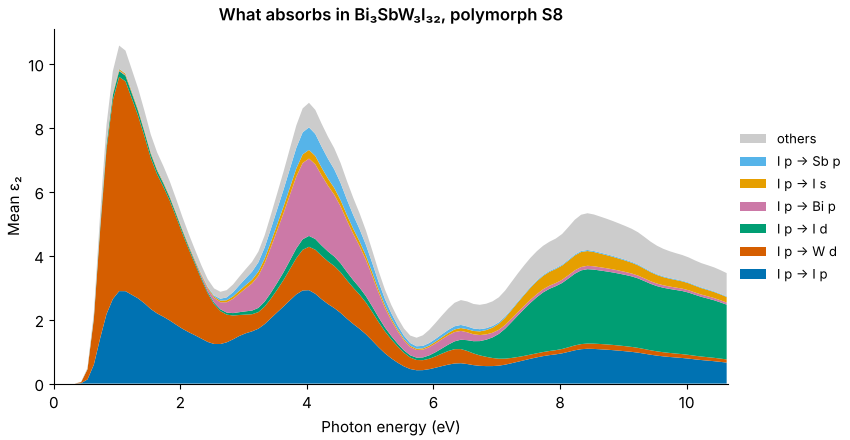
The mean ε₂, moved up by 0.28 eV to HSE06's gap, smoothed by 0.1 eV and split by the shells on which its transitions start and end. The shares are those at the coarser mesh's points, by the states' weights in the atoms' spheres.

#### Energy loss and films

A fast electron loses energy in proportion to −Im(1/ε), which peaks at a plasmon, where ε₁ passes through zero. A peak at which ε₁ stays far from zero comes from transitions between bands, and the main plasmon can lie above the range shown. Local fields, which are left out, move such peaks, and transitions above 30 eV count here only by their static part.

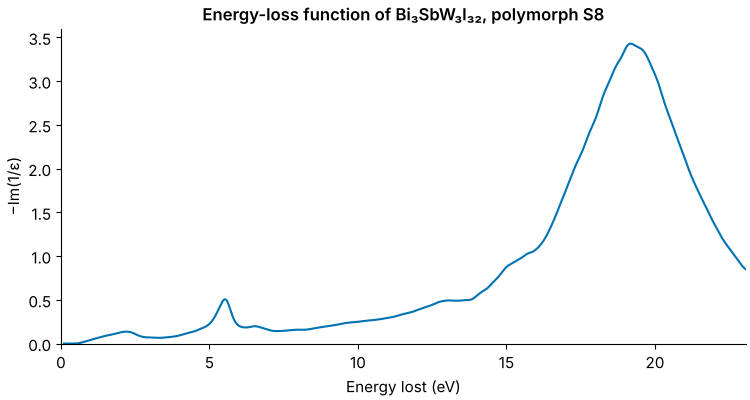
The loss function of the mean permittivity, as fast electrons would see it at small angles, moved up by 0.28 eV to HSE06's gap, smoothed by 0.1 eV.

| Peak (eV) | −Im(1/ε) | ε₁ there | ε₂ there |
| --- | --- | --- | --- |
| 5.52 | 0.51 | 0.35 | 1.71 |
| 19.18 | 3.43 | 0.06 | 0.28 |

A free-standing film of thickness d passes the share |(1 − r²) e^(iδ) / (1 − r² e^(2iδ))|² of the light, with r = (√ε − 1)/(√ε + 1) and δ = 2π √ε d/λ. The table gives it in %, for the mean permittivity.

| Wavelength (nm) | 50 nm | 200 nm | 1000 nm |
| --- | --- | --- | --- |
| 193 | 7.3 | 0.0 | 0.0 |
| 248 | 1.7 | 0.0 | 0.0 |
| 355 | 10.5 | 0.0 | 0.0 |
| 405 | 20.6 | 0.8 | 0.0 |
| 486 | 27.7 | 2.7 | 0.0 |
| 589 | 20.1 | 0.7 | 0.0 |
| 656 | 17.3 | 0.5 | 0.0 |
| 1064 | 16.0 | 1.3 | 0.0 |
| 1550 | 19.9 | 7.6 | 0.0 |
| 2500 | 60.9 | 26.6 | 99.0 |

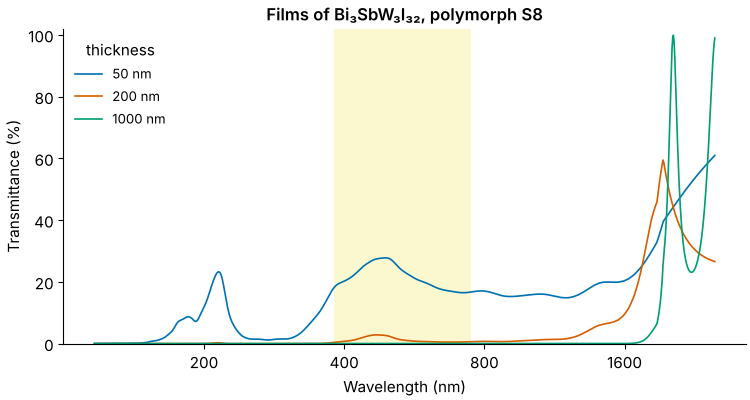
The transmittance of free-standing films of fine grains, with their interference fringes, moved up by 0.28 eV to HSE06's gap. Yellow marks the visible range.

#### Refractive index

Under the gap the principal indices are the roots of the tensor's eigenvalues, and the birefringence is the greatest less the least. The lattice's part, which lowers the index in the infrared, is left out.

| Wavelength (nm) | Least | Middle | Greatest | Mean | Birefringence |
| --- | --- | --- | --- | --- | --- |
| 2500 | 3.245 | 3.769 | 4.240 | 3.751 | 0.995 |
| 5000 | 3.168 | 3.540 | 3.860 | 3.523 | 0.691 |

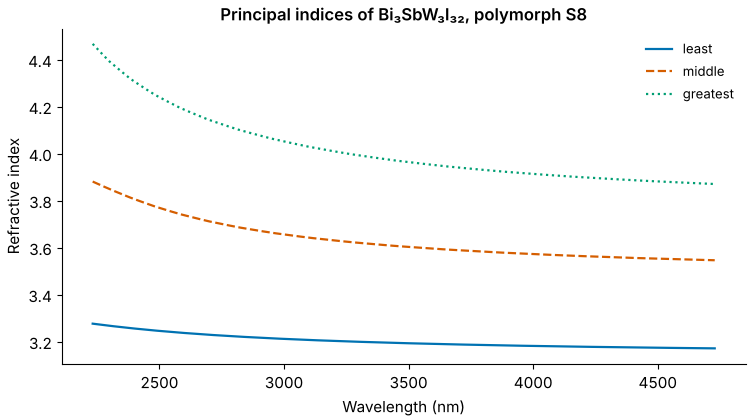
The three principal refractive indices where the crystal doesn't absorb by direct transitions, moved up by 0.28 eV to HSE06's gap. The lattice's part is left out.

#### Excitons

The gap is indirect, so this is the exciton between the two band edges, and not the one that light makes directly. The band structure's run gave the edges' curvatures along x, y and z, as inverse masses in units of the free electron's: 2.131, 3.265, 0.084 for holes and 0.483, 0.861, 0.068 for electrons. Their means are 1.827 and 0.471, so the reduced mass is μ = 1/(1.827 + 0.471) = 0.435. With the electronic permittivity ε = 12.11, the hydrogen model binds an exciton by 13.606 eV × μ/ε² = 40 meV, at a radius of 0.529 Å × ε/μ = 14.7 Å. The model leaves out the masses' anisotropy, and the lattice's own screening, which would lower the binding. kT at 300 K is 25.9 meV.

#### As a solar absorber

A film of thickness d with a mirror behind it absorbs the share 1 − exp(−2αd) of each energy in the standard spectrum AM1.5G (ASTM G173, 1000 W/m²), which gives its short-circuit current J. Its dark current is taken as the emission of a perfect absorber with its gap of 0.5887 eV, without spin–orbit coupling, at 300 K: J₀ = 2πq (kT)³ (x² + 2x + 2) exp(−x)/(h³c²) = 2.00e-05 mA/cm², with q the electron's charge and x the gap over kT. So a weak edge lowers the current, and isn't allowed to raise the open-circuit voltage, V = kT ln(J/J₀ + 1)/q. The efficiency is the greatest power on the diode's curve, J × V × the fill factor, over the sunlight's. All the sunlight above the gap would give 62.8 mA/cm² and 18.6%, which is Shockley and Queisser's limit. Defects, reflection and transport are left out.

| Thickness (nm) | J (mA/cm²) | Share of the light above the gap (%) | V (V) | Fill factor | Efficiency (%) |
| --- | --- | --- | --- | --- | --- |
| 50 | 49.36 | 79 | 0.381 | 0.762 | 14.3 |
| 100 | 57.46 | 92 | 0.384 | 0.764 | 16.9 |
| 200 | 60.21 | 96 | 0.386 | 0.764 | 17.7 |
| 500 | 61.02 | 97 | 0.386 | 0.765 | 18.0 |
| 1000 | 61.08 | 97 | 0.386 | 0.765 | 18.0 |
| 2000 | 61.08 | 97 | 0.386 | 0.765 | 18.0 |
| 5000 | 61.08 | 97 | 0.386 | 0.765 | 18.0 |

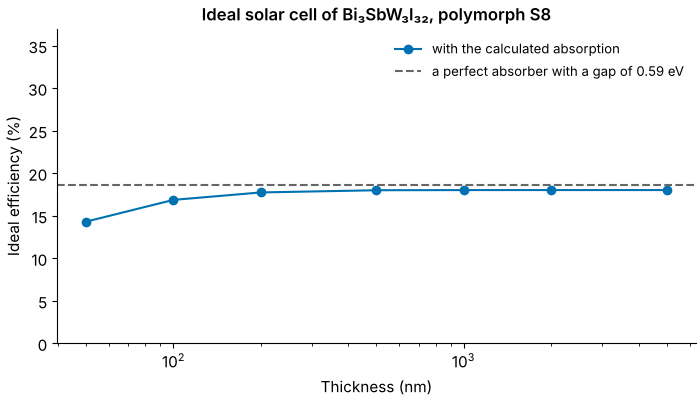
An ideal solar cell's efficiency against the film's thickness, with two passes of the light and a perfect absorber's dark current.

#### Error bars

Each value was found again from the coarser mesh's spectrum, and with the gap raised by its own error bar. Its error bar is the root of the sum of the two changes' squares. That covers the sampling of the Brillouin zone alone. The last column has each value with r²SCAN+rVV10's own gap, and so shows how much it hangs on the functional. Neither covers excitons, local fields or the lattice's motion.

|  | Finer mesh | Coarser mesh | Gap raised by its error bar | ± | With no shift |
| --- | --- | --- | --- | --- | --- |
| Mean electronic permittivity after the shift | 12.105 | 12.201 | 11.972 | 0.164 | 14.552 |
| Least principal permittivity | 9.901 | 9.794 | 9.826 | 0.130 | 11.133 |
| Greatest principal permittivity | 14.256 | 15.543 | 14.063 | 1.302 | 17.941 |
| Mean index at 2500 nm | 3.7513 | 3.7491 | 3.7089 | 0.0425 | – |
| Birefringence at 2500 nm without local fields | 0.9945 | 1.2511 | 0.9434 | 0.2616 | – |
| Energy at which absorption first reaches 1 per µm (eV) | 0.655 | 0.656 | 0.676 | 0.021 | 0.382 |
| Absorption 0.5 eV above the least direct gap (1/µm) | 18.18 | 19.35 | 18.53 | 1.22 | 13.38 |
| Absorption 1 eV above the least direct gap (1/µm) | 23.12 | 24.76 | 23.45 | 1.67 | 18.65 |
| Ideal solar efficiency of a 500 nm film (%) | 18.00 | 18.00 | 19.04 | 1.03 | 5.18 |
| Ideal solar efficiency of a 2 µm film (%) | 18.02 | 18.02 | 19.09 | 1.06 | 5.19 |
| Solar limit of a perfect absorber with the same gap (%) | 18.57 | 18.57 | 19.36 | 0.79 | 5.35 |
| Reflectance at 589 nm (%) | 21.96 | 22.18 | 22.28 | 0.38 | 18.81 |

The error bar of HSE06's gaps is the 0.0205 eV between its two meshes, and covers the mesh alone.

#### Limits

The least gap is 0.07 eV under the least direct one, and absorption between the two, which needs a phonon, is left out.

The shift rests on HSE06. Another hybrid can give another gap, which the error bars don't cover.

Local fields differ between the axes, so they can change the birefringence by far more than its error bar here. A self-consistent response to a field includes them, and this spectrum doesn't.

Gaussians at a few k-points give the absorption just above the edge as separate bumps, and what they spill under the least direct gap is cut from ε₂ but kept in ε₁. So the onset and any thin film's efficiency are rough.



Further known sources of error: the limited number of empty bands.

